# Simulated properties of K3AgSe2O6, polymorph F2 (part 1 of 2)

The nominal charges in K3AgSe2O6 are K +1, Ag +1, Se +4 and O -2. A structure search gave the polymorphs and their orderings their names. “The learned potential” is the interatomic potential of that search. PET-MAD and PET-OMat are open learned potentials, and are named wherever they're used. Our DFT code, like VASP, is a plane-wave DFT code. These logs supplement a report on the compound, whose other calculations supply the inputs that aren't derived here.

F2-1, one ordering of polymorph F2, as relaxed in r²SCAN+rVV10 with no U, in fractional coordinates:
P1; a 5.783, b 7.080, c 15.495, α 88.5, β 81.8, γ 84.7
K 0.001 0.862 0.000
K 0.474 0.560 0.104
K 0.045 0.338 0.020
K 0.335 0.342 0.332
K 0.196 0.123 0.560
K 0.669 0.820 0.664
K 0.103 0.489 0.787
K 0.625 0.344 0.644
K 0.567 0.193 0.876
Ag 0.885 0.194 0.231
Ag 0.334 0.842 0.332
Ag 0.786 0.487 0.433
Se 0.893 0.703 0.236
Se 0.469 0.046 0.134
Se 0.201 0.637 0.530
Se 0.777 0.979 0.428
Se 0.555 0.672 0.882
Se 0.115 0.010 0.782
O 0.752 0.522 0.291
O 0.178 0.657 0.258
O 0.917 0.633 0.133
O 0.281 0.239 0.165
O 0.731 0.147 0.110
O 0.411 0.996 0.034
O 0.260 0.686 0.630
O 0.390 0.444 0.499
O 0.940 0.535 0.554
O 0.752 0.049 0.531
O 0.920 0.159 0.373
O 0.492 0.026 0.406
O 0.324 0.565 0.936
O 0.776 0.589 0.937
O 0.613 0.546 0.788
O 0.057 0.136 0.876
O 0.346 0.117 0.728
O 0.894 0.093 0.727
K has 6 to 8 O at 2.58–3.36 Å (uncounted ones from 3.43); Ag has 2 or 4 O at 2.11–2.54 Å; Se has 3 O at 1.67–1.73 Å.
By those neighbours, the K polyhedra share corners, edges and faces with one another and form a three-dimensional network; the Ag polyhedra share edges with one another and form isolated groups; no two Se share an anion. All the bonds between cations and anions together form a three-dimensional network.

A calculation below may use another cell or other axes, or relax the structure again.

## Charges and bonding of K3AgSe2O6 in polymorph F2

Values are for ordering F2-1 (P1) alone. It stands for 100% of this polymorph's weight at 300 K, which includes any orderings that have no DFT of their own.

Bader's analysis divides space at the surfaces across which the electron density has no gradient, so that each nucleus has a basin. The basins were found in the density of all electrons, rebuilt from the projector-augmented waves, with the weights of Yu and Trinkle in critic2. The smooth valence density was then added up in them, since a grid can't resolve the cusps at the nuclei.

The cell has 36 atoms, and these vectors in Å, which fix the axes x, y and z and all fractional coordinates: a₁ = (5.7834, 0.0046, -0.0028); a₂ = (0.6528, 7.0501, 0.0096); a₃ = (2.2259, 0.1828, 15.3333). The density is that of r²SCAN+rVV10 in VASP at 600 eV, on a 4×4×2 mesh of k-points, and is tabulated on a grid of 90×108×240 points.

```
       N       E                     dE             d eps       ncg     rms          rms(c)
DAV:   1    -0.368164809382E+03   -0.36816E+03   -0.64290E+00  9992   0.199E+01    0.233E+00
DAV:   2    -0.368116355430E+03    0.48454E-01   -0.16266E+00 11024   0.973E+00    0.185E+00
DAV:   3    -0.368070399455E+03    0.45956E-01   -0.19359E-01 12344   0.294E+00    0.136E+00
DAV:   4    -0.368026720068E+03    0.43679E-01   -0.56503E-02 11856   0.203E+00    0.560E-01
DAV:   5    -0.367995535112E+03    0.31185E-01   -0.53085E-02 12224   0.234E+00    0.369E-01
DAV:   6    -0.367997718918E+03   -0.21838E-02   -0.42632E-02 10624   0.866E-01    0.298E-01
DAV:   7    -0.367995012453E+03    0.27065E-02   -0.45922E-03 10888   0.349E-01    0.144E-01
DAV:   8    -0.367992803768E+03    0.22087E-02   -0.43831E-03 10952   0.450E-01    0.103E-01
DAV:   9    -0.367992678549E+03    0.12522E-03   -0.28500E-03 10952   0.254E-01    0.774E-02
DAV:  10    -0.367992736000E+03   -0.57451E-04   -0.82755E-04 10264   0.112E-01    0.541E-02
DAV:  11    -0.367992709373E+03    0.26627E-04   -0.16501E-04  9632   0.840E-02    0.271E-02
DAV:  12    -0.367992715381E+03   -0.60082E-05   -0.72575E-05  8848   0.491E-02
   1 F= -.36799272E+03 E0= -.36799272E+03  d E =-.418291E-22
```

This is critic2's table, with the atoms in order of atomic number. Volumes are in bohr³, each of 0.14818 Å³. The last column has the valence electrons in each basin, and the columns cp, ncp and mult, which label the sites, aren't used. Nor are Pop and Lap, the sums of the whole density and its Laplacian, which the cusps spoil.

```
* Integrated atomic properties
# Integrable properties 1 to 4
# Id   cp   ncp   Name  Z   mult     Volume            Pop             Lap          electrons
  1    1    1      O    8   --   9.58353851E+01  9.08834245E+00  8.72974861E-01  7.10923603E+00
  2    2    2      O    8   --   9.99442508E+01  9.24382365E+00  7.90785589E-02  7.12321017E+00
  3    3    3      O    8   --   1.12361095E+02  9.14256661E+00 -4.05503958E-01  7.15530539E+00
  4    4    4      O    8   --   1.02478599E+02  9.14361971E+00 -4.55766565E-01  7.14674981E+00
  5    5    5      O    8   --   1.08379893E+02  9.14602453E+00 -9.52160822E-02  7.14360092E+00
  6    6    6      O    8   --   1.25356471E+02  9.18931249E+00 -1.66438055E+00  7.16937166E+00
  7    7    7      O    8   --   1.25331076E+02  9.16727470E+00 -3.50009044E-01  7.16946839E+00
  8    8    8      O    8   --   1.02470545E+02  9.19579540E+00  1.50657303E-01  7.14683149E+00
  9    9    9      O    8   --   1.08337734E+02  9.15054259E+00  5.05785403E-02  7.14376362E+00
  10   10   10     O    8   --   1.12339913E+02  9.13197646E+00  8.33819807E-03  7.15511474E+00
  11   11   11     O    8   --   9.56494249E+01  9.10415406E+00 -1.13049821E-01  7.10901319E+00
  12   12   12     O    8   --   9.99161349E+01  9.11111083E+00  1.57906235E-01  7.12310915E+00
  13   13   13     O    8   --   1.10374882E+02  9.24370327E+00 -7.80129220E-02  7.19300538E+00
  14   14   14     O    8   --   1.15458105E+02  9.19993629E+00 -6.81832071E-02  7.18562259E+00
  15   15   15     O    8   --   1.12820623E+02  9.29187794E+00  2.59406444E-01  7.20155189E+00
  16   16   16     O    8   --   1.12845258E+02  9.21716149E+00  2.86808286E-01  7.20151908E+00
  17   17   17     O    8   --   1.10394826E+02  9.17983608E+00  1.78629513E-01  7.19293189E+00
  18   18   18     O    8   --   1.15468076E+02  9.17133690E+00 -3.26895858E-02  7.18551184E+00
  19   19   19     K    19  --   1.27722589E+02  2.09138080E+01 -7.76491680E-01  8.14738383E+00
  20   20   20     K    19  --   1.32281354E+02  1.76321454E+01  1.41913447E-03  8.13681447E+00
  21   21   21     K    19  --   1.21917302E+02  1.78969834E+01  4.40676718E-01  8.13859950E+00
  22   22   22     K    19  --   1.22292477E+02  1.83700026E+01 -2.49177420E-01  8.15065603E+00
  23   23   23     K    19  --   1.32281179E+02  1.75832133E+01 -2.10894393E-02  8.13669649E+00
  24   24   24     K    19  --   1.27737676E+02  1.75316221E+01  1.38621419E-01  8.14742110E+00
  25   25   25     K    19  --   1.34647983E+02  1.85367252E+01 -2.84530634E-01  8.14314049E+00
  26   26   26     K    19  --   1.21865428E+02  1.78186228E+01 -1.40766474E-01  8.13862015E+00
  27   27   27     K    19  --   1.34686041E+02  1.84062018E+01 -1.66995856E-01  8.14308596E+00
  28   28   28     Se   34  --   1.03809344E+02  3.18109601E+01  3.49444466E-01  4.09892627E+00
  29   29   29     Se   34  --   1.09184774E+02  3.61861021E+01  2.43356594E+00  4.12284576E+00
  30   30   30     Se   34  --   1.09428395E+02  3.20341798E+01  3.51351807E-01  4.12277187E+00
  31   31   31     Se   34  --   1.03913912E+02  3.09774967E+01  8.33237454E-02  4.09910321E+00
  32   32   32     Se   34  --   1.17772278E+02  3.07983664E+01 -2.53776966E-01  4.12164761E+00
  33   33   33     Se   34  --   1.17782840E+02  3.08465262E+01  1.56443419E-01  4.12190268E+00
  34   34   34     Ag   47  --   1.43044978E+02  4.48268188E+01 -6.29904983E-03  1.83781101E+01
  35   35   35     Ag   47  --   1.49683945E+02  4.60769851E+01 -1.39002191E-01  1.84191298E+01
  36   36   36     Ag   47  --   1.43141919E+02  4.49140851E+01 -6.98283138E-01  1.83782295E+01
------------------------------------------------------------------------------------------------
  Sum                            4.21895671E+03  6.58279240E+02 -3.06099590E-12  2.82000002E+02
```

critic2 took 6.9 s, reading the grids included, with 16 threads (AMD EPYC).

The basins hold 282.000 of the cell's 282 valence electrons, and fill 625.18 of its 625.18 Å³. An atom's charge is the valence count that the calculation gives it, less the electrons N in its basin. Its radius is that of a sphere of the basin's volume.

| Site | Atoms | Fractional position | Valence | N | Charge (e) | Volume (Å³) | Radius (Å) |
| --- | --- | --- | --- | --- | --- | --- | --- |
| K1 | 1 | 0.001 0.862 0.000 | 9 | 8.147 | +0.853 | 18.93 | 1.65 |
| K2 | 1 | 0.474 0.560 0.104 | 9 | 8.137 | +0.863 | 19.60 | 1.67 |
| K3 | 1 | 0.045 0.338 0.020 | 9 | 8.139 | +0.861 | 18.07 | 1.63 |
| K4 | 1 | 0.335 0.342 0.332 | 9 | 8.151 | +0.849 | 18.12 | 1.63 |
| K5 | 1 | 0.196 0.123 0.560 | 9 | 8.137 | +0.863 | 19.60 | 1.67 |
| K6 | 1 | 0.669 0.820 0.664 | 9 | 8.147 | +0.853 | 18.93 | 1.65 |
| K7 | 1 | 0.103 0.489 0.787 | 9 | 8.143 | +0.857 | 19.95 | 1.68 |
| K8 | 1 | 0.625 0.344 0.644 | 9 | 8.139 | +0.861 | 18.06 | 1.63 |
| K9 | 1 | 0.567 0.193 0.876 | 9 | 8.143 | +0.857 | 19.96 | 1.68 |
| Ag1 | 1 | 0.885 0.194 0.231 | 19 | 18.378 | +0.622 | 21.20 | 1.72 |
| Ag2 | 1 | 0.334 0.842 0.332 | 19 | 18.419 | +0.581 | 22.18 | 1.74 |
| Ag3 | 1 | 0.786 0.487 0.433 | 19 | 18.378 | +0.622 | 21.21 | 1.72 |
| Se1 | 1 | 0.893 0.703 0.236 | 6 | 4.099 | +1.901 | 15.38 | 1.54 |
| Se2 | 1 | 0.469 0.046 0.134 | 6 | 4.123 | +1.877 | 16.18 | 1.57 |
| Se3 | 1 | 0.201 0.637 0.530 | 6 | 4.123 | +1.877 | 16.22 | 1.57 |
| Se4 | 1 | 0.777 0.979 0.428 | 6 | 4.099 | +1.901 | 15.40 | 1.54 |
| Se5 | 1 | 0.555 0.672 0.882 | 6 | 4.122 | +1.878 | 17.45 | 1.61 |
| Se6 | 1 | 0.115 0.010 0.782 | 6 | 4.122 | +1.878 | 17.45 | 1.61 |
| O1 | 1 | 0.752 0.522 0.291 | 6 | 7.109 | -1.109 | 14.20 | 1.50 |
| O2 | 1 | 0.178 0.657 0.258 | 6 | 7.123 | -1.123 | 14.81 | 1.52 |
| O3 | 1 | 0.917 0.633 0.133 | 6 | 7.155 | -1.155 | 16.65 | 1.58 |
| O4 | 1 | 0.281 0.239 0.165 | 6 | 7.147 | -1.147 | 15.19 | 1.54 |
| O5 | 1 | 0.731 0.147 0.110 | 6 | 7.144 | -1.144 | 16.06 | 1.57 |
| O6 | 1 | 0.411 0.996 0.034 | 6 | 7.169 | -1.169 | 18.58 | 1.64 |
| O7 | 1 | 0.260 0.686 0.630 | 6 | 7.170 | -1.170 | 18.57 | 1.64 |
| O8 | 1 | 0.390 0.444 0.499 | 6 | 7.147 | -1.147 | 15.18 | 1.54 |
| O9 | 1 | 0.940 0.535 0.554 | 6 | 7.144 | -1.144 | 16.05 | 1.56 |
| O10 | 1 | 0.752 0.049 0.531 | 6 | 7.155 | -1.155 | 16.65 | 1.58 |
| O11 | 1 | 0.920 0.159 0.373 | 6 | 7.109 | -1.109 | 14.17 | 1.50 |
| O12 | 1 | 0.492 0.026 0.406 | 6 | 7.123 | -1.123 | 14.81 | 1.52 |
| O13 | 1 | 0.324 0.565 0.936 | 6 | 7.193 | -1.193 | 16.36 | 1.57 |
| O14 | 1 | 0.776 0.589 0.937 | 6 | 7.186 | -1.186 | 17.11 | 1.60 |
| O15 | 1 | 0.613 0.546 0.788 | 6 | 7.202 | -1.202 | 16.72 | 1.59 |
| O16 | 1 | 0.057 0.136 0.876 | 6 | 7.202 | -1.202 | 16.72 | 1.59 |
| O17 | 1 | 0.346 0.117 0.728 | 6 | 7.193 | -1.193 | 16.36 | 1.57 |
| O18 | 1 | 0.894 0.093 0.727 | 6 | 7.186 | -1.186 | 17.11 | 1.60 |

For an error bar the charges were found again in r²SCAN with lighter settings: 500 eV, a 2×2×1 mesh, a grid of 72×90×192 points and no rVV10.

```
* Integrated atomic properties
# Integrable properties 1 to 4
# Id   cp   ncp   Name  Z   mult     Volume            Pop             Lap          electrons
  1    1    1      O    8   --   9.58935295E+01  9.35269335E+00  1.04296036E+00  7.11042383E+00
  2    2    2      O    8   --   9.98722636E+01  9.11362142E+00 -5.51249083E-01  7.12267199E+00
  3    3    3      O    8   --   1.12196942E+02  9.17588284E+00  3.14834119E-01  7.15326324E+00
  4    4    4      O    8   --   1.02414451E+02  9.10357333E+00  4.58062634E-02  7.14678797E+00
  5    5    5      O    8   --   1.08334493E+02  9.15388370E+00 -3.86292680E-01  7.14397004E+00
  6    6    6      O    8   --   1.25369865E+02  9.08284674E+00 -6.15008848E-01  7.16894457E+00
  7    7    7      O    8   --   1.25318379E+02  9.18319393E+00  1.09994229E-01  7.16892222E+00
  8    8    8      O    8   --   1.02353999E+02  9.29180694E+00  6.07000759E-03  7.14680763E+00
  9    9    9      O    8   --   1.08337631E+02  9.11258909E+00  2.10450991E-01  7.14429053E+00
  10   10   10     O    8   --   1.12139548E+02  9.16444093E+00  4.02949232E+00  7.15291122E+00
  11   11   11     O    8   --   9.57236866E+01  9.07320542E+00 -6.87785498E-01  7.11020718E+00
  12   12   12     O    8   --   9.98312825E+01  9.08749634E+00 -1.97720519E+00  7.12244923E+00
  13   13   13     O    8   --   1.10147633E+02  9.21596778E+00 -3.81307862E-02  7.19176004E+00
  14   14   14     O    8   --   1.15167484E+02  9.49449169E+00  2.90701626E-01  7.18391214E+00
  15   15   15     O    8   --   1.12670341E+02  9.24575163E+00 -9.38126250E-02  7.20050190E+00
  16   16   16     O    8   --   1.12723470E+02  9.26107157E+00 -1.53341353E-02  7.20068177E+00
  17   17   17     O    8   --   1.10175175E+02  9.15976907E+00  2.53575721E-01  7.19167595E+00
  18   18   18     O    8   --   1.15183374E+02  9.10103279E+00 -5.29579138E-01  7.18384383E+00
  19   19   19     K    19  --   1.27910726E+02  1.81473682E+01  4.17839308E-01  8.14698550E+00
  20   20   20     K    19  --   1.32313735E+02  1.81740929E+01 -2.52838513E-01  8.13542041E+00
  21   21   21     K    19  --   1.22042096E+02  1.76638305E+01 -8.89280055E-02  8.13821872E+00
  22   22   22     K    19  --   1.22412856E+02  1.83583698E+01  1.40392004E-01  8.15031888E+00
  23   23   23     K    19  --   1.32403026E+02  1.79557124E+01 -6.11794734E-01  8.13563149E+00
  24   24   24     K    19  --   1.27916621E+02  1.77873004E+01  1.57980365E-01  8.14698921E+00
  25   25   25     K    19  --   1.34670532E+02  1.77943754E+01  3.17663048E-01  8.14118692E+00
  26   26   26     K    19  --   1.21981562E+02  1.87433282E+01  1.94223189E-01  8.13821780E+00
  27   27   27     K    19  --   1.34672423E+02  1.75803722E+01  1.35088604E-01  8.14088788E+00
  28   28   28     Se   34  --   1.04126200E+02  3.04668824E+01  2.76211732E-01  4.10443533E+00
  29   29   29     Se   34  --   1.09370897E+02  3.10877022E+01  6.67942019E-02  4.12781188E+00
  30   30   30     Se   34  --   1.09619726E+02  3.05300351E+01 -3.13471727E-01  4.12777080E+00
  31   31   31     Se   34  --   1.04238432E+02  5.10043385E+01 -2.79742691E+00  4.10484811E+00
  32   32   32     Se   34  --   1.18100624E+02  3.05318152E+01  5.10188063E-02  4.12695307E+00
  33   33   33     Se   34  --   1.18107800E+02  3.23257901E+01 -1.95117542E-01  4.12720679E+00
  34   34   34     Ag   47  --   1.42912500E+02  4.40511961E+01  9.28334434E-01  1.83744268E+01
  35   35   35     Ag   47  --   1.49317712E+02  4.58742143E+01 -2.13288426E-01  1.84143832E+01
  36   36   36     Ag   47  --   1.42985694E+02  4.49074844E+01  3.77832502E-01  1.83742836E+01
------------------------------------------------------------------------------------------------
  Sum                            4.21895671E+03  6.68357527E+02 -1.77502457E-12  2.82000002E+02
```

critic2 took 4.3 s, reading the grids included, with 16 threads (Intel(R) Xeon(R) Processor).

Then they were found with those settings in the hybrid HSE06.

```
       N       E                     dE             d eps       ncg     rms          rms(c)
DAV:   1    -0.227104648551E+03   -0.22710E+03   -0.32899E+00  1890   0.956E+00    0.253E+00
DAV:   2    -0.227161021971E+03   -0.56373E-01   -0.37283E-01  2265   0.334E+00    0.229E+00
DAV:   3    -0.227154750543E+03    0.62714E-02   -0.32540E-02  2175   0.106E+00    0.172E+00
DAV:   4    -0.227151104794E+03    0.36457E-02   -0.67391E-03  1725   0.530E-01    0.130E+00
DAV:   5    -0.227149512196E+03    0.15926E-02   -0.15067E-03  1065   0.269E-01    0.973E-01
DAV:   6    -0.227148772809E+03    0.73939E-03   -0.14579E-03   945   0.223E-01    0.727E-01
DAV:   7    -0.227148444418E+03    0.32839E-03   -0.88370E-04   840   0.193E-01    0.543E-01
DAV:   8    -0.227148305496E+03    0.13892E-03   -0.70554E-04   840   0.191E-01    0.404E-01
DAV:   9    -0.227148268300E+03    0.37196E-04   -0.61168E-04   930   0.159E-01    0.298E-01
DAV:  10    -0.227148269217E+03   -0.91787E-06   -0.41968E-04   840   0.146E-01    0.220E-01
DAV:  11    -0.227148282765E+03   -0.13547E-04   -0.31647E-04   840   0.120E-01    0.159E-01
DAV:  12    -0.227148299041E+03   -0.16276E-04   -0.22989E-04   840   0.108E-01    0.115E-01
DAV:  13    -0.227148313175E+03   -0.14134E-04   -0.16779E-04   840   0.881E-02    0.812E-02
DAV:  14    -0.227148324252E+03   -0.11077E-04   -0.12152E-04   840   0.788E-02
   1 F= -.22714832E+03 E0= -.22714832E+03  d E =-.128905E-19
```

```
* Integrated atomic properties
# Integrable properties 1 to 4
# Id   cp   ncp   Name  Z   mult     Volume            Pop             Lap          electrons
  1    1    1      O    8   --   9.65144065E+01  9.37144609E+00  9.35151417E-01  7.12907512E+00
  2    2    2      O    8   --   1.00404966E+02  9.13114443E+00 -5.27379438E-01  7.14002796E+00
  3    3    3      O    8   --   1.12622247E+02  9.19167089E+00  3.09141174E-01  7.16888120E+00
  4    4    4      O    8   --   1.02872206E+02  9.11994178E+00  3.17343075E-02  7.16277570E+00
  5    5    5      O    8   --   1.08703323E+02  9.16976224E+00 -4.53987882E-01  7.15945472E+00
  6    6    6      O    8   --   1.25801226E+02  9.09939220E+00 -5.86045100E-01  7.18506452E+00
  7    7    7      O    8   --   1.25751056E+02  9.19969074E+00  1.35090882E-01  7.18504242E+00
  8    8    8      O    8   --   1.02811396E+02  9.30808530E+00 -2.00730538E-02  7.16278265E+00
  9    9    9      O    8   --   1.08704338E+02  9.12849245E+00  1.84328487E-01  7.15977266E+00
  10   10   10     O    8   --   1.12558892E+02  9.18021280E+00  4.10393423E+00  7.16850898E+00
  11   11   11     O    8   --   9.63430635E+01  9.09218777E+00 -7.38941847E-01  7.12893476E+00
  12   12   12     O    8   --   1.00363799E+02  9.10504811E+00 -1.60330948E+00  7.13981405E+00
  13   13   13     O    8   --   1.10320991E+02  9.23064954E+00 -3.03559157E-02  7.20598158E+00
  14   14   14     O    8   --   1.15413374E+02  9.50919988E+00  2.87461109E-01  7.19828992E+00
  15   15   15     O    8   --   1.12870710E+02  9.26034785E+00 -8.84128663E-02  7.21460857E+00
  16   16   16     O    8   --   1.12921603E+02  9.27569686E+00 -3.78768474E-02  7.21480481E+00
  17   17   17     O    8   --   1.10347213E+02  9.17446850E+00  2.63491697E-01  7.20588190E+00
  18   18   18     O    8   --   1.15429703E+02  9.11591392E+00 -5.73797798E-01  7.19821763E+00
  19   19   19     K    19  --   1.27993491E+02  1.81437537E+01  4.10968097E-01  8.14333690E+00
  20   20   20     K    19  --   1.32523161E+02  1.81702794E+01 -2.79551770E-01  8.13170927E+00
  21   21   21     K    19  --   1.22050512E+02  1.76598633E+01 -7.60727112E-02  8.13417537E+00
  22   22   22     K    19  --   1.22778749E+02  1.83530797E+01  1.16915842E-01  8.14572634E+00
  23   23   23     K    19  --   1.32614698E+02  1.79518913E+01 -5.23798416E-01  8.13193032E+00
  24   24   24     K    19  --   1.27999139E+02  1.77836548E+01  1.86904150E-01  8.14333808E+00
  25   25   25     K    19  --   1.34875418E+02  1.77902116E+01  3.23500136E-01  8.13714007E+00
  26   26   26     K    19  --   1.21991731E+02  1.87394572E+01  1.91438273E-01  8.13418572E+00
  27   27   27     K    19  --   1.34880511E+02  1.75761946E+01  1.45003791E-01  8.13684422E+00
  28   28   28     Se   34  --   1.03491074E+02  3.04307633E+01  2.72496168E-01  4.06905684E+00
  29   29   29     Se   34  --   1.08629892E+02  3.10516454E+01  4.80096736E-02  4.09225708E+00
  30   30   30     Se   34  --   1.08880136E+02  3.04939371E+01 -3.25208312E-01  4.09224557E+00
  31   31   31     Se   34  --   1.03601935E+02  5.09678570E+01 -3.11687773E+00  4.06942840E+00
  32   32   32     Se   34  --   1.17171829E+02  3.04952385E+01  5.61637617E-02  4.09095549E+00
  33   33   33     Se   34  --   1.17181398E+02  3.22891695E+01 -1.99310336E-01  4.09121609E+00
  34   34   34     Ag   47  --   1.41673025E+02  4.40390352E+01  1.05822477E+00  1.83629029E+01
  35   35   35     Ag   47  --   1.48116431E+02  4.58619351E+01 -2.19103689E-01  1.84028814E+01
  36   36   36     Ag   47  --   1.41749065E+02  4.48954475E+01  3.40145231E-01  1.83627525E+01
------------------------------------------------------------------------------------------------
  Sum                            4.21895671E+03  6.68356766E+02 -1.42652556E-12  2.82000002E+02
```

The error bar is the root of the sum of the squares of the two changes in each element's mean. It covers the settings and the choice between these two functionals, and not the choice of how to divide space.

| Element | First run (e) | Lighter settings (e) | HSE06 (e) | ± |
| --- | --- | --- | --- | --- |
| K | +0.858 | +0.858 | +0.862 | 0.004 |
| Ag | +0.608 | +0.612 | +0.624 | 0.012 |
| Se | +1.885 | +1.880 | +1.916 | 0.036 |
| O | -1.159 | -1.158 | -1.174 | 0.016 |

Hirshfeld's rule divides space otherwise. It shares the density at each point among the atoms in proportion to their free, neutral densities, and usually gives smaller charges. Here it was applied to the smooth valence density of the first run.

```
* Integrated atomic properties
# Integrable properties 1 to 4
# Id   cp   ncp   Name  Z   mult     Volume            Pop             Lap          electrons
  1    1    1      O    8   --   6.27276802E+01  8.27691717E+00 -2.01740001E+00  6.28379903E+00
  2    2    2      O    8   --   6.50357821E+01  8.44526978E+00 -1.98346763E+00  6.31058694E+00
  3    3    3      O    8   --   7.05652800E+01  8.31738087E+00 -2.01990804E+00  6.31356635E+00
  4    4    4      O    8   --   6.65297671E+01  8.32703488E+00 -2.03376869E+00  6.31540550E+00
  5    5    5      O    8   --   6.63334336E+01  8.31678898E+00 -2.06156864E+00  6.30051863E+00
  6    6    6      O    8   --   7.43440797E+01  8.34784711E+00 -2.06823400E+00  6.31197733E+00
  7    7    7      O    8   --   7.43256900E+01  8.32572747E+00 -2.07355193E+00  6.31198406E+00
  8    8    8      O    8   --   6.65220478E+01  8.37917387E+00 -2.04575304E+00  6.31544655E+00
  9    9    9      O    8   --   6.63275708E+01  8.32116697E+00 -2.07001286E+00  6.30054755E+00
  10   10   10     O    8   --   7.05580571E+01  8.30694256E+00 -2.02151502E+00  6.31353658E+00
  11   11   11     O    8   --   6.26730711E+01  8.29272643E+00 -2.02099108E+00  6.28358185E+00
  12   12   12     O    8   --   6.50245788E+01  8.31253602E+00 -1.97137294E+00  6.31046697E+00
  13   13   13     O    8   --   6.88553280E+01  8.39793730E+00 -2.13044695E+00  6.33269770E+00
  14   14   14     O    8   --   7.03203872E+01  8.35251151E+00 -2.10531844E+00  6.32324592E+00
  15   15   15     O    8   --   6.97121043E+01  8.44551457E+00 -2.14263284E+00  6.34096462E+00
  16   16   16     O    8   --   6.97248576E+01  8.37090639E+00 -2.13529170E+00  6.34104975E+00
  17   17   17     O    8   --   6.88670159E+01  8.33418289E+00 -2.12525759E+00  6.33273398E+00
  18   18   18     O    8   --   7.03296977E+01  8.32401105E+00 -2.10318849E+00  6.32323500E+00
  19   19   19     K    19  --   1.84063725E+02  2.15224300E+01  1.94050195E+00  8.74490246E+00
  20   20   20     K    19  --   1.83491663E+02  1.82350858E+01  1.99300737E+00  8.72867564E+00
  21   21   21     K    19  --   1.74986505E+02  1.84877493E+01  2.00903424E+00  8.72293937E+00
  22   22   22     K    19  --   1.71286884E+02  1.90379412E+01  2.26964321E+00  8.80875512E+00
  23   23   23     K    19  --   1.83492826E+02  1.81863317E+01  1.98613079E+00  8.72873997E+00
  24   24   24     K    19  --   1.84100524E+02  1.81402783E+01  1.95983285E+00  8.74496461E+00
  25   25   25     K    19  --   1.85059509E+02  1.91024540E+01  1.81016403E+00  8.69828049E+00
  26   26   26     K    19  --   1.74919604E+02  1.84095011E+01  2.00122698E+00  8.72307019E+00
  27   27   27     K    19  --   1.85110031E+02  1.89718504E+01  1.81189253E+00  8.69814805E+00
  28   28   28     Se   34  --   1.44303835E+02  3.32594149E+01  2.99808716E+00  5.60361541E+00
  29   29   29     Se   34  --   1.47887378E+02  3.76082084E+01  2.84066328E+00  5.60491004E+00
  30   30   30     Se   34  --   1.48069023E+02  3.34563237E+01  2.86918661E+00  5.60486619E+00
  31   31   31     Se   34  --   1.44323274E+02  3.24257841E+01  2.99531038E+00  5.60360241E+00
  32   32   32     Se   34  --   1.48410318E+02  3.21984211E+01  2.73412249E+00  5.58608226E+00
  33   33   33     Se   34  --   1.48433865E+02  3.22463107E+01  2.72426287E+00  5.58604624E+00
  34   34   34     Ag   47  --   1.58230861E+02  4.51587801E+01  7.85822073E-01  1.87081711E+01
  35   35   35     Ag   47  --   1.65666439E+02  4.63919813E+01  6.15736885E-01  1.87308145E+01
  36   36   36     Ag   47  --   1.58344014E+02  4.52458182E+01  7.85054210E-01  1.87080739E+01
------------------------------------------------------------------------------------------------
  Sum                            4.21895671E+03  6.58279240E+02 -1.06083919E-10  2.82000002E+02
```

critic2 took 17.5 s, reading the grids included, with 16 threads (AMD EPYC).

| Element | Valence | Mean N | Hirshfeld charge (e) | Bader charge (e) |
| --- | --- | --- | --- | --- |
| K | 9 | 8.733 | +0.267 | +0.858 |
| Ag | 19 | 18.716 | +0.284 | +0.608 |
| Se | 6 | 5.598 | +0.402 | +1.885 |
| O | 6 | 6.315 | -0.315 | -1.159 |

The nominal charges are oxidation states that were assumed with the composition, and not calculated, so they need not be this structure's. Against them the mean Bader charges are K +0.86 for +1 (86%), Ag +0.61 for +1 (61%), Se +1.89 for +4 (47%) and O -1.16 for -2 (58%).

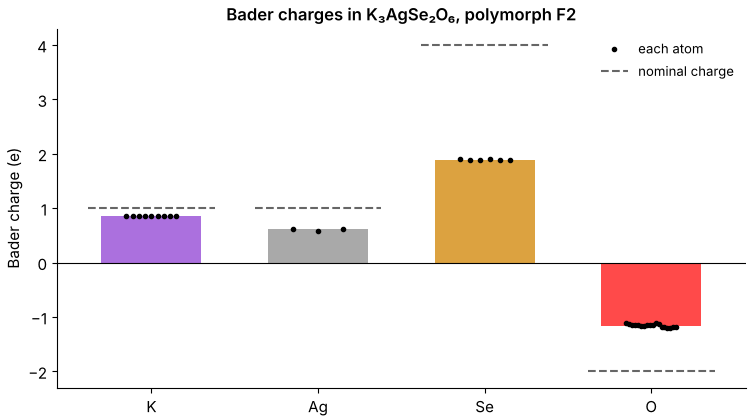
The Bader charge of each atom (dots) and each element's mean (bars), with the assumed nominal charges (dashed).

Neighbours are pairs with no third atom in the sphere that they span, and within 1.2 times either atom's nearest distance, with each distance scaled by the two covalent radii. A contact with under a fifth of the density of the densest one between the same elements is left out, as is one whose line dips twice. Along each pair's straight line the density of all electrons was interpolated, and its least value found. That lies close to the bond critical point of an unbent bond. It is low where closed shells touch, and higher where electrons are shared. Its place divides the distance into two radii.

| Pair | Distance (Å) | In the cell | Least density (e/Å³) | First radius (Å) | Second radius (Å) |
| --- | --- | --- | --- | --- | --- |
| Se1–O3 | 1.673 | 1 | 1.524 | 0.80 | 0.87 |
| Se4–O10 | 1.673 | 1 | 1.524 | 0.80 | 0.87 |
| Se2–O6 | 1.686 | 1 | 1.484 | 0.81 | 0.88 |
| Se3–O7 | 1.686 | 1 | 1.484 | 0.81 | 0.88 |
| Se5–O14 | 1.691 | 1 | 1.470 | 0.81 | 0.88 |
| Se6–O18 | 1.691 | 1 | 1.470 | 0.81 | 0.88 |
| Se5–O13 | 1.698 | 1 | 1.448 | 0.82 | 0.88 |
| Se6–O17 | 1.698 | 1 | 1.448 | 0.82 | 0.88 |
| Se2–O4 | 1.702 | 1 | 1.438 | 0.82 | 0.89 |
| Se3–O8 | 1.702 | 1 | 1.438 | 0.82 | 0.89 |
| Se5–O15 | 1.706 | 1 | 1.421 | 0.82 | 0.89 |
| Se6–O16 | 1.707 | 1 | 1.420 | 0.82 | 0.89 |
| Se1–O1 | 1.720 | 1 | 1.384 | 0.83 | 0.89 |
| Se4–O11 | 1.720 | 1 | 1.384 | 0.83 | 0.89 |
| Se2–O5 | 1.723 | 1 | 1.377 | 0.83 | 0.90 |
| Se3–O9 | 1.723 | 1 | 1.377 | 0.83 | 0.90 |
| Se1–O2 | 1.728 | 1 | 1.355 | 0.83 | 0.90 |
| Se4–O12 | 1.728 | 1 | 1.355 | 0.83 | 0.90 |
| Ag2–O12 | 2.111 | 1 | 0.566 | 1.10 | 1.01 |
| Ag2–O2 | 2.111 | 1 | 0.566 | 1.10 | 1.01 |
| Ag1–O5 | 2.231 | 1 | 0.435 | 1.16 | 1.07 |
| Ag3–O9 | 2.231 | 1 | 0.435 | 1.16 | 1.07 |
| Ag1–O11 | 2.249 | 1 | 0.412 | 1.17 | 1.08 |
| Ag3–O1 | 2.249 | 1 | 0.412 | 1.17 | 1.08 |
| Ag3–O8 | 2.414 | 1 | 0.286 | 1.26 | 1.16 |
| Ag1–O4 | 2.415 | 1 | 0.286 | 1.26 | 1.16 |
| K3–O13 | 2.578 | 1 | 0.147 | 1.34 | 1.24 |
| K8–O17 | 2.578 | 1 | 0.146 | 1.34 | 1.24 |
| K3–O5 | 2.591 | 1 | 0.145 | 1.35 | 1.24 |
| K8–O9 | 2.592 | 1 | 0.144 | 1.35 | 1.24 |
| K1–O3 | 2.611 | 1 | 0.146 | 1.33 | 1.28 |
| K6–O10 | 2.612 | 1 | 0.146 | 1.33 | 1.28 |
| K4–O12 | 2.632 | 1 | 0.139 | 1.34 | 1.29 |
| K4–O2 | 2.632 | 1 | 0.140 | 1.34 | 1.29 |
| K8–O15 | 2.668 | 1 | 0.119 | 1.39 | 1.28 |
| K3–O16 | 2.669 | 1 | 0.119 | 1.39 | 1.28 |
| K3–O14 | 2.676 | 1 | 0.117 | 1.36 | 1.31 |
| K8–O18 | 2.676 | 1 | 0.117 | 1.36 | 1.31 |
| K6–O18 | 2.696 | 1 | 0.124 | 1.37 | 1.32 |
| K1–O14 | 2.697 | 1 | 0.124 | 1.38 | 1.32 |
| K1–O16 | 2.698 | 1 | 0.130 | 1.38 | 1.32 |
| K6–O15 | 2.698 | 1 | 0.130 | 1.38 | 1.32 |
| K2–O4 | 2.717 | 1 | 0.118 | 1.39 | 1.33 |
| K5–O8 | 2.718 | 1 | 0.118 | 1.39 | 1.33 |
| K8–O10 | 2.740 | 1 | 0.103 | 1.40 | 1.34 |
| K3–O3 | 2.741 | 1 | 0.103 | 1.40 | 1.34 |
| K6–O7 | 2.757 | 1 | 0.105 | 1.41 | 1.35 |
| K1–O6 | 2.758 | 1 | 0.105 | 1.41 | 1.35 |
| K2–O3 | 2.766 | 1 | 0.107 | 1.41 | 1.36 |
| K5–O10 | 2.767 | 1 | 0.107 | 1.41 | 1.36 |
| K4–O8 | 2.771 | 1 | 0.107 | 1.41 | 1.36 |
| K4–O4 | 2.772 | 1 | 0.107 | 1.41 | 1.36 |
| K6–O17 | 2.777 | 1 | 0.106 | 1.42 | 1.36 |
| K1–O13 | 2.779 | 1 | 0.106 | 1.42 | 1.36 |
| K2–O2 | 2.790 | 1 | 0.099 | 1.42 | 1.37 |
| K5–O12 | 2.790 | 1 | 0.099 | 1.42 | 1.37 |
| K4–O1 | 2.815 | 1 | 0.086 | 1.44 | 1.38 |
| K4–O11 | 2.820 | 1 | 0.086 | 1.44 | 1.38 |
| K7–O15 | 2.823 | 1 | 0.098 | 1.41 | 1.41 |
| K9–O16 | 2.823 | 1 | 0.098 | 1.41 | 1.41 |
| K3–O4 | 2.833 | 1 | 0.094 | 1.44 | 1.39 |
| K7–O16 | 2.833 | 1 | 0.097 | 1.42 | 1.42 |
| K9–O15 | 2.833 | 1 | 0.097 | 1.42 | 1.42 |
| K8–O8 | 2.835 | 1 | 0.093 | 1.45 | 1.39 |
| K7–O14 | 2.837 | 1 | 0.094 | 1.42 | 1.42 |
| K9–O18 | 2.837 | 1 | 0.094 | 1.42 | 1.42 |
| K2–O13 | 2.847 | 1 | 0.094 | 1.42 | 1.42 |
| K7–O7 | 2.848 | 1 | 0.086 | 1.45 | 1.40 |
| K5–O17 | 2.849 | 1 | 0.094 | 1.42 | 1.42 |
| K9–O6 | 2.850 | 1 | 0.086 | 1.45 | 1.40 |
| K1–O5 | 2.875 | 1 | 0.087 | 1.44 | 1.44 |
| K6–O9 | 2.878 | 1 | 0.087 | 1.44 | 1.44 |
| K7–O13 | 2.878 | 1 | 0.086 | 1.44 | 1.44 |
| K9–O17 | 2.878 | 1 | 0.086 | 1.44 | 1.44 |
| K2–O14 | 2.915 | 1 | 0.081 | 1.46 | 1.46 |
| K5–O18 | 2.917 | 1 | 0.080 | 1.46 | 1.46 |
| K4–Ag3 | 3.414 | 1 | 0.047 | 1.60 | 1.81 |
| K4–Ag1 | 3.417 | 1 | 0.047 | 1.61 | 1.81 |
| K8–Ag3 | 3.420 | 1 | 0.049 | 1.61 | 1.81 |
| K4–Ag3 | 3.477 | 1 | 0.042 | 1.63 | 1.84 |
| K4–Ag1 | 3.478 | 1 | 0.041 | 1.63 | 1.84 |
| K2–Se2 | 3.480 | 1 | 0.043 | 1.60 | 1.88 |
| K5–Se3 | 3.482 | 1 | 0.043 | 1.60 | 1.88 |
| K1–K3 | 3.431 | 1 | 0.026 | 1.72 | 1.72 |
| K6–K8 | 3.431 | 1 | 0.026 | 1.72 | 1.72 |
| K5–K8 | 3.471 | 1 | 0.024 | 1.74 | 1.74 |
| K2–K3 | 3.472 | 1 | 0.024 | 1.74 | 1.74 |
| K7–K8 | 3.566 | 1 | 0.020 | 1.78 | 1.78 |
| K3–K9 | 3.567 | 1 | 0.020 | 1.78 | 1.78 |
| K2–K3 | 3.602 | 1 | 0.019 | 1.80 | 1.80 |
| K5–K8 | 3.602 | 1 | 0.020 | 1.80 | 1.80 |
| K7–K9 | 3.651 | 1 | 0.019 | 1.83 | 1.83 |
| K1–K3 | 3.702 | 1 | 0.021 | 1.85 | 1.85 |
| K6–K8 | 3.703 | 1 | 0.021 | 1.85 | 1.85 |
| K3–K7 | 3.707 | 1 | 0.021 | 1.85 | 1.85 |
| K8–K9 | 3.707 | 1 | 0.021 | 1.85 | 1.85 |
| K1–K2 | 3.828 | 1 | 0.016 | 1.91 | 1.91 |
| K2–K4 | 3.830 | 1 | 0.019 | 1.92 | 1.92 |
| K4–K5 | 3.832 | 1 | 0.019 | 1.92 | 1.92 |
| K5–K6 | 3.832 | 1 | 0.016 | 1.92 | 1.92 |
| K7–K9 | 3.965 | 1 | 0.018 | 1.98 | 1.98 |

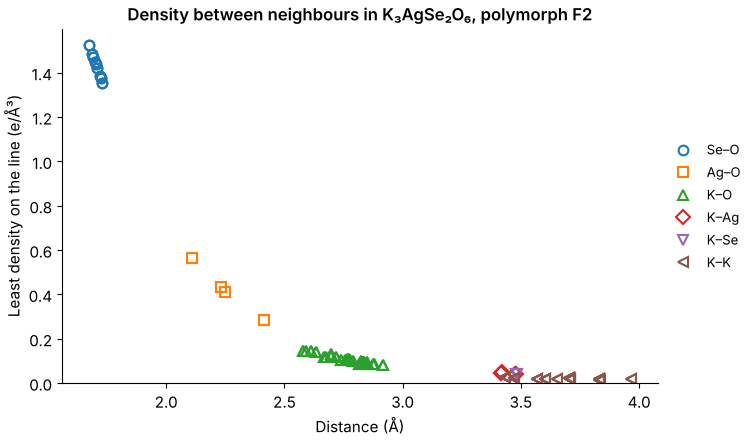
The least electron density on the straight line between each pair of neighbours, against their distance.

This is the density in e/Å³ along the densest contact of each pair of elements, against the share of the way from the first atom to the second.

| Share | Se–O, 1.67 Å | Ag–O, 2.11 Å | K–O, 2.58 Å | K–Ag, 3.42 Å | K–Se, 3.48 Å | K–K, 3.43 Å |
| --- | --- | --- | --- | --- | --- | --- |
| 0.15 | 79.1 | 26.2 | 5.26 | 3.71 | 3.63 | 3.7 |
| 0.20 | 34.9 | 15.7 | 3.68 | 2.04 | 1.94 | 2.03 |
| 0.25 | 13.5 | 9.58 | 2.4 | 0.905 | 0.848 | 0.899 |
| 0.30 | 5.47 | 4.99 | 1.35 | 0.373 | 0.344 | 0.369 |
| 0.35 | 2.71 | 2.49 | 0.711 | 0.155 | 0.141 | 0.15 |
| 0.40 | 1.81 | 1.29 | 0.371 | 0.0746 | 0.0652 | 0.0647 |
| 0.45 | 1.55 | 0.77 | 0.209 | 0.0503 | 0.0437 | 0.0336 |
| 0.50 | 1.54 | 0.583 | 0.15 | 0.0516 | 0.0488 | 0.026 |
| 0.55 | 1.68 | 0.588 | 0.16 | 0.0712 | 0.0754 | 0.0335 |
| 0.60 | 1.97 | 0.746 | 0.236 | 0.119 | 0.132 | 0.0646 |
| 0.65 | 2.43 | 1.08 | 0.405 | 0.226 | 0.24 | 0.15 |
| 0.70 | 3.1 | 1.68 | 0.746 | 0.505 | 0.43 | 0.369 |
| 0.75 | 4.02 | 2.65 | 1.41 | 1.31 | 0.755 | 0.898 |
| 0.80 | 5.13 | 4.12 | 2.61 | 3.77 | 1.41 | 2.02 |
| 0.85 | 6.98 | 6.03 | 4.53 | 10.4 | 4.53 | 3.7 |

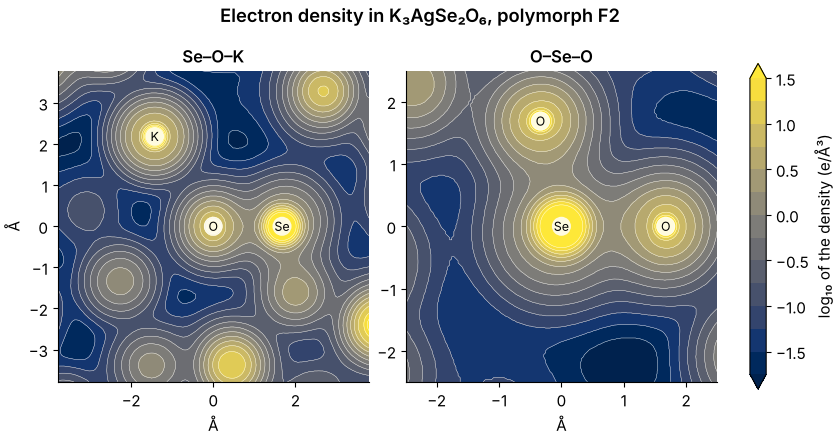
The density of all electrons in planes through Se–O–K and O–Se–O, with contours a quarter of a decade apart. Atoms within 0.35 Å of a plane are labelled.

The electron localisation function, ELF, is near 1 where electrons pair, 0.5 in a uniform gas, and near 0 between closed shells. It was found from the smooth valence orbitals on a grid of 36×42×96 points, so it is only qualitative near a nucleus, and means nothing inside the cores. These are its values along the same lines.

| Share | Se–O | Ag–O | K–O | K–Ag | K–Se | K–K |
| --- | --- | --- | --- | --- | --- | --- |
| 0.25 | 0.61 | 0.61 | 0.87 | 0.84 | 0.84 | 0.84 |
| 0.30 | 0.67 | 0.55 | 0.85 | 0.67 | 0.70 | 0.71 |
| 0.35 | 0.71 | 0.43 | 0.77 | 0.27 | 0.32 | 0.41 |
| 0.40 | 0.74 | 0.27 | 0.47 | 0.04 | 0.05 | 0.09 |
| 0.45 | 0.76 | 0.14 | 0.13 | 0.02 | 0.01 | 0.01 |
| 0.50 | 0.77 | 0.12 | 0.04 | 0.03 | 0.04 | 0.01 |
| 0.55 | 0.78 | 0.23 | 0.06 | 0.06 | 0.18 | 0.01 |
| 0.60 | 0.78 | 0.49 | 0.26 | 0.10 | 0.45 | 0.10 |
| 0.65 | 0.77 | 0.74 | 0.57 | 0.17 | 0.68 | 0.41 |
| 0.70 | 0.73 | 0.83 | 0.75 | 0.27 | 0.81 | 0.72 |
| 0.75 | 0.66 | 0.83 | 0.81 | 0.42 | 0.88 | 0.84 |

| Pair | Mean ELF where the density is least |
| --- | --- |
| Se–O | 0.75 |
| Ag–O | 0.11 |
| K–O | 0.03 |
| K–Ag | 0.02 |
| K–Se | 0.02 |
| K–K | 0.01 |

Its maxima above 0.6 that lie over 0.45 Å from every nucleus mark bonding pairs, lone pairs, or the closed outer shell of an anion or a cation. One this close to a heavy atom can lie inside its core. In a void with almost no density the function is unreliable. Those over 0.5 Å beyond the nearest atom's covalent radius aren't listed. This is the highest beside each site.

| Nearest site | ELF | Fractional position | Distance (Å) | Next nearest | Its distance (Å) |
| --- | --- | --- | --- | --- | --- |
| Se6 | 0.98 | 0.139 0.881 0.792 | 0.93 | O16 | 2.23 |
| Se5 | 0.98 | 0.528 0.810 0.875 | 0.98 | O13 | 2.29 |
| Se2 | 0.98 | 0.472 0.952 0.167 | 0.82 | O6 | 2.15 |
| Se1 | 0.98 | 0.833 0.810 0.250 | 0.82 | O1 | 2.19 |
| Se3 | 0.98 | 0.194 0.738 0.500 | 0.85 | O7 | 2.13 |
| Se4 | 0.98 | 0.833 0.857 0.417 | 0.90 | O10 | 2.23 |
| O9 | 0.88 | 0.861 0.595 0.573 | 0.64 | Se3 | 2.03 |
| O12 | 0.88 | 0.444 0.095 0.427 | 0.61 | Se4 | 2.02 |
| O2 | 0.88 | 0.194 0.571 0.260 | 0.61 | Se1 | 1.98 |
| O5 | 0.88 | 0.806 0.095 0.094 | 0.57 | Se2 | 2.02 |
| O11 | 0.88 | 0.028 0.143 0.375 | 0.63 | Se4 | 2.01 |
| K2 | 0.88 | 0.500 0.548 0.146 | 0.69 | O2 | 2.44 |
| K5 | 0.88 | 0.167 0.143 0.521 | 0.66 | O12 | 2.49 |
| O8 | 0.88 | 0.417 0.405 0.531 | 0.60 | Se3 | 1.97 |
| O4 | 0.88 | 0.250 0.286 0.135 | 0.60 | Se2 | 2.02 |
| K9 | 0.88 | 0.583 0.095 0.875 | 0.69 | O6 | 2.62 |
| O1 | 0.88 | 0.639 0.548 0.292 | 0.66 | Se1 | 2.00 |
| K6 | 0.88 | 0.639 0.833 0.708 | 0.68 | O15 | 2.36 |
| K1 | 0.88 | 0.056 0.857 0.958 | 0.67 | O16 | 2.32 |
| K7 | 0.88 | 0.083 0.429 0.823 | 0.69 | O16 | 2.22 |
| O18 | 0.88 | 0.861 0.024 0.708 | 0.63 | Se6 | 1.98 |
| O15 | 0.88 | 0.583 0.595 0.760 | 0.58 | Se5 | 1.96 |
| O3 | 0.88 | 0.861 0.690 0.115 | 0.59 | Se1 | 1.93 |
| O13 | 0.88 | 0.250 0.619 0.958 | 0.62 | Se5 | 2.03 |
| K3 | 0.88 | 0.028 0.357 0.979 | 0.66 | O14 | 2.24 |
| K8 | 0.88 | 0.611 0.333 0.688 | 0.67 | O15 | 2.20 |
| O10 | 0.88 | 0.750 0.976 0.552 | 0.61 | Se4 | 1.91 |
| O14 | 0.88 | 0.778 0.643 0.969 | 0.63 | Se5 | 1.99 |
| O17 | 0.88 | 0.444 0.071 0.729 | 0.63 | Se6 | 2.04 |
| K4 | 0.88 | 0.361 0.381 0.292 | 0.68 | O2 | 2.22 |
| O7 | 0.88 | 0.333 0.738 0.625 | 0.59 | Se3 | 1.93 |
| O16 | 0.88 | 0.028 0.214 0.865 | 0.59 | Se6 | 1.94 |
| O6 | 0.88 | 0.417 0.905 0.031 | 0.65 | Se2 | 1.97 |
| Ag2 | 0.63 | 0.333 0.857 0.365 | 0.52 | O12 | 1.76 |
| Ag1 | 0.63 | 0.889 0.167 0.260 | 0.50 | O11 | 1.78 |
| Ag3 | 0.63 | 0.778 0.524 0.406 | 0.49 | O1 | 1.82 |

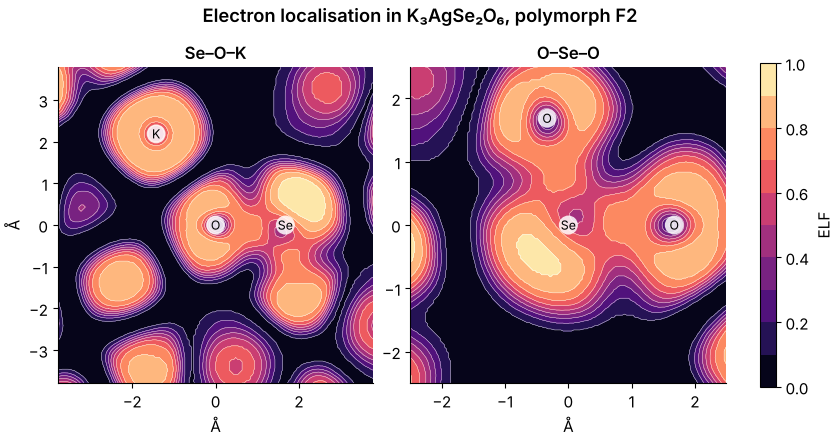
The electron localisation function of the valence electrons in planes through Se–O–K and O–Se–O. Atoms within 0.35 Å of a plane are labelled, and values inside their cores mean nothing. Any specks or ragged edges where the density is low are numerical noise.

VASP averages an electron's electrostatic energy in the smooth density over a small sphere round each nucleus. Between atoms of one element, a lower energy tends to bind the core electrons more tightly. It isn't a core level, which also feels exchange and correlation, and the true shape of the atom's own shells inside its sphere. So calculated core levels can split by more or less. These are VASP's values in eV, with the atoms in order of atomic number.

```
 average (electrostatic) potential at core
       1-121.1499       2-121.2320       3-120.7892       4-120.7216       5-120.9426
       6-120.5808       7-120.5807       8-120.7206       9-120.9431      10-120.7910
      11-121.1533      12-121.2327      13-120.3687      14-120.3012      15-120.3300
      16-120.3291      17-120.3680      18-120.3009      19 -81.9541      20 -82.4263
      21 -82.0213      22 -82.1529      23 -82.4277      24 -81.9538      25 -82.3338
      26 -82.0209      27 -82.3356      28 -62.0399      29 -61.8037      30 -61.8035
      31 -62.0419      32 -61.5328      33 -61.5322      34 -94.8286      35 -95.5910
      36 -94.8283
```

| Site | Energy at the core (eV) | Below the element's mean (eV) | Madelung potential of the Bader charges (V) | Of the nominal charges (V) |
| --- | --- | --- | --- | --- |
| K1 | -81.954 | -0.23 | -8.78 | -12.51 |
| K2 | -82.426 | +0.25 | -8.54 | -11.85 |
| K3 | -82.021 | -0.16 | -11.29 | -18.32 |
| K4 | -82.153 | -0.03 | -7.60 | -9.24 |
| K5 | -82.428 | +0.25 | -8.54 | -11.84 |
| K6 | -81.954 | -0.23 | -8.77 | -12.48 |
| K7 | -82.334 | +0.15 | -9.71 | -14.92 |
| K8 | -82.021 | -0.16 | -11.29 | -18.31 |
| K9 | -82.336 | +0.15 | -9.70 | -14.92 |
| Ag1 | -94.829 | -0.25 | -6.53 | -9.46 |
| Ag2 | -95.591 | +0.51 | -2.32 | -0.85 |
| Ag3 | -94.828 | -0.25 | -6.53 | -9.46 |
| Se1 | -62.040 | +0.25 | -18.64 | -35.16 |
| Se2 | -61.804 | +0.01 | -20.16 | -39.16 |
| Se3 | -61.803 | +0.01 | -20.15 | -39.15 |
| Se4 | -62.042 | +0.25 | -18.64 | -35.15 |
| Se5 | -61.533 | -0.26 | -22.32 | -44.12 |
| Se6 | -61.532 | -0.26 | -22.31 | -44.11 |
| O1 | -121.150 | +0.44 | +13.50 | +26.88 |
| O2 | -121.232 | +0.52 | +14.90 | +29.42 |
| O3 | -120.789 | +0.08 | +12.89 | +23.55 |
| O4 | -120.722 | +0.01 | +12.49 | +23.27 |
| O5 | -120.943 | +0.23 | +12.58 | +23.18 |
| O6 | -120.581 | -0.13 | +12.53 | +22.70 |
| O7 | -120.581 | -0.13 | +12.54 | +22.72 |
| O8 | -120.721 | +0.01 | +12.50 | +23.30 |
| O9 | -120.943 | +0.23 | +12.58 | +23.19 |
| O10 | -120.791 | +0.08 | +12.89 | +23.56 |
| O11 | -121.153 | +0.44 | +13.51 | +26.90 |
| O12 | -121.233 | +0.52 | +14.89 | +29.40 |
| O13 | -120.369 | -0.34 | +11.44 | +18.99 |
| O14 | -120.301 | -0.41 | +11.20 | +18.88 |
| O15 | -120.330 | -0.38 | +11.67 | +19.21 |
| O16 | -120.329 | -0.38 | +11.67 | +19.20 |
| O17 | -120.368 | -0.35 | +11.44 | +19.00 |
| O18 | -120.301 | -0.41 | +11.20 | +18.89 |

The Madelung potentials are Ewald sums over point charges at the other nuclei. A higher one binds electrons more tightly, but it leaves out the atom's own charge and the shapes of its neighbours, so it need not follow small shifts. Their energy, E = ½ Σ qV, is -7.97 eV per atom with the Bader charges and -26.61 with the nominal ones.

## Elastic constants of K3AgSe2O6, polymorph F2

The elastic tensor says how hard the crystal is to deform in each way, and so whether it is mechanically stable, how stiff a polycrystal or a film of it would be, and how fast sound travels in it. It is found here by straining the cell a little, relaxing the atoms and reading the stress.

The values are for this polymorph's structure F2-1.

### The set-up

The calculations are in VASP, with the projector augmented-wave method, plane waves up to 600 eV and r²SCAN+rVV10. The cell has 36 atoms, and its k-mesh is 3×3×1, centred on Γ. There is no spin polarisation or spin–orbit coupling. Every distorted cell keeps that mesh and the same Fourier grids, of which the finer is 90×108×240, so that the errors of the grids cancel between cells. VASP calculates one fixed geometry at a time, which is called a point, and a quasi-Newton optimiser outside it moves the atoms between points, with a first guess at the curvatures that it corrects as it goes. The first point of a run starts from rough orbitals in PBE.

These settings move the minimum a little, so the cell was relaxed again, from where an earlier relaxation had ended, and then the atoms alone. The points' volumes were 625.18, 637.66, 625.34, 625.29, 625.29, 625.29, 625.29, 625.29, 625.29 and 625.29 Å³. The second is a deliberate change, which tests the stress against the energy. A soft crystal's stress depends strongly on where its atoms sit, so the limit on forces is 3 meV/Å, or 6 after eight points. VASP's input for the last of these points was:

```
ENCUT = 600
PREC = Normal
LASPH = True
GGA_COMPAT = False
LMAXMIX = 6
LREAL = False
ISIF = 2
ALGO = Normal
EDIFF = 1.8e-06
NELM = 100
NELMIN = 14
NBANDS = 174
ISMEAR = 0
SIGMA = 0.03
NGXF = 90
NGYF = 108
NGZF = 240
NGX = 36
NGY = 48
NGZ = 96
AMIX = 0.4
AMIX_MAG = 0.6
BMIX_MAG = 0.3
AMIN = 0.1
METAGGA = R2SCAN
LUSE_VDW = True
IVDW_NL = 2
BPARAM = 11.95
CPARAM = 0.0093
```

At the first point the electrons settled in these cycles, whose columns are the step, the energy in eV, its change, the change of the band energy, the number of evaluations, and the residuals of the orbitals and of the density:

```
DAV:   1    -0.368221469580E+03   -0.36822E+03   -0.68881E+00  2700   0.179E+01    0.278E+00
DAV:   2    -0.368084397912E+03    0.13707E+00   -0.14459E+00  2790   0.873E+00    0.192E+00
DAV:   3    -0.368047863379E+03    0.36535E-01   -0.19487E-01  3120   0.249E+00    0.121E+00
DAV:   4    -0.368013353236E+03    0.34510E-01   -0.60423E-02  3075   0.236E+00    0.452E-01
DAV:   5    -0.367996739988E+03    0.16613E-01   -0.40937E-02  3075   0.150E+00    0.314E-01
DAV:   6    -0.367995820536E+03    0.91945E-03   -0.21763E-02  2835   0.707E-01    0.231E-01
DAV:   7    -0.367993068368E+03    0.27522E-02   -0.39337E-03  2880   0.555E-01    0.104E-01
DAV:   8    -0.367992663868E+03    0.40450E-03   -0.30262E-03  2955   0.274E-01    0.763E-02
DAV:   9    -0.367992572951E+03    0.90917E-04   -0.98405E-04  3135   0.179E-01    0.468E-02
DAV:  10    -0.367992577293E+03   -0.43412E-05   -0.19966E-04  2790   0.706E-02    0.289E-02
DAV:  11    -0.367992570808E+03    0.64846E-05   -0.45703E-05  3015   0.380E-02    0.762E-03
DAV:  12    -0.367992573373E+03   -0.25654E-05   -0.15662E-05  2640   0.205E-02    0.476E-03
DAV:  13    -0.367992572785E+03    0.58796E-06   -0.88535E-07  1380   0.791E-03
```

For each point the next listing has VASP's last cycle, its energy in eV and its stress, and then the largest force. The stress is in kbar, in the order xx, yy, zz, xy, yz, zx, and is positive in compression. Below, stresses are multiplied by −0.1, to be in GPa and positive in tension, and are put in the order xx, yy, zz, yz, xz, xy.

```
point 1
DAV:  13    -0.367992572785E+03    0.58796E-06   -0.88535E-07  1380   0.791E-03
   1 F= -.36799257E+03 E0= -.36799257E+03  d E =-.492129E-23
  in kB      -1.67819    -1.79108    -1.88965     0.01599    -0.01651     0.02933
  largest force 14.8 meV/Å
point 2
DAV:  11    -0.367969194994E+03    0.69979E-06   -0.48169E-06  1605   0.889E-03
   1 F= -.36796919E+03 E0= -.36796919E+03  d E =-.550120E-25
  in kB      -8.14155    -7.53702    -8.39232    -0.18033    -0.18182    -0.11482
  largest force 24.3 meV/Å
point 3
DAV:  12    -0.367992158518E+03    0.78428E-06   -0.87814E-07  1350   0.934E-03
   1 F= -.36799216E+03 E0= -.36799216E+03  d E =-.396698E-15
  in kB      -2.04962    -2.01032    -1.99345    -0.01912     0.04344    -0.04550
  largest force 24.8 meV/Å
point 4
DAV:   8    -0.367992824756E+03    0.80801E-06   -0.16333E-05  2880   0.245E-02
   1 F= -.36799282E+03 E0= -.36799282E+03  d E =-.160387E-14
  in kB      -1.92388    -1.88759    -1.86804    -0.00334     0.00191    -0.00516
  largest force 12.0 meV/Å
point 5
DAV:   5    -0.367992824876E+03   -0.23501E-08   -0.31118E-07  1125   0.361E-03
   1 F= -.36799282E+03 E0= -.36799282E+03  d E =-.612010E-14
  in kB      -1.93775    -1.90547    -1.88356     0.00163     0.00594    -0.00492
  largest force 7.7 meV/Å
point 6
DAV:   9    -0.367992746901E+03    0.77136E-06   -0.15232E-06  1305   0.142E-02
   1 F= -.36799275E+03 E0= -.36799275E+03  d E =-.663574E-14
  in kB      -1.83456    -1.94045    -1.94861     0.01924     0.07476    -0.00308
  largest force 30.0 meV/Å
point 7
DAV:   8    -0.367992832304E+03   -0.23526E-06   -0.17067E-05  2205   0.250E-02
   1 F= -.36799283E+03 E0= -.36799283E+03  d E =-.773021E-13
  in kB      -1.93253    -1.89892    -1.92399     0.00077     0.02518    -0.01450
  largest force 5.3 meV/Å
point 8
DAV:   9    -0.367992680333E+03    0.45216E-06   -0.40512E-06  1635   0.135E-02
   1 F= -.36799268E+03 E0= -.36799268E+03  d E =-.113034E-11
  in kB      -2.03303    -1.80168    -1.86431     0.00542     0.01181     0.01211
  largest force 6.0 meV/Å
point 9
DAV:  14    -0.367992829811E+03   -0.11001E-07   -0.89341E-08  1125   0.228E-03
   1 F= -.36799283E+03 E0= -.36799283E+03  d E =-.409759E-12
  in kB      -1.98484    -1.89113    -1.91654     0.00675     0.00946    -0.01590
  largest force 2.7 meV/Å
point 10
DAV:  14    -0.367992829781E+03    0.38926E-09   -0.35657E-09  1125   0.304E-04
   1 F= -.36799283E+03 E0= -.36799283E+03  d E =-.518281E-12
  in kB      -1.97852    -1.88480    -1.91028     0.00669     0.00938    -0.01594
  largest force 2.8 meV/Å
```

The last point's cell, and its atoms' positions in Å and forces in eV/Å, follow. The atoms are in the order 18 O, 9 K, 6 Se and 3 Ag.

```
  volume of cell :      625.29
      direct lattice vectors                 reciprocal lattice vectors
     5.784134991 -0.001285482 -0.000482893     0.172881043 -0.016128147 -0.024801980
     0.656963447  7.050088232 -0.005174210     0.000031375  0.141837973 -0.001771637
     2.217536659  0.191027549 15.333014852     0.000005455  0.000047356  0.065217367

 POSITION                                       TOTAL-FORCE (eV/Angst)
 -----------------------------------------------------------------------------------
      5.33215      3.73683      4.45113        -0.000127      0.001182      0.001708
      2.03414      4.67687      3.94547         0.000100      0.000886      0.000599
      6.01422      4.49909      2.03579        -0.000013     -0.001041      0.000318
      2.14684      1.71177      2.53142        -0.000230     -0.000174      0.000335
      4.56910      1.05702      1.68847        -0.000995      0.000603     -0.001859
      3.10875      7.03062      0.50781        -0.001323     -0.000366      0.000427
      3.34620      4.95399      9.66427         0.001011      0.000157     -0.000190
      3.64952      3.22490      7.64393         0.000723      0.000114     -0.000116
      7.01202      3.87814      8.48854         0.001051     -0.000837      0.001201
      5.56522      0.43579      8.14079         0.000731      0.000440     -0.000745
      6.25118      1.19693      5.72599        -0.000767     -0.001238     -0.002336
      3.76352      0.26116      6.22923        -0.000238      0.000571      0.000690
      4.32276      4.16325     14.35491         0.000031     -0.000074     -0.000169
      6.95550      4.32465     14.36669         0.000221     -0.000042     -0.000029
      5.65196      4.00136     12.07661         0.000241     -0.000005     -0.000143
      2.36273      1.12484     13.43306        -0.000001     -0.000179      0.000093
      3.69150      0.96344     11.15446         0.000028     -0.000082     -0.000184
      6.84294      0.80026     11.14264         0.000094     -0.000216     -0.000073
      2.78804      6.26779     15.31908         0.000364     -0.000150      0.000162
      3.34082      3.96459      1.58919         0.000522     -0.000361      0.000049
      0.52863      2.38783      0.30726        -0.000407     -0.000300     -0.000195
      2.89818      2.46904      5.08808        -0.000137     -0.000009     -0.000242
      2.45591      0.97212      8.58649        -0.000613      0.000017     -0.000476
      5.88300      5.90892     10.18565        -0.000012      0.000350     -0.000123
      2.66383      3.59367     12.07119        -0.000145      0.000233      0.000562
      5.26822      2.54767      9.86945         0.000149      0.000693      0.000235
      5.35051      1.53238     13.43856        -0.000059      0.000181     -0.000509
      6.15196      5.00343      3.62511        -0.000002      0.000485     -0.000018
      3.04163      0.34639      2.04954        -0.000299     -0.000045      0.000121
      2.75537      4.59002      8.12770         0.000142      0.000217     -0.000174
      6.08597      6.98158      6.54611         0.000384     -0.000136     -0.000050
      5.60716      4.90194     13.52561         0.000213     -0.000005     -0.000012
      2.40738      0.22441     11.98390        -0.000303      0.000198      0.000424
      5.75931      1.40899      3.54192         0.001181     -0.000533      0.002012
      3.22695      5.99480      5.08453        -0.000418     -0.000665     -0.000158
      5.82151      3.52763      6.63522        -0.001097      0.000131     -0.001135
 -----------------------------------------------------------------------------------
    total drift:                                0.000664      0.005816     -0.002582
```

This is the unstrained structure of polymorph F2. Reduced by its symmetry, with the conventional cell in Å and degrees and one atom of each site, it is:

```
P-1; a 5.784, b 7.081, c 15.494, α 88.6, β 81.8, γ 84.7
K 2i 0.666 0.521 0.667
K 2i 0.139 0.218 0.772
K 2i 0.710 0.997 0.688
K 1a 0.000 0.000 0.000
K 2i 0.768 0.147 0.455
Ag 2i 0.550 0.852 0.899
Ag 1c 0.000 0.500 0.000
Se 2i 0.558 0.362 0.905
Se 2i 0.134 0.704 0.802
Se 2i 0.220 0.330 0.550
O 2i 0.416 0.181 0.958
O 2i 0.843 0.315 0.926
O 2i 0.582 0.293 0.801
O 2i 0.946 0.897 0.833
O 2i 0.396 0.806 0.778
O 2i 0.076 0.655 0.701
O 2i 0.989 0.224 0.604
O 2i 0.441 0.247 0.605
O 2i 0.278 0.205 0.456
K has 6 to 8 O at 2.58–3.35 Å; Ag has 2 or 4 O at 2.11–2.54 Å; Se has 3 O at 1.67–1.73 Å.
```

Tensors and directions refer to the frame that has x along a and y in the plane of a and b. In it the conventional cell's vectors, in Å, are:

```
a = 5.7841 -0.0013 -0.0005
b = 0.6570 7.0501 -0.0052
c = 2.2175 0.1910 15.3330
```

### The strained cells

Hooke's law in Voigt's notation is σ = C ε, where the indices 1 to 6 stand for xx, yy, zz, yz, xz and xy, and a shear is the engineering strain, twice the tensor's entry. The symmetry of this cell leaves 21 independent constants. Each strain gives six stresses, and 6 strains fix them all. Each is taken with both signs, and half the difference of the two stresses is used, which cancels the stress at rest and the term of second order. In each run the first point has the atoms carried along by the strain, and the later ones relax them at a fixed cell. The last geometry is calculated again, from its own orbitals, since the stress settles later than the energy. The forces' change between such repeats is their noise, and can take them a little over the limit.

Strain 1 is ε₁ = 1%.

```
point 1
DAV:  13    -0.367961997292E+03    0.76731E-06   -0.99388E-07  1380   0.810E-03
   1 F= -.36796200E+03 E0= -.36796200E+03  d E =-.373224E-21
  in kB     -17.49370    -6.14806    -7.02322    -0.98820     0.36789    -0.54673
  largest force 331.4 meV/Å
point 2
DAV:  10    -0.367980172598E+03   -0.59805E-07   -0.10726E-05  2370   0.212E-02
   1 F= -.36798017E+03 E0= -.36798017E+03  d E =-.192022E-12
  in kB      -8.04788    -4.27811    -5.06649    -0.40988    -0.00498    -0.36294
  largest force 18.4 meV/Å
point 3
DAV:   9    -0.367980343659E+03    0.34035E-06   -0.15185E-05  2250   0.208E-02
   1 F= -.36798034E+03 E0= -.36798034E+03  d E =-.100448E-25
  in kB      -7.94914    -3.83275    -4.63756    -0.70369    -0.24690    -0.29611
  largest force 24.0 meV/Å
point 4
DAV:   9    -0.367980600288E+03   -0.19918E-06   -0.63004E-06  1695   0.162E-02
   1 F= -.36798060E+03 E0= -.36798060E+03  d E =-.387688E-26
  in kB      -8.23306    -4.02187    -4.82026    -0.60941    -0.13353    -0.29124
  largest force 3.8 meV/Å
point 5
DAV:  14    -0.367980452734E+03   -0.34917E-07   -0.37639E-07  1125   0.349E-03
   1 F= -.36798045E+03 E0= -.36798045E+03  d E =-.127606E-11
  in kB      -8.24112    -4.14140    -5.00712    -0.50675    -0.03554    -0.28042
  largest force 10.8 meV/Å
point 6
DAV:  14    -0.367980603645E+03   -0.17106E-07   -0.66492E-08  1125   0.175E-03
   1 F= -.36798060E+03 E0= -.36798060E+03  d E =-.348904E-26
  in kB      -8.22085    -4.05421    -4.86121    -0.59212    -0.11349    -0.28934
  largest force 7.2 meV/Å
point 7
DAV:  14    -0.367980613954E+03   -0.85092E-08   -0.54338E-08  1125   0.186E-03
   1 F= -.36798061E+03 E0= -.36798061E+03  d E =-.202752E-26
  in kB      -8.19207    -4.06219    -4.88567    -0.55907    -0.11645    -0.31204
  largest force 2.4 meV/Å
point 8
DAV:  14    -0.367980613960E+03   -0.50932E-10   -0.14515E-09  1125   0.234E-04
   1 F= -.36798061E+03 E0= -.36798061E+03  d E =-.215017E-26
  in kB      -8.19006    -4.06028    -4.88408    -0.55897    -0.11659    -0.31216
  largest force 2.4 meV/Å
```

The last point's cell, positions and forces are:

```
  volume of cell :      631.54
      direct lattice vectors                 reciprocal lattice vectors
     5.841976300 -0.001285500 -0.000482900     0.171169351 -0.016128145 -0.024801981
     0.663533000  7.050088200 -0.005174200     0.000031064  0.141837973 -0.001771636
     2.239712100  0.191027500 15.333014900     0.000005401  0.000047356  0.065217367

 POSITION                                       TOTAL-FORCE (eV/Angst)
 -----------------------------------------------------------------------------------
      5.39798      3.74327      4.46250         0.000030      0.000083      0.000381
      2.04706      4.68093      3.95475         0.000599      0.000632      0.000232
      6.07951      4.49882      2.04488        -0.000019      0.000195      0.000286
      2.16578      1.71267      2.53791         0.000690      0.000126      0.000112
      4.59455      1.08485      1.67988        -0.001066     -0.001499      0.000385
      3.13690      7.04221      0.50865         0.000387      0.000402      0.000511
      3.38191      4.94586      9.66189        -0.000443     -0.000664     -0.000795
      3.69068      3.22434      7.63843        -0.000721     -0.000606     -0.000325
      7.10386      3.84757      8.49753         0.000929      0.001330     -0.000421
      5.61415      0.43662      8.13195        -0.000055      0.000172     -0.000086
      6.30504      1.18264      5.71430         0.000408     -0.000920     -0.000734
      3.80803      0.26018      6.21918        -0.000726     -0.000520     -0.000026
      4.38827      4.15410     14.36229         0.000193      0.001725     -0.000710
      7.02551      4.34398     14.36769        -0.001692     -0.000305     -0.000898
      5.71769      3.99869     12.08079        -0.000029      0.000402      0.000088
      2.37589      1.12930     13.42909         0.000188     -0.000102      0.000141
      3.70609      0.97383     11.14796        -0.000186     -0.001627      0.000736
      6.91087      0.78348     11.14109         0.001266      0.000316      0.000933
      2.83263      6.26853     15.32496         0.000388     -0.000121      0.000787
      3.38942      3.96319      1.59875        -0.000450     -0.000959     -0.000479
      0.53433      2.39680      0.30541         0.000082      0.000432     -0.000296
      2.92836      2.47065      5.08729        -0.000235      0.000597     -0.000248
      2.46448      0.97397      8.57675         0.000033      0.000909      0.000357
      5.92579      5.90934     10.18023        -0.000836      0.000143     -0.001072
      2.68746      3.60128     12.07483         0.000715      0.000450     -0.000192
      5.31943      2.54023      9.87197         0.000740     -0.000511      0.000385
      5.40599      1.52654     13.43453        -0.000490     -0.000122      0.000320
      6.22119      5.00600      3.63358        -0.000585     -0.000118     -0.000374
      3.07365      0.35868      2.04611         0.000343      0.001574     -0.000857
      2.78139      4.57729      8.13016        -0.000013     -0.000925      0.001396
      6.13677      6.97606      6.53914         0.000392     -0.000490      0.000514
      5.66651      4.90174     13.52820         0.000815     -0.001535      0.001661
      2.42738      0.22646     11.98153        -0.000861      0.001250     -0.001565
      5.81523      1.42623      3.52586         0.000338     -0.000950     -0.000314
      3.25662      5.99815      5.08426         0.000300     -0.000388      0.000198
      5.88476      3.49970      6.65148        -0.000429      0.001628     -0.000028
 -----------------------------------------------------------------------------------
    total drift:                               -0.002249      0.001676     -0.000222
```

Strain 1 reversed is ε₁ = −1%.

```
point 1
DAV:  13    -0.367960519908E+03    0.60953E-06   -0.16744E-06  1545   0.987E-03
   1 F= -.36796052E+03 E0= -.36796052E+03  d E =-.241648E-27
  in kB      14.77396     2.72699     3.54642     1.08444    -0.43274     0.53193
  largest force 370.2 meV/Å
point 2
DAV:  10    -0.367976872478E+03    0.11361E-06   -0.17659E-05  2760   0.290E-02
   1 F= -.36797687E+03 E0= -.36797687E+03  d E =-.147645E-18
  in kB       3.86237     1.01217     1.54186     0.11305    -0.01963     0.66851
  largest force 40.8 meV/Å
point 3
DAV:  10    -0.367975463135E+03   -0.17908E-05   -0.17065E-05  2790   0.230E-02
   1 F= -.36797546E+03 E0= -.36797546E+03  d E =-.695923E-19
  in kB       3.40344    -0.77924     0.72401     0.75059     0.37186    -0.26617
  largest force 79.6 meV/Å
point 4
DAV:  10    -0.367979505093E+03   -0.13899E-05   -0.62284E-06  2280   0.132E-02
   1 F= -.36797951E+03 E0= -.36797951E+03  d E =-.837858E-16
  in kB       4.45586     0.78899     1.43099     0.51322     0.21717     0.32067
  largest force 17.4 meV/Å
point 5
DAV:  14    -0.367979332465E+03   -0.17873E-07   -0.14949E-07  1125   0.237E-03
   1 F= -.36797933E+03 E0= -.36797933E+03  d E =-.215484E-16
  in kB       4.69798     0.19999     1.24115     0.61049     0.18826     0.09349
  largest force 16.0 meV/Å
point 6
DAV:  14    -0.367979812492E+03   -0.26350E-07   -0.11492E-07  1125   0.219E-03
   1 F= -.36797981E+03 E0= -.36797981E+03  d E =-.289012E-14
  in kB       4.49269     0.56908     1.31505     0.54137     0.20647     0.30103
  largest force 6.1 meV/Å
point 7
DAV:  14    -0.367979814964E+03   -0.79141E-07   -0.54489E-08  1125   0.195E-03
   1 F= -.36797981E+03 E0= -.36797981E+03  d E =-.448871E-14
  in kB       4.53996     0.44449     1.28686     0.54612     0.12846     0.18942
  largest force 5.0 meV/Å
point 8
DAV:  14    -0.367979853558E+03   -0.29639E-07   -0.64813E-08  1125   0.183E-03
   1 F= -.36797985E+03 E0= -.36797985E+03  d E =-.414192E-14
  in kB       4.56401     0.45208     1.32489     0.58368     0.16917     0.21587
  largest force 6.5 meV/Å
point 9
DAV:  14    -0.367979880609E+03   -0.73633E-08   -0.36658E-08  1125   0.127E-03
   1 F= -.36797988E+03 E0= -.36797988E+03  d E =-.338544E-14
  in kB       4.57896     0.47740     1.28457     0.54382     0.21662     0.27363
  largest force 2.7 meV/Å
point 10
DAV:  14    -0.367979880608E+03    0.21464E-09   -0.17399E-09  1080   0.270E-04
   1 F= -.36797988E+03 E0= -.36797988E+03  d E =-.357876E-14
  in kB       4.58039     0.47878     1.28573     0.54368     0.21653     0.27366
  largest force 2.8 meV/Å
```

The last point's cell, positions and forces are:

```
  volume of cell :      619.03
      direct lattice vectors                 reciprocal lattice vectors
     5.726293700 -0.001285500 -0.000482900     0.174627314 -0.016128146 -0.024801980
     0.650393800  7.050088200 -0.005174200     0.000031692  0.141837973 -0.001771636
     2.195361300  0.191027500 15.333014900     0.000005510  0.000047356  0.065217367

 POSITION                                       TOTAL-FORCE (eV/Angst)
 -----------------------------------------------------------------------------------
      5.27006      3.72770      4.44168         0.000646     -0.001111     -0.000726
      2.02187      4.67515      3.93598        -0.000713     -0.000270     -0.001277
      5.94885      4.49644      2.02737        -0.000406     -0.000208     -0.000471
      2.12939      1.71275      2.52562        -0.001197      0.000285     -0.000233
      4.54270      1.02613      1.69516         0.000665      0.002264     -0.000086
      3.07591      7.02040      0.50748         0.000205     -0.000252     -0.000533
      3.31363      4.96384      9.66505        -0.000158      0.000477      0.000554
      3.60989      3.22420      7.64997         0.001022     -0.000350      0.000252
      6.92292      3.90758      8.48099        -0.000581     -0.002354      0.000225
      5.51660      0.43861      8.14886         0.000350     -0.000210      0.000578
      6.19738      1.20555      5.73428        -0.000472      0.001241      0.000874
      3.71783      0.26377      6.24007         0.000921      0.000681      0.001181
      4.25560      4.17303     14.34538         0.000510     -0.000166     -0.000247
      6.88322      4.30491     14.36690         0.000227     -0.000317     -0.001179
      5.58747      4.00613     12.07173        -0.000473      0.000218     -0.000306
      2.34725      1.12065     13.43793         0.000392     -0.000109      0.000256
      3.67781      0.95367     11.16352        -0.000283      0.000106      0.000309
      6.77647      0.81989     11.14306        -0.000167      0.000241      0.000891
      8.46843      6.26446     15.31248        -0.000262     -0.000105     -0.000143
      3.29130      3.96784      1.57830        -0.000583     -0.000277      0.000166
      0.52213      2.37827      0.30887         0.000582     -0.000314      0.000093
      2.86926      2.46924      5.08795        -0.000019      0.000066      0.000020
      2.44757      0.96952      8.59771         0.000519      0.000275     -0.000231
      5.84210      5.91113     10.19137         0.000275      0.000127      0.000145
      2.63808      3.58606     12.06631        -0.000244     -0.000002     -0.000186
      5.21659      2.55758      9.86811        -0.000534      0.000238     -0.000216
      5.29583      1.54056     13.44374         0.000197      0.000082      0.000076
      6.08242      4.99929      3.61702         0.000614      0.000275      0.002337
      3.00769      0.33443      2.05268         0.000642     -0.001599      0.000524
      2.73128      4.60172      8.12465        -0.000601      0.001505     -0.000791
      6.03324      6.98570      6.55408        -0.000809     -0.000690     -0.002553
      5.54724      4.90302     13.52289        -0.000665      0.000072      0.001804
      2.38679      0.22354     11.98684         0.000376     -0.000026     -0.001407
      5.70408      1.39031      3.55548        -0.001462      0.000892     -0.000530
      3.19460      5.99538      5.08506         0.000283     -0.000267      0.000053
      5.76090      3.54441      6.62072         0.001204     -0.000418      0.000779
 -----------------------------------------------------------------------------------
    total drift:                                0.001521      0.001602     -0.004027
```

Strain 2 is ε₂ = 1%.

```
point 1
DAV:  13    -0.367974157387E+03    0.70053E-06   -0.99557E-07  1470   0.785E-03
   1 F= -.36797416E+03 E0= -.36797416E+03  d E =-.296451E-13
  in kB      -6.27720   -11.38411    -6.63074    -0.39987    -0.31720     0.48095
  largest force 337.5 meV/Å
point 2
DAV:  10    -0.367984975220E+03    0.11417E-06   -0.10868E-06  1350   0.925E-03
   1 F= -.36798498E+03 E0= -.36798498E+03  d E =-.556905E-12
  in kB      -4.44870    -5.13283    -4.45595    -0.32027    -0.06122     0.11063
  largest force 19.8 meV/Å
point 3
DAV:   9    -0.367985313568E+03   -0.11561E-05   -0.16482E-05  2055   0.228E-02
   1 F= -.36798531E+03 E0= -.36798531E+03  d E =-.274414E-11
  in kB      -3.80010    -5.42435    -4.10024    -0.37783    -0.07218    -0.14000
  largest force 23.4 meV/Å
point 4
DAV:   7    -0.367985501198E+03    0.76828E-06   -0.36748E-06  1545   0.174E-02
   1 F= -.36798550E+03 E0= -.36798550E+03  d E =-.102025E-24
  in kB      -4.04308    -5.72516    -4.27176    -0.31815    -0.07150    -0.02221
  largest force 5.3 meV/Å
point 5
DAV:  14    -0.367978375826E+03   -0.66484E-07   -0.31935E-07  1125   0.377E-03
   1 F= -.36797838E+03 E0= -.36797838E+03  d E =-.128438E-21
  in kB      -5.60200    -6.64690    -5.12322    -0.06244    -0.20237     0.39539
  largest force 133.5 meV/Å
point 6
DAV:  14    -0.367985501152E+03   -0.10248E-06   -0.31799E-07  1125   0.448E-03
   1 F= -.36798550E+03 E0= -.36798550E+03  d E =-.651306E-22
  in kB      -4.17415    -5.69439    -4.29622    -0.32125    -0.10176     0.04367
  largest force 10.7 meV/Å
point 7
DAV:  14    -0.367985552594E+03   -0.16626E-08   -0.54539E-08  1125   0.142E-03
   1 F= -.36798555E+03 E0= -.36798555E+03  d E =-.169215E-22
  in kB      -4.15044    -5.64193    -4.32727    -0.32279    -0.09078     0.02102
  largest force 5.7 meV/Å
point 8
DAV:  14    -0.367985574461E+03    0.48531E-08   -0.32641E-08  1125   0.116E-03
   1 F= -.36798557E+03 E0= -.36798557E+03  d E =-.187205E-22
  in kB      -4.14208    -5.63019    -4.29370    -0.35238    -0.10092    -0.03146
  largest force 2.8 meV/Å
point 9
DAV:  14    -0.367985574441E+03   -0.25466E-09   -0.17744E-09  1125   0.281E-04
   1 F= -.36798557E+03 E0= -.36798557E+03  d E =-.211758E-22
  in kB      -4.14151    -5.62959    -4.29295    -0.35257    -0.10105    -0.03169
  largest force 2.8 meV/Å
```

The last point's cell, positions and forces are:

```
  volume of cell :      631.54
      direct lattice vectors                 reciprocal lattice vectors
     5.784135000 -0.001298400 -0.000482900     0.172881043 -0.015968461 -0.024801981
     0.656963400  7.120589100 -0.005174200     0.000031376  0.140433636 -0.001771637
     2.217536700  0.192937800 15.333014900     0.000005455  0.000046887  0.065217367

 POSITION                                       TOTAL-FORCE (eV/Angst)
 -----------------------------------------------------------------------------------
      5.34259      3.76456      4.44751         0.000323      0.000140      0.000175
      2.04197      4.71887      3.95808        -0.000329     -0.000055     -0.000267
      6.02938      4.54409      2.03752        -0.000641      0.001000      0.000071
      2.15721      1.73610      2.52605         0.000346     -0.001378     -0.000269
      4.57895      1.06045      1.68990        -0.001834     -0.001412     -0.000391
      3.11166      7.12055      0.50437         0.000470      0.000324      0.001584
      3.34191      4.98626      9.66666        -0.000210     -0.000630     -0.001806
      3.63977      3.24940      7.65071        -0.000611      0.001158      0.000108
      7.00206      3.92357      8.48600         0.001282      0.001626      0.000511
      5.55241      0.43917      8.13856        -0.000229     -0.000406      0.000043
      6.23910      1.21848      5.72831        -0.000239     -0.000325     -0.000052
      3.75504      0.26803      6.21901        -0.000234     -0.000503     -0.000391
      4.32906      4.20023     14.36025         0.000452      0.000182     -0.000354
      6.96236      4.37514     14.36722        -0.001056      0.000979     -0.000683
      5.65575      4.03599     12.07789         0.000056      0.000354      0.000865
      2.35886      1.14250     13.43182        -0.000008     -0.000256     -0.000711
      3.68569      0.97822     11.14953        -0.000709     -0.000243      0.000302
      6.83648      0.80213     11.14194         0.001059     -0.001516      0.000806
      2.79612      6.33049     15.31810        -0.000153      0.000161     -0.000009
      3.34428      4.00769      1.59735        -0.000067     -0.000179      0.000182
      0.52650      2.41705      0.30736         0.000228     -0.000152     -0.000189
      2.89808      2.49305      5.08825        -0.000005      0.000095      0.000194
      2.45270      0.97741      8.57940        -0.000058      0.000188     -0.000010
      5.87545      5.96828     10.18646         0.000246     -0.000083     -0.000064
      2.66651      3.62725     12.07423         0.000070     -0.000237      0.000093
      5.27060      2.56809      9.86919        -0.000143      0.000096      0.000228
      5.34781      1.55119     13.43542         0.000059      0.000143     -0.000264
      6.15880      5.03967      3.63083         0.000616     -0.001047      0.000990
      3.04342      0.36316      2.04704         0.001039      0.002429     -0.000892
      2.75329      4.62234      8.12925        -0.000368     -0.001903      0.001339
      6.07901      7.06467      6.54000         0.000702      0.000920     -0.000213
      5.60926      4.94055     13.52514         0.000940     -0.001848      0.000013
      2.40537      0.23795     11.98458        -0.000731      0.001809     -0.000195
      5.76436      1.42286      3.54244        -0.000085      0.000559      0.000547
      3.22691      6.05406      5.08571        -0.000194     -0.000148     -0.000593
      5.81590      3.56130      6.63370         0.000012      0.000160     -0.000698
 -----------------------------------------------------------------------------------
    total drift:                                0.000142      0.007465     -0.002247
```

Strain 2 reversed is ε₂ = −1%.

```
point 1
DAV:  13    -0.367973088740E+03    0.81201E-06   -0.90792E-07  1395   0.850E-03
   1 F= -.36797309E+03 E0= -.36797309E+03  d E =-.127081E-29
  in kB       2.62081     8.21285     3.11058     0.37981     0.34517    -0.58561
  largest force 355.7 meV/Å
point 2
DAV:  11    -0.367982602281E+03   -0.36498E-06   -0.11955E-06  1395   0.112E-02
   1 F= -.36798260E+03 E0= -.36798260E+03  d E =-.911709E-27
  in kB       0.71923     1.31825     0.70114     0.34117     0.19453    -0.27007
  largest force 39.1 meV/Å
point 3
DAV:  10    -0.367983602717E+03   -0.86781E-06   -0.76291E-06  2055   0.146E-02
   1 F= -.36798360E+03 E0= -.36798360E+03  d E =-.337466E-21
  in kB      -0.14911     1.55942     0.28243     0.27676     0.09314     0.35819
  largest force 59.8 meV/Å
point 4
DAV:   9    -0.367984897413E+03   -0.42895E-07   -0.12205E-05  2295   0.220E-02
   1 F= -.36798490E+03 E0= -.36798490E+03  d E =-.154697E-21
  in kB       0.49509     2.20346     0.60999     0.38932     0.16644    -0.01771
  largest force 15.0 meV/Å
point 5
DAV:  14    -0.367984916842E+03    0.10892E-07   -0.56518E-08  1125   0.161E-03
   1 F= -.36798492E+03 E0= -.36798492E+03  d E =-.591323E-19
  in kB       0.47705     2.04655     0.62100     0.34817     0.20954     0.02749
  largest force 4.7 meV/Å
point 6
DAV:  14    -0.367984983022E+03   -0.17826E-07   -0.84059E-08  1125   0.245E-03
   1 F= -.36798498E+03 E0= -.36798498E+03  d E =-.605515E-18
  in kB       0.36664     2.02210     0.60611     0.32877     0.15246     0.00411
  largest force 5.9 meV/Å
point 7
DAV:  14    -0.367984683354E+03    0.56025E-09   -0.12540E-07  1125   0.305E-03
   1 F= -.36798468E+03 E0= -.36798468E+03  d E =-.221622E-16
  in kB       0.16292     2.06628     0.65099     0.37040     0.01882    -0.09032
  largest force 17.5 meV/Å
point 8
DAV:  14    -0.367984981462E+03    0.37340E-07   -0.95214E-08  1125   0.272E-03
   1 F= -.36798498E+03 E0= -.36798498E+03  d E =-.170307E-17
  in kB       0.35792     2.08254     0.61303     0.37850     0.13809    -0.02112
  largest force 1.2 meV/Å
point 9
DAV:  14    -0.367984981481E+03    0.17462E-08   -0.15939E-09  1125   0.280E-04
   1 F= -.36798498E+03 E0= -.36798498E+03  d E =-.187110E-17
  in kB       0.35513     2.07973     0.60987     0.37827     0.13795    -0.02103
  largest force 2.6 meV/Å
```

The last point's cell, positions and forces are:

```
  volume of cell :      619.03
      direct lattice vectors                 reciprocal lattice vectors
     5.784135000 -0.001272600 -0.000482900     0.172881043 -0.016291056 -0.024801981
     0.656963400  6.979587300 -0.005174200     0.000031374  0.143270680 -0.001771636
     2.217536700  0.189117200 15.333014900     0.000005455  0.000047834  0.065217367

 POSITION                                       TOTAL-FORCE (eV/Angst)
 -----------------------------------------------------------------------------------
      5.32047      3.71197      4.45689        -0.000656      0.000551      0.000032
      2.02609      4.63439      3.93420         0.000321      0.000097      0.000515
      5.99962      4.45026      2.03497         0.000350     -0.000121      0.000061
      2.13451      1.68696      2.53877         0.000276     -0.000316      0.000074
      4.55524      1.05542      1.68311        -0.000084      0.000331      0.000633
      3.09998      6.94056      0.51259         0.000377      0.000330      0.000243
      3.35352      4.92441      9.65985         0.000042     -0.000104     -0.000217
      3.66188      3.19972      7.63785        -0.000095      0.000462     -0.000240
      7.02523      3.83058      8.49271        -0.000109     -0.000640     -0.000234
      5.58288      0.43466      8.14084        -0.000417     -0.000002     -0.000212
      6.26022      1.17562      5.71899         0.000334     -0.000595      0.000399
      3.77148      0.25258      6.24261        -0.000114     -0.000188     -0.000396
      4.31594      4.12542     14.34902        -0.000602      0.000106     -0.000365
      6.94796      4.27359     14.36598         0.000178     -0.000685      0.000652
      5.64807      3.96863     12.07479        -0.000008      0.000232     -0.000174
      2.36688      1.10673     13.43478         0.000041     -0.000273      0.000130
      3.69826      0.94980     11.16010         0.000628     -0.000098      0.000240
      6.85033      0.80016     11.14356        -0.000076      0.000468     -0.000533
      8.56278      6.20230     15.32043         0.000254      0.000164     -0.000086
      3.33679      3.91891      1.58156         0.000265      0.000189     -0.000115
      0.53043      2.35750      0.30639        -0.000085      0.000159      0.000060
      2.89813      2.44340      5.08853         0.000036     -0.000053      0.000058
      2.46063      0.96778      8.59504        -0.000171     -0.000092      0.000135
      5.89251      5.85146     10.18329        -0.000262     -0.000087      0.000128
      2.66065      3.56079     12.06767         0.000068     -0.000010      0.000017
      5.26671      2.52864      9.87018         0.000053     -0.000135     -0.000019
      5.35365      1.51452     13.44214        -0.000075     -0.000037      0.000068
      6.14541      4.96714      3.61908         0.000107     -0.000014     -0.000755
      3.03754      0.32979      2.05191        -0.000251     -0.000090     -0.000719
      2.75924      4.55700      8.12529        -0.000026      0.000105      0.000420
      6.09365      6.89884      6.55110         0.000062      0.000452      0.000430
      5.60442      4.86362     13.52647         0.000800      0.000337     -0.000040
      2.41006      0.21159     11.98316        -0.000729      0.000009      0.000024
      5.75148      1.39646      3.53791        -0.002011      0.000878     -0.001487
      3.22785      5.93323      5.08538        -0.000101     -0.000070      0.000173
      5.82825      3.49181      6.63815         0.001680     -0.001261      0.001105
 -----------------------------------------------------------------------------------
    total drift:                                0.001840      0.003254     -0.003629
```

Strain 3 is ε₃ = 1%.

```
point 1
DAV:  12    -0.367959025607E+03   -0.15688E-05   -0.10569E-05  2370   0.201E-02
   1 F= -.36795903E+03 E0= -.36795903E+03  d E =-.132078E-15
  in kB      -7.07250    -6.53196   -19.22697    -0.93749    -1.77842    -1.19299
  largest force 476.5 meV/Å
point 2
DAV:  10    -0.367980265743E+03    0.24068E-06   -0.91918E-07  1350   0.997E-03
   1 F= -.36798027E+03 E0= -.36798027E+03  d E =-.156315E-19
  in kB      -5.11300    -4.38845    -8.22741    -0.27722     0.05636    -0.17307
  largest force 21.3 meV/Å
point 3
DAV:   9    -0.367980466312E+03    0.18263E-06   -0.50536E-06  1875   0.127E-02
   1 F= -.36798047E+03 E0= -.36798047E+03  d E =-.190243E-20
  in kB      -4.64462    -4.10149    -8.11371    -0.22901     0.30141    -0.07015
  largest force 26.5 meV/Å
point 4
DAV:   9    -0.367980594296E+03   -0.89512E-07   -0.22255E-06  1410   0.122E-02
   1 F= -.36798059E+03 E0= -.36798059E+03  d E =-.261165E-18
  in kB      -4.88493    -4.20241    -8.38800    -0.24175     0.18908    -0.11388
  largest force 3.1 meV/Å
point 5
DAV:  14    -0.367980602630E+03    0.14770E-08   -0.54629E-08  1125   0.151E-03
   1 F= -.36798060E+03 E0= -.36798060E+03  d E =-.754825E-18
  in kB      -4.91681    -4.24712    -8.40771    -0.22715     0.16588    -0.12759
  largest force 5.2 meV/Å
point 6
DAV:  14    -0.367980619275E+03   -0.37726E-08   -0.24917E-08  1125   0.925E-04
   1 F= -.36798062E+03 E0= -.36798062E+03  d E =-.104206E-17
  in kB      -4.89665    -4.24098    -8.37390    -0.23500     0.17525    -0.12447
  largest force 2.1 meV/Å
point 7
DAV:  14    -0.367980619281E+03    0.36380E-09   -0.96803E-10  1125   0.179E-04
   1 F= -.36798062E+03 E0= -.36798062E+03  d E =-.110037E-17
  in kB      -4.89660    -4.24077    -8.37380    -0.23506     0.17539    -0.12450
  largest force 2.2 meV/Å
```

The last point's cell, positions and forces are:

```
  volume of cell :      631.54
      direct lattice vectors                 reciprocal lattice vectors
     5.784135000 -0.001285500 -0.000487700     0.172881043 -0.016128145 -0.024556417
     0.656963400  7.050088200 -0.005225900     0.000031375  0.141837973 -0.001754096
     2.217536700  0.191027500 15.486345000     0.000005455  0.000047356  0.064571651

 POSITION                                       TOTAL-FORCE (eV/Angst)
 -----------------------------------------------------------------------------------
      5.36157      3.73423      4.49362        -0.000051      0.000434     -0.000264
      2.05464      4.68619      3.96955        -0.000357     -0.000487      0.000162
      6.02648      4.49547      2.06587         0.000052      0.000326      0.001175
      2.15264      1.70774      2.56990         0.000121     -0.000450     -0.000423
      4.57706      1.06144      1.71800        -0.000631      0.000078      0.000091
      2.45489      0.02062      0.51428         0.000829      0.000002      0.001859
      3.34305      4.91362      9.76497        -0.000819     -0.000185     -0.002060
      3.64448      3.22919      7.70736        -0.000369      0.000352      0.000680
      7.00457      3.87309      8.56042         0.000528      0.000277     -0.000066
      5.55352      0.43880      8.21244        -0.000146     -0.000354     -0.001238
      6.22123      1.19985      5.78524         0.000170     -0.000325      0.000196
      3.74206      0.25342      6.30831         0.000456      0.000395     -0.000347
      4.32949      4.15750     14.49792         0.000183      0.000743      0.000146
      6.96197      4.32300     14.50561        -0.000610      0.000531      0.000486
      5.65381      4.01476     12.21020         0.000172      0.000218      0.000501
      2.36086      1.11075     13.55418        -0.000072     -0.000316     -0.000465
      3.68527      0.96870     11.26646        -0.000307     -0.000513     -0.000224
      6.83701      0.80178     11.25801         0.000416     -0.000679     -0.000376
      2.79448      6.26499     15.47661         0.000256     -0.000227     -0.000013
      3.34914      3.95426      1.60468        -0.000107     -0.000677      0.000072
      0.53361      2.37984      0.30757         0.000090     -0.000340      0.000698
      2.89806      2.46950      5.13877         0.000238      0.000053      0.000040
      2.44692      0.98296      8.67272         0.000045      0.000957      0.000091
      5.87692      5.91148     10.28300        -0.000209      0.000065     -0.000131
      2.66686      3.59510     12.20472         0.000063     -0.000079      0.000158
      5.26336      2.55544      9.97059        -0.000347      0.000349     -0.000683
      5.34762      1.53061     13.55978        -0.000139      0.000129     -0.000283
      6.16734      5.00173      3.65602         0.000343     -0.000257     -0.000404
      3.04509      0.35001      2.06032        -0.000376      0.000605     -0.000604
      2.75224      4.58633      8.21881         0.000767     -0.000944      0.000576
      6.06973      6.98365      6.61674        -0.000535      0.000244      0.000695
      5.61109      4.90264     13.66847         0.000219     -0.001486     -0.001034
      2.40366      0.22326     12.09564         0.000193      0.001296      0.000870
      5.76446      1.40691      3.58386        -0.000100      0.001142      0.000184
      3.22580      5.99537      5.13694         0.000273      0.000015     -0.000113
      5.81668      3.52984      6.69498        -0.000240     -0.000891      0.000046
 -----------------------------------------------------------------------------------
    total drift:                                0.000785      0.003738      0.002011
```

Strain 3 reversed is ε₃ = −1%.

```
point 1
DAV:  13    -0.367956890993E+03    0.48453E-06   -0.14082E-06  1500   0.933E-03
   1 F= -.36795689E+03 E0= -.36795689E+03  d E =-.792806E-23
  in kB       3.48265     3.17965    16.79687     1.04215     2.04463     1.32528
  largest force 520.3 meV/Å
point 2
DAV:  10    -0.367978039237E+03    0.26705E-06   -0.54389E-06  1755   0.170E-02
   1 F= -.36797804E+03 E0= -.36797804E+03  d E =-.152954E-34
  in kB       1.48173     0.87454     4.58141     0.31809     0.12042     0.21227
  largest force 44.1 meV/Å
point 3
DAV:  10    -0.367977290852E+03   -0.20257E-06   -0.22012E-06  1425   0.111E-02
   1 F= -.36797729E+03 E0= -.36797729E+03  d E =-.641613E-28
  in kB       0.93543     0.29332     4.39089     0.15370    -0.58777    -0.32351
  largest force 62.7 meV/Å
point 4
DAV:  10    -0.367979434292E+03   -0.62016E-06   -0.23146E-06  1425   0.107E-02
   1 F= -.36797943E+03 E0= -.36797943E+03  d E =-.283703E-28
  in kB       1.48869     0.77719     4.91009     0.31564    -0.16967     0.17656
  largest force 14.2 meV/Å
point 5
DAV:  14    -0.367979221510E+03   -0.38162E-08   -0.91526E-08  1125   0.184E-03
   1 F= -.36797922E+03 E0= -.36797922E+03  d E =-.407959E-24
  in kB       1.24393     0.45706     4.96006     0.24350    -0.28410    -0.04101
  largest force 17.9 meV/Å
point 6
DAV:  14    -0.367979625303E+03   -0.68296E-07   -0.92228E-08  1125   0.238E-03
   1 F= -.36797963E+03 E0= -.36797963E+03  d E =-.198849E-23
  in kB       1.33739     0.68420     4.88368     0.29971    -0.17483     0.13165
  largest force 6.5 meV/Å
point 7
DAV:  14    -0.367979651102E+03   -0.22155E-08   -0.46844E-08  1125   0.180E-03
   1 F= -.36797965E+03 E0= -.36797965E+03  d E =-.315352E-22
  in kB       1.26834     0.60418     4.90782     0.23168    -0.13746     0.05408
  largest force 4.7 meV/Å
point 8
DAV:  14    -0.367979667224E+03   -0.18772E-08   -0.36831E-08  1125   0.121E-03
   1 F= -.36797967E+03 E0= -.36797967E+03  d E =-.224972E-21
  in kB       1.26559     0.65516     4.92431     0.27770    -0.17016     0.04681
  largest force 3.4 meV/Å
point 9
DAV:  14    -0.367979675717E+03   -0.14770E-08   -0.30933E-08  1125   0.117E-03
   1 F= -.36797968E+03 E0= -.36797968E+03  d E =-.434486E-21
  in kB       1.27743     0.64346     4.91903     0.26438    -0.16471     0.07295
  largest force 2.0 meV/Å
point 10
DAV:  14    -0.367979675716E+03   -0.35398E-08   -0.64832E-10  1080   0.210E-04
   1 F= -.36797968E+03 E0= -.36797968E+03  d E =-.660223E-21
  in kB       1.27711     0.64292     4.91854     0.26434    -0.16470     0.07294
  largest force 1.7 meV/Å
```

The last point's cell, positions and forces are:

```
  volume of cell :      619.03
      direct lattice vectors                 reciprocal lattice vectors
     5.784135000 -0.001285500 -0.000478100     0.172881043 -0.016128146 -0.025052506
     0.656963400  7.050088200 -0.005122500     0.000031375  0.141837973 -0.001789532
     2.217536700  0.191027500 15.179684800     0.000005456  0.000047356  0.065876128

 POSITION                                       TOTAL-FORCE (eV/Angst)
 -----------------------------------------------------------------------------------
      5.30322      3.74162      4.41216         0.000115      0.000019      0.000429
      2.01299      4.66953      3.92328         0.000141      0.000270     -0.000299
      6.00203      4.49942      2.00733        -0.000881      0.000054      0.000407
      2.13938      1.71490      2.49511         0.000108     -0.000197      0.000199
      4.55711      1.05479      1.65456         0.000017     -0.000090      0.000091
      3.10006      6.99106      0.50818        -0.000285      0.000018      0.000316
      3.35304      4.99476      9.56285         0.001157      0.000400     -0.000222
      3.65804      3.22227      7.58003        -0.000382     -0.000028     -0.000164
      7.02398      3.87959      8.42009        -0.000267      0.000116      0.000331
      5.58009      0.43470      8.06686        -0.000093     -0.000382     -0.000029
      6.28002      1.19154      5.66201        -0.000040      0.000014      0.000080
      3.78427      0.26987      6.15170        -0.000197     -0.000072     -0.000023
      4.31618      4.16785     14.21163        -0.000377      0.000316      0.000175
      6.94931      4.32709     14.22711        -0.000138     -0.000311      0.000388
      5.65027      3.98900     11.94306        -0.000024     -0.000084     -0.000014
      2.36456      1.13727     13.31106        -0.000122      0.000013      0.000058
      3.69807      0.95767     11.04217         0.000082      0.000092     -0.000076
      6.84897      0.79809     11.02694         0.000032      0.000056     -0.000383
      8.56531      6.26804     15.16148         0.000236     -0.000043     -0.000004
      3.33167      3.97321      1.57589         0.000022     -0.000091      0.000083
      0.52228      2.39636      0.30532         0.000027     -0.000023      0.000111
      2.89831      2.46961      5.03743        -0.000031      0.000073     -0.000039
      2.46529      0.96358      8.49849        -0.000030      0.000109     -0.000063
      5.89015      5.90712     10.08723        -0.000286      0.000131     -0.000099
      2.66041      3.59193     11.93642         0.000022     -0.000006      0.000045
      5.27458      2.53874      9.76951        -0.000080      0.000086     -0.000059
      5.35347      1.53397     13.31795        -0.000032      0.000083      0.000038
      6.13606      5.00561      3.59474         0.000412     -0.000113     -0.000429
      3.03611      0.34319      2.03813         0.000168      0.000053     -0.000406
      2.76064      4.59337      8.03763        -0.000532     -0.000221     -0.000137
      6.10168      6.97922      6.47426         0.000121      0.000327     -0.000115
      5.60279      4.90153     13.38298         0.000561      0.000328     -0.000556
      2.41137      0.22450     11.87122        -0.000033     -0.000056      0.000401
      5.75118      1.41438      3.49648         0.000193     -0.001596      0.000415
      3.22625      5.99628      5.03410         0.000339     -0.000568     -0.000819
      5.82962      3.52116      6.57831         0.000078      0.001326      0.000369
 -----------------------------------------------------------------------------------
    total drift:                                0.001956      0.006595     -0.000103
```

Strain 4 is ε₄ = 1.5%.

```
point 1
DAV:  13    -0.367972714175E+03    0.73703E-06   -0.85329E-07  1395   0.806E-03
   1 F= -.36797271E+03 E0= -.36797271E+03  d E =-.165381E-26
  in kB      -1.25764    -2.23198    -4.54610     0.87760    -7.06873    -1.26869
  largest force 401.6 meV/Å
point 2
DAV:  10    -0.367984894176E+03    0.70864E-06   -0.14255E-05  2400   0.222E-02
   1 F= -.36798489E+03 E0= -.36798489E+03  d E =-.317159E-24
  in kB      -1.84626    -2.12899    -1.95646     0.30694    -2.09694    -0.14550
  largest force 28.1 meV/Å
point 3
DAV:  10    -0.367985101706E+03   -0.16266E-05   -0.85145E-06  2340   0.165E-02
   1 F= -.36798510E+03 E0= -.36798510E+03  d E =-.178257E-16
  in kB      -2.44723    -1.73072    -1.00226    -0.22682    -2.20256    -0.18184
  largest force 53.8 meV/Å
point 4
DAV:  10    -0.367986071079E+03   -0.41439E-06   -0.53567E-06  2025   0.122E-02
   1 F= -.36798607E+03 E0= -.36798607E+03  d E =-.144132E-18
  in kB      -2.02965    -2.04686    -1.42887     0.11190    -2.55956    -0.27065
  largest force 6.9 meV/Å
point 5
DAV:  14    -0.367986062389E+03    0.28194E-07   -0.51876E-08  1125   0.223E-03
   1 F= -.36798606E+03 E0= -.36798606E+03  d E =-.597031E-18
  in kB      -2.07970    -2.07258    -1.73131     0.02934    -2.49450    -0.19234
  largest force 5.8 meV/Å
point 6
DAV:  14    -0.367986115067E+03   -0.11318E-07   -0.32253E-08  1125   0.121E-03
   1 F= -.36798612E+03 E0= -.36798612E+03  d E =-.287759E-16
  in kB      -2.10718    -2.05990    -1.59843     0.07284    -2.47185    -0.22391
  largest force 2.4 meV/Å
point 7
DAV:  14    -0.367986115085E+03   -0.36380E-09   -0.16522E-09  1125   0.252E-04
   1 F= -.36798612E+03 E0= -.36798612E+03  d E =-.216638E-15
  in kB      -2.10592    -2.05818    -1.59717     0.07294    -2.47184    -0.22397
  largest force 2.6 meV/Å
```

The last point's cell, positions and forces are:

```
  volume of cell :      625.25
      direct lattice vectors                 reciprocal lattice vectors
     5.784135000 -0.001289100 -0.000492500     0.172881043 -0.015943027 -0.024682408
     0.656963400  7.050049400  0.047701500     0.000031374  0.141859240 -0.002835581
     2.217536700  0.306025100 15.334447600     0.000005455 -0.000441799  0.065220680

 POSITION                                       TOTAL-FORCE (eV/Angst)
 -----------------------------------------------------------------------------------
      5.33103      3.77254      4.49244        -0.000730      0.000569      0.000385
      2.03362      4.71631      3.98095         0.000077     -0.000209      0.000114
      6.01744      4.49630      2.07266         0.000088     -0.000057      0.000134
      2.15061      1.72871      2.54291        -0.000135     -0.000262      0.000319
      4.56708      1.06331      1.69124        -0.000272      0.000072     -0.000031
      3.09954      7.02837      0.58295        -0.000012     -0.000167      0.000232
      3.35451      5.03359      9.67856         0.000171      0.000126     -0.000252
      3.64602      3.28397      7.67013         0.000110      0.000419     -0.000249
      7.01392      3.94802      8.52219         0.000404     -0.000178     -0.000157
      5.56265      0.51519      8.14081        -0.000328     -0.000079     -0.000541
      6.25266      1.23500      5.72081         0.000676     -0.000999      0.000259
      3.76368      0.29841      6.23169         0.000135      0.000366     -0.000192
      4.32873      4.27183     14.38873        -0.000008     -0.000340     -0.000405
      6.96316      4.44380     14.39140        -0.000074      0.000008     -0.000079
      5.65182      4.08689     12.11000         0.000214      0.000540      0.000092
      2.36277      1.23192     13.43813        -0.000163     -0.000463     -0.000126
      3.68595      1.04662     11.15942         0.000061      0.000291      0.000546
      6.83566      0.87380     11.15607         0.000244      0.000161      0.000093
      2.79027      6.37929     15.36842         0.000068     -0.000048      0.000265
      3.33787      3.98626      1.61643        -0.000167     -0.000237      0.000079
      0.52933      2.38608      0.32172        -0.000072      0.000078     -0.000019
      2.89833      2.50722      5.10639        -0.000110      0.000199     -0.000083
      2.45888      1.02657      8.59673         0.000193      0.000167     -0.000054
      5.88118      5.98943     10.22759        -0.000107      0.000120     -0.000161
      2.66706      3.69362     12.09233         0.000044      0.000207     -0.000035
      5.26735      2.62669      9.89226         0.000066      0.000020      0.000028
      5.34706      1.62504     13.45581         0.000016     -0.000208      0.000061
      6.15071      5.02973      3.65367         0.000633      0.000481     -0.000070
      3.04061      0.35852      2.06620        -0.000222      0.000075     -0.000515
      2.75624      4.65406      8.14754        -0.000085     -0.000026      0.000647
      6.08660      7.03041      6.60794        -0.000254     -0.000235      0.000006
      5.60905      5.00405     13.54929         0.000152      0.000192      0.000651
      2.40547      0.31467     11.99885        -0.000465      0.000013     -0.000600
      5.75010      1.45516      3.54251         0.001591     -0.001967      0.000313
      3.22655      6.03346      5.12965        -0.000264      0.000180     -0.000319
      5.83110      3.55300      6.67135        -0.001475      0.001193     -0.000336
 -----------------------------------------------------------------------------------
    total drift:                                0.000366      0.001531     -0.001746
```

Strain 4 reversed is ε₄ = −1.5%.

```
point 1
DAV:  13    -0.367972174719E+03    0.70448E-06   -0.11099E-06  1455   0.825E-03
   1 F= -.36797217E+03 E0= -.36797217E+03  d E =-.170595E-13
  in kB      -2.47239    -1.24552     1.16055    -0.83976     7.14341     1.19994
  largest force 417.4 meV/Å
point 2
DAV:  10    -0.367984231959E+03   -0.73860E-06   -0.48628E-06  1800   0.150E-02
   1 F= -.36798423E+03 E0= -.36798423E+03  d E =-.287466E-11
  in kB      -1.99739    -1.70632    -1.92287    -0.36889     2.28361     0.01446
  largest force 22.9 meV/Å
point 3
DAV:  10    -0.367984425725E+03   -0.32278E-06   -0.28980E-06  1515   0.152E-02
   1 F= -.36798443E+03 E0= -.36798443E+03  d E =-.438051E-12
  in kB      -1.14835    -1.66482    -2.33343     0.28341     2.37091     0.31064
  largest force 49.6 meV/Å
point 4
DAV:   9    -0.367985365014E+03    0.16280E-05   -0.93824E-06  2175   0.227E-02
   1 F= -.36798537E+03 E0= -.36798537E+03  d E =-.299035E-26
  in kB      -1.62731    -1.68912    -2.16024    -0.08342     2.68787     0.24241
  largest force 7.6 meV/Å
point 5
DAV:  14    -0.367985261310E+03    0.42819E-08   -0.78432E-08  1125   0.189E-03
   1 F= -.36798526E+03 E0= -.36798526E+03  d E =-.153666E-26
  in kB      -1.66527    -1.75370    -2.05732    -0.17023     2.67755     0.18483
  largest force 10.5 meV/Å
point 6
DAV:  14    -0.367985420794E+03   -0.59445E-08   -0.60306E-08  1125   0.190E-03
   1 F= -.36798542E+03 E0= -.36798542E+03  d E =-.621656E-26
  in kB      -1.63187    -1.67853    -2.12638    -0.09342     2.61403     0.24360
  largest force 4.5 meV/Å
point 7
DAV:  14    -0.367985430383E+03   -0.18790E-07   -0.10474E-07  1125   0.233E-03
   1 F= -.36798543E+03 E0= -.36798543E+03  d E =-.132517E-25
  in kB      -1.59224    -1.73149    -2.15008    -0.02577     2.60301     0.20597
  largest force 5.1 meV/Å
point 8
DAV:  14    -0.367985448384E+03   -0.16626E-08   -0.20987E-08  1125   0.959E-04
   1 F= -.36798545E+03 E0= -.36798545E+03  d E =-.143565E-25
  in kB      -1.64312    -1.69153    -2.13154    -0.07675     2.61128     0.22514
  largest force 1.1 meV/Å
point 9
DAV:  14    -0.367985448410E+03   -0.10750E-07   -0.21470E-09  1125   0.265E-04
   1 F= -.36798545E+03 E0= -.36798545E+03  d E =-.146634E-25
  in kB      -1.64566    -1.69389    -2.13409    -0.07688     2.61112     0.22495
  largest force 0.9 meV/Å
```

The last point's cell, positions and forces are:

```
  volume of cell :      625.25
      direct lattice vectors                 reciprocal lattice vectors
     5.784135000 -0.001281900 -0.000473300     0.172881043 -0.016315078 -0.024924344
     0.656963400  7.050127000 -0.058049900     0.000031376  0.141832664 -0.000707892
     2.217536700  0.076029900 15.331582200     0.000005456  0.000536517  0.065221391

 POSITION                                       TOTAL-FORCE (eV/Angst)
 -----------------------------------------------------------------------------------
      5.33108      3.70461      4.41400        -0.000114     -0.000584      0.000086
      2.03322      4.63691      3.91172         0.000272      0.000102      0.000006
      6.01004      4.49738      2.00109        -0.000101      0.000290     -0.000055
      2.13978      1.69589      2.52146        -0.000150     -0.000680     -0.000180
      4.56612      1.05362      1.68213        -0.000163      0.000309     -0.000111
      3.11113      7.03576      0.43298         0.000188      0.000019      0.000251
      3.34294      4.87443      9.64801        -0.000304     -0.000163      0.000080
      3.65651      3.16389      7.61777         0.000130      0.000526      0.000121
      7.01455      3.80516      8.45715         0.000126     -0.000238      0.000136
      5.57169      0.36166      8.13816         0.000567     -0.000564      0.000495
      6.24970      1.15499      5.72508         0.000178      0.000282      0.000020
      3.76435      0.22251      6.22814        -0.000426      0.000113      0.000276
      4.31686      4.05556     14.32064         0.000128     -0.000008      0.000448
      6.94770      4.20791     14.34203         0.000174     -0.000248      0.000214
      5.65319      3.91727     12.04322        -0.000233      0.000423      0.000306
      2.36180      1.01821     13.42788         0.000292     -0.000420     -0.000257
      3.69742      0.88003     11.15005        -0.000209     -0.000012     -0.000404
      6.85069      0.72568     11.12904        -0.000364     -0.000028      0.000038
      2.78493      6.15587     15.27148        -0.000047     -0.000006      0.000069
      3.34288      3.94206      1.56274         0.000077     -0.000227      0.000035
      0.52711      2.38939      0.29111         0.000242     -0.000016      0.000197
      2.89802      2.42948      5.07000         0.000012      0.000108     -0.000072
      2.45463      0.91749      8.57709        -0.000056      0.000121     -0.000098
      5.88640      5.82988     10.14146         0.000048     -0.000077      0.000059
      2.66050      3.49525     12.04975         0.000037      0.000017      0.000098
      5.26997      2.47012      9.84858        -0.000132     -0.000015     -0.000112
      5.35393      1.44023     13.42141         0.000066     -0.000035     -0.000052
      6.15237      4.97705      3.59707         0.000121      0.000093     -0.000071
      3.03886      0.33605      2.03210         0.000203      0.000269      0.000066
      2.75761      4.52386      8.10722         0.000072     -0.000294     -0.000023
      6.08654      6.93214      6.48410        -0.000405     -0.000150     -0.000416
      5.60508      4.80126     13.50167         0.000069     -0.000236     -0.000229
      2.40959      0.13408     11.96950         0.000200      0.000130      0.000281
      5.76328      1.36824      3.53762        -0.000199      0.000005     -0.000343
      3.22793      5.95465      5.04049         0.000023      0.000716     -0.000455
      5.81624      3.49195      6.60184        -0.000322      0.000481     -0.000407
 -----------------------------------------------------------------------------------
    total drift:                               -0.000087      0.006833     -0.005146
```

Strain 5 is ε₅ = 1.5%.

```
point 1
DAV:  13    -0.367970408109E+03    0.80003E-06   -0.81534E-07  1410   0.775E-03
   1 F= -.36797041E+03 E0= -.36797041E+03  d E =-.592096E-34
  in kB      -2.57553    -0.96791    -3.64432     0.56353    -1.23816    -7.70411
  largest force 322.7 meV/Å
point 2
DAV:  10    -0.367982993170E+03   -0.19276E-06   -0.85746E-06  2130   0.148E-02
   1 F= -.36798299E+03 E0= -.36798299E+03  d E =-.551754E-28
  in kB      -2.54955    -1.59965    -2.18657    -0.41584    -0.08984    -2.55954
  largest force 33.7 meV/Å
point 3
DAV:  10    -0.367982780340E+03    0.13436E-06   -0.24233E-06  1425   0.133E-02
   1 F= -.36798278E+03 E0= -.36798278E+03  d E =-.220335E-21
  in kB      -1.99585    -2.03527    -1.68608    -0.70981    -0.13092    -2.61701
  largest force 60.5 meV/Å
point 4
DAV:  10    -0.367984071903E+03   -0.14560E-06   -0.10642E-06  1350   0.923E-03
   1 F= -.36798407E+03 E0= -.36798407E+03  d E =-.150421E-23
  in kB      -2.28728    -1.73738    -1.96015    -0.50561    -0.15092    -2.88439
  largest force 9.4 meV/Å
point 5
DAV:  14    -0.367984133476E+03   -0.28667E-08   -0.11176E-07  1125   0.207E-03
   1 F= -.36798413E+03 E0= -.36798413E+03  d E =-.166524E-21
  in kB      -2.23868    -1.99862    -2.07820    -0.52267    -0.15554    -2.99249
  largest force 9.9 meV/Å
point 6
DAV:  14    -0.367984273390E+03    0.81418E-08   -0.80371E-08  1125   0.185E-03
   1 F= -.36798427E+03 E0= -.36798427E+03  d E =-.729367E-19
  in kB      -2.32196    -1.90264    -2.05902    -0.52125    -0.20653    -2.94176
  largest force 10.0 meV/Å
point 7
DAV:  14    -0.367983800985E+03    0.68216E-07   -0.15293E-07  1125   0.328E-03
   1 F= -.36798380E+03 E0= -.36798380E+03  d E =-.656008E-16
  in kB      -2.58526    -1.70146    -2.05219    -0.49152    -0.28872    -2.91272
  largest force 20.3 meV/Å
point 8
DAV:  14    -0.367984287434E+03    0.20165E-07   -0.11988E-07  1125   0.248E-03
   1 F= -.36798429E+03 E0= -.36798429E+03  d E =-.563720E-15
  in kB      -2.32626    -1.88324    -2.03284    -0.47536    -0.20155    -2.95555
  largest force 7.0 meV/Å
point 9
DAV:  14    -0.367984293144E+03   -0.93314E-08   -0.13829E-07  1125   0.201E-03
   1 F= -.36798429E+03 E0= -.36798429E+03  d E =-.301630E-14
  in kB      -2.32225    -1.87912    -2.05200    -0.50315    -0.18921    -2.95192
  largest force 8.2 meV/Å
point 10
DAV:  14    -0.367984290287E+03   -0.88658E-08   -0.73861E-08  1125   0.242E-03
   1 F= -.36798429E+03 E0= -.36798429E+03  d E =-.118752E-13
  in kB      -2.34376    -1.88098    -2.04951    -0.51790    -0.20425    -2.95682
  largest force 2.8 meV/Å
point 11
DAV:  14    -0.367984290304E+03   -0.97862E-09   -0.14538E-09  1035   0.251E-04
   1 F= -.36798429E+03 E0= -.36798429E+03  d E =-.210777E-13
  in kB      -2.34356    -1.88076    -2.04925    -0.51796    -0.20438    -2.95685
  largest force 2.8 meV/Å
```

The last point's cell, positions and forces are:

```
  volume of cell :      625.25
      direct lattice vectors                 reciprocal lattice vectors
     5.784131400 -0.001285500  0.042898100     0.173076792 -0.016128146 -0.026100056
     0.656924600  7.050088200 -0.000247000     0.000044665  0.141837973 -0.001771971
     2.332534300  0.191027500 15.349646400    -0.000483702  0.000047356  0.065220995

 POSITION                                       TOTAL-FORCE (eV/Angst)
 -----------------------------------------------------------------------------------
      5.35801      3.74021      4.50938        -0.000358      0.000365      0.001201
      2.05758      4.68328      3.96583         0.000254      0.000084     -0.000246
      6.03941      4.49353      2.09046        -0.000346      0.000038      0.000316
      2.15408      1.73113      2.54252        -0.000144     -0.000632      0.000563
      4.57639      1.04878      1.73097        -0.000961      0.000089     -0.000844
      3.11565      7.03456      0.53725        -0.000113      0.000028      0.000547
      3.41486      4.95148      9.68279         0.000279     -0.000128     -0.000869
      3.72014      3.20572      7.67707        -0.000322      0.000222     -0.000654
      7.08174      3.88508      8.53231         0.000836      0.000039      0.000880
      5.61625      0.44127      8.17302        -0.000605      0.000262      0.000100
      6.30416      1.18774      5.75378         0.000271     -0.000415     -0.000702
      3.81555      0.25787      6.25288        -0.000330     -0.000371     -0.000395
      4.43299      4.16399     14.39442         0.000476     -0.000616     -0.000035
      7.06520      4.33798     14.40937         0.000284      0.000184     -0.000089
      5.76041      4.00115     12.11776         0.000442      0.000090     -0.000092
      2.44505      1.12609     13.45209        -0.000554      0.000005      0.000259
      3.77270      0.96314     11.17544        -0.000502      0.000629      0.000267
      6.92458      0.78821     11.20322        -0.000196     -0.000156     -0.000084
      2.90044      6.27007     15.34590        -0.000409     -0.000054      0.000130
      3.34620      3.98018      1.60952        -0.000286     -0.000021     -0.000023
      0.52070      2.39204      0.31127         0.000262      0.000101     -0.000175
      2.93686      2.47039      5.10925        -0.000325      0.000165      0.000083
      2.52638      0.95675      8.60974         0.000123      0.000030     -0.000055
      5.96228      5.90713     10.22398         0.000356      0.000107     -0.000089
      2.76628      3.59601     12.09381        -0.000028      0.000028      0.000023
      5.35216      2.54428      9.90924        -0.000231     -0.000292      0.000222
      5.43910      1.53110     13.47607        -0.000087     -0.000016      0.000004
      6.17611      5.00423      3.67872         0.000260     -0.000024     -0.000848
      3.03862      0.35448      2.07776         0.000296      0.000196     -0.000340
      2.83497      4.58169      8.14247        -0.000078     -0.000017      0.000772
      6.13607      6.97879      6.58516         0.000588      0.000134      0.000311
      5.71444      4.90572     13.56456        -0.001507      0.000586      0.000207
      2.49109      0.22157     12.00522         0.001300     -0.000639     -0.000384
      5.76795      1.41610      3.58017         0.001888      0.001898      0.000886
      3.26277      5.99793      5.10899         0.000816     -0.000811     -0.000424
      5.89112      3.51447      6.68331        -0.001347     -0.001089     -0.000423
 -----------------------------------------------------------------------------------
    total drift:                                0.001964      0.004060     -0.002429
```

Strain 5 reversed is ε₅ = −1.5%.

```
point 1
DAV:  13    -0.367970399647E+03    0.79164E-06   -0.88833E-07  1395   0.744E-03
   1 F= -.36797040E+03 E0= -.36797040E+03  d E =-.412405E-18
  in kB      -0.97766    -2.58392     0.10677    -0.51405     1.23214     7.73081
  largest force 325.2 meV/Å
point 2
DAV:  10    -0.367982873711E+03    0.56178E-06   -0.21098E-06  1380   0.141E-02
   1 F= -.36798287E+03 E0= -.36798287E+03  d E =-.604710E-22
  in kB      -1.28106    -2.22008    -1.77916     0.44937     0.10665     2.54834
  largest force 35.5 meV/Å
point 3
DAV:  10    -0.367983305302E+03   -0.78195E-07   -0.31242E-06  1575   0.124E-02
   1 F= -.36798331E+03 E0= -.36798331E+03  d E =-.302301E-16
  in kB      -1.40531    -1.39809    -1.85712     0.60193     0.27233     2.64926
  largest force 46.6 meV/Å
point 4
DAV:  10    -0.367984344601E+03   -0.45871E-07   -0.19774E-06  1500   0.873E-03
   1 F= -.36798434E+03 E0= -.36798434E+03  d E =-.339817E-14
  in kB      -1.41997    -1.85002    -1.69961     0.47826     0.26630     3.03227
  largest force 6.5 meV/Å
point 5
DAV:  14    -0.367984345359E+03    0.83601E-08   -0.45314E-08  1125   0.140E-03
   1 F= -.36798435E+03 E0= -.36798435E+03  d E =-.344149E-13
  in kB      -1.39955    -1.88018    -1.82352     0.52522     0.29030     2.98705
  largest force 4.3 meV/Å
point 6
DAV:  14    -0.367984377382E+03    0.28595E-08   -0.68734E-08  1125   0.183E-03
   1 F= -.36798438E+03 E0= -.36798438E+03  d E =-.181273E-12
  in kB      -1.46242    -1.86609    -1.81388     0.48863     0.25589     2.95152
  largest force 5.2 meV/Å
point 7
DAV:  14    -0.367984297884E+03    0.16917E-08   -0.80401E-08  1125   0.249E-03
   1 F= -.36798430E+03 E0= -.36798430E+03  d E =-.128620E-11
  in kB      -1.59454    -1.84430    -1.75503     0.46376     0.18008     2.89042
  largest force 6.5 meV/Å
point 8
DAV:  14    -0.367984374648E+03   -0.11023E-08   -0.72636E-08  1125   0.159E-03
   1 F= -.36798437E+03 E0= -.36798437E+03  d E =-.491176E-12
  in kB      -1.50132    -1.86568    -1.76329     0.49735     0.23752     2.93960
  largest force 1.1 meV/Å
point 9
DAV:  14    -0.367984374713E+03   -0.18554E-09   -0.10072E-09  1080   0.223E-04
   1 F= -.36798437E+03 E0= -.36798437E+03  d E =-.512030E-12
  in kB      -1.49911    -1.86304    -1.76131     0.49727     0.23766     2.93998
  largest force 2.9 meV/Å
```

The last point's cell, positions and forces are:

```
  volume of cell :      625.25
      direct lattice vectors                 reciprocal lattice vectors
     5.784138600 -0.001285500 -0.043863900     0.172704743 -0.016128145 -0.023506695
     0.657002200  7.050088200 -0.010101400     0.000018089  0.141837973 -0.001771501
     2.102539100  0.191027500 15.316383400     0.000494613  0.000047356  0.065221076

 POSITION                                       TOTAL-FORCE (eV/Angst)
 -----------------------------------------------------------------------------------
      5.30765      3.73182      4.39457        -0.000158     -0.000409     -0.000473
      2.01004      4.67266      3.92519        -0.000059     -0.000247      0.000275
      5.98767      4.50307      1.98202         0.000463      0.000321     -0.000058
      2.13885      1.69261      2.51998        -0.000099     -0.000005     -0.000157
      4.55969      1.06455      1.64468         0.000385      0.000353     -0.000095
      3.09905      7.02393      0.48045        -0.000431     -0.000203      0.000173
      3.27873      4.96024      9.64385         0.000661      0.000236     -0.000276
      3.58194      3.24401      7.61243         0.000006      0.000003      0.000187
      6.94518      3.86997      8.44450        -0.000398     -0.000326      0.000062
      5.51692      0.43163      8.10727        -0.000291     -0.000499      0.000279
      6.19835      1.20220      5.69471         0.000121      0.000178      0.000269
      3.71051      0.26650      6.20760         0.000119      0.000470     -0.000326
      4.21121      4.16320     14.31425        -0.000286     -0.000201      0.000206
      6.84444      4.30921     14.32400        -0.000340      0.000146      0.000143
      5.54303      4.00317     12.03463         0.000091     -0.000075      0.000114
      2.28067      1.12313     13.41489        -0.000212      0.000086     -0.000207
      3.61162      0.96335     11.13472         0.000244      0.000180     -0.000201
      6.76250      0.81520     11.08220         0.000324     -0.000404     -0.000201
      2.67415      6.26391     15.29253         0.000138      0.000019     -0.000134
      3.33370      3.94915      1.56824         0.000133     -0.000150      0.000044
      0.53545      2.38297      0.30340        -0.000058     -0.000139      0.000035
      2.86028      2.46939      5.06618         0.000024     -0.000009      0.000099
      2.38648      0.98801      8.56439        -0.000209      0.000156     -0.000110
      5.80573      5.91267     10.14679        -0.000185     -0.000033      0.000084
      2.56126      3.59130     12.04721        -0.000100     -0.000089      0.000252
      5.18525      2.55252      9.82977        -0.000033      0.000164     -0.000046
      5.26207      1.53492     13.40253         0.000121      0.000100     -0.000199
      6.12646      5.00184      3.57221         0.000109      0.000173     -0.000254
      3.04319      0.33795      2.02218         0.000394     -0.000119      0.000105
      2.67769      4.59816      8.11173        -0.000507     -0.000230     -0.000289
      6.03464      6.98348      6.50687        -0.000303     -0.000236     -0.000189
      5.49961      4.89836     13.48664         0.000507      0.000074     -0.000253
      2.32375      0.22785     11.96288        -0.000406      0.000063      0.000311
      5.75127      1.39766      3.50195        -0.001839      0.002233     -0.000428
      3.18777      5.99553      5.06150         0.000425     -0.000447     -0.000913
      5.75415      3.53804      6.58694         0.001651     -0.001133      0.002171
 -----------------------------------------------------------------------------------
    total drift:                                0.002053      0.004574     -0.002329
```

Strain 6 is ε₆ = 1.5%.

```
point 1
DAV:  13    -0.367974521281E+03    0.70219E-06   -0.99215E-07  1425   0.760E-03
   1 F= -.36797452E+03 E0= -.36797452E+03  d E =-.457895E-19
  in kB      -3.30738    -2.31395    -3.27616    -6.34175     0.83379     0.48893
  largest force 366.4 meV/Å
point 2
DAV:  10    -0.367984704459E+03   -0.16784E-05   -0.11167E-05  2190   0.152E-02
   1 F= -.36798470E+03 E0= -.36798470E+03  d E =-.779869E-22
  in kB      -3.03794    -2.42566    -2.56374    -1.18829     0.51830    -0.54877
  largest force 92.1 meV/Å
point 3
DAV:  11    -0.367985862819E+03   -0.90968E-07   -0.12538E-06  1425   0.992E-03
   1 F= -.36798586E+03 E0= -.36798586E+03  d E =-.935633E-20
  in kB      -2.32718    -2.22671    -1.67076    -1.10865    -0.39647    -0.81553
  largest force 91.1 meV/Å
point 4
DAV:   9    -0.367987861530E+03   -0.11440E-05   -0.15270E-05  2595   0.173E-02
   1 F= -.36798786E+03 E0= -.36798786E+03  d E =-.159409E-17
  in kB      -2.71692    -2.29926    -2.14656    -1.95173     0.06540    -0.47658
  largest force 18.6 meV/Å
point 5
DAV:  14    -0.367987845835E+03    0.98662E-08   -0.52114E-08  1125   0.171E-03
   1 F= -.36798785E+03 E0= -.36798785E+03  d E =-.243458E-16
  in kB      -2.88786    -2.42343    -2.22218    -1.84500     0.02255    -0.61110
  largest force 6.6 meV/Å
point 6
DAV:  14    -0.367987913785E+03    0.41146E-08   -0.26779E-08  1125   0.133E-03
   1 F= -.36798791E+03 E0= -.36798791E+03  d E =-.433156E-16
  in kB      -2.83631    -2.40310    -2.23005    -1.76929     0.04318    -0.58172
  largest force 5.5 meV/Å
point 7
DAV:  14    -0.367987906972E+03    0.18124E-07   -0.89994E-08  1125   0.270E-03
   1 F= -.36798791E+03 E0= -.36798791E+03  d E =-.781812E-17
  in kB      -2.71124    -2.39444    -2.25960    -1.69536     0.11524    -0.50142
  largest force 6.9 meV/Å
point 8
DAV:  14    -0.367987948604E+03   -0.62646E-08   -0.81781E-08  1125   0.161E-03
   1 F= -.36798795E+03 E0= -.36798795E+03  d E =-.386622E-16
  in kB      -2.78808    -2.39416    -2.24964    -1.77357     0.08503    -0.52459
  largest force 2.9 meV/Å
point 9
DAV:  14    -0.367987948649E+03   -0.28740E-09   -0.12596E-09  1080   0.213E-04
   1 F= -.36798795E+03 E0= -.36798795E+03  d E =-.445364E-16
  in kB      -2.78684    -2.39318    -2.24824    -1.77375     0.08470    -0.52474
  largest force 1.7 meV/Å
```

The last point's cell, positions and forces are:

```
  volume of cell :      625.25
      direct lattice vectors                 reciprocal lattice vectors
     5.784125400  0.042095500 -0.000482900     0.173011735 -0.017425734 -0.024801980
     0.709839100  7.055015400 -0.005174200    -0.001032468  0.141845717 -0.001771636
     2.218969400  0.207659000 15.333014900     0.000005100  0.000047318  0.065217367

 POSITION                                       TOTAL-FORCE (eV/Angst)
 -----------------------------------------------------------------------------------
      5.38025      3.78311      4.45179        -0.000081     -0.000205      0.000519
      2.07594      4.70332      3.94212        -0.000191      0.000169      0.000143
      6.05068      4.55441      2.03640         0.000152     -0.000162      0.000080
      2.15809      1.73684      2.54032        -0.000080     -0.000198      0.000226
      4.57710      1.10213      1.68046         0.000163      0.000474     -0.000404
      3.16649      7.06547      0.51211        -0.000488     -0.000068      0.000064
      3.37805      4.96814      9.65964         0.000278     -0.000000      0.000001
      3.67528      3.24273      7.63575         0.000337      0.000325     -0.000275
      7.04085      3.91972      8.49639        -0.000098     -0.000530      0.000143
      5.56706      0.46716      8.13985         0.000093      0.000115     -0.000098
      6.23867      1.23988      5.72496         0.000207      0.000239     -0.000570
      3.75893      0.27719      6.23345         0.000231      0.000018      0.000035
      4.37327      4.17824     14.36956        -0.000613     -0.000645      0.000379
      7.00400      4.40741     14.35708         0.000617      0.000154     -0.000077
      5.68467      4.03901     12.08005         0.000039      0.000010     -0.000079
      2.36843      1.14736     13.42959        -0.000026     -0.000331     -0.000041
      3.67927      1.00899     11.13974        -0.000253     -0.000330      0.000370
      6.83277      0.82039     11.15228         0.001484      0.000042      0.000724
      2.84222      6.29468     15.31988        -0.000106     -0.000074      0.000006
      3.37982      3.98695      1.59353        -0.000060      0.000148     -0.000068
      0.55211      2.39417      0.30715         0.000003      0.000187     -0.000163
      2.91634      2.49013      5.08835         0.000058     -0.000067      0.000020
      2.45418      0.99236      8.58256         0.000061     -0.000176     -0.000040
      5.92028      5.94699     10.18460        -0.000068     -0.000031     -0.000084
      2.69456      3.62041     12.07433         0.000052      0.000134      0.000043
      5.28191      2.58464      9.86948        -0.000003     -0.000115      0.000052
      5.35816      1.56592     13.43528        -0.000101     -0.000084     -0.000038
      6.18944      5.05754      3.62616         0.000177      0.000166     -0.000375
      3.05688      0.37724      2.04973         0.000071     -0.000157      0.000144
      2.77697      4.60233      8.12732        -0.000160      0.000190     -0.000016
      6.13925      7.02005      6.54449        -0.000371     -0.000252      0.000289
      5.63357      4.94426     13.52620         0.000045      0.000521     -0.000138
      2.41958      0.24216     11.98337        -0.001302      0.000602     -0.000939
      5.77201      1.45406      3.53529         0.000361     -0.000305      0.000123
      3.27280      6.01782      5.08486        -0.000193      0.000094      0.000115
      5.84474      3.57083      6.64170        -0.000236      0.000145     -0.000070
 -----------------------------------------------------------------------------------
    total drift:                                0.001413      0.008468     -0.000704
```

Strain 6 reversed is ε₆ = −1.5%.

```
point 1
DAV:  13    -0.367973901639E+03    0.59553E-06   -0.11855E-06  1470   0.847E-03
   1 F= -.36797390E+03 E0= -.36797390E+03  d E =-.624296E-25
  in kB      -0.21139    -1.15890    -0.32872     6.38616    -0.88703    -0.59200
  largest force 366.4 meV/Å
point 2
DAV:  11    -0.367983378153E+03    0.19349E-06   -0.18357E-06  1485   0.114E-02
   1 F= -.36798338E+03 E0= -.36798338E+03  d E =-.627452E-12
  in kB      -2.42639    -1.40719    -1.75013     0.93475    -0.15621     0.35259
  largest force 92.7 meV/Å
point 3
DAV:  10    -0.367985434864E+03   -0.13192E-05   -0.10709E-05  2295   0.171E-02
   1 F= -.36798543E+03 E0= -.36798543E+03  d E =-.169034E-12
  in kB      -0.16856    -1.09762    -1.32521     1.11121     0.20047     0.78498
  largest force 104.0 meV/Å
point 4
DAV:  10    -0.367987271378E+03   -0.30944E-06   -0.14592E-06  1350   0.821E-03
   1 F= -.36798727E+03 E0= -.36798727E+03  d E =-.122439E-26
  in kB      -0.92843    -1.19231    -1.36022     1.92126    -0.16744     0.39045
  largest force 20.3 meV/Å
point 5
DAV:  14    -0.367987367716E+03    0.10590E-07   -0.10778E-07  1125   0.303E-03
   1 F= -.36798737E+03 E0= -.36798737E+03  d E =-.157607E-25
  in kB      -1.12636    -1.47936    -1.48932     1.83516    -0.00242     0.44157
  largest force 18.3 meV/Å
point 6
DAV:  14    -0.367987488818E+03   -0.70941E-09   -0.42137E-08  1125   0.133E-03
   1 F= -.36798749E+03 E0= -.36798749E+03  d E =-.240543E-24
  in kB      -1.07379    -1.33219    -1.49184     1.71937    -0.03867     0.49459
  largest force 3.3 meV/Å
point 7
DAV:  14    -0.367987489438E+03   -0.10441E-08   -0.52035E-08  1125   0.152E-03
   1 F= -.36798749E+03 E0= -.36798749E+03  d E =-.452708E-24
  in kB      -1.05452    -1.35019    -1.50336     1.73991    -0.05603     0.46651
  largest force 1.9 meV/Å
point 8
DAV:  14    -0.367987489452E+03   -0.30923E-09   -0.18621E-09  1125   0.259E-04
   1 F= -.36798749E+03 E0= -.36798749E+03  d E =-.625815E-24
  in kB      -1.05374    -1.34952    -1.50285     1.73992    -0.05600     0.46655
  largest force 1.9 meV/Å
```

The last point's cell, positions and forces are:

```
  volume of cell :      625.25
      direct lattice vectors                 reciprocal lattice vectors
     5.784144600 -0.044666500 -0.000482900     0.172769801 -0.014832371 -0.024801981
     0.604087700  7.045161000 -0.005174200     0.001095221  0.141846187 -0.001771637
     2.216104000  0.174396000 15.333014900     0.000005811  0.000047400  0.065217367

 POSITION                                       TOTAL-FORCE (eV/Angst)
 -----------------------------------------------------------------------------------
      5.28613      3.69337      4.45273        -0.000008      0.000742      0.000412
      1.99407      4.65063      3.94829         0.000484      0.000140      0.000006
      5.97816      4.44247      2.03585        -0.000401     -0.000365      0.000075
      2.13321      1.68700      2.52222        -0.000374      0.000852      0.000338
      4.55780      1.01411      1.69345         0.000450     -0.000941      0.000388
      3.04762      6.99259      0.50579         0.000448      0.000625      0.000145
      3.31607      4.94244      9.66760         0.000274     -0.000471     -0.000467
      3.62670      3.20647      7.65358         0.000269     -0.000874     -0.000340
      6.98605      3.83387      8.48221        -0.000077      0.001011      0.000259
      5.56647      0.40490      8.14021        -0.000099      0.000242     -0.000094
      6.25995      1.15327      5.72312         0.000106     -0.000614      0.000052
      3.76647      0.24478      6.22791        -0.000544     -0.000186     -0.000274
      4.27195      4.14958     14.33898        -0.000865      0.000439      0.000487
      6.90523      4.23994     14.37614         0.001426     -0.000959      0.000824
      5.61958      3.96434     12.07264        -0.000248     -0.000296     -0.000349
      2.35680      1.10204     13.43698         0.000174      0.000106      0.000381
      3.70394      0.91549     11.17041        -0.000197     -0.000249     -0.000109
      6.85461      0.78261     11.13322        -0.000835      0.000394     -0.000362
      8.51644      6.19530     15.31794         0.000084     -0.000190      0.000054
      3.30169      3.94229      1.58510         0.000083      0.000105      0.000017
      0.50458      2.38186      0.30625        -0.000078      0.000155     -0.000028
      2.87974      2.44753      5.08813        -0.000066     -0.000041     -0.000026
      2.45813      0.95139      8.59085        -0.000044     -0.000055      0.000021
      5.84770      5.87175     10.18612        -0.000038      0.000080     -0.000066
      2.63279      3.56793     12.06685         0.000119     -0.000014     -0.000055
      5.25499      2.51028      9.87041         0.000071     -0.000056      0.000096
      5.34263      1.49816     13.44324        -0.000120      0.000043      0.000196
      6.11642      4.95025      3.62393        -0.000209     -0.000039     -0.000299
      3.02472      0.31618      2.04997        -0.000219     -0.000652     -0.000624
      2.73532      4.57672      8.12776        -0.000511      0.000477      0.000371
      6.03177      6.94296      6.54675         0.000610      0.000166      0.000087
      5.58109      4.85910     13.52508        -0.000292      0.000897     -0.000609
      2.39432      0.20712     11.98456         0.000892     -0.000185     -0.000079
      5.74400      1.36576      3.54584        -0.000272      0.000868     -0.000620
      3.18188      5.97119      5.08505        -0.000155     -0.000090     -0.000022
      5.79974      3.48392      6.63012         0.000162     -0.001065      0.000213
 -----------------------------------------------------------------------------------
    total drift:                                0.000210      0.003661     -0.003604
```

### From the stresses to their changes

With a finite basis, VASP's normal stresses carry an offset, which its energies don't, and which falls as one over the volume. It can be read from any strain that changes the volume, provided that both its cells settled and stayed in the same state. Between the two signs, Simpson's rule gives the work per volume as (σ₊ + 4σ₀ + σ₋)·ε/3, and the excess of that over the rise in energy per volume, divided by the change in relative volume, is the offset.

| strain | work (MPa) | rise in energy (MPa) | change in relative volume | offset (GPa) |
| --- | --- | --- | --- | --- |
| 1 | 3.84 | -0.19 | 0.020 | 0.201 |
| 2 | 3.70 | -0.15 | 0.020 | 0.192 |
| 3 | 3.70 | -0.24 | 0.020 | 0.197 |

Their median, 0.197 GPa, times the unstrained volume over the cell's own, is taken off every normal stress from here on. The values span 0.009 GPa. That leaves the unstrained cell with a stress of 0.001 -0.009 -0.006 -0.001 0.002 -0.001 GPa.

Strain 1. Less the offset, the relaxed stress is 0.624 0.211 0.293 0.012 0.031 0.056 GPa, and the opposite strain's -0.657 -0.247 -0.328 -0.022 -0.027 -0.054. Half their difference is 0.640 0.229 0.310 0.017 0.029 0.055 GPa. From the first points, with the atoms clamped, it is 1.615 0.446 0.530 -0.040 0.054 0.104 GPa. The atoms relaxed away from where the strain put them. Taking half the difference between the two signs, the root mean square and the largest shift of each element are, in mÅ: O 18.9 and 37.2; K 13.8 and 19.3; Se 10.6 and 12.8; Ag 20.8 and 27.4.

Strain 2. Less the offset, the relaxed stress is 0.219 0.368 0.234 0.010 0.003 0.035 GPa, and the opposite strain's -0.235 -0.407 -0.260 -0.014 0.002 -0.038. Half their difference is 0.227 0.387 0.247 0.012 0.001 0.037 GPa. From the first points, with the atoms clamped, it is 0.447 0.982 0.489 0.033 -0.053 0.039 GPa. The atoms relaxed away from where the strain put them. Taking half the difference between the two signs, the root mean square and the largest shift of each element are, in mÅ: O 14.2 and 20.9; K 7.3 and 10.0; Se 13.8 and 16.4; Ag 5.5 and 6.9.

Strain 3. Less the offset, the relaxed stress is 0.295 0.229 0.642 -0.018 0.012 0.024 GPa, and the opposite strain's -0.327 -0.263 -0.691 0.016 -0.007 -0.026. Half their difference is 0.311 0.246 0.667 -0.017 0.010 0.025 GPa. From the first points, with the atoms clamped, it is 0.530 0.488 1.803 0.191 0.126 0.099 GPa. The atoms relaxed away from where the strain put them. Taking half the difference between the two signs, the root mean square and the largest shift of each element are, in mÅ: O 22.5 and 41.1; K 10.9 and 13.9; Se 12.6 and 17.1; Ag 9.2 and 11.2.

Strain 4. Less the offset, the relaxed stress is 0.014 0.009 -0.037 0.247 0.022 -0.007 GPa, and the opposite strain's -0.032 -0.028 0.016 -0.261 -0.022 0.008. Half their difference is 0.023 0.018 -0.027 0.254 0.022 -0.007 GPa. From the first points, with the atoms clamped, it is -0.061 0.049 0.285 0.711 0.123 -0.086 GPa. The atoms relaxed away from where the strain put them. Taking half the difference between the two signs, the root mean square and the largest shift of each element are, in mÅ: O 12.8 and 24.2; K 7.8 and 10.9; Se 12.7 and 15.1; Ag 17.2 and 22.2.

Strain 5. Less the offset, the relaxed stress is 0.037 -0.009 0.008 0.020 0.296 0.052 GPa, and the opposite strain's -0.047 -0.011 -0.021 -0.024 -0.294 -0.050. Half their difference is 0.042 0.001 0.014 0.022 0.295 0.051 GPa. From the first points, with the atoms clamped, it is 0.080 -0.081 0.188 0.124 0.772 -0.054 GPa. The atoms relaxed away from where the strain put them. Taking half the difference between the two signs, the root mean square and the largest shift of each element are, in mÅ: O 15.6 and 23.0; K 11.6 and 17.1; Se 13.2 and 20.2; Ag 17.8 and 22.6.

Strain 6. Less the offset, the relaxed stress is 0.082 0.042 0.028 -0.008 0.052 0.177 GPa, and the opposite strain's -0.092 -0.062 -0.047 0.006 -0.047 -0.174. Half their difference is 0.087 0.052 0.037 -0.007 0.050 0.176 GPa. From the first points, with the atoms clamped, it is 0.155 0.058 0.147 -0.086 -0.054 0.636 GPa. The atoms relaxed away from where the strain put them. Taking half the difference between the two signs, the root mean square and the largest shift of each element are, in mÅ: O 20.1 and 37.8; K 8.5 and 10.6; Se 11.8 and 15.7; Ag 5.5 and 7.0.

### Checks

The energies give a second estimate of each strain's stiffness, ε·Cε/|ε|², which owes nothing to the stresses. It can be much noisier, since the number of plane waves changes in steps with the cell, and so is only a check against gross errors. The sag is the work done on a cell, by the trapezoid rule, less its rise in energy, as a mean over the two signs. It is near zero if the response is linear, and large if the atoms or electrons fell into another state.

| strain | stiffness from the stresses (GPa) | from the energies (GPa) | mean sag (meV/atom) | largest shift of an atom (mÅ) | largest stress that the fit misses (GPa) |
| --- | --- | --- | --- | --- | --- |
| 1 | 64.0 | 64.5 | -0.002 | 38.6 | 0.002 |
| 2 | 38.7 | 38.7 | 0.000 | 22.1 | 0.001 |
| 3 | 66.7 | 65.0 | 0.009 | 41.6 | 0.001 |
| 4 | 16.9 | 16.1 | 0.011 | 27.9 | 0.001 |
| 5 | 19.7 | 19.4 | 0.004 | 24.2 | 0.001 |
| 6 | 11.7 | 11.6 | 0.001 | 39.2 | 0.001 |

To test the k-mesh, strain 1's relaxed cells were calculated again on a 4×4×2 mesh, without relaxing further. Less the offset, the stress came out, in GPa, as:

```
strain 1          0.6223 0.2095 0.2931 0.0122 0.0316 0.0560
strain 1 reversed -0.6606 -0.2508 -0.3292 -0.0210 -0.0262 -0.0538
```

Divided by the strain's smallest component, 1%, the change in half their difference moves a constant by at most 0.12 GPa.

To test the strain's size, strain 6 was repeated at half of it.

For ε₆ = 0.75%, the points were:

```
point 1
DAV:  13    -0.367988566186E+03    0.61424E-06   -0.10523E-06  1440   0.790E-03
   1 F= -.36798857E+03 E0= -.36798857E+03  d E =-.112273E-19
  in kB      -2.69334    -2.13024    -2.62510    -3.17564     0.42412     0.24166
  largest force 182.7 meV/Å
point 2
DAV:  10    -0.367991091559E+03   -0.56076E-07   -0.16650E-06  1575   0.924E-03
   1 F= -.36799109E+03 E0= -.36799109E+03  d E =-.933783E-21
  in kB      -2.27109    -2.16934    -2.16785    -0.55028     0.23761    -0.25876
  largest force 31.7 meV/Å
point 3
DAV:  10    -0.367991535279E+03   -0.14357E-06   -0.10016E-06  1425   0.801E-03
   1 F= -.36799154E+03 E0= -.36799154E+03  d E =-.418133E-18
  in kB      -2.27975    -2.10791    -1.89548    -0.58269    -0.14172    -0.40389
  largest force 40.1 meV/Å
point 4
DAV:   9    -0.367991930603E+03    0.64598E-06   -0.56628E-06  1875   0.126E-02
   1 F= -.36799193E+03 E0= -.36799193E+03  d E =-.473954E-16
  in kB      -2.35198    -2.15618    -2.08384    -0.95660     0.05950    -0.23330
  largest force 13.5 meV/Å
point 5
DAV:  14    -0.367991720307E+03    0.76212E-07   -0.12145E-07  1125   0.373E-03
   1 F= -.36799172E+03 E0= -.36799172E+03  d E =-.103657E-13
  in kB      -2.53529    -2.11934    -2.11486    -0.99933     0.05632    -0.29202
  largest force 18.4 meV/Å
point 6
DAV:  14    -0.367991925052E+03   -0.19281E-08   -0.73683E-08  1125   0.223E-03
   1 F= -.36799193E+03 E0= -.36799193E+03  d E =-.256346E-14
  in kB      -2.39556    -2.18104    -2.09460    -0.89528     0.03092    -0.29088
  largest force 6.1 meV/Å
point 7
DAV:  14    -0.367991932257E+03    0.33833E-08   -0.34440E-08  1125   0.137E-03
   1 F= -.36799193E+03 E0= -.36799193E+03  d E =-.407966E-14
  in kB      -2.37888    -2.16447    -2.09220    -0.86338     0.03728    -0.29630
  largest force 1.8 meV/Å
point 8
DAV:  14    -0.367991932257E+03    0.46566E-09   -0.14111E-09  1125   0.198E-04
   1 F= -.36799193E+03 E0= -.36799193E+03  d E =-.508908E-14
  in kB      -2.37901    -2.16413    -2.09230    -0.86342     0.03733    -0.29627
  largest force 2.1 meV/Å
```

For ε₆ = −0.75%, the points were:

```
point 1
DAV:  13    -0.367987944787E+03    0.51989E-06   -0.81748E-07  1380   0.771E-03
   1 F= -.36798794E+03 E0= -.36798794E+03  d E =-.100776E-14
  in kB      -1.13332    -1.54433    -1.14261     3.19039    -0.43122    -0.29663
  largest force 183.1 meV/Å
point 2
DAV:  10    -0.367990556394E+03   -0.39072E-06   -0.23065E-06  1755   0.824E-03
   1 F= -.36799056E+03 E0= -.36799056E+03  d E =-.178019E-11
  in kB      -1.90000    -1.67118    -1.74087     0.53568    -0.10244     0.17487
  largest force 27.0 meV/Å
point 3
DAV:  10    -0.367990865588E+03    0.14704E-06   -0.98296E-07  1350   0.901E-03
   1 F= -.36799087E+03 E0= -.36799087E+03  d E =-.319753E-11
  in kB      -1.17939    -1.55396    -1.68836     0.61625     0.13507     0.38079
  largest force 41.1 meV/Å
point 4
DAV:   9    -0.367991312779E+03   -0.10314E-06   -0.52258E-06  1965   0.119E-02
   1 F= -.36799131E+03 E0= -.36799131E+03  d E =-.496395E-11
  in kB      -1.42452    -1.57086    -1.66210     0.94866    -0.04016     0.21947
  largest force 8.5 meV/Å
point 5
DAV:  14    -0.367991215907E+03    0.13111E-07   -0.86843E-08  1125   0.236E-03
   1 F= -.36799122E+03 E0= -.36799122E+03  d E =-.199800E-11
  in kB      -1.44443    -1.73314    -1.74159     0.94742     0.03659     0.25403
  largest force 11.0 meV/Å
point 6
DAV:  14    -0.367991292783E+03    0.14606E-07   -0.44310E-08  1125   0.168E-03
   1 F= -.36799129E+03 E0= -.36799129E+03  d E =-.582595E-11
  in kB      -1.46042    -1.63688    -1.74052     0.86855     0.02350     0.29131
  largest force 5.6 meV/Å
point 7
DAV:  14    -0.367991321318E+03   -0.24047E-08   -0.10128E-07  1125   0.227E-03
   1 F= -.36799132E+03 E0= -.36799132E+03  d E =-.233421E-26
  in kB      -1.47920    -1.62702    -1.70894     0.83644    -0.01813     0.23850
  largest force 6.7 meV/Å
point 8
DAV:  14    -0.367991327424E+03   -0.66684E-08   -0.63209E-08  1125   0.163E-03
   1 F= -.36799133E+03 E0= -.36799133E+03  d E =-.996135E-27
  in kB      -1.48794    -1.65005    -1.72913     0.87845    -0.00066     0.24379
  largest force 1.7 meV/Å
point 9
DAV:  14    -0.367991327436E+03   -0.31287E-09   -0.13487E-09  1110   0.226E-04
   1 F= -.36799133E+03 E0= -.36799133E+03  d E =-.105363E-26
  in kB      -1.48630    -1.64839    -1.72751     0.87853    -0.00056     0.24396
  largest force 1.4 meV/Å
```

Less the offset, the relaxed stress is 0.041 0.019 0.012 -0.004 0.030 0.086 GPa, and the opposite strain's -0.048 -0.032 -0.024 0.000 -0.024 -0.088. Half their difference is 0.045 0.026 0.018 -0.002 0.027 0.087 GPa. Doubled, that is 0.089 0.052 0.036 -0.004 0.054 0.174 GPa, against the whole strain's 0.087 0.052 0.037 -0.007 0.050 0.176. The difference has a part of 0.0004 GPa that is common to the three normal stresses, and at most 0.0045 GPa besides. The first is read as noise in the pressure, which any strain would have, and over a normal strain of 1% it is 0.04 GPa in a constant. The second holds noise as well as any curvature, and over the whole strain's smallest component, 1.5%, it is 0.30 GPa.

### The tensor

A least-squares fit of a tensor with the crystal's symmetry to all these stresses has 15 to spare. It leaves at most 0.18 GPa unexplained in a constant, and a standard deviation of 0.09 GPa. With the atoms relaxed it is, in GPa:

```
    64.0     22.8     31.1      1.6      2.8      5.7
    22.8     38.7     24.7      1.2      0.1      3.5
    31.1     24.7     66.7     -1.8      1.0      2.5
     1.6      1.2     -1.8     16.9      1.5     -0.5
     2.8      0.1      1.0      1.5     19.7      3.3
     5.7      3.5      2.5     -0.5      3.3     11.7
```

With the atoms clamped it is:

```
   161.5     44.6     53.0     -4.0      5.3     10.3
    44.6     98.2     48.8      3.3     -5.4      3.9
    53.0     48.8    180.3     19.1     12.5      9.8
    -4.0      3.3     19.1     47.4      8.2     -5.7
     5.3     -5.4     12.5      8.2     51.4     -3.6
    10.3      3.9      9.8     -5.7     -3.6     42.4
```

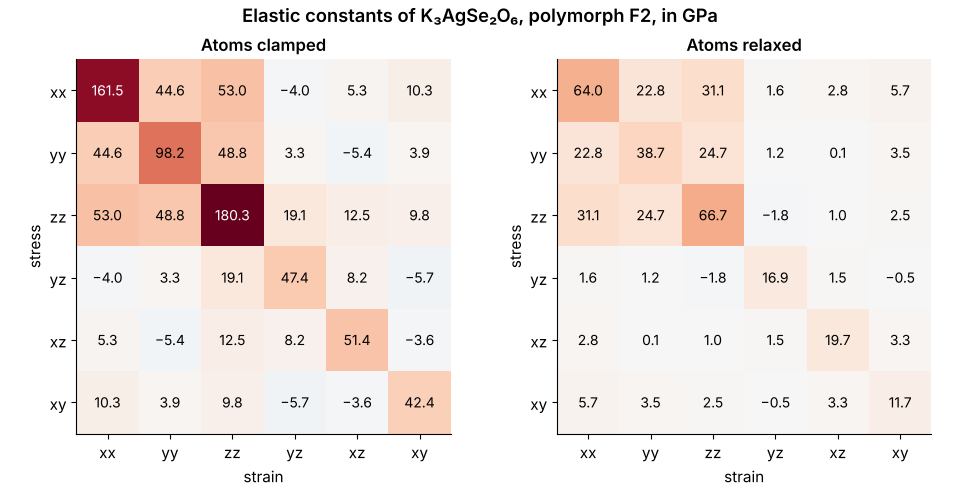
The elastic constants of polymorph F2 in GPa, with the atoms carried along by the strain (left) and after they relax (right). The atoms' own relaxation lowers the six diagonal constants by 60 to 72%.

The error bar of a constant is taken as the root of the summed squares of the fit's scatter, the change with the mesh and the change with the size of the strain, which is √(0.09² + 0.12² + 0.30²) = 0.33 GPa. A constant with an index of 1, 2 or 3 also has the noise in the pressure, which makes √(0.33² + 0.04²) = 0.33 GPa. It covers those alone, as far as the runs here test them. It leaves out the cutoff, the Fourier grids, the limit on forces, the stress left in the unstrained cell, the functional's error and the effect of temperature.

A crystal is mechanically stable if every strain costs energy, which needs all six eigenvalues to be positive in Kelvin's form, where each shear's row and column is multiplied by √2. They are 18.6, 23.8, 31.8, 35.2, 43.6 and 113.1 GPa. It is mechanically stable, since the tensor's least eigenvalue is 18.6 GPa, for a strain in the proportions ε₁ = −0.07, ε₂ = −0.33, ε₃ = 0.18, ε₄ = 0.24, ε₅ = −0.35, ε₆ = 1. This tests uniform strains only. The atoms relax within each strained cell's own size and symmetry, so an unstable vibration need not show.

### A polycrystal's moduli

The compliance is the tensor's inverse. In 1/TPa it is:

```
   22.79    -7.96    -7.46    -2.38    -1.59    -6.74
   -7.96    37.60   -10.10    -3.42     2.87    -6.28
   -7.46   -10.10    22.24     3.85    -0.67     2.30
   -2.38    -3.42     3.85    60.51    -5.32     5.39
   -1.59     2.87    -0.67    -5.32    54.19   -15.65
   -6.74    -6.28     2.30     5.39   -15.65    94.76
```

Voigt's bound gives every grain the same strain. With A = C₁₁ + C₂₂ + C₃₃ = 169.5, B = C₁₂ + C₁₃ + C₂₃ = 78.5 and D = C₄₄ + C₅₅ + C₆₆ = 48.3 GPa, the bulk modulus is (A + 2B)/9 = 36.3 GPa and the shear modulus (A − B + 3D)/15 = 15.7 GPa. Reuss's bound gives every grain the same stress. The same sums of the compliance are A′ = 82.63, B′ = -25.52 and D′ = 209.46 per TPa, so the bulk modulus is 1/(A′ + 2B′) = 31.7 GPa and the shear modulus 15/(4A′ − 4B′ + 3D′) = 14.1 GPa.

Hill's means of the two bounds are K = 34.0 GPa and G = 14.9 GPa. Young's modulus is then 9KG/(3K + G) = 39.1 GPa, and Poisson's ratio (3K − 2G)/(6K + 2G) = 0.308. The universal index of anisotropy comes from the ratios of the bounds, as 5 × 15.725/14.138 + 36.274/31.661 − 6 = 0.71, where an isotropic solid has 0.

Pugh's ratio K/G is 2.27. The larger it is, the more easily the crystal shears for its resistance to compression.

### How it depends on direction

Written with four indices, C_ijkl is the entry of Voigt's matrix, and S_ijkl is that of the compliance above, halved for each of its two pairs of indices that is a shear. Along a unit vector n, Young's modulus is 1/(S_ijkl n_i n_j n_k n_l), and the linear compressibility, by which a pressure shortens that direction, is S_ijkk n_i n_j. The shear modulus and Poisson's ratio also depend on a second direction at right angles, so the table has their ranges. The squares of the three sound speeds are the eigenvalues of C_ijkl n_j n_l over the density. The directions are those of the conventional cell.

| direction | Young's modulus (GPa) | linear compressibility (1/TPa) | shear modulus (GPa) | Poisson's ratio | sound speeds (km/s) |
| --- | --- | --- | --- | --- | --- |
| [1 0 0] | 43.9 | 7.37 | 10.0 to 20.5 | 0.28 to 0.39 | 1.63, 2.31, 4.12 |
| [0 1 0] | 27.4 | 18.44 | 10.6 to 16.9 | 0.21 to 0.28 | 1.74, 2.12, 3.27 |
| [0 0 1] | 45.4 | 4.78 | 14.7 to 20.8 | 0.34 to 0.44 | 2.01, 2.36, 4.20 |
| [1 1 0] | 34.5 | 8.66 | 13.0 to 19.2 | 0.23 to 0.47 | 1.85, 2.25, 3.91 |
| [1 −1 0] | 23.4 | 20.43 | 12.8 to 15.8 | 0.21 to 0.31 | 1.85, 2.06, 3.14 |
| [1 0 1] | 48.5 | 5.44 | 12.4 to 20.7 | 0.23 to 0.50 | 1.87, 2.33, 4.29 |
| [1 0 −1] | 44.7 | 4.69 | 16.8 to 17.9 | 0.23 to 0.56 | 2.10, 2.20, 4.16 |
| [0 1 1] | 42.7 | 5.99 | 15.3 to 20.6 | 0.29 to 0.46 | 2.04, 2.33, 4.11 |
| [0 1 −1] | 48.3 | 8.33 | 11.3 to 15.8 | 0.23 to 0.37 | 1.79, 2.13, 4.14 |
| [1 1 1] | 49.2 | 5.16 | 14.0 to 18.5 | 0.27 to 0.47 | 1.96, 2.21, 4.31 |
| [1 1 −1] | 49.6 | 6.68 | 13.0 to 14.7 | 0.19 to 0.47 | 1.90, 2.03, 4.17 |
| [1 −1 1] | 41.2 | 9.62 | 11.0 to 18.2 | 0.12 to 0.48 | 1.72, 2.26, 4.07 |
| [1 −1 −1] | 41.8 | 7.33 | 14.9 to 18.9 | 0.29 to 0.41 | 2.05, 2.27, 3.98 |

Over all directions, given as Cartesian unit vectors, Young's modulus runs from 22.3 GPa along (-0.55, 0.81, -0.19) to 58.6 GPa along (0.79, 0.28, 0.55), and the linear compressibility runs from 4.61 per TPa along (0.05, 0.08, 1.00) to 21.62 per TPa along (-0.35, 0.93, -0.06). The shear modulus runs from 10.0 to 21.4 GPa, and Poisson's ratio from 0.11 to 0.62.

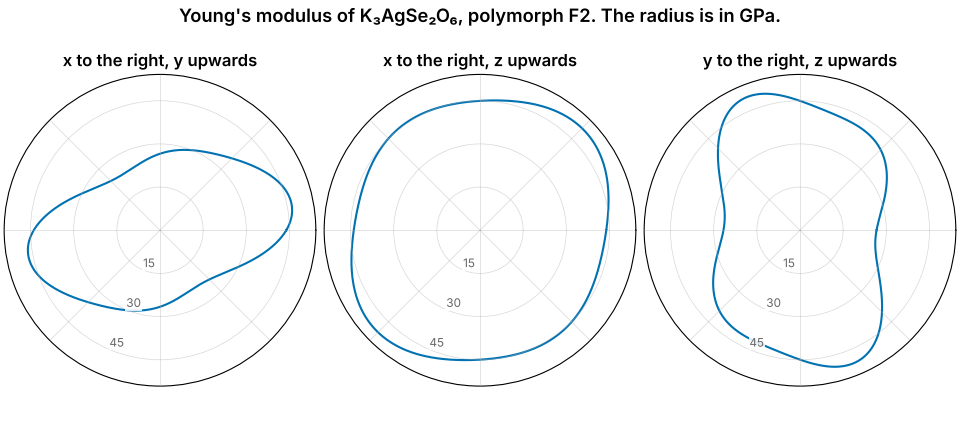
Young's modulus of polymorph F2 along each direction in the three Cartesian planes. An isotropic solid would give three equal circles. Over all directions, in these planes or not, it runs from 22.3 to 58.6 GPa.

### Sound and the Debye temperature

With the standard atomic masses, the cell's 1437.30 u in 625.29 Å³ make a density ρ of 3.817 g/cm³. In a polycrystal the longitudinal speed is √((K + 4G/3)/ρ) = 3.757 km/s and the transverse √(G/ρ) = 1.978 km/s. With these as v_l and v_t, Debye's mean speed is v = [(2/v_t³ + 1/v_l³)/3]^(−1/3) = 2.212 km/s. Averaging the single crystal's own 1/v³ over directions gives 2.180 km/s instead. With 36 atoms in the cell, Debye's wave number is k_D = (6π² N/V)^(1/3) = 1.5051 per Å, and the Debye temperature is ħ k_D v/k_B = 254 K. It governs the lattice's heat capacity at low temperatures, and ignores the optical branches.

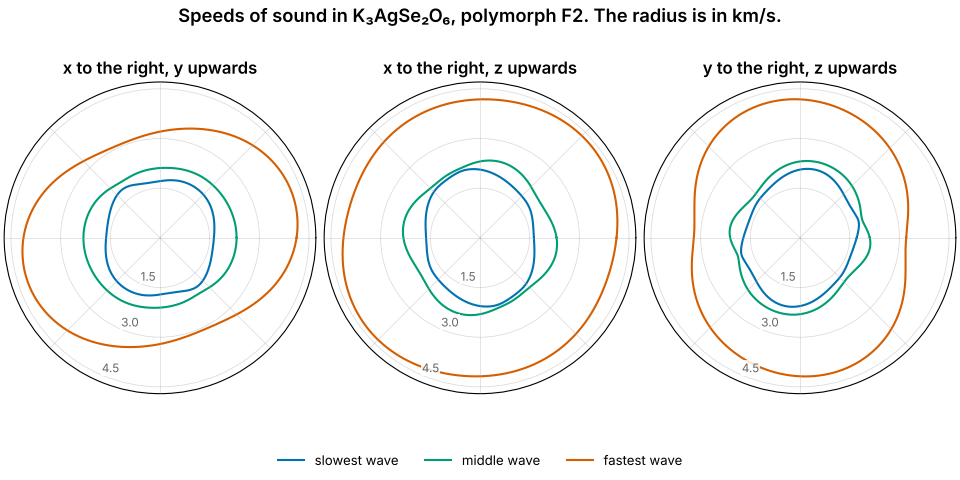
The phase speeds of the three sound waves of polymorph F2 along each direction in the three Cartesian planes. In these planes the slowest falls to 1.62 km/s, and the fastest reaches 4.36 km/s.

For error bars, the working above was repeated on 1,000 tensors. In each, every independent constant was shifted by a Gaussian draw with a standard deviation of 0.33 GPa. The noise in the pressure, 0.04 GPa, was drawn once for all the constants whose indices are both at most 3, and separately for each that has one such index. Half the range that holds the middle 68% of the results gives K = 34.0 ± 0.2 GPa, G = 14.9 ± 0.1 GPa, a Young's modulus of 39.1 ± 0.3 GPa, a Poisson's ratio of 0.308 ± 0.002, a longitudinal speed of 3.76 ± 0.01 km/s, a transverse speed of 1.98 ± 0.01 km/s and a Debye temperature of 254 ± 1 K. These leave out the uncertainty of Hill's mean itself, which the bounds put within ±2.3 GPa for K and ±0.8 GPa for G.

### Films

A film that is held to a substrate has an equal strain e in its plane and no stress on its faces. Its energy per volume is M e², where M is the plane's biaxial modulus, and its strain along the normal is proportional to e. The tensor gives these for the low-index planes:

| plane | biaxial modulus (GPa) | normal strain over e | energy at a misfit of 2% (meV/atom) |
| --- | --- | --- | --- |
| (1 0 0) | 55.0 | -0.86 | 2.4 |
| (0 1 0) | 66.6 | -1.20 | 2.9 |
| (0 0 1) | 50.3 | -0.84 | 2.2 |
| (1 1 0) | 49.2 | -0.95 | 2.1 |
| (1 0 1) | 55.5 | -0.85 | 2.4 |
| (1 0 −1) | 56.1 | -0.83 | 2.4 |
| (1 −1 0) | 60.4 | -1.21 | 2.6 |
| (0 1 1) | 68.3 | -0.97 | 3.0 |
| (0 1 −1) | 68.1 | -1.07 | 3.0 |
| (1 1 1) | 54.3 | -0.84 | 2.4 |
| (1 1 −1) | 49.2 | -0.96 | 2.1 |
| (1 −1 1) | 53.3 | -1.30 | 2.3 |
| (1 −1 −1) | 69.0 | -0.97 | 3.0 |

### How far to trust it

These are the constants of a perfect crystal at 0 K without vibrations. Warming usually softens a crystal, and pores soften a polycrystal much more. No error bar here covers the functional's own error.

## Ideal strength of K3AgSe2O6, polymorph F2

The ideal strength is the highest stress that a perfect crystal bears before it gives way. A real one fails at its flaws far sooner, but the ideal strength sets the limit, and shows which bonds go first and whether shear or tension is the easier way to fail.

The values are for this polymorph's structure F2-1.

The settings and the unstrained structure are those of the elastic constants: VASP with plane waves up to 600 eV and r²SCAN+rVV10, in a cell of 36 atoms with a 3×3×1 k-mesh. There is no spin polarisation or spin–orbit coupling. A load is applied in steps, each to the last one's relaxed cell. One strain is imposed, and the other five and the atoms relax until those stresses match the unstrained cell's, to forces under 10 meV/Å, or 20 after eight points. A relaxation starts from a guess in the open learned potential PET-OMat, where that stays near the start. That guess could break a bond too soon, so where the stress falls by over 3% straight after its highest, the step is done again without it. A load ends once its stress has fallen by about 2% from its highest, or after twelve steps, or at a step that doesn't settle. So only the first peak is found, which may be a slip or a change of structure rather than a fracture. The first pull is across the most widely spaced planes. The shear slides the most widely spaced planes along their shortest repeat, in one sense only. The cell keeps whatever symmetry the load leaves it, so a weaker way of failing that breaks that symmetry, or needs a larger cell, would be missed. The numbers of k-points and of points in the Fourier grids stay as they were, so along a stretch the k-mesh gets finer and the grids coarser.

For each point the listings have VASP's last cycle, its energy in eV and its stress, and then the largest force. The stress is in kbar, in the order xx, yy, zz, xy, yz, zx, and is positive in compression. In the tables it is multiplied by −0.1 and resolved on the load. It is the true stress, and the strain is the engineering one. Normal stresses first have the finite basis's offset taken off, which is 0.197 GPa, with tension positive, times the unstrained volume over the cell's own. The unstrained cell keeps a stress of 0.001 -0.009 -0.006 -0.001 0.002 -0.001 GPa, with tension positive and in the order xx, yy, zz, yz, xz, xy. Indices are the conventional cell's, and Cartesian directions refer to the frame that has x along a and y in the plane of a and b. The unstrained cell's last point was:

```
DAV:  14    -0.367992829781E+03    0.38926E-09   -0.35657E-09  1125   0.304E-04
   1 F= -.36799283E+03 E0= -.36799283E+03  d E =-.518281E-12
  in kB      -1.97852    -1.88480    -1.91028     0.00669     0.00938    -0.01594
```

Gaps are followed on the k-mesh alone, whose points are in the calculated cell's reciprocal vectors, so the true one may be smaller.

The levels, in eV, are:

```
on the mesh  k = 0.0000 0.0000 0.0000  highest filled 2.3272  lowest empty 6.0492
on the mesh  k = 0.0000 0.3333 0.0000  highest filled 2.1477  lowest empty 5.6208
```

The gap is 5.6208 − 2.3272 = 3.2936 eV.

### The pull across (0 0 1)

In Cartesian axes the pull is along (0.00, 0.00, 1.00). Each step adds a strain of 4% to the last cell.

Step 1:

```
point 1
DAV:  12    -0.367485236660E+03    0.27763E-06   -0.10861E-05  2175   0.190E-02
   1 F= -.36748524E+03 E0= -.36748524E+03  d E =-.552837E-28
  in kB     -20.72485   -18.60307   -63.78816    -3.23568    -5.76421    -3.76372
  largest force 1659.2 meV/Å
point 2
DAV:  12    -0.367844774065E+03    0.40403E-06   -0.59244E-06  1950   0.148E-02
   1 F= -.36784477E+03 E0= -.36784477E+03  d E =-.195637E-16
  in kB      -3.82421    -3.75567   -19.35454    -0.04854     1.39740     0.41884
  largest force 231.5 meV/Å
point 3
DAV:  12    -0.367857692132E+03    0.53519E-06   -0.34871E-06  1695   0.177E-02
   1 F= -.36785769E+03 E0= -.36785769E+03  d E =-.593286E-16
  in kB      -2.46009    -2.19418   -20.49805    -0.10825    -0.49975    -0.05190
  largest force 87.3 meV/Å
point 4
DAV:   9    -0.367858020984E+03   -0.55894E-06   -0.77629E-06  1920   0.172E-02
   1 F= -.36785802E+03 E0= -.36785802E+03  d E =-.290596E-16
  in kB      -1.68659    -1.63142   -19.63126     0.06726    -0.10816    -0.07243
  largest force 36.9 meV/Å
point 5
DAV:   9    -0.367858475484E+03    0.87682E-06   -0.46736E-06  1635   0.106E-02
   1 F= -.36785848E+03 E0= -.36785848E+03  d E =-.253254E-14
  in kB      -1.83330    -1.79147   -19.27126     0.06828     0.06057    -0.03933
  largest force 25.5 meV/Å
point 6
DAV:   8    -0.367858583807E+03    0.14294E-05   -0.12245E-05  2355   0.246E-02
   1 F= -.36785858E+03 E0= -.36785858E+03  d E =-.194098E-13
  in kB      -2.07688    -1.99027   -19.56869    -0.04903    -0.09935     0.02795
  largest force 19.7 meV/Å
point 7
DAV:   9    -0.367858580916E+03    0.14705E-06   -0.12793E-06  1200   0.100E-02
   1 F= -.36785858E+03 E0= -.36785858E+03  d E =-.143193E-12
  in kB      -2.05435    -1.95301   -19.56907    -0.02067    -0.12190    -0.02808
  largest force 18.3 meV/Å
point 8
DAV:   8    -0.367858692626E+03   -0.77306E-06   -0.13488E-05  1965   0.197E-02
   1 F= -.36785869E+03 E0= -.36785869E+03  d E =-.410435E-12
  in kB      -1.91894    -1.81744   -19.41990     0.02732    -0.03240    -0.03996
  largest force 6.4 meV/Å
```

The last point's cell, positions and forces are:

```
  volume of cell :      631.41
      direct lattice vectors                 reciprocal lattice vectors
     5.707669228  0.003959575 -0.003691743     0.175198963 -0.016466019 -0.023693229
     0.654651393  6.937749306  0.019293740    -0.000101437  0.144154697 -0.002215268
     2.179611000  0.246576264 15.945714044     0.000040685 -0.000178234  0.062709971

 POSITION                                       TOTAL-FORCE (eV/Angst)
 -----------------------------------------------------------------------------------
      5.34671      3.69388      4.62437        -0.001222     -0.000359      0.001819
      2.08690      4.65976      4.03565        -0.000906     -0.000177     -0.000797
      5.96240      4.42373      2.15695         0.000890      0.001657      0.004127
      2.13004      1.66857      2.67618        -0.002819      0.003970      0.003133
      4.55332      1.04492      1.81297         0.000568      0.000875     -0.000463
      2.43962      0.06818      0.54687        -0.001001     -0.002659     -0.005226
      3.28002      4.82917     10.05170         0.001113      0.002518      0.005803
      3.58825      3.23227      7.91973         0.002669     -0.003691     -0.003219
      6.87320      3.85905      8.78105        -0.000459     -0.000899      0.000713
      5.46347      0.48069      8.43753        -0.001185     -0.001740     -0.002987
      6.08028      1.20952      5.97001         0.002456      0.001176     -0.002826
      3.63193      0.24096      6.56210        -0.001907      0.001739      0.000808
      4.25011      4.15026     14.92100        -0.000632     -0.000563     -0.000027
      6.87583      4.28056     14.92555        -0.001330      0.000739      0.000047
      5.56086      4.05503     12.61621        -0.000629      0.001031      0.003548
      2.33742      1.09100     13.92772         0.000244     -0.001501     -0.003436
      3.64925      0.99537     11.62353         0.000305     -0.000012     -0.000214
      6.73118      0.86965     11.61399         0.001414     -0.001102      0.000142
      6.26728      5.97360      0.01502         0.000201      0.000162     -0.000600
      3.30553      3.87837      1.64360         0.000673     -0.000336      0.000333
      0.54211      2.31074      0.31960         0.000969     -0.001032     -0.000238
      2.85912      2.45024      5.29862         0.001294     -0.000707      0.000778
      2.41291      1.02285      8.95379        -0.000681      0.000158      0.000408
      5.81392      5.86769     10.59884        -0.000384     -0.000027      0.000457
      2.63237      3.58740     12.59777        -0.000031      0.000558      0.000168
      5.17687      2.58878     10.27849        -0.000917      0.001330      0.000043
      5.26637      1.55853     13.94630         0.000107      0.000830     -0.000290
      6.11314      4.95353      3.74189        -0.000896     -0.001138     -0.004171
      3.01806      0.32830      2.11508         0.002409     -0.004011      0.000726
      2.70087      4.57192      8.48330        -0.002326      0.003279     -0.000786
      5.96774      6.88832      6.87196         0.002258      0.000002      0.003914
      5.53419      4.90102     14.10260         0.002116     -0.001223     -0.003176
      2.36458      0.24496     12.44136        -0.001711      0.001623      0.002675
      5.70196      1.38381      3.72481        -0.000565     -0.001375      0.001627
      3.18700      5.91918      5.30843        -0.001047      0.000881     -0.000829
      5.72469      3.52106      6.86937         0.000962      0.000026     -0.001982
 -----------------------------------------------------------------------------------
    total drift:                                0.003408      0.001988     -0.002748
```

The levels, in eV, are:

```
on the mesh  k = 0.0000 0.0000 0.0000  highest filled 2.3028  lowest empty 5.9048
on the mesh  k = 0.0000 0.3333 0.0000  highest filled 2.1063  lowest empty 5.5050
```

The gap is 5.5050 − 2.3028 = 3.2022 eV.

Step 2:

```
point 1
DAV:  13    -0.367091960308E+03   -0.26771E-06   -0.14333E-06  1485   0.942E-03
   1 F= -.36709196E+03 E0= -.36709196E+03  d E =-.181655E-11
  in kB     -20.34386   -17.97465   -78.39518    -2.79464    -5.46657    -3.44689
  largest force 1626.8 meV/Å
point 2
DAV:  12    -0.367450067794E+03    0.15653E-05   -0.67011E-06  2145   0.156E-02
   1 F= -.36745007E+03 E0= -.36745007E+03  d E =-.186367E-46
  in kB      -2.54074    -2.39769   -32.54279     0.02835     1.30913     0.44652
  largest force 265.2 meV/Å
point 3
DAV:  12    -0.367457509887E+03    0.61052E-06   -0.84932E-07  1350   0.927E-03
   1 F= -.36745751E+03 E0= -.36745751E+03  d E =-.266829E-48
  in kB      -2.13029    -2.03935   -36.40332    -0.04894    -0.35561    -0.10662
  largest force 61.2 meV/Å
point 4
DAV:   9    -0.367457699539E+03   -0.15004E-05   -0.67659E-06  2100   0.141E-02
   1 F= -.36745770E+03 E0= -.36745770E+03  d E =-.142693E-50
  in kB      -1.85034    -1.81662   -35.72461     0.01878    -0.13069    -0.02883
  largest force 34.3 meV/Å
point 5
DAV:   9    -0.367457941642E+03   -0.18460E-06   -0.27886E-06  1560   0.107E-02
   1 F= -.36745794E+03 E0= -.36745794E+03  d E =-.987730E-48
  in kB      -1.89490    -1.82404   -35.12998     0.03733     0.00808    -0.00402
  largest force 29.1 meV/Å
point 6
DAV:   7    -0.367458198818E+03    0.86319E-06   -0.35735E-06  1590   0.202E-02
   1 F= -.36745820E+03 E0= -.36745820E+03  d E =-.523031E-47
  in kB      -2.06380    -1.95953   -35.54070    -0.02212    -0.10344    -0.00653
  largest force 11.5 meV/Å
point 7
DAV:   7    -0.367458137374E+03    0.21969E-06   -0.13476E-05  2505   0.258E-02
   1 F= -.36745814E+03 E0= -.36745814E+03  d E =-.591911E-47
  in kB      -1.94248    -1.83350   -35.57852    -0.02563    -0.18714    -0.02013
  largest force 27.4 meV/Å
point 8
DAV:  12    -0.367442923711E+03   -0.63244E-06   -0.24579E-06  1575   0.995E-03
   1 F= -.36744292E+03 E0= -.36744292E+03  d E =-.481610E-50
  in kB      -2.02590    -1.79478   -37.36815    -0.14278    -1.32685    -0.26411
  largest force 361.8 meV/Å
point 9
DAV:  12    -0.367458059772E+03   -0.12135E-05   -0.28608E-06  1755   0.102E-02
   1 F= -.36745806E+03 E0= -.36745806E+03  d E =-.517644E-47
  in kB      -1.68325    -1.59743   -35.37200     0.00093    -0.19497    -0.00113
  largest force 24.7 meV/Å
point 10
DAV:   9    -0.367458131513E+03   -0.29098E-06   -0.12924E-06  1350   0.770E-03
   1 F= -.36745813E+03 E0= -.36745813E+03  d E =-.485048E-47
  in kB      -1.72008    -1.61968   -35.40903     0.01007    -0.14784    -0.04016
  largest force 20.9 meV/Å
point 11
DAV:   8    -0.367458331626E+03    0.16634E-05   -0.65610E-06  1860   0.176E-02
   1 F= -.36745833E+03 E0= -.36745833E+03  d E =-.649112E-47
  in kB      -1.93083    -1.82280   -35.45992     0.00927    -0.07683    -0.04554
  largest force 21.6 meV/Å
point 12
DAV:   9    -0.367458217907E+03   -0.70486E-07   -0.35124E-06  1680   0.122E-02
   1 F= -.36745822E+03 E0= -.36745822E+03  d E =-.136648E-46
  in kB      -1.98575    -1.87315   -35.41164     0.00388    -0.02294    -0.03605
  largest force 12.2 meV/Å
```

The last point's cell, positions and forces are:

```
  volume of cell :      639.37
      direct lattice vectors                 reciprocal lattice vectors
     5.634065493  0.001462709 -0.007908705     0.177464285 -0.016551863 -0.022608540
     0.643238238  6.843154190  0.039138483    -0.000041511  0.146149881 -0.002541539
     2.139539474  0.288978520 16.582614773     0.000084736 -0.000352839  0.060299336

 POSITION                                       TOTAL-FORCE (eV/Angst)
 -----------------------------------------------------------------------------------
      5.35553      3.64975      4.79575         0.000104      0.003716      0.002448
      2.13461      4.63999      4.15057        -0.001741      0.000677     -0.000549
      5.92520      4.35642      2.28338        -0.000783     -0.002912     -0.005034
      2.11224      1.60828      2.82085         0.003889     -0.003109      0.001422
      4.53660      1.03450      1.93454        -0.001203     -0.002845      0.003366
      2.43406      0.14253      0.58632         0.003485     -0.000588      0.003511
      3.19824      4.72773     10.44402        -0.002714     -0.000167     -0.005478
      3.52527      3.24795      8.21956        -0.002811      0.004212     -0.004583
      6.73257      3.82694      9.08991         0.001564      0.002946     -0.001957
      5.34639      0.50314      8.73876         0.000057      0.004373      0.007066
      5.91160      1.21849      6.22778        -0.000978     -0.001223     -0.002170
      3.50305      0.21509      6.87921        -0.000766     -0.000012     -0.001226
      4.15903      4.13977     15.49721         0.001805      0.001555      0.000571
      6.78004      4.22403     15.51767        -0.000507      0.000825     -0.000783
      5.47422      4.10661     13.18411         0.000361     -0.003182     -0.004029
      2.29980      1.04744     14.42977        -0.000482      0.002085      0.004786
      3.61516      1.01253     12.11678        -0.001431     -0.002279      0.000037
      6.62820      0.93147     12.08812         0.001158     -0.001340      0.000762
      6.17864      5.88382      0.02583         0.000098     -0.000198      0.002871
      3.27432      3.78934      1.73632        -0.000390      0.001677      0.004662
      0.54511      2.26534      0.33701         0.000705     -0.000427      0.000611
      2.81670      2.42741      5.51713         0.000395      0.002388      0.001123
      2.36209      1.06540      9.29761         0.000230      0.000140     -0.005895
      5.73490      5.82338     11.03626        -0.000213      0.000322     -0.002265
      2.58877      3.57191     13.14345         0.000399     -0.000089      0.000928
      5.08843      2.59720     10.69262        -0.001121      0.000492     -0.000490
      5.18480      1.58178     14.46971         0.000342     -0.000556     -0.001567
      6.07729      4.90176      3.86652         0.000506      0.002560      0.010196
      3.00014      0.30270      2.17800        -0.001225      0.011823      0.002667
      2.63471      4.55675      8.85242         0.002237     -0.010787     -0.000951
      5.83896      6.80456      7.19351        -0.000551     -0.002164     -0.011306
      5.45578      4.89550     14.70489        -0.001683      0.001146      0.006176
      2.31787      0.25797     12.90922         0.001391     -0.001708     -0.005768
      5.64826      1.35330      3.90987        -0.001494     -0.002461     -0.003237
      3.14193      5.84787      5.53441         0.001355     -0.000254      0.001759
      5.61795      3.51718      7.11403         0.000011     -0.004639      0.002326
 -----------------------------------------------------------------------------------
    total drift:                               -0.000863     -0.000733      0.007228
```

The levels, in eV, are:

```
on the mesh  k = 0.0000 0.0000 0.0000  highest filled 2.2159  lowest empty 5.7043
on the mesh  k = 0.0000 0.3333 0.0000  highest filled 2.0137  lowest empty 5.3163
```

The gap is 5.3163 − 2.2159 = 3.1004 eV.

Step 3:

```
point 1
DAV:  13    -0.366452160760E+03    0.22748E-06   -0.19498E-06  1530   0.101E-02
   1 F= -.36645216E+03 E0= -.36645216E+03  d E =-.190342E-26
  in kB     -19.99675   -17.38666   -90.92345    -2.29701    -5.19015    -3.03539
  largest force 1603.3 meV/Å
point 2
DAV:  11    -0.366817445303E+03    0.14316E-05   -0.17063E-05  2745   0.263E-02
   1 F= -.36681745E+03 E0= -.36681745E+03  d E =-.155069E-27
  in kB      -0.95898    -1.29722   -41.14856     0.21177     1.05092     0.65425
  largest force 316.4 meV/Å
point 3
DAV:  11    -0.366826534131E+03    0.14980E-05   -0.11543E-05  2205   0.199E-02
   1 F= -.36682653E+03 E0= -.36682653E+03  d E =-.492810E-29
  in kB      -1.74599    -1.54019   -47.71821     0.17883    -0.19400    -0.12956
  largest force 55.5 meV/Å
point 4
DAV:  10    -0.366827552247E+03    0.44705E-06   -0.50476E-06  1875   0.130E-02
   1 F= -.36682755E+03 E0= -.36682755E+03  d E =-.131198E-26
  in kB      -1.99202    -1.93684   -47.22822    -0.06346    -0.12389    -0.04704
  largest force 29.4 meV/Å
point 5
DAV:  10    -0.366829277754E+03    0.10965E-05   -0.22000E-06  1515   0.154E-02
   1 F= -.36682928E+03 E0= -.36682928E+03  d E =-.566049E-26
  in kB      -2.02256    -1.99173   -45.91816    -0.06884     0.09369     0.06525
  largest force 27.2 meV/Å
point 6
DAV:  11    -0.366831982705E+03    0.12078E-05   -0.12109E-05  2730   0.247E-02
   1 F= -.36683198E+03 E0= -.36683198E+03  d E =-.239328E-28
  in kB      -2.18937    -2.18315   -44.88933    -0.10475    -0.04936     0.13721
  largest force 104.4 meV/Å
point 7
DAV:   9    -0.366832423026E+03    0.38256E-06   -0.10789E-05  1950   0.191E-02
   1 F= -.36683242E+03 E0= -.36683242E+03  d E =-.176307E-26
  in kB      -1.87726    -1.82870   -44.78478     0.03361    -0.11131     0.12775
  largest force 39.6 meV/Å
point 8
DAV:   9    -0.366832452007E+03    0.61244E-06   -0.49180E-06  1725   0.133E-02
   1 F= -.36683245E+03 E0= -.36683245E+03  d E =-.462641E-28
  in kB      -1.88353    -1.77116   -45.19709     0.01602    -0.12549     0.01056
  largest force 11.7 meV/Å
point 9
DAV:   9    -0.366832189125E+03    0.12071E-05   -0.62209E-06  1695   0.153E-02
   1 F= -.36683219E+03 E0= -.36683219E+03  d E =-.892307E-29
  in kB      -1.86617    -1.76735   -45.63369     0.05157    -0.13822    -0.07272
  largest force 19.2 meV/Å
```

The last point's cell, positions and forces are:

```
  volume of cell :      649.49
      direct lattice vectors                 reciprocal lattice vectors
     5.580720440  0.032218030 -0.018084371     0.179221161 -0.017656720 -0.021326012
     0.674509688  6.752211509  0.078050214    -0.000866335  0.148224065 -0.003278443
     2.090649247  0.393617415 17.243664200     0.000191880 -0.000689426  0.057984788

 POSITION                                       TOTAL-FORCE (eV/Angst)
 -----------------------------------------------------------------------------------
      5.37228      3.67566      4.99561        -0.000632     -0.002299     -0.000145
      2.18717      4.64210      4.33706         0.000740      0.000453     -0.001119
      5.92190      4.36801      2.45915         0.002368      0.003669      0.007360
      2.09193      1.62141      2.97117        -0.001517      0.010381      0.005680
      4.50444      1.09533      2.04265         0.012190      0.007739      0.000210
      2.39958      0.06642      0.78292         0.000022     -0.001597     -0.000249
      3.17034      4.81885     10.71355        -0.004691      0.003227     -0.001960
      3.48591      3.25925      8.53130         0.004133     -0.006506     -0.006217
      6.64789      3.84086      9.41298         0.002054     -0.001561      0.000300
      5.26470      0.56507      9.01101        -0.002821     -0.002350     -0.007914
      5.76422      1.26892      6.46367         0.002452      0.005112     -0.000892
      3.40079      0.22267      7.17796        -0.010129      0.000777     -0.001052
      4.10132      4.17080     16.14323        -0.001801     -0.001697      0.000647
      6.72601      4.23962     16.18430        -0.001758     -0.000902     -0.000405
      5.43012      4.25553     13.83353        -0.001085     -0.000813      0.004815
      2.24406      1.02896     14.88870         0.001448     -0.001466     -0.004284
      3.60508      1.09335     12.59887         0.003936      0.003918     -0.000362
      6.56373      1.09199     12.49764        -0.000537      0.000372      0.000092
      6.12780      5.84795      0.05169         0.000336     -0.000292     -0.000331
      3.27876      3.79768      1.90952        -0.001159      0.000371     -0.000362
      0.61073      2.25936      0.48375         0.001231      0.001164     -0.002331
      2.78336      2.42846      5.75554        -0.000772     -0.000235      0.000386
      2.31409      1.08743      9.61289        -0.000154      0.000099      0.000156
      5.73051      5.82499     11.49307        -0.000413      0.001071      0.000535
      2.55679      3.60996     13.79957         0.000572     -0.000068      0.000305
      4.97866      2.63854     11.00730        -0.000536     -0.001872      0.002545
      5.12748      1.67369     14.92742        -0.001100     -0.000850      0.000194
      6.07374      4.92176      4.04259        -0.001284     -0.000808     -0.006060
      3.00412      0.31914      2.35027        -0.010558     -0.015643     -0.003782
      2.57808      4.57072      9.13958         0.002950      0.003426      0.009694
      5.77812      6.76216      7.50746         0.008935     -0.002128      0.009812
      5.40797      4.95733     15.39957         0.003199      0.002434     -0.002228
      2.27782      0.32483     13.32447        -0.005027     -0.000415      0.004409
      5.60763      1.42075      4.06996         0.001165     -0.001864     -0.001106
      3.14076      5.80044      5.79683        -0.001768     -0.000190     -0.001019
      5.53712      3.52165      7.39309         0.000013     -0.000655     -0.005321
 -----------------------------------------------------------------------------------
    total drift:                               -0.000118     -0.002779     -0.061928
```

The levels, in eV, are:

```
on the mesh  k = 0.0000 0.0000 0.0000  highest filled 2.0548  lowest empty 5.4883
on the mesh  k = 0.0000 0.3333 0.0000  highest filled 1.8652  lowest empty 5.0850
```

The gap is 5.0850 − 2.0548 = 3.0302 eV.

Step 4:

```
point 1
DAV:  14    -0.365674522169E+03   -0.14402E-05   -0.12805E-06  1365   0.880E-03
   1 F= -.36567452E+03 E0= -.36567452E+03  d E =-.333576E-59
  in kB     -19.39930   -16.69028   -96.88865    -2.18764    -5.64911    -2.99942
  largest force 1618.2 meV/Å
point 2
DAV:  15    -0.366089963691E+03   -0.21839E-06   -0.15462E-06  1455   0.891E-03
   1 F= -.36608996E+03 E0= -.36608996E+03  d E =-.525345E-40
  in kB      -1.12369    -1.62840   -43.88604     0.24456     1.53419     0.66979
  largest force 320.1 meV/Å
point 3
DAV:  14    -0.366104919711E+03   -0.14622E-06   -0.51748E-06  2220   0.114E-02
   1 F= -.36610492E+03 E0= -.36610492E+03  d E =-.342786E-45
  in kB      -1.71326    -1.84561   -48.42537     0.12031     0.20966     0.29792
  largest force 71.0 meV/Å
point 4
DAV:  10    -0.366112215558E+03    0.50743E-07   -0.13349E-05  2460   0.290E-02
   1 F= -.36611222E+03 E0= -.36611222E+03  d E =-.337090E-42
  in kB      -2.02369    -1.95648   -49.45770    -0.10978    -0.49168    -0.13614
  largest force 129.2 meV/Å
point 5
DAV:  10    -0.366115773639E+03    0.13927E-05   -0.67877E-06  2130   0.188E-02
   1 F= -.36611577E+03 E0= -.36611577E+03  d E =-.339762E-35
  in kB      -1.95598    -1.73653   -47.26089    -0.17064    -0.35274    -0.15262
  largest force 65.5 meV/Å
point 6
DAV:  12    -0.366116716778E+03   -0.85080E-06   -0.25389E-06  1500   0.116E-02
   1 F= -.36611672E+03 E0= -.36611672E+03  d E =-.961813E-31
  in kB      -1.54743    -1.48690   -45.27480     0.34915     0.25136    -0.11247
  largest force 161.1 meV/Å
point 7
DAV:  14    -0.366119176162E+03    0.36557E-06   -0.10117E-05  2400   0.136E-02
   1 F= -.36611918E+03 E0= -.36611918E+03  d E =-.317046E-26
  in kB      -2.05874    -1.57787   -43.96032     0.35194     0.54423    -0.01065
  largest force 186.9 meV/Å
point 8
DAV:  11    -0.366125782162E+03    0.17222E-05   -0.26231E-06  1485   0.150E-02
   1 F= -.36612578E+03 E0= -.36612578E+03  d E =-.945002E-31
  in kB      -1.82260    -1.67019   -45.10686     0.01695     0.07056     0.08572
  largest force 119.3 meV/Å
point 9
DAV:  14    -0.366131385643E+03   -0.11488E-05   -0.10136E-06  1350   0.702E-03
   1 F= -.36613139E+03 E0= -.36613139E+03  d E =-.114052E-28
  in kB      -2.23567    -1.86263   -44.98590    -0.28078    -0.49339    -0.26902
  largest force 98.8 meV/Å
point 10
DAV:  14    -0.366136659276E+03   -0.10146E-05   -0.72229E-07  1350   0.603E-03
   1 F= -.36613666E+03 E0= -.36613666E+03  d E =-.169475E-22
  in kB      -1.84990    -1.43056   -42.20920     0.15515    -0.08139    -0.19477
  largest force 100.1 meV/Å
point 11
DAV:  13    -0.366139648192E+03   -0.65005E-06   -0.63241E-06  2235   0.115E-02
   1 F= -.36613965E+03 E0= -.36613965E+03  d E =-.190347E-21
  in kB      -1.72079    -1.45610   -39.63113     0.11947     0.23694     0.05611
  largest force 80.9 meV/Å
point 12
DAV:  16    -0.366151380639E+03   -0.41401E-06   -0.13353E-06  1500   0.742E-03
   1 F= -.36615138E+03 E0= -.36615138E+03  d E =-.766116E-26
  in kB      -1.71746    -1.33740   -34.29049     0.04488     0.46826     0.07690
  largest force 160.3 meV/Å
point 13
DAV:  19    -0.366157017090E+03    0.38922E-06   -0.14796E-05  2595   0.209E-02
   1 F= -.36615702E+03 E0= -.36615702E+03  d E =-.602436E-34
  in kB      -1.36976    -1.13536   -28.07942    -0.12992     0.33685     0.07487
  largest force 402.9 meV/Å
point 14
DAV:  14    -0.366165030261E+03    0.12584E-05   -0.40783E-06  1650   0.126E-02
   1 F= -.36616503E+03 E0= -.36616503E+03  d E =-.120185E-25
  in kB      -1.03629    -1.61934   -31.24626     0.11064     0.41655     0.05080
  largest force 259.4 meV/Å
point 15
DAV:  17    -0.366180587914E+03    0.47570E-06   -0.69151E-07  1140   0.544E-03
   1 F= -.36618059E+03 E0= -.36618059E+03  d E =-.210134E-31
  in kB      -1.62765    -1.87647   -30.52037    -0.09818     0.26783    -0.20308
  largest force 297.4 meV/Å
point 16
DAV:  12    -0.366199588364E+03   -0.64429E-08   -0.13362E-05  2580   0.263E-02
   1 F= -.36619959E+03 E0= -.36619959E+03  d E =-.140973E-27
  in kB      -2.02906    -1.76669   -27.67455    -0.64086    -0.12302     0.13297
  largest force 316.0 meV/Å
point 17
DAV:  18    -0.366214302375E+03   -0.50778E-06   -0.65351E-07  1320   0.562E-03
   1 F= -.36621430E+03 E0= -.36621430E+03  d E =-.824848E-29
  in kB      -3.23661    -2.02136   -23.68791    -0.51663     0.21259     0.70871
  largest force 255.5 meV/Å
point 18
DAV:  12    -0.366214381223E+03   -0.36526E-06   -0.27964E-06  1725   0.126E-02
   1 F= -.36621438E+03 E0= -.36621438E+03  d E =-.478897E-19
  in kB      -2.02650    -1.47190   -23.47564     0.26284     0.60435     0.99328
  largest force 419.5 meV/Å
```

The last point's cell, positions and forces are:

```
  volume of cell :      685.11
      direct lattice vectors                 reciprocal lattice vectors
     5.615569001  0.095947157 -0.051169562     0.178232150 -0.019476767 -0.019421803
     0.755033186  6.815690873  0.093892565    -0.002544658  0.147050785 -0.003529447
     2.003760596  0.464834497 17.922182161     0.000522201 -0.000825993  0.055759816

 POSITION                                       TOTAL-FORCE (eV/Angst)
 -----------------------------------------------------------------------------------
      5.43758      3.76593      5.26521        -0.020676      0.002102     -0.036312
      2.18718      4.73237      4.60932         0.052580      0.004951      0.020129
      5.90818      4.51774      2.75708         0.007988      0.033201     -0.001759
      2.09146      1.74165      3.30442         0.002344      0.069701      0.065787
      4.48239      1.13333      2.35584         0.115623      0.124076     -0.026234
      3.08075      6.87335      1.32861        -0.149687     -0.124409     -0.296165
      3.30699      5.02817     10.60937         0.016366      0.008510      0.045060
      3.51061      3.27295      8.57518        -0.006603      0.036304      0.054744
      6.75536      3.95099      9.52605         0.020612      0.030509     -0.034732
      5.33297      0.61079      9.11499         0.020180     -0.038397      0.020659
      5.80591      1.32065      6.59491         0.000498      0.022113      0.091426
      3.42122      0.29830      7.33970         0.040617      0.001367     -0.045052
      3.99923      4.49096     17.43196         0.047106      0.021795     -0.078293
      6.65131      4.44835     17.42469        -0.053355      0.033215     -0.061001
      5.31019      4.25407     15.10438        -0.002726      0.092803      0.191513
      2.28729      1.23337     14.75457        -0.002247     -0.118261     -0.171675
      3.61108      1.00054     12.43377        -0.107509     -0.064687      0.105949
      6.57170      1.15011     12.37941         0.042309     -0.053048      0.053236
      6.09031      6.06164      0.54722         0.011933     -0.017965     -0.007191
      3.29155      3.92471      2.20240         0.010863      0.018970     -0.019357
      0.65020      2.37343      1.03064        -0.005057     -0.011720     -0.018491
      2.81687      2.53094      5.99485        -0.016426     -0.045164     -0.099390
      2.32591      1.08611      9.76766        -0.014642     -0.007412     -0.028754
      5.89110      5.87351     11.45055         0.004974      0.028286     -0.075137
      2.47614      3.87804     15.16783         0.022451      0.009312      0.011737
      4.94424      2.66454     10.90765         0.003325      0.005223     -0.018407
      5.10877      1.59905     14.74504         0.016482     -0.011592     -0.076973
      6.10262      5.05065      4.34124        -0.082800     -0.011449     -0.030497
      2.97816      0.39644      2.74555         0.020101     -0.061868      0.414417
      2.61655      4.62322      9.11930         0.002995     -0.066767      0.020954
      5.87990      6.87485      7.63419        -0.070317     -0.023669      0.061536
      5.33190      5.11399     16.58982        -0.023233     -0.125950     -0.080350
      2.26836      0.37782     13.26709         0.064626      0.221358      0.071319
      5.61096      1.47797      4.32214         0.010271      0.009577     -0.064512
      3.16915      5.94364      6.01290         0.017128     -0.001842     -0.006615
      5.62760      3.59357      7.55341         0.003905      0.010824      0.048430
 -----------------------------------------------------------------------------------
    total drift:                               -0.002367     -0.000580      0.066024
```

The levels, in eV, are:

```
on the mesh  k = 0.0000 0.0000 0.0000  highest filled 1.7942  lowest empty 5.3373
on the mesh  k = 0.0000 0.3333 0.0000  highest filled 1.5739  lowest empty 4.9252
```

The gap is 4.9252 − 1.7942 = 3.1310 eV.

The table follows the longest of each kind of bond that the unstrained crystal has, which are the contacts within 1.2 times an atom's nearest distance and under 1 Å longer than the sum of the covalent radii, or else under 1.1 times that sum, counting only a cation's distances to anions. Together, the steps are:

| strain (%) | stress (GPa) | energy (meV/atom) | volume (Å³/atom) | space group | gap on the mesh (eV) | longest Ag–O (Å) | longest K–O (Å) | longest Se–O (Å) |
| --- | --- | --- | --- | --- | --- | --- | --- | --- |
| 0.00 | -0.006 | 0.00 | 17.369 | P-1 | 3.294 | 2.538 | 3.352 | 1.728 |
| 4.00 | 1.747 | 3.73 | 17.539 | P-1 | 3.202 | 2.506 | 3.315 | 1.731 |
| 8.16 | 3.348 | 14.85 | 17.760 | P1 | 3.100 | 2.481 | 3.390 | 1.734 |
| 12.49 | 4.374 | 32.24 | 18.041 | P1 | 3.030 | 2.449 | 3.389 | 1.734 |
| 17.00 | 2.168 | 49.40 | 19.031 | P1 | 3.131 | 2.481 | 4.774 | 1.732 |

At step 4 the atoms were still moving when the relaxation stopped, with a force of 419 meV/Å, so that row is no relaxed state. In the relaxed steps the other five stresses stay within 0.012 GPa of the unstrained cell's. The first step's rise in stress over its strain is 43.8 GPa, where the elastic tensor, calculated separately, gives 45.0 for a very small one. The work of a step is the mean of stress times volume at its two ends, times its logarithmic strain, summed over the components. Up to step 3 that comes to 31.7 meV per atom, against a rise in energy of 32.2.

The stress was at its highest in the last relaxed step, and the next step did not settle, so that stress, 4.37 GPa at a strain of 12.5%, is only a lower bound on this path's strength.

### The shear on (0 0 −1) along [1 0 0]

In Cartesian axes the plane's normal is (0.00, 0.00, -1.00), and the side that it faces slides along (1.00, 0.00, 0.00). Each step adds a strain of 5.3% to the last cell.

Step 1:

```
point 1
DAV:  13    -0.367706125814E+03    0.59144E-06   -0.10122E-06  1410   0.697E-03
   1 F= -.36770613E+03 E0= -.36770613E+03  d E =-.449351E-15
  in kB       1.77639    -3.90502     6.22567    -1.81662     4.01781    27.65928
  largest force 1185.2 meV/Å
point 2
DAV:  12    -0.367856148451E+03    0.10219E-05   -0.70041E-06  1860   0.179E-02
   1 F= -.36785615E+03 E0= -.36785615E+03  d E =-.340028E-35
  in kB      -4.30228    -3.05001    -3.68524    -0.99050    -0.15869     7.77395
  largest force 346.8 meV/Å
point 3
DAV:  12    -0.367866406288E+03   -0.58724E-06   -0.42536E-06  1710   0.152E-02
   1 F= -.36786641E+03 E0= -.36786641E+03  d E =-.258536E-20
  in kB       0.25410    -0.06793    -0.88463     0.98806    -0.74983     8.23668
  largest force 250.9 meV/Å
point 4
DAV:  10    -0.367883655455E+03    0.79706E-06   -0.10695E-05  2415   0.245E-02
   1 F= -.36788366E+03 E0= -.36788366E+03  d E =-.201236E-16
  in kB      -1.40394    -1.92232    -1.08436     0.29533     0.26340    11.08784
  largest force 132.7 meV/Å
point 5
DAV:  10    -0.367879840582E+03    0.95126E-06   -0.13629E-05  2520   0.253E-02
   1 F= -.36787984E+03 E0= -.36787984E+03  d E =-.118312E-22
  in kB      -2.59924    -2.29309    -2.16456    -0.50185     0.64894    10.76107
  largest force 143.8 meV/Å
point 6
DAV:  10    -0.367888975509E+03   -0.94595E-06   -0.92303E-06  2205   0.225E-02
   1 F= -.36788898E+03 E0= -.36788898E+03  d E =-.190377E-18
  in kB      -1.88151    -1.81348    -1.72813     0.13287     0.11039    10.01859
  largest force 22.4 meV/Å
point 7
DAV:  11    -0.367888398659E+03   -0.49353E-06   -0.65653E-06  2040   0.127E-02
   1 F= -.36788840E+03 E0= -.36788840E+03  d E =-.165924E-21
  in kB      -2.12055    -1.86376    -2.29195     0.00311    -0.04153     9.82375
  largest force 40.1 meV/Å
point 8
DAV:   9    -0.367889316013E+03   -0.14390E-05   -0.11741E-05  2370   0.155E-02
   1 F= -.36788932E+03 E0= -.36788932E+03  d E =-.170052E-20
  in kB      -1.93669    -1.93266    -1.99637    -0.00397     0.05923    10.09665
  largest force 9.2 meV/Å
```

The last point's cell, positions and forces are:

```
  volume of cell :      625.85
      direct lattice vectors                 reciprocal lattice vectors
     5.790606266  0.040886575 -0.000514064     0.172814597 -0.017347172 -0.015519140
     0.709102261  7.049713213  0.016149820    -0.001002522  0.141955621 -0.002199862
     1.402649769  0.247665588 15.342477399     0.000006846 -0.000150007  0.065180318

 POSITION                                       TOTAL-FORCE (eV/Angst)
 -----------------------------------------------------------------------------------
      5.20608      3.76839      4.41761         0.000226     -0.000589     -0.000960
      1.90080      4.70078      3.92635        -0.000018      0.003959      0.001266
      5.90914      4.56790      2.02272         0.000381     -0.001275      0.005170
      2.06780      1.67845      2.55839         0.000532      0.000549     -0.000896
      4.50392      1.12811      1.65305        -0.002790     -0.003612      0.000292
      3.12215      7.03133      0.53083        -0.003128      0.001328      0.000019
      2.88418      5.02043      9.68309        -0.000928     -0.002985     -0.003209
      3.23005      3.32476      7.63856        -0.001648      0.000279      0.001039
      6.58452      3.91138      8.54599         0.005518      0.005841     -0.001474
      5.17124      0.47535      8.17496         0.004709      0.004008      0.001479
      5.88612      1.26824      5.78124         0.001074     -0.000099      0.000257
      3.39496      0.30713      6.26616        -0.001148     -0.001887      0.002482
      3.59857      4.21311     14.35593         0.000945      0.001241     -0.001061
      6.23210      4.39541     14.40911         0.006556     -0.002195     -0.003164
      4.98323      4.07035     12.10099        -0.002141     -0.000830     -0.004532
      1.71564      1.17755     13.43930         0.001440      0.001276      0.003520
      3.09927      1.03553     11.18365         0.000270     -0.000854      0.001282
      6.25653      0.89556     11.13089        -0.009174      0.000066      0.000942
      2.03251      6.31571     15.33025        -0.000930     -0.000522      0.001736
      3.31431      3.94196      1.61101        -0.000999      0.001412      0.000121
      0.56649      2.37579      0.31355        -0.000901     -0.000028      0.001087
      2.64883      2.50457      5.09776        -0.000150      0.000420     -0.000502
      1.97997      1.06068      8.58423         0.000628     -0.001807     -0.000239
      5.37511      5.98306     10.22668         0.000910      0.000561     -0.001106
      2.01040      3.64184     12.07270        -0.000302     -0.000161     -0.000600
      4.72845      2.62556      9.88445         0.001031     -0.000019     -0.000906
      4.68739      1.60647     13.46716         0.000168     -0.000172      0.000699
      6.01963      5.05603      3.61704        -0.001662     -0.001358     -0.005441
      3.01165      0.35342      2.04375         0.005612      0.001462     -0.000875
      2.28460      4.64800      8.15445        -0.003525     -0.001966      0.004290
      5.77314      7.03523      6.59729        -0.001974     -0.001793     -0.003845
      4.89515      4.96506     13.55073        -0.005390      0.002174      0.006492
      1.80275      0.28362     11.98888         0.007458     -0.000386     -0.003700
      5.65507      1.43741      3.55041         0.001214     -0.004212      0.003017
      2.99924      6.03130      5.10471         0.000055      0.000386      0.001138
      5.43512      3.60127      6.64772        -0.001920      0.001787     -0.003816
 -----------------------------------------------------------------------------------
    total drift:                               -0.002010      0.000972     -0.001327
```

The levels, in eV, are:

```
on the mesh  k = 0.0000 0.0000 0.0000  highest filled 2.2966  lowest empty 5.9382
on the mesh  k = 0.0000 0.3333 0.0000  highest filled 2.0595  lowest empty 5.4964
```

The gap is 5.4964 − 2.2966 = 3.1998 eV.

Step 2:

```
point 1
DAV:  13    -0.367387726238E+03    0.84624E-06   -0.81092E-07  1350   0.701E-03
   1 F= -.36738773E+03 E0= -.36738773E+03  d E =-.972263E-12
  in kB       2.08410    -3.46634     6.46088    -1.62011     3.83312    38.11551
  largest force 1200.2 meV/Å
point 2
DAV:  13    -0.367563255114E+03   -0.11664E-06   -0.19521E-06  1425   0.122E-02
   1 F= -.36756326E+03 E0= -.36756326E+03  d E =-.529249E-43
  in kB      -2.94045    -2.40637    -3.08439    -0.01131    -0.12147    18.57879
  largest force 228.2 meV/Å
point 3
DAV:  11    -0.367558642237E+03    0.45495E-06   -0.16007E-05  2775   0.268E-02
   1 F= -.36755864E+03 E0= -.36755864E+03  d E =-.560013E-24
  in kB      -0.52630    -0.86770    -1.17462     0.47035    -0.78116    18.77567
  largest force 190.0 meV/Å
point 4
DAV:  12    -0.367579259136E+03   -0.59987E-06   -0.17383E-06  1410   0.951E-03
   1 F= -.36757926E+03 E0= -.36757926E+03  d E =-.110809E-27
  in kB      -1.80446    -1.97152    -1.35543     0.41445     0.49297    20.05223
  largest force 63.0 meV/Å
point 5
DAV:  11    -0.367583192462E+03   -0.11271E-05   -0.12676E-05  2535   0.177E-02
   1 F= -.36758319E+03 E0= -.36758319E+03  d E =-.105182E-22
  in kB      -2.41264    -2.10142    -1.85428     0.04526     0.20801    19.30423
  largest force 66.1 meV/Å
point 6
DAV:  12    -0.367585818282E+03   -0.45349E-06   -0.25607E-06  1500   0.103E-02
   1 F= -.36758582E+03 E0= -.36758582E+03  d E =-.954833E-21
  in kB      -2.40809    -2.53863    -2.81036     0.00367    -0.15570    18.46326
  largest force 68.4 meV/Å
point 7
DAV:  10    -0.367588911402E+03    0.28548E-06   -0.15228E-06  1380   0.136E-02
   1 F= -.36758891E+03 E0= -.36758891E+03  d E =-.303413E-21
  in kB      -2.06422    -2.04429    -2.97999     0.16621     0.20433    18.04555
  largest force 70.0 meV/Å
point 8
DAV:  10    -0.367591276254E+03    0.12301E-05   -0.22768E-06  1470   0.162E-02
   1 F= -.36759128E+03 E0= -.36759128E+03  d E =-.106253E-22
  in kB      -2.18229    -1.91965    -2.81951     0.13369     0.41807    17.58381
  largest force 95.5 meV/Å
point 9
DAV:  11    -0.367594289266E+03   -0.49749E-06   -0.10048E-05  2625   0.209E-02
   1 F= -.36759429E+03 E0= -.36759429E+03  d E =-.383671E-26
  in kB      -2.67589    -2.44719    -2.86859    -0.22024     0.52039    16.66811
  largest force 145.4 meV/Å
point 10
DAV:  11    -0.367597087876E+03    0.29428E-06   -0.44502E-06  1830   0.153E-02
   1 F= -.36759709E+03 E0= -.36759709E+03  d E =-.602486E-26
  in kB      -2.08933    -2.00215    -2.09994    -0.02435     0.32453    16.09018
  largest force 134.5 meV/Å
point 11
DAV:  10    -0.367597547627E+03   -0.36462E-06   -0.69904E-06  2205   0.140E-02
   1 F= -.36759755E+03 E0= -.36759755E+03  d E =-.156908E-25
  in kB      -1.57698    -1.22082    -1.05254     0.41771    -0.22200    16.21616
  largest force 142.4 meV/Å
point 12
DAV:  10    -0.367596919457E+03    0.11863E-06   -0.46534E-06  1860   0.175E-02
   1 F= -.36759692E+03 E0= -.36759692E+03  d E =-.808250E-27
  in kB      -2.46820    -2.74033    -3.40862    -0.38973     0.03335    15.75926
  largest force 189.8 meV/Å
point 13
DAV:  10    -0.367598881100E+03   -0.44383E-07   -0.24097E-06  1530   0.141E-02
   1 F= -.36759888E+03 E0= -.36759888E+03  d E =-.424998E-24
  in kB      -1.79159    -1.85026    -1.58270     0.12368     0.34652    16.50221
  largest force 92.3 meV/Å
point 14
DAV:  10    -0.367599640088E+03    0.38398E-06   -0.24698E-06  1635   0.104E-02
   1 F= -.36759964E+03 E0= -.36759964E+03  d E =-.817220E-25
  in kB      -2.08526    -2.22053    -2.43717    -0.06176     0.35320    16.14805
  largest force 55.5 meV/Å
point 15
DAV:  10    -0.367599459585E+03   -0.43963E-06   -0.26331E-06  1590   0.141E-02
   1 F= -.36759946E+03 E0= -.36759946E+03  d E =-.324528E-26
  in kB      -2.26729    -1.84689    -2.09031     0.06099    -0.12070    15.80902
  largest force 82.4 meV/Å
point 16
DAV:   9    -0.367600195723E+03   -0.35157E-07   -0.87217E-06  2070   0.158E-02
   1 F= -.36760020E+03 E0= -.36760020E+03  d E =-.525377E-25
  in kB      -1.85521    -1.91394    -1.86079     0.07365     0.13442    16.02369
  largest force 21.0 meV/Å
point 17
DAV:   9    -0.367600294988E+03   -0.13846E-06   -0.27409E-06  1500   0.102E-02
   1 F= -.36760029E+03 E0= -.36760029E+03  d E =-.279551E-24
  in kB      -1.85488    -1.86313    -1.77525     0.09878     0.14601    16.00179
  largest force 26.5 meV/Å
point 18
DAV:   9    -0.367600512642E+03   -0.43917E-06   -0.39390E-06  1725   0.101E-02
   1 F= -.36760051E+03 E0= -.36760051E+03  d E =-.309267E-24
  in kB      -2.02581    -1.94221    -1.98265     0.01897     0.11849    15.88975
  largest force 22.7 meV/Å
```

The last point's cell, positions and forces are:

```
  volume of cell :      627.81
      direct lattice vectors                 reciprocal lattice vectors
     5.806482322  0.158446230 -0.000155007     0.172790787 -0.020875137 -0.006047918
     0.853136217  7.035406010  0.090777504    -0.003892942  0.142658591 -0.003744324
     0.590738963  0.420965222 15.424572304     0.000024647 -0.000839792  0.064853595

 POSITION                                       TOTAL-FORCE (eV/Angst)
 -----------------------------------------------------------------------------------
      5.62795      3.81620      4.54174         0.008017      0.010418     -0.008387
      2.08702      4.87521      3.74647        -0.018533      0.007739      0.004849
      5.95939      4.61413      2.05531         0.003630      0.003302      0.012822
      2.09430      1.66840      2.62087         0.002344      0.000489     -0.000668
      4.52984      1.21231      1.64086        -0.000338     -0.001584      0.000412
      3.29994      7.04285      0.63673        -0.001168     -0.001874     -0.001883
      2.43384      5.19882      9.74632        -0.001194     -0.000353     -0.002785
      2.78716      3.52665      7.67838        -0.002234      0.000714     -0.000024
      6.16150      4.12149      8.68504         0.004827      0.004786     -0.000687
      4.68063      0.72635      8.24638        -0.003285     -0.002267     -0.003807
      5.04377      1.48606      5.75692         0.001735      0.005452     -0.002242
      2.74358      0.35043      6.54441        -0.009453      0.005570      0.008801
      3.00668      4.34831     14.45830         0.000447      0.001448     -0.000486
      5.64178      4.68031     14.49932        -0.002938     -0.002101     -0.001188
      4.39680      4.27855     12.20288        -0.000088      0.000389     -0.000602
      1.05678      1.32478     13.52707         0.000243     -0.001558     -0.002647
      2.44808      1.25873     11.27174         0.002703      0.000373     -0.000427
      5.62018      1.09261     11.22818        -0.007149      0.000099     -0.008770
      1.42606      6.44271     15.48896        -0.000687      0.000183     -0.000738
      3.45304      3.91716      1.58966        -0.002170      0.001262      0.002047
      0.68530      2.32957      0.33177         0.000654     -0.000445      0.000330
      2.47150      2.62017      5.13799        -0.002431     -0.002829      0.001775
      1.39824      1.26579      8.71128         0.002020     -0.002377     -0.001966
      4.88815      6.20014     10.33818         0.001368     -0.000445      0.001643
      1.41533      3.81028     12.16785        -0.000465     -0.001174      0.000575
      4.17271      2.85736      9.97351        -0.000166      0.000123      0.000093
      4.03824      1.79558     13.55720         0.000207      0.000525      0.000794
      6.15918      5.15391      3.62286         0.010174     -0.013987     -0.001304
      3.08061      0.37782      2.06140         0.000693      0.002636      0.002376
      1.79456      4.80829      8.23810        -0.000047     -0.002782      0.004255
      5.32284      7.20866      6.77570         0.009351     -0.002775      0.004510
      4.26781      5.16806     13.65191         0.001589      0.000588      0.002784
      1.18527      0.43948     12.07511         0.005145      0.000980      0.011195
      5.76780      1.48069      3.59199         0.001171     -0.000236      0.001013
      2.82230      6.15151      5.18429        -0.001349     -0.007424     -0.021432
      4.98296      3.79601      6.73481        -0.002622     -0.002868     -0.000229
 -----------------------------------------------------------------------------------
    total drift:                               -0.005347      0.001151     -0.002083
```

The levels, in eV, are:

```
on the mesh  k = 0.0000 0.0000 0.0000  highest filled 2.2106  lowest empty 5.6586
on the mesh  k = 0.0000 0.3333 0.0000  highest filled 1.9912  lowest empty 5.2443
```

The gap is 5.2443 − 2.2106 = 3.0337 eV.

Step 3:

```
point 1
DAV:  13    -0.366974397315E+03    0.19770E-06   -0.11346E-06  1365   0.806E-03
   1 F= -.36697440E+03 E0= -.36697440E+03  d E =-.173223E-39
  in kB       1.79508    -4.40475     6.55163    -0.52606     4.48361    44.08018
  largest force 1208.3 meV/Å
point 2
DAV:  12    -0.367137574128E+03   -0.23790E-06   -0.11722E-05  2565   0.176E-02
   1 F= -.36713757E+03 E0= -.36713757E+03  d E =-.615748E-52
  in kB      -1.50556    -1.96129    -2.70076    -0.75542     0.33107    26.45417
  largest force 139.9 meV/Å
point 3
DAV:  10    -0.367129087969E+03   -0.14747E-05   -0.16276E-05  2610   0.297E-02
   1 F= -.36712909E+03 E0= -.36712909E+03  d E =-.218516E-48
  in kB      -1.55270    -0.88707    -1.61516     0.25824    -1.64989    25.73120
  largest force 157.7 meV/Å
point 4
DAV:  11    -0.367150638232E+03   -0.59414E-06   -0.55697E-06  2040   0.125E-02
   1 F= -.36715064E+03 E0= -.36715064E+03  d E =-.127809E-38
  in kB      -1.56447    -1.80332    -1.32111     0.18163     0.33518    27.42529
  largest force 62.8 meV/Å
point 5
DAV:  10    -0.367151430646E+03   -0.31893E-06   -0.22106E-06  1440   0.129E-02
   1 F= -.36715143E+03 E0= -.36715143E+03  d E =-.646984E-33
  in kB      -2.17187    -2.03855    -1.93164    -0.14359    -0.09242    26.99223
  largest force 51.5 meV/Å
point 6
DAV:  10    -0.367153183262E+03    0.25853E-06   -0.11642E-06  1335   0.101E-02
   1 F= -.36715318E+03 E0= -.36715318E+03  d E =-.492706E-31
  in kB      -2.31515    -2.08091    -1.96800     0.03558    -0.19794    26.77059
  largest force 34.9 meV/Å
point 7
DAV:   9    -0.367153766925E+03    0.96406E-08   -0.16493E-05  2295   0.243E-02
   1 F= -.36715377E+03 E0= -.36715377E+03  d E =-.406877E-29
  in kB      -1.87553    -1.91378    -2.07945     0.08263     0.03443    26.90612
  largest force 24.4 meV/Å
point 8
DAV:   9    -0.367154022761E+03   -0.10381E-05   -0.11804E-05  2400   0.163E-02
   1 F= -.36715402E+03 E0= -.36715402E+03  d E =-.137469E-27
  in kB      -1.88905    -1.88064    -1.99796     0.06560     0.08623    26.90769
  largest force 30.4 meV/Å
point 9
DAV:  10    -0.367154792724E+03    0.29036E-06   -0.86067E-06  2325   0.204E-02
   1 F= -.36715479E+03 E0= -.36715479E+03  d E =-.199921E-26
  in kB      -2.33704    -2.04306    -2.04334     0.02095    -0.07938    26.68099
  largest force 41.9 meV/Å
point 10
DAV:  13    -0.367154257581E+03    0.13770E-07   -0.10574E-06  1425   0.122E-02
   1 F= -.36715426E+03 E0= -.36715426E+03  d E =-.436229E-22
  in kB      -3.60170    -2.38260    -2.71737    -0.21933    -0.42922    25.90588
  largest force 154.0 meV/Å
point 11
DAV:  10    -0.367157574531E+03   -0.71629E-06   -0.56452E-06  1830   0.190E-02
   1 F= -.36715757E+03 E0= -.36715757E+03  d E =-.207257E-21
  in kB      -2.88693    -2.13932    -2.24884     0.05643    -0.18116    26.04540
  largest force 74.7 meV/Å
point 12
DAV:  11    -0.367157863395E+03   -0.21777E-06   -0.12494E-05  2340   0.240E-02
   1 F= -.36715786E+03 E0= -.36715786E+03  d E =-.672136E-18
  in kB      -1.22790    -1.46601    -1.96968     0.10045    -0.04315    25.81221
  largest force 81.6 meV/Å
point 13
DAV:  12    -0.367162270701E+03    0.86388E-06   -0.35449E-06  1680   0.175E-02
   1 F= -.36716227E+03 E0= -.36716227E+03  d E =-.226906E-14
  in kB      -1.05498    -1.55214    -2.07401    -0.04632     0.12468    25.45684
  largest force 114.1 meV/Å
point 14
DAV:  13    -0.367160171833E+03    0.13325E-06   -0.16632E-06  1365   0.155E-02
   1 F= -.36716017E+03 E0= -.36716017E+03  d E =-.198151E-17
  in kB      -1.45664    -2.00366    -1.09445     0.03825     0.01497    25.83832
  largest force 106.0 meV/Å
point 15
DAV:  12    -0.367166481725E+03   -0.83512E-06   -0.77616E-06  1890   0.170E-02
   1 F= -.36716648E+03 E0= -.36716648E+03  d E =-.155658E-16
  in kB      -2.23328    -2.04370    -2.23480     0.03812     0.15892    25.25842
  largest force 48.3 meV/Å
point 16
DAV:  10    -0.367168024248E+03   -0.60172E-07   -0.30013E-06  1515   0.127E-02
   1 F= -.36716802E+03 E0= -.36716802E+03  d E =-.276672E-17
  in kB      -1.40500    -1.73046    -1.50704    -0.01464    -0.04341    25.24039
  largest force 58.2 meV/Å
point 17
DAV:  11    -0.367169713913E+03   -0.43497E-06   -0.13621E-05  2115   0.175E-02
   1 F= -.36716971E+03 E0= -.36716971E+03  d E =-.175176E-17
  in kB      -1.59093    -1.65308    -1.60182     0.13456    -0.07691    24.87406
  largest force 28.8 meV/Å
point 18
DAV:  12    -0.367170403846E+03   -0.11900E-05   -0.54442E-06  1905   0.138E-02
   1 F= -.36717040E+03 E0= -.36717040E+03  d E =-.583174E-17
  in kB      -2.10298    -2.04813    -2.38520    -0.10774     0.04604    24.29750
  largest force 82.5 meV/Å
point 19
DAV:  11    -0.367169712869E+03   -0.84242E-06   -0.17607E-05  2415   0.311E-02
   1 F= -.36716971E+03 E0= -.36716971E+03  d E =-.165535E-17
  in kB      -1.56544    -1.64863    -1.59673     0.12482    -0.07601    24.86951
  largest force 29.0 meV/Å
```

The last point's cell, positions and forces are:

```
  volume of cell :      631.81
      direct lattice vectors                 reciprocal lattice vectors
     5.864746066  0.129880526  0.000679630     0.170954775 -0.020084381  0.003277181
     0.822344997  7.020331042  0.126693514    -0.003164090  0.142898820 -0.004696769
    -0.236279432  0.500749193 15.394430124     0.000018493 -0.001175146  0.064997068

 POSITION                                       TOTAL-FORCE (eV/Angst)
 -----------------------------------------------------------------------------------
      5.62918      3.67907      4.59006        -0.000038     -0.009175      0.005973
      1.87301      4.98876      3.68506         0.009999      0.010962      0.001729
      5.81271      4.48037      2.08015         0.002425     -0.001004      0.004312
      2.06491      1.67789      2.62827        -0.001685      0.002438      0.000952
      4.49452      1.17405      1.63286         0.010936      0.002588     -0.000110
      3.22122      6.96224      0.73467        -0.008580     -0.002764     -0.012572
      1.93989      5.39108      9.67408         0.005403     -0.006547      0.010886
      2.29813      3.60550      7.69586        -0.011706     -0.012809      0.002122
      5.73814      4.15704      8.76303         0.004934      0.000988     -0.007915
      4.26409      0.81245      8.20907        -0.009083      0.006786      0.017472
      4.69561      1.35749      5.68232         0.003406      0.002111     -0.028743
      2.29587      0.51634      6.53246         0.021411     -0.009105      0.007442
      2.18333      4.42395     14.37106        -0.008581     -0.006168      0.005042
      4.81980      4.65047     14.54350         0.012372     -0.007524      0.006454
      3.69647      4.34383     12.18389        -0.001847     -0.003286     -0.004761
      0.35036      1.35193     13.53076        -0.002317      0.003024      0.004533
      1.88613      1.28064     11.35628         0.006238      0.003634     -0.000817
      5.11761      1.23722     11.15251        -0.014718     -0.000936     -0.007201
      0.79056      5.95018      0.12852        -0.000914     -0.000290      0.002398
      3.34357      3.91111      1.56041        -0.000762     -0.003617     -0.000338
      0.66344      2.27818      0.34522        -0.001826     -0.000186      0.001670
      2.41141      2.79470      5.10842         0.005006     -0.001777      0.000642
      0.93870      1.26971      8.75187        -0.001138     -0.003025     -0.000859
      4.36476      6.28437     10.36128         0.001258      0.000164     -0.001249
      0.68987      3.82638     12.10450        -0.002455     -0.000675      0.000223
      3.61565      2.94961      9.95677         0.002036     -0.002115      0.001133
      3.36494      1.87362     13.60129         0.000394     -0.000696     -0.002439
      5.99623      5.04966      3.63817        -0.007167      0.005738     -0.014667
      3.04659      0.36478      2.10263         0.004126      0.001701      0.011208
      1.29292      4.87708      8.20593        -0.015505      0.021101      0.000571
      4.81518      7.18500      6.81896        -0.014009     -0.006211      0.006010
      3.51286      5.21062     13.63826        -0.002960      0.015814     -0.003341
      0.53742      0.50556     12.06386         0.008884     -0.006121      0.003123
      5.76526      1.46738      3.58028        -0.002988     -0.002548     -0.004291
      2.39329      6.35874      5.13535         0.002081     -0.006752     -0.001198
      4.98432      3.37596      6.81821         0.007368      0.016281     -0.003394
 -----------------------------------------------------------------------------------
    total drift:                               -0.005890      0.006204      0.004627
```

The levels, in eV, are:

```
on the mesh  k = 0.0000 0.0000 0.0000  highest filled 2.1679  lowest empty 5.4910
on the mesh  k = 0.0000 0.3333 0.0000  highest filled 2.0548  lowest empty 5.1842
```

The gap is 5.1842 − 2.1679 = 3.0163 eV.

Step 4:

```
point 1
DAV:  13    -0.366358270368E+03    0.58026E-06   -0.20553E-06  1500   0.112E-02
   1 F= -.36635827E+03 E0= -.36635827E+03  d E =-.535770E-18
  in kB       1.89681    -2.50190     7.79843    -0.97675     3.61897    52.34081
  largest force 1207.3 meV/Å
point 2
DAV:  12    -0.366554102730E+03   -0.11979E-05   -0.19007E-06  1500   0.154E-02
   1 F= -.36655410E+03 E0= -.36655410E+03  d E =-.292812E-30
  in kB      -0.80816    -0.95739    -1.57851    -0.93374     0.04040    33.64168
  largest force 135.3 meV/Å
point 3
DAV:  12    -0.366572588085E+03    0.89094E-08   -0.39961E-06  1770   0.125E-02
   1 F= -.36657259E+03 E0= -.36657259E+03  d E =-.669298E-19
  in kB      -2.19818    -2.01280    -2.49068    -0.54503    -0.11104    31.60949
  largest force 247.2 meV/Å
point 4
DAV:  10    -0.366581450568E+03   -0.31756E-07   -0.17787E-05  2760   0.266E-02
   1 F= -.36658145E+03 E0= -.36658145E+03  d E =-.153433E-23
  in kB      -3.05625    -2.47334    -2.88468    -0.21712    -0.08826    30.96673
  largest force 147.1 meV/Å
point 5
DAV:  10    -0.366582188033E+03   -0.76901E-06   -0.12165E-05  2385   0.211E-02
   1 F= -.36658219E+03 E0= -.36658219E+03  d E =-.321098E-23
  in kB      -2.21397    -1.81773    -1.99988     0.28376     0.22523    30.99073
  largest force 117.9 meV/Å
point 6
DAV:  10    -0.366584668151E+03   -0.67087E-06   -0.46900E-06  1680   0.141E-02
   1 F= -.36658467E+03 E0= -.36658467E+03  d E =-.744650E-21
  in kB      -2.04719    -1.72733    -1.85626    -0.03970    -0.05914    31.27002
  largest force 78.4 meV/Å
point 7
DAV:   9    -0.366585398995E+03   -0.74911E-06   -0.16563E-05  2460   0.233E-02
   1 F= -.36658540E+03 E0= -.36658540E+03  d E =-.465853E-21
  in kB      -1.97447    -1.94333    -1.86450     0.18309    -0.01990    31.10677
  largest force 56.6 meV/Å
point 8
DAV:   9    -0.366586225853E+03   -0.72558E-06   -0.15292E-05  1980   0.198E-02
   1 F= -.36658623E+03 E0= -.36658623E+03  d E =-.410801E-20
  in kB      -2.05315    -1.93699    -1.92860     0.05296    -0.04052    30.98876
  largest force 22.3 meV/Å
point 9
DAV:   9    -0.366586087670E+03   -0.68919E-06   -0.12069E-05  2175   0.195E-02
   1 F= -.36658609E+03 E0= -.36658609E+03  d E =-.991596E-20
  in kB      -2.05866    -1.85690    -1.97176     0.12105    -0.06224    31.06708
  largest force 59.0 meV/Å
point 10
DAV:   9    -0.366586407400E+03    0.28303E-08   -0.30141E-06  1695   0.122E-02
   1 F= -.36658641E+03 E0= -.36658641E+03  d E =-.213037E-19
  in kB      -1.89250    -1.79206    -1.82635     0.12352    -0.07211    31.06609
  largest force 10.7 meV/Å
```

The last point's cell, positions and forces are:

```
  volume of cell :      640.80
      direct lattice vectors                 reciprocal lattice vectors
     5.926273571  0.097540638  0.001208022     0.169051431 -0.019070174  0.012491315
     0.784416758  7.054399028  0.153854363    -0.002338279  0.142133984 -0.005431472
    -1.071333101  0.569667107 15.368602243     0.000010120 -0.001421398  0.065121118

 POSITION                                       TOTAL-FORCE (eV/Angst)
 -----------------------------------------------------------------------------------
      5.60839      3.62930      4.58633        -0.001205     -0.000208      0.004533
      1.72571      5.07108      3.66604         0.000976      0.000960      0.000399
      5.78487      4.38284      2.06440        -0.001441     -0.000988     -0.000986
      2.06436      1.71304      2.64486        -0.001365      0.001656     -0.000419
      4.47588      1.12568      1.60704         0.000960      0.001867     -0.000214
      3.12494      6.94853      0.83979        -0.002916     -0.001423     -0.005775
      1.34211      5.41833      9.73816         0.003134      0.000752      0.005836
      1.56023      3.61598      7.74515        -0.001127     -0.003486      0.001354
      5.10892      4.34680      8.72417        -0.005307     -0.004951      0.001184
      3.86872      0.85002      8.21734        -0.000694     -0.000612      0.000298
      4.42854      1.31722      5.68458        -0.000612      0.000139     -0.000494
      1.94013      0.63753      6.50471         0.001660     -0.001425      0.000690
      1.38343      4.50013     14.28804        -0.000963     -0.000891      0.001503
      4.00420      4.64666     14.60089         0.000204     -0.001593      0.002088
      3.02369      4.38363     12.17611        -0.000892     -0.000154      0.000298
     -0.37356      1.39777     13.51210        -0.000760      0.000859      0.000296
      1.28383      1.28826     11.41199         0.001413      0.001092     -0.000362
      4.59482      1.32577     11.06876        -0.002318      0.002581     -0.002615
      0.76904      5.92533      0.13951        -0.001169      0.000475     -0.000138
      3.29348      3.93494      1.54600        -0.000814      0.001233      0.000726
      0.66625      2.24322      0.34513        -0.000367      0.000749      0.000490
      2.27110      2.92219      5.16637         0.000813      0.001355     -0.000938
      0.47560      1.22254      8.77655        -0.000138     -0.000449     -0.001407
      3.77139      6.37684     10.39920        -0.000695     -0.000773      0.001825
      0.00336      3.85486     12.01627         0.000323      0.000968     -0.000232
      3.06925      3.02807      9.89450         0.000567     -0.000766     -0.000054
      2.66208      1.94736     13.65132        -0.000503     -0.000326      0.000255
      5.91836      4.99980      3.60682        -0.002399      0.003541      0.000171
      3.01727      0.36955      2.15124         0.001812     -0.000454      0.004866
      0.68842      4.98274      8.24693         0.001780      0.006579     -0.008178
      4.40016      7.24815      6.85348        -0.002024      0.001627     -0.000057
      2.77268      5.24842     13.62081         0.000111      0.004458     -0.002895
     -0.13079      0.56260     12.04777         0.000051     -0.004801      0.002212
      5.69085      1.53711      3.52171         0.004766     -0.001831     -0.002716
      2.08481      6.49880      5.10928         0.001913     -0.001634     -0.001182
      4.89306      3.24355      6.79285         0.007228     -0.004125     -0.000360
 -----------------------------------------------------------------------------------
    total drift:                                0.010193     -0.008602     -0.004018
```

The levels, in eV, are:

```
on the mesh  k = 0.0000 0.0000 0.0000  highest filled 1.9977  lowest empty 5.2683
on the mesh  k = 0.0000 0.3333 0.0000  highest filled 1.9130  lowest empty 5.0429
```

The gap is 5.0429 − 1.9977 = 3.0452 eV.

Step 5:

```
point 1
DAV:  13    -0.365637481388E+03   -0.78155E-07   -0.30932E-06  1680   0.107E-02
   1 F= -.36563748E+03 E0= -.36563748E+03  d E =-.121716E-14
  in kB       1.20137    -1.40655     7.93995    -1.33350     2.62552    57.93452
  largest force 1214.8 meV/Å
point 2
DAV:  13    -0.365835847870E+03    0.73281E-06   -0.38882E-06  1800   0.155E-02
   1 F= -.36583585E+03 E0= -.36583585E+03  d E =-.534880E-17
  in kB      -1.75868    -0.76774    -1.13295    -0.70506    -0.46165    38.23242
  largest force 194.1 meV/Å
point 3
DAV:  14    -0.365846379930E+03    0.23528E-06   -0.28889E-06  1470   0.109E-02
   1 F= -.36584638E+03 E0= -.36584638E+03  d E =-.102507E-12
  in kB      -2.74274    -2.43128    -2.77442     0.32137    -0.08707    36.31367
  largest force 246.9 meV/Å
point 4
DAV:  12    -0.365859400717E+03   -0.83835E-06   -0.25232E-06  1590   0.111E-02
   1 F= -.36585940E+03 E0= -.36585940E+03  d E =-.130306E-13
  in kB      -3.36936    -2.66827    -2.64354    -0.08809    -0.35268    36.16434
  largest force 184.8 meV/Å
point 5
DAV:  13    -0.365857957214E+03    0.71681E-06   -0.15813E-06  1365   0.123E-02
   1 F= -.36585796E+03 E0= -.36585796E+03  d E =-.856575E-22
  in kB      -3.58221    -1.55861    -1.53808     0.18769     0.32017    35.87296
  largest force 256.8 meV/Å
point 6
DAV:  11    -0.365867952831E+03    0.69291E-06   -0.92426E-06  2235   0.242E-02
   1 F= -.36586795E+03 E0= -.36586795E+03  d E =-.937659E-16
  in kB      -1.94742    -1.80579    -1.40744     0.09744    -0.32643    36.08690
  largest force 35.1 meV/Å
point 7
DAV:  10    -0.365873146504E+03   -0.45004E-06   -0.15895E-05  2595   0.241E-02
   1 F= -.36587315E+03 E0= -.36587315E+03  d E =-.563770E-18
  in kB      -2.35615    -1.95458    -1.65148     0.18622    -0.22524    35.60798
  largest force 32.0 meV/Å
point 8
DAV:  11    -0.365879001595E+03   -0.37701E-06   -0.14883E-05  2655   0.201E-02
   1 F= -.36587900E+03 E0= -.36587900E+03  d E =-.768904E-21
  in kB      -2.59967    -1.98018    -1.64132     0.18571    -0.11861    34.93398
  largest force 59.6 meV/Å
point 9
DAV:  13    -0.365890517340E+03    0.12126E-05   -0.41709E-06  1665   0.170E-02
   1 F= -.36589052E+03 E0= -.36589052E+03  d E =-.119741E-20
  in kB      -3.33081    -2.22213    -1.89548     0.48489     0.38888    33.65281
  largest force 201.5 meV/Å
point 10
DAV:  13    -0.365890346578E+03   -0.53372E-06   -0.39420E-06  1695   0.124E-02
   1 F= -.36589035E+03 E0= -.36589035E+03  d E =-.174161E-12
  in kB      -5.54908    -3.28134    -3.21916     0.66366     1.23061    31.37043
  largest force 505.1 meV/Å
point 11
DAV:  12    -0.365902548283E+03    0.82995E-06   -0.10773E-05  2535   0.170E-02
   1 F= -.36590255E+03 E0= -.36590255E+03  d E =-.518809E-12
  in kB      -2.64371    -2.10621    -2.21262     0.55124     0.85406    31.67589
  largest force 283.0 meV/Å
point 12
DAV:  11    -0.365903994565E+03    0.56099E-06   -0.84253E-06  2355   0.237E-02
   1 F= -.36590399E+03 E0= -.36590399E+03  d E =-.574643E-23
  in kB      -1.87445    -1.53559    -1.21949    -0.18606    -0.22168    32.01237
  largest force 246.9 meV/Å
point 13
DAV:  12    -0.365927766230E+03   -0.14420E-05   -0.71615E-06  1935   0.202E-02
   1 F= -.36592777E+03 E0= -.36592777E+03  d E =-.119887E-12
  in kB      -2.59942    -2.63738    -1.36699    -0.37502     0.10614    30.72592
  largest force 295.7 meV/Å
point 14
DAV:  13    -0.365954755538E+03   -0.75996E-06   -0.11341E-06  1335   0.853E-03
   1 F= -.36595476E+03 E0= -.36595476E+03  d E =-.105151E-67
  in kB      -1.45613    -2.37743    -1.96792    -0.09597     0.55142    27.91438
  largest force 213.9 meV/Å
point 15
DAV:  12    -0.365988222577E+03   -0.48514E-06   -0.22313E-06  1590   0.152E-02
   1 F= -.36598822E+03 E0= -.36598822E+03  d E =-.277760E-43
  in kB      -2.48185    -2.87380    -2.02148    -0.49400     0.77536    26.33908
  largest force 397.3 meV/Å
point 16
DAV:  12    -0.366028253127E+03    0.56550E-06   -0.11373E-06  1485   0.109E-02
   1 F= -.36602825E+03 E0= -.36602825E+03  d E =-.655459E-28
  in kB      -0.92028    -1.29163    -0.83246     0.08999    -0.34676    24.30289
  largest force 517.2 meV/Å
point 17
DAV:  15    -0.366052889879E+03   -0.98065E-07   -0.18054E-06  1350   0.118E-02
   1 F= -.36605289E+03 E0= -.36605289E+03  d E =-.124187E-24
  in kB      -4.84093    -3.30992    -3.06537    -1.92824    -1.10952    23.72579
  largest force 696.9 meV/Å
point 18
DAV:  11    -0.366027043750E+03   -0.19540E-06   -0.97072E-06  2505   0.172E-02
   1 F= -.36602704E+03 E0= -.36602704E+03  d E =-.303457E-17
  in kB      -0.08174     0.52997     1.90662     0.64780     1.12169    24.23076
  largest force 819.7 meV/Å
point 19
DAV:  11    -0.366052890727E+03   -0.39125E-06   -0.10341E-05  2670   0.167E-02
   1 F= -.36605289E+03 E0= -.36605289E+03  d E =-.113448E-23
  in kB      -4.80718    -3.27474    -3.04501    -1.92766    -1.11358    23.72261
  largest force 697.2 meV/Å
```

The last point's cell, positions and forces are:

```
  volume of cell :      659.61
      direct lattice vectors                 reciprocal lattice vectors
     5.829910043  0.119006441  0.000204607     0.171919276 -0.019143017  0.020657496
     0.787140719  7.159490697  0.083727043    -0.002858411  0.140035157 -0.003946554
    -1.858270721  0.408589455 15.843846271     0.000012885 -0.000739771  0.063136576

 POSITION                                       TOTAL-FORCE (eV/Angst)
 -----------------------------------------------------------------------------------
      5.48733      3.45872      4.49399        -0.004746     -0.046676     -0.019986
      1.47416      5.26882      3.92759        -0.029723      0.016584      0.005161
      5.83992      4.34102      2.02450         0.022312      0.004107      0.061649
      2.28816      1.94045      2.58950         0.010283     -0.082253     -0.006350
      4.51228      1.06126      1.35782        -0.133852     -0.044332      0.106000
      2.99652      6.96775      1.04125         0.179531      0.099671      0.160304
      0.78323      5.52512      9.88989        -0.295087     -0.134346     -0.350973
      0.97622      3.82560      7.81905        -0.363986      0.016747      0.019785
      4.60212      3.97481      9.35860         0.498628      0.425215     -0.131184
      2.98566      0.71939      8.66499        -0.010864     -0.014309     -0.057432
      3.94903      1.03995      6.17765         0.021439      0.011360     -0.102087
      1.29611      0.96172      6.70079        -0.101999      0.112042     -0.089302
      0.57372      4.46873     14.59481         0.035367     -0.000752      0.020126
      3.17569      4.51372     14.99623         0.005429     -0.028987      0.081334
      2.27037      4.32534     12.52524        -0.025295      0.018292      0.003190
     -1.00278      1.18923     13.96467         0.002574      0.010508      0.040002
      0.59218      1.14338     11.82100         0.018882      0.010868     -0.004055
      3.79518      1.27018     11.54673        -0.012372      0.006693      0.002964
     -1.09146      6.40370     15.89928         0.002420      0.033155     -0.001654
      3.25066      4.14516      1.44912         0.022262      0.060227     -0.034960
      0.84703      2.30430      0.16454        -0.005784     -0.016331     -0.036374
      2.39121      3.10942      5.30080         0.023827      0.040895     -0.023723
     -0.30184      1.04440      9.27703        -0.012108      0.042132     -0.003931
      3.07311      6.34156     10.80114        -0.012766      0.011632     -0.009268
     -0.64599      3.72794     12.21836        -0.009942     -0.000818      0.040502
      2.33563      2.98105     10.11459        -0.025875     -0.015458     -0.023745
      2.03912      1.90249     13.93137         0.004281      0.007719      0.003081
      5.67828      4.90960      3.59630         0.057444      0.016446     -0.020755
      3.11377      0.47961      2.21374        -0.028643      0.015439     -0.217764
     -0.12213      4.92306      8.57750         0.088578     -0.403512      0.561588
      3.58211      7.32950      7.17829         0.084913     -0.226598      0.177681
      2.00576      5.17446     13.98141        -0.023839     -0.010625     -0.120841
     -0.81518      0.41910     12.46317        -0.035172     -0.048604     -0.009038
      0.02132      1.59205      3.06857        -0.000771     -0.048011     -0.003229
      1.30782      6.88913      5.26144         0.025894     -0.048569     -0.037400
      5.27590      2.67827      6.75005         0.028760      0.210449      0.020686
 -----------------------------------------------------------------------------------
    total drift:                               -0.000349     -0.000884     -0.000766
```

The levels, in eV, are:

```
on the mesh  k = 0.3333 0.3333 0.0000  highest filled 1.9863  lowest empty 4.7570
on the mesh  k = 0.0000 0.0000 0.0000  highest filled 1.8893  lowest empty 4.6602
```

The gap is 4.6602 − 1.9863 = 2.6739 eV.

The table follows the longest of each kind of bond that the unstrained crystal has, which are the contacts within 1.2 times an atom's nearest distance and under 1 Å longer than the sum of the covalent radii, or else under 1.1 times that sum, counting only a cation's distances to anions. Together, the steps are:

| strain (%) | stress (GPa) | energy (meV/atom) | volume (Å³/atom) | space group | gap on the mesh (eV) | longest Ag–O (Å) | longest K–O (Å) | longest Se–O (Å) |
| --- | --- | --- | --- | --- | --- | --- | --- | --- |
| 0.00 | -0.002 | 0.00 | 17.369 | P-1 | 3.294 | 2.538 | 3.352 | 1.728 |
| 5.34 | 1.010 | 2.88 | 17.385 | P1 | 3.200 | 2.529 | 3.324 | 1.729 |
| 10.70 | 1.589 | 10.90 | 17.439 | P1 | 3.034 | 2.525 | 3.538 | 1.743 |
| 16.23 | 2.487 | 22.86 | 17.550 | P1 | 3.016 | 2.835 | 3.950 | 1.746 |
| 21.82 | 3.107 | 39.07 | 17.800 | P1 | 3.045 | 3.486 | 4.168 | 1.744 |
| 26.72 | 2.372 | 53.89 | 18.322 | P1 | 2.674 | 4.577 | 4.879 | 1.740 |

At step 5 the atoms were still moving when the relaxation stopped, with a force of 697 meV/Å, so that row is no relaxed state. In the relaxed steps the other five stresses stay within 0.039 GPa of the unstrained cell's. The first step's rise in stress over its strain is 18.9 GPa, where the elastic tensor, calculated separately, gives 18.5 for a very small one. The work of a step is the mean of stress times volume at its two ends, times its logarithmic strain, summed over the components. Up to step 4 that comes to 38.9 meV per atom, against a rise in energy of 39.1.

The stress was at its highest in the last relaxed step, and the next step did not settle, so that stress, 3.11 GPa at a strain of 21.8%, is only a lower bound on this path's strength. By the last relaxed step a new bond has formed, K–O, from 3.64 Å at rest to 2.72, so the structure is rearranging and not only stretching. A contact that was no bond at rest counts as a new one once it comes from beyond 1.25 to within 1.15 times its atom's nearest distance at rest, or from beyond 1.5 to within 1.2, if it is then under 1 Å longer than the sum of the covalent radii.

### All the loads

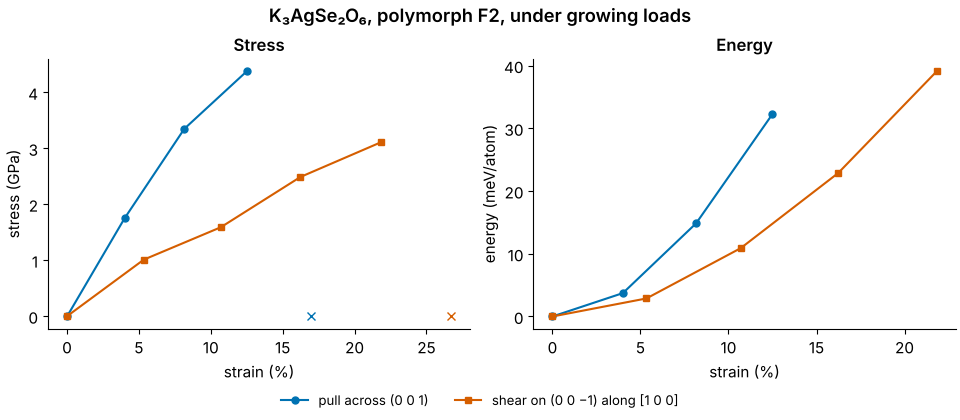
The stress (left) and the energy (right) of polymorph F2 along each load, with the other strains and the atoms relaxed at every step. A curve that ends without a peak gives only a lower bound on its strength. A cross at zero stress marks the strain of a further step, which isn't drawn since its atoms didn't settle.

In the pull across (0 0 1), the atoms were still moving when the last step stopped, with a force of 419 meV/Å. By then the volume had changed by +5.5% in that step, so the structure may have been changing into another. In the shear on (0 0 −1) along [1 0 0], step 2 stopped short of the limits, with a force of 23 meV/Å. In the shear on (0 0 −1) along [1 0 0], step 3 stopped short of the limits, with a force of 29 meV/Å. In the shear on (0 0 −1) along [1 0 0], the atoms were still moving when the last step stopped, with a force of 697 meV/Å. By then one Ag–O contact had come from 3.76 Å at rest to a bond's 2.26, so the structure may have been changing into another. These strengths are for a perfect crystal at 0 K, with its symmetry kept, and along these loads alone. The weakest direction may be another, and vibrations and flaws would lower them all. Their ranges come from the steps' size alone, and leave out the k-mesh and the functional's error.

## Vibrations at the zone centre, in DFT: polymorph F2 of K3AgSe2O6

The state of this polymorph that was run is F2-1.

### The relaxed cell

Frequencies are curvatures of the energy at its minimum, and a low one moves a lot with a small error in the structure. So the cell and the atoms were relaxed again with the settings that give the forces: r²SCAN+rVV10 in our DFT code, with projector-augmented waves up to 500 eV and a mesh of 4×4×2 k-points through Γ. All the runs here are without spin polarisation or spin–orbit coupling. Our DFT code's steps follow, between which the energy can also shift slightly as the basis follows the cell. The aim was forces under 0.004 eV/Å and stresses under 0.01 GPa.

| Step | Energy above the lowest (meV/atom) | Largest force component (eV/Å) | Pressure (GPa) |
| --- | --- | --- | --- |
| 1 | 0.083 | 0.1408 | -0.218 |
| 2 | 0.027 | 0.0616 | -0.124 |
| 3 | 0.003 | 0.0100 | -0.006 |
| 4 | 0.000 | 0.0058 | 0.007 |
| 5 | 0.000 | 0.0025 | 0.003 |
| 6 | 0.003 | 0.0025 | 0.003 |

The volume went from 17.366 to 17.357 Å³ per atom. The total energy at rest is -2215.9411 eV per atom, which compares only with runs of the same build and settings. The space group is P1 and the point group 1. The gap on this mesh is 3.22 eV. The primitive cell that it returned, averaged over that symmetry, has these vectors, as rows in Å. They fix the Cartesian axes x, y and z of every tensor below:

```
 5.7834  -0.0006  -0.0003
 0.6577   7.0462  -0.0039
 2.2178   0.1939  15.3331
```

| Atom | Fractional coordinates in the primitive cell |
| --- | --- |
| O1 | 0.75107 0.52237 0.29057 |
| O2 | 0.17753 0.65672 0.25760 |
| O3 | 0.91618 0.63472 0.13326 |
| O4 | 0.28064 0.23825 0.16515 |
| O5 | 0.73036 0.14701 0.11019 |
| O6 | 0.41109 0.99577 0.03393 |
| O7 | 0.25920 0.68652 0.63004 |
| O8 | 0.38968 0.44416 0.49877 |
| O9 | 0.93999 0.53510 0.55384 |
| O10 | 0.75357 0.04764 0.53075 |
| O11 | 0.91994 0.15911 0.37344 |
| O12 | 0.49269 0.02601 0.40625 |
| O13 | 0.32419 0.56547 0.93635 |
| O14 | 0.77596 0.58819 0.93707 |
| O15 | 0.61268 0.54656 0.78792 |
| O16 | 0.05741 0.13575 0.87606 |
| O17 | 0.34588 0.11686 0.72762 |
| O18 | 0.89411 0.09415 0.72690 |
| K1 | 0.00060 0.86195 0.99944 |
| K2 | 0.47358 0.56013 0.10393 |
| K3 | 0.04496 0.33826 0.02020 |
| K4 | 0.33514 0.34140 0.33194 |
| K5 | 0.19643 0.12234 0.55995 |
| K6 | 0.66952 0.82038 0.66457 |
| K7 | 0.10317 0.48885 0.78729 |
| K8 | 0.62507 0.34409 0.64381 |
| K9 | 0.56690 0.19346 0.87669 |
| Se1 | 0.89248 0.70332 0.23673 |
| Se2 | 0.46915 0.04569 0.13385 |
| Se3 | 0.20107 0.63661 0.53014 |
| Se4 | 0.77745 0.97872 0.42732 |
| Se5 | 0.55468 0.67138 0.88236 |
| Se6 | 0.11540 0.01095 0.78161 |
| Ag1 | 0.88510 0.19379 0.23104 |
| Ag2 | 0.33482 0.84157 0.33192 |
| Ag3 | 0.78544 0.48794 0.43300 |

Within 0.02 Å the structure has the symmetry P-1, so a line or a tensor's entry that only P1 allows may be a remnant of the relaxation.

### Displaced cells and force constants

Each atom that symmetry doesn't relate to an earlier one was moved by 0.015 Å, in as many directions as its site's symmetry needs, and in both senses unless symmetry turns one into the other. That takes 216 cells, where there would be 216 without symmetry. Our DFT code returned these energies in eV (at zero smearing) and forces along x, y and z in eV/Å, with the shifts in Å:

```
at rest; energy -79773.878334
O1 -0.00141 0.00022 0.00096
O2 -0.00006 -0.00013 0.00088
O3 0.00021 0.00020 -0.00161
O4 -0.00226 0.00144 0.00095
O5 -0.00063 0.00034 -0.00002
O6 -0.00023 -0.00053 0.00035
O7 0.00008 0.00053 -0.00047
O8 0.00204 -0.00146 -0.00061
O9 0.00059 -0.00003 -0.00007
O10 0.00006 -0.00044 0.00144
O11 0.00061 -0.00026 -0.00072
O12 -0.00080 0.00058 -0.00135
O13 -0.00071 -0.00054 0.00039
O14 0.00057 -0.00104 0.00096
O15 -0.00025 -0.00093 -0.00054
O16 0.00020 0.00112 0.00087
O17 0.00068 0.00054 -0.00030
O18 -0.00070 0.00105 -0.00091
K1 -0.00006 -0.00006 -0.00066
K2 0.00053 0.00028 0.00017
K3 -0.00049 -0.00017 -0.00058
K4 -0.00009 -0.00047 0.00005
K5 -0.00032 -0.00045 0.00012
K6 0.00002 0.00012 0.00046
K7 0.00010 -0.00004 0.00004
K8 0.00050 -0.00013 0.00024
K9 0.00003 -0.00018 -0.00014
Se1 0.00060 0.00026 0.00060
Se2 0.00130 -0.00131 -0.00064
Se3 -0.00137 0.00114 0.00083
Se4 0.00058 0.00041 -0.00041
Se5 -0.00009 0.00250 -0.00056
Se6 0.00029 -0.00249 0.00042
Ag1 0.00165 -0.00081 0.00088
Ag2 0.00032 -0.00027 0.00015
Ag3 -0.00144 0.00097 -0.00116

O1 moved by 0.01500 0.00000 0.00000; energy -79773.877383
O1 -0.12554 -0.11732 0.06587
O2 0.03785 0.02406 -0.00250
O3 -0.00506 -0.00043 -0.01221
O4 -0.00100 0.00168 0.00169
O5 0.00073 0.00200 0.00130
O6 0.00006 0.00000 0.00027
O7 0.00012 0.00024 -0.00174
O8 0.00491 -0.00291 -0.00329
O9 0.00229 0.00028 0.00234
O10 -0.00019 -0.00022 0.00088
O11 -0.00073 -0.00125 0.00046
O12 -0.00309 -0.00045 -0.00256
O13 -0.00037 -0.00048 -0.00011
O14 0.00007 -0.00095 0.00017
O15 -0.00029 -0.00127 -0.00154
O16 0.00023 0.00085 -0.00016
O17 0.00090 0.00071 -0.00095
O18 -0.00092 0.00116 -0.00155
K1 -0.00019 -0.00057 0.00008
K2 -0.00126 0.00134 -0.00234
K3 -0.00045 0.00041 -0.00011
K4 0.00142 0.00232 -0.00216
K5 -0.00045 -0.00056 0.00083
K6 0.00005 0.00012 0.00102
K7 0.00005 -0.00005 0.00053
K8 0.00065 -0.00015 0.00093
K9 0.00002 -0.00017 0.00020
Se1 0.08792 0.09586 -0.05529
Se2 0.00101 -0.00326 -0.00119
Se3 -0.00394 0.00310 0.00294
Se4 0.00270 -0.00052 -0.00005
Se5 0.00009 0.00250 0.00053
Se6 0.00027 -0.00236 0.00161
Ag1 0.00306 -0.00439 -0.00359
Ag2 -0.00426 0.00014 -0.00385
Ag3 0.00338 0.00052 0.01352

O1 moved by -0.01500 0.00000 0.00000; energy -79773.877431
O1 0.12153 0.11281 -0.06072
O2 -0.03708 -0.02332 0.00383
O3 0.00537 0.00090 0.00905
O4 -0.00353 0.00119 0.00019
O5 -0.00193 -0.00130 -0.00133
O6 -0.00053 -0.00106 0.00041
O7 0.00005 0.00083 0.00082
O8 -0.00082 0.00001 0.00209
O9 -0.00105 -0.00032 -0.00246
O10 0.00032 -0.00066 0.00199
O11 0.00193 0.00077 -0.00194
O12 0.00156 0.00163 -0.00010
O13 -0.00106 -0.00060 0.00090
O14 0.00108 -0.00113 0.00175
O15 -0.00021 -0.00059 0.00046
O16 0.00017 0.00139 0.00192
O17 0.00047 0.00037 0.00036
O18 -0.00048 0.00094 -0.00027
K1 0.00007 0.00046 -0.00141
K2 0.00231 -0.00079 0.00271
K3 -0.00054 -0.00076 -0.00106
K4 -0.00201 -0.00346 0.00238
K5 -0.00019 -0.00035 -0.00061
K6 -0.00002 0.00013 -0.00010
K7 0.00015 -0.00004 -0.00046
K8 0.00035 -0.00010 -0.00046
K9 0.00005 -0.00019 -0.00048
Se1 -0.08554 -0.09115 0.05361
Se2 0.00153 0.00064 -0.00004
Se3 0.00121 -0.00082 -0.00129
Se4 -0.00164 0.00136 -0.00077
Se5 -0.00027 0.00250 -0.00166
Se6 0.00031 -0.00262 -0.00079
Ag1 0.00016 0.00276 0.00539
Ag2 0.00497 -0.00082 0.00404
Ag3 -0.00668 0.00136 -0.01594

O1 moved by 0.00139 0.01494 -0.00001; energy -79773.876472
O1 -0.13268 -0.23909 0.12742
O2 0.02703 -0.01737 0.00947
O3 -0.00244 -0.02441 -0.01954
O4 -0.00500 0.00461 0.00405
O5 0.00129 0.00621 0.00324
O6 0.00101 0.00124 0.00087
O7 -0.00026 -0.00027 -0.00261
O8 0.00604 -0.00361 -0.00463
O9 0.00346 -0.00074 0.00020
O10 0.00097 0.00065 -0.00037
O11 -0.00048 0.01854 -0.00864
O12 0.00346 0.00242 0.00070
O13 0.00000 -0.00025 -0.00132
O14 -0.00036 -0.00071 -0.00101
O15 -0.00025 -0.00174 -0.00299
O16 0.00025 0.00049 -0.00126
O17 0.00117 0.00090 -0.00169
O18 -0.00120 0.00132 -0.00226
K1 -0.00029 -0.00173 0.00166
K2 -0.00067 0.00264 -0.00031
K3 -0.00040 0.00156 -0.00009
K4 0.00266 0.00087 -0.00214
K5 -0.00020 -0.00091 0.00111
K6 0.00002 0.00028 0.00174
K7 0.00005 -0.00004 0.00122
K8 0.00056 -0.00036 0.00183
K9 0.00000 -0.00008 0.00059
Se1 0.10950 0.26194 -0.11600
Se2 0.00043 -0.00793 -0.00101
Se3 -0.00207 0.00566 0.00369
Se4 -0.00648 -0.00351 0.00139
Se5 0.00012 0.00233 0.00226
Se6 0.00026 -0.00227 0.00292
Ag1 0.00244 -0.00248 0.00045
Ag2 -0.00401 -0.00275 -0.00409
Ag3 -0.00389 -0.00143 0.00514

O1 moved by -0.00139 -0.01494 0.00001; energy -79773.876532
O1 0.11972 0.22791 -0.11413
O2 -0.02678 0.01668 -0.00746
O3 0.00271 0.02419 0.01609
O4 0.00050 -0.00174 -0.00216
O5 -0.00262 -0.00557 -0.00337
O6 -0.00148 -0.00231 -0.00019
O7 0.00041 0.00132 0.00164
O8 -0.00193 0.00071 0.00338
O9 -0.00228 0.00072 -0.00040
O10 -0.00087 -0.00152 0.00329
O11 0.00181 -0.01932 0.00745
O12 -0.00507 -0.00128 -0.00339
O13 -0.00141 -0.00082 0.00208
O14 0.00150 -0.00137 0.00291
O15 -0.00024 -0.00013 0.00186
O16 0.00014 0.00174 0.00297
O17 0.00021 0.00019 0.00107
O18 -0.00021 0.00079 0.00041
K1 0.00017 0.00161 -0.00293
K2 0.00170 -0.00209 0.00061
K3 -0.00059 -0.00190 -0.00105
K4 -0.00303 -0.00194 0.00227
K5 -0.00044 0.00000 -0.00087
K6 0.00002 -0.00002 -0.00080
K7 0.00016 -0.00005 -0.00112
K8 0.00045 0.00010 -0.00133
K9 0.00006 -0.00028 -0.00085
Se1 -0.09811 -0.24725 0.10631
Se2 0.00219 0.00531 -0.00025
Se3 -0.00064 -0.00331 -0.00199
Se4 0.00766 0.00437 -0.00227
Se5 -0.00029 0.00267 -0.00335
Se6 0.00031 -0.00271 -0.00204
Ag1 0.00096 -0.00003 0.00098
Ag2 0.00451 0.00228 0.00438
Ag3 0.00083 0.00304 -0.00773

O1 moved by 0.00215 0.00019 0.01484; energy -79773.877079
O1 0.04008 0.09350 -0.17726
O2 -0.01233 0.00696 -0.01336
O3 -0.01730 -0.02912 0.02875
O4 -0.00179 0.00207 -0.00088
O5 0.00228 0.00243 0.00070
O6 -0.00011 -0.00093 0.00101
O7 0.00108 0.00177 0.00382
O8 -0.00418 -0.00007 0.00526
O9 -0.00290 -0.00161 0.00268
O10 -0.00019 0.00040 0.00253
O11 0.00164 -0.00832 -0.00530
O12 -0.00335 0.00170 -0.00312
O13 -0.00195 -0.00112 0.00376
O14 0.00196 -0.00152 0.00431
O15 -0.00031 0.00072 0.00418
O16 0.00005 0.00241 0.00526
O17 -0.00028 -0.00018 0.00249
O18 0.00029 0.00051 0.00182
K1 0.00023 0.00111 -0.00334
K2 -0.00139 -0.00025 -0.00243
K3 -0.00025 -0.00191 -0.00350
K4 -0.00140 -0.00062 0.00619
K5 -0.00038 0.00019 -0.00140
K6 0.00006 -0.00033 -0.00212
K7 0.00018 0.00000 -0.00237
K8 0.00054 0.00055 -0.00278
K9 0.00006 -0.00023 -0.00200
Se1 -0.02513 -0.06876 0.09565
Se2 -0.00140 -0.00098 0.00087
Se3 -0.00263 -0.00581 -0.00435
Se4 0.00403 -0.00213 -0.00010
Se5 -0.00014 0.00243 -0.00616
Se6 0.00031 -0.00309 -0.00473
Ag1 -0.00012 0.00158 0.00967
Ag2 0.00237 0.00136 0.00425
Ag3 0.02238 0.00727 0.05198

O1 moved by -0.00215 -0.00019 -0.01484; energy -79773.877073
O1 -0.04689 -0.09590 0.17657
O2 0.01209 -0.00727 0.01518
O3 0.01850 0.03046 -0.03348
O4 -0.00274 0.00082 0.00280
O5 -0.00354 -0.00175 -0.00071
O6 -0.00034 -0.00012 -0.00028
O7 -0.00093 -0.00071 -0.00476
O8 0.00820 -0.00286 -0.00641
O9 0.00401 0.00146 -0.00274
O10 0.00030 -0.00124 0.00035
O11 -0.00037 0.00777 0.00375
O12 0.00173 -0.00054 0.00040
O13 0.00053 0.00004 -0.00298
O14 -0.00082 -0.00056 -0.00239
O15 -0.00019 -0.00258 -0.00527
O16 0.00035 -0.00017 -0.00351
O17 0.00165 0.00127 -0.00309
O18 -0.00170 0.00160 -0.00364
K1 -0.00036 -0.00124 0.00202
K2 0.00247 0.00082 0.00275
K3 -0.00074 0.00159 0.00234
K4 0.00126 -0.00031 -0.00608
K5 -0.00026 -0.00109 0.00164
K6 -0.00002 0.00058 0.00304
K7 0.00003 -0.00008 0.00245
K8 0.00046 -0.00080 0.00327
K9 0.00001 -0.00013 0.00172
Se1 0.02831 0.07190 -0.09497
Se2 0.00398 -0.00166 -0.00218
Se3 -0.00014 0.00806 0.00598
Se4 -0.00288 0.00289 -0.00067
Se5 -0.00003 0.00256 0.00504
Se6 0.00026 -0.00190 0.00557
Ag1 0.00346 -0.00337 -0.00783
Ag2 -0.00169 -0.00191 -0.00393
Ag3 -0.02393 -0.00565 -0.04992

O2 moved by 0.01500 0.00000 0.00000; energy -79773.875732
O1 0.03548 0.02353 -0.01690
O2 -0.34220 0.02420 -0.08483
O3 0.01073 0.00967 0.02854
O4 -0.00396 0.00167 -0.00057
O5 0.00506 0.00399 -0.00094
O6 -0.00100 0.00024 -0.00236
O7 0.00065 -0.00029 0.00243
O8 0.00343 -0.00227 -0.00024
O9 -0.00066 -0.00159 0.00042
O10 0.00073 -0.00031 0.00123
O11 -0.00173 0.00425 -0.00297
O12 -0.00250 -0.00225 -0.00303
O13 -0.00156 -0.00059 0.00105
O14 0.00200 -0.00118 0.00228
O15 -0.00013 -0.00044 0.00111
O16 0.00010 0.00153 0.00252
O17 0.00037 0.00031 0.00059
O18 -0.00037 0.00090 -0.00004
K1 0.00081 0.00185 -0.00303
K2 0.00038 -0.00062 -0.00095
K3 0.00000 -0.00206 -0.00235
K4 0.00031 -0.00555 0.00312
K5 -0.00017 -0.00072 -0.00073
K6 -0.00001 0.00002 -0.00024
K7 0.00019 0.00001 -0.00079
K8 0.00038 0.00000 -0.00037
K9 -0.00001 -0.00026 -0.00050
Se1 0.26578 -0.08100 0.04465
Se2 -0.00082 -0.00388 0.00183
Se3 -0.00043 0.00442 -0.00081
Se4 -0.00358 -0.00004 -0.00014
Se5 -0.00058 0.00265 -0.00208
Se6 0.00030 -0.00272 -0.00135
Ag1 0.00230 -0.00510 0.00133
Ag2 0.03241 0.03181 0.02964
Ag3 -0.00168 -0.00022 0.00449

O2 moved by -0.01500 0.00000 0.00000; energy -79773.875591
O1 -0.03944 -0.02350 0.01921
O2 0.37067 -0.03146 0.09208
O3 -0.01070 -0.00929 -0.03262
O4 -0.00060 0.00130 0.00250
O5 -0.00635 -0.00333 0.00090
O6 0.00053 -0.00129 0.00306
O7 -0.00050 0.00136 -0.00339
O8 0.00063 -0.00063 -0.00097
O9 0.00182 0.00152 -0.00059
O10 -0.00060 -0.00058 0.00163
O11 0.00299 -0.00479 0.00154
O12 0.00094 0.00360 0.00051
O13 0.00014 -0.00049 -0.00028
O14 -0.00088 -0.00089 -0.00039
O15 -0.00036 -0.00143 -0.00222
O16 0.00029 0.00070 -0.00079
O17 0.00101 0.00077 -0.00120
O18 -0.00104 0.00120 -0.00180
K1 -0.00095 -0.00198 0.00172
K2 0.00079 0.00113 0.00112
K3 -0.00100 0.00174 0.00119
K4 -0.00050 0.00450 -0.00296
K5 -0.00046 -0.00018 0.00097
K6 0.00004 0.00022 0.00118
K7 0.00002 -0.00009 0.00088
K8 0.00062 -0.00025 0.00086
K9 0.00008 -0.00011 0.00023
Se1 -0.29293 0.08754 -0.04965
Se2 0.00343 0.00123 -0.00313
Se3 -0.00230 -0.00217 0.00247
Se4 0.00463 0.00087 -0.00069
Se5 0.00042 0.00234 0.00099
Se6 0.00027 -0.00226 0.00221
Ag1 0.00097 0.00347 0.00043
Ag2 -0.03043 -0.03101 -0.02812
Ag3 -0.00124 0.00219 -0.00688

O2 moved by 0.00139 0.01494 -0.00001; energy -79773.877450
O1 0.02551 -0.01682 0.00334
O2 -0.00766 -0.11747 -0.03846
O3 0.01779 -0.01471 0.00186
O4 -0.00422 0.00923 0.00285
O5 -0.00022 0.00262 -0.00137
O6 -0.00099 0.00081 -0.00100
O7 0.00011 -0.00015 -0.00016
O8 0.00250 -0.00270 -0.00185
O9 -0.00016 -0.00086 -0.00046
O10 0.00012 0.00042 0.00253
O11 -0.00072 0.00213 0.00035
O12 -0.00390 -0.00238 -0.00394
O13 -0.00059 -0.00062 0.00080
O14 0.00064 -0.00120 0.00167
O15 -0.00020 -0.00084 -0.00022
O16 0.00017 0.00112 0.00089
O17 0.00066 0.00053 -0.00021
O18 -0.00065 0.00103 -0.00081
K1 0.00016 0.00040 -0.00039
K2 0.00069 0.00181 -0.00009
K3 -0.00062 -0.00085 -0.00103
K4 -0.00549 0.01095 -0.00544
K5 -0.00041 -0.00086 0.00006
K6 0.00004 0.00030 0.00028
K7 0.00012 -0.00008 -0.00003
K8 0.00049 -0.00033 0.00026
K9 0.00001 -0.00030 -0.00009
Se1 -0.06973 0.07689 -0.00583
Se2 0.00485 -0.00615 -0.00067
Se3 -0.00146 0.00374 0.00154
Se4 0.00118 -0.00060 -0.00110
Se5 -0.00029 0.00275 -0.00114
Se6 0.00026 -0.00240 0.00033
Ag1 0.00013 -0.00391 0.00054
Ag2 0.04336 0.05801 0.04631
Ag3 -0.00145 0.00047 0.00067

O2 moved by -0.00139 -0.01494 0.00001; energy -79773.877455
O1 -0.02861 0.01727 -0.00130
O2 0.00326 0.11747 0.03681
O3 -0.01721 0.01527 -0.00506
O4 -0.00027 -0.00644 -0.00099
O5 -0.00101 -0.00194 0.00133
O6 0.00052 -0.00189 0.00168
O7 0.00005 0.00122 -0.00077
O8 0.00158 -0.00020 0.00064
O9 0.00134 0.00079 0.00032
O10 0.00001 -0.00129 0.00037
O11 0.00192 -0.00265 -0.00180
O12 0.00242 0.00348 0.00129
O13 -0.00084 -0.00047 0.00000
O14 0.00052 -0.00089 0.00026
O15 -0.00029 -0.00102 -0.00085
O16 0.00022 0.00112 0.00087
O17 0.00071 0.00055 -0.00037
O18 -0.00075 0.00107 -0.00101
K1 -0.00027 -0.00049 -0.00095
K2 0.00035 -0.00124 0.00045
K3 -0.00036 0.00049 -0.00013
K4 0.00572 -0.01263 0.00602
K5 -0.00022 -0.00004 0.00015
K6 0.00000 -0.00005 0.00064
K7 0.00008 0.00000 0.00011
K8 0.00051 0.00008 0.00020
K9 0.00005 -0.00007 -0.00019
Se1 0.07246 -0.07766 0.00741
Se2 -0.00229 0.00357 -0.00058
Se3 -0.00128 -0.00147 0.00010
Se4 -0.00006 0.00146 0.00030
Se5 0.00012 0.00225 -0.00001
Se6 0.00031 -0.00259 0.00048
Ag1 0.00319 0.00229 0.00124
Ag2 -0.04040 -0.05686 -0.04368
Ag3 -0.00143 0.00147 -0.00298

O2 moved by 0.00215 0.00019 0.01484; energy -79773.877351
O1 0.00126 0.01210 -0.01557
O2 -0.13807 -0.02793 -0.11294
O3 0.03857 -0.00710 0.01086
O4 -0.00193 0.00363 -0.00107
O5 -0.00037 0.00107 -0.00128
O6 -0.00125 -0.00126 -0.00107
O7 0.00116 0.00024 0.00387
O8 0.00220 -0.00179 0.00039
O9 0.00066 -0.00068 0.00206
O10 0.00002 0.00037 0.00238
O11 -0.00099 0.00260 -0.00263
O12 -0.00283 -0.00225 -0.00565
O13 -0.00130 -0.00102 0.00319
O14 0.00165 -0.00169 0.00445
O15 -0.00018 0.00035 0.00318
O16 0.00010 0.00212 0.00384
O17 0.00004 0.00005 0.00171
O18 -0.00001 0.00069 0.00107
K1 0.00009 0.00175 -0.00345
K2 -0.00252 0.00152 0.00729
K3 -0.00036 -0.00219 -0.00263
K4 0.00335 -0.00917 0.00678
K5 -0.00031 -0.00054 -0.00140
K6 0.00004 -0.00005 -0.00140
K7 0.00021 -0.00002 -0.00176
K8 0.00046 0.00017 -0.00178
K9 0.00004 -0.00035 -0.00141
Se1 0.06274 -0.01514 0.06436
Se2 0.00136 0.00012 0.00044
Se3 -0.00195 0.00224 -0.00159
Se4 -0.00102 -0.00139 -0.00084
Se5 -0.00056 0.00272 -0.00527
Se6 0.00029 -0.00284 -0.00319
Ag1 0.00188 -0.00242 0.00490
Ag2 0.03926 0.04626 0.04302
Ag3 -0.00168 -0.00018 0.00115

O2 moved by -0.00215 -0.00019 -0.01484; energy -79773.877327
O1 -0.00380 -0.01154 0.01735
O2 0.13802 0.02576 0.11440
O3 -0.03951 0.00752 -0.01479
O4 -0.00260 -0.00072 0.00299
O5 -0.00087 -0.00038 0.00127
O6 0.00079 0.00021 0.00179
O7 -0.00100 0.00083 -0.00479
O8 0.00189 -0.00113 -0.00162
O9 0.00054 0.00062 -0.00220
O10 0.00009 -0.00123 0.00050
O11 0.00221 -0.00306 0.00114
O12 0.00129 0.00346 0.00292
O13 -0.00012 -0.00007 -0.00240
O14 -0.00051 -0.00039 -0.00254
O15 -0.00031 -0.00221 -0.00427
O16 0.00030 0.00012 -0.00208
O17 0.00133 0.00103 -0.00230
O18 -0.00139 0.00142 -0.00289
K1 -0.00021 -0.00187 0.00213
K2 0.00386 -0.00111 -0.00737
K3 -0.00063 0.00186 0.00146
K4 -0.00344 0.00797 -0.00664
K5 -0.00033 -0.00037 0.00163
K6 0.00000 0.00030 0.00232
K7 -0.00001 -0.00006 0.00184
K8 0.00054 -0.00042 0.00225
K9 0.00003 -0.00001 0.00113
Se1 -0.06286 0.01569 -0.06263
Se2 0.00121 -0.00277 -0.00174
Se3 -0.00080 0.00006 0.00324
Se4 0.00214 0.00219 0.00006
Se5 0.00040 0.00228 0.00414
Se6 0.00028 -0.00215 0.00401
Ag1 0.00142 0.00075 -0.00313
Ag2 -0.03676 -0.04472 -0.04178
Ag3 -0.00119 0.00211 -0.00342

O3 moved by 0.01500 0.00000 0.00000; energy -79773.877859
O1 -0.00650 -0.00182 -0.01634
O2 0.01083 0.01655 0.03906
O3 -0.06332 -0.01626 -0.03606
O4 -0.00010 -0.00167 0.00088
O5 0.00068 0.00175 0.00027
O6 0.00109 -0.00017 0.00046
O7 0.00016 0.00031 -0.00009
O8 0.00252 -0.00170 -0.00081
O9 0.00054 -0.00026 -0.00005
O10 0.00021 -0.00047 0.00143
O11 0.00035 0.00069 -0.00095
O12 -0.00012 0.00058 -0.00149
O13 0.00045 -0.00045 -0.00030
O14 0.00124 -0.00138 0.00280
O15 0.00009 -0.00080 -0.00030
O16 0.00026 0.00125 0.00062
O17 0.00073 0.00055 -0.00030
O18 -0.00074 0.00106 -0.00090
K1 0.00100 0.00128 -0.00245
K2 0.00539 0.00266 0.00271
K3 0.00062 -0.00058 -0.00100
K4 -0.00068 0.00004 -0.00006
K5 -0.00029 -0.00054 0.00003
K6 0.00001 0.00014 0.00042
K7 0.00017 -0.00006 -0.00003
K8 0.00048 -0.00014 0.00022
K9 -0.00001 -0.00023 -0.00026
Se1 0.05096 0.00143 0.01287
Se2 -0.00151 -0.00068 -0.00156
Se3 -0.00118 0.00207 0.00068
Se4 -0.00049 0.00072 -0.00019
Se5 -0.00188 0.00246 -0.00113
Se6 0.00028 -0.00244 0.00053
Ag1 0.00253 -0.00112 0.00119
Ag2 -0.00194 -0.00304 0.00009
Ag3 -0.00180 0.00025 0.00001

O3 moved by -0.01500 0.00000 0.00000; energy -79773.877849
O1 0.00394 0.00240 0.01826
O2 -0.01060 -0.01665 -0.03631
O3 0.06461 0.01783 0.03513
O4 -0.00446 0.00456 0.00107
O5 -0.00189 -0.00106 -0.00026
O6 -0.00153 -0.00085 0.00026
O7 -0.00001 0.00075 -0.00090
O8 0.00158 -0.00123 -0.00044
O9 0.00064 0.00019 -0.00011
O10 -0.00010 -0.00041 0.00141
O11 0.00087 -0.00120 -0.00050
O12 -0.00146 0.00058 -0.00122
O13 -0.00186 -0.00062 0.00103
O14 -0.00011 -0.00069 -0.00094
O15 -0.00058 -0.00108 -0.00084
O16 0.00014 0.00097 0.00110
O17 0.00065 0.00054 -0.00033
O18 -0.00067 0.00105 -0.00095
K1 -0.00116 -0.00148 0.00124
K2 -0.00508 -0.00228 -0.00257
K3 -0.00162 0.00030 -0.00012
K4 0.00050 -0.00098 0.00013
K5 -0.00035 -0.00037 0.00023
K6 0.00002 0.00011 0.00053
K7 0.00004 -0.00002 0.00014
K8 0.00053 -0.00011 0.00028
K9 0.00008 -0.00013 0.00000
Se1 -0.05041 -0.00207 -0.01483
Se2 0.00404 -0.00203 0.00026
Se3 -0.00156 0.00024 0.00101
Se4 0.00162 0.00013 -0.00058
Se5 0.00171 0.00254 0.00008
Se6 0.00029 -0.00254 0.00035
Ag1 0.00077 -0.00056 0.00051
Ag2 0.00256 0.00249 0.00019
Ag3 -0.00108 0.00167 -0.00228

O3 moved by 0.00139 0.01494 -0.00001; energy -79773.877585
O1 -0.00263 -0.02427 -0.03025
O2 0.01027 -0.01451 -0.00427
O3 -0.02264 -0.09820 -0.12133
O4 -0.00486 0.00723 -0.00070
O5 -0.00013 0.00557 -0.00152
O6 0.00026 0.00061 -0.00041
O7 0.00040 0.00043 0.00099
O8 0.00238 -0.00130 -0.00049
O9 0.00094 0.00000 0.00071
O10 0.00004 0.00085 0.00359
O11 0.00081 0.00091 0.00004
O12 -0.00059 0.00143 -0.00058
O13 -0.00147 -0.00202 0.00242
O14 0.00157 -0.00266 0.00338
O15 -0.00021 -0.00025 0.00163
O16 0.00039 0.00296 0.00217
O17 0.00040 0.00031 0.00064
O18 -0.00035 0.00086 0.00009
K1 0.00173 0.00980 -0.01239
K2 0.00357 0.00321 0.00171
K3 -0.00130 0.00294 0.00148
K4 -0.00013 -0.00041 0.00089
K5 -0.00032 -0.00059 -0.00079
K6 0.00006 0.00030 -0.00061
K7 0.00014 -0.00003 -0.00097
K8 0.00051 -0.00026 -0.00080
K9 0.00019 -0.00070 -0.00070
Se1 0.01145 0.11874 0.16017
Se2 0.00204 -0.00497 -0.00016
Se3 -0.00173 0.00149 -0.00028
Se4 0.00037 -0.00202 -0.00178
Se5 -0.00034 0.00301 -0.00274
Se6 0.00030 -0.00237 -0.00082
Ag1 0.00075 -0.00507 0.00331
Ag2 -0.00045 -0.00127 -0.00055
Ag3 -0.00137 0.00025 -0.00109

O3 moved by -0.00139 -0.01494 0.00001; energy -79773.877570
O1 -0.00034 0.02460 0.03212
O2 -0.01056 0.01416 0.00579
O3 0.02317 0.10011 0.11703
O4 0.00037 -0.00438 0.00263
O5 -0.00121 -0.00494 0.00149
O6 -0.00073 -0.00169 0.00111
O7 -0.00026 0.00063 -0.00197
O8 0.00172 -0.00162 -0.00076
O9 0.00025 -0.00006 -0.00087
O10 0.00007 -0.00172 -0.00072
O11 0.00042 -0.00141 -0.00148
O12 -0.00101 -0.00027 -0.00212
O13 0.00007 0.00095 -0.00165
O14 -0.00045 0.00060 -0.00149
O15 -0.00028 -0.00162 -0.00275
O16 0.00000 -0.00074 -0.00045
O17 0.00098 0.00078 -0.00126
O18 -0.00106 0.00125 -0.00194
K1 -0.00180 -0.00973 0.01059
K2 -0.00255 -0.00267 -0.00143
K3 0.00037 -0.00356 -0.00295
K4 -0.00006 -0.00056 -0.00080
K5 -0.00032 -0.00032 0.00103
K6 -0.00002 -0.00005 0.00155
K7 0.00006 -0.00006 0.00108
K8 0.00050 0.00000 0.00129
K9 -0.00012 0.00034 0.00044
Se1 -0.01018 -0.11943 -0.15665
Se2 0.00062 0.00240 -0.00114
Se3 -0.00101 0.00081 0.00198
Se4 0.00079 0.00284 0.00096
Se5 0.00017 0.00199 0.00164
Se6 0.00027 -0.00262 0.00169
Ag1 0.00255 0.00350 -0.00163
Ag2 0.00112 0.00079 0.00084
Ag3 -0.00152 0.00168 -0.00119

O3 moved by 0.00215 0.00019 0.01484; energy -79773.874523
O1 -0.01289 -0.01722 0.03159
O2 0.03225 0.00284 0.01491
O3 -0.04614 -0.12617 -0.51028
O4 0.00070 -0.00066 -0.00639
O5 -0.00038 -0.00006 -0.00834
O6 -0.00399 -0.00319 -0.00808
O7 0.00196 0.00106 0.00741
O8 -0.00061 0.00007 0.00363
O9 0.00045 -0.00015 0.00366
O10 0.00009 0.00173 0.00764
O11 0.00003 -0.00188 0.00045
O12 -0.00091 0.00169 -0.00040
O13 -0.00374 -0.00118 0.00583
O14 0.00537 -0.00202 0.00880
O15 -0.00002 0.00183 0.00820
O16 -0.00016 0.00278 0.00914
O17 -0.00114 -0.00076 0.00463
O18 0.00125 0.00003 0.00397
K1 -0.00129 -0.00742 0.01192
K2 0.00365 -0.00059 0.00914
K3 -0.00107 0.00103 0.00358
K4 0.00034 0.00216 0.00178
K5 -0.00031 -0.00040 -0.00369
K6 0.00011 0.00007 -0.00414
K7 0.00032 -0.00011 -0.00407
K8 0.00049 0.00019 -0.00477
K9 -0.00002 -0.00070 -0.00205
Se1 0.02892 0.14643 0.43485
Se2 0.00082 0.00396 0.01014
Se3 -0.00234 -0.00176 -0.00619
Se4 0.00084 -0.00248 -0.00534
Se5 -0.00157 0.00363 -0.01015
Se6 0.00032 -0.00319 -0.00878
Ag1 0.00176 0.00298 0.00916
Ag2 -0.00150 -0.00550 -0.00043
Ag3 -0.00154 0.00291 -0.00735

O3 moved by -0.00215 -0.00019 -0.01484; energy -79773.874764
O1 0.00967 0.01741 -0.02842
O2 -0.03158 -0.00276 -0.01253
O3 0.04320 0.11252 0.46855
O4 -0.00522 0.00357 0.00829
O5 -0.00085 0.00073 0.00830
O6 0.00351 0.00211 0.00884
O7 -0.00180 0.00001 -0.00832
O8 0.00467 -0.00297 -0.00484
O9 0.00073 0.00008 -0.00380
O10 0.00002 -0.00258 -0.00474
O11 0.00121 0.00137 -0.00192
O12 -0.00070 -0.00051 -0.00229
O13 0.00233 0.00009 -0.00501
O14 -0.00423 -0.00008 -0.00691
O15 -0.00048 -0.00368 -0.00927
O16 0.00055 -0.00052 -0.00738
O17 0.00251 0.00184 -0.00522
O18 -0.00265 0.00207 -0.00578
K1 0.00135 0.00801 -0.01406
K2 -0.00264 0.00110 -0.00881
K3 0.00014 -0.00171 -0.00500
K4 -0.00051 -0.00307 -0.00163
K5 -0.00032 -0.00051 0.00391
K6 -0.00007 0.00018 0.00504
K7 -0.00011 0.00003 0.00414
K8 0.00051 -0.00044 0.00522
K9 0.00008 0.00034 0.00175
Se1 -0.02489 -0.13213 -0.39588
Se2 0.00175 -0.00658 -0.01146
Se3 -0.00042 0.00402 0.00781
Se4 0.00031 0.00324 0.00451
Se5 0.00140 0.00137 0.00897
Se6 0.00025 -0.00180 0.00960
Ag1 0.00152 -0.00467 -0.00729
Ag2 0.00215 0.00486 0.00069
Ag3 -0.00137 -0.00097 0.00495

O4 moved by 0.01500 0.00000 0.00000; energy -79773.876943
O1 -0.00016 -0.00264 0.00132
O2 -0.00172 -0.00195 0.00149
O3 0.00237 -0.00261 0.00109
O4 -0.18352 0.14857 0.06559
O5 0.05127 -0.01563 -0.00769
O6 -0.01201 0.00764 -0.00766
O7 -0.00020 0.00047 -0.00164
O8 0.00231 -0.00171 -0.00101
O9 0.00035 -0.00016 -0.00072
O10 0.00053 -0.00016 -0.00128
O11 0.00345 0.00346 -0.00737
O12 0.00058 0.00091 -0.00141
O13 -0.00105 -0.00105 -0.00017
O14 0.00097 -0.00160 0.00040
O15 -0.00023 -0.00140 -0.00180
O16 0.00023 0.00110 -0.00037
O17 0.00095 0.00072 -0.00133
O18 -0.00098 0.00117 -0.00193
K1 -0.00045 0.00087 -0.00047
K2 0.00475 0.00736 -0.00298
K3 0.00046 -0.00175 0.00120
K4 0.00186 0.00075 0.00269
K5 -0.00025 -0.00042 0.00091
K6 -0.00001 0.00008 0.00136
K7 0.00008 -0.00004 0.00055
K8 0.00049 -0.00009 0.00120
K9 0.00008 -0.00056 0.00099
Se1 0.00068 0.00199 -0.00201
Se2 0.12468 -0.14443 -0.03409
Se3 -0.00103 0.00149 0.00177
Se4 -0.00190 -0.00278 0.00173
Se5 -0.00009 0.00293 0.00115
Se6 0.00032 -0.00212 0.00225
Ag1 0.00811 0.00068 -0.01021
Ag2 0.00059 -0.00064 -0.00094
Ag3 -0.00152 0.00157 -0.00061

O4 moved by -0.01500 0.00000 0.00000; energy -79773.877022
O1 -0.00269 0.00312 0.00064
O2 0.00164 0.00170 0.00028
O3 -0.00198 0.00305 -0.00433
O4 0.17682 -0.13746 -0.06113
O5 -0.05129 0.01535 0.00700
O6 0.01141 -0.00850 0.00841
O7 0.00036 0.00060 0.00070
O8 0.00176 -0.00120 -0.00022
O9 0.00084 0.00010 0.00058
O10 -0.00043 -0.00072 0.00419
O11 -0.00227 -0.00401 0.00603
O12 -0.00221 0.00026 -0.00131
O13 -0.00036 -0.00003 0.00096
O14 0.00016 -0.00047 0.00151
O15 -0.00026 -0.00045 0.00072
O16 0.00017 0.00113 0.00211
O17 0.00042 0.00037 0.00074
O18 -0.00043 0.00094 0.00011
K1 0.00032 -0.00097 -0.00082
K2 -0.00371 -0.00666 0.00327
K3 -0.00157 0.00146 -0.00252
K4 -0.00211 -0.00167 -0.00260
K5 -0.00039 -0.00049 -0.00068
K6 0.00005 0.00017 -0.00044
K7 0.00012 -0.00004 -0.00047
K8 0.00052 -0.00016 -0.00073
K9 -0.00001 0.00020 -0.00128
Se1 0.00050 -0.00148 0.00319
Se2 -0.11931 0.13438 0.03014
Se3 -0.00172 0.00079 -0.00012
Se4 0.00309 0.00362 -0.00255
Se5 -0.00007 0.00205 -0.00230
Se6 0.00025 -0.00287 -0.00141
Ag1 -0.00628 -0.00259 0.01281
Ag2 0.00004 0.00010 0.00123
Ag3 -0.00136 0.00037 -0.00172

O4 moved by 0.00139 0.01494 -0.00001; energy -79773.876371
O1 -0.00105 0.00309 0.00158
O2 -0.00001 0.00755 0.00304
O3 -0.00268 0.00605 -0.00309
O4 0.11692 -0.27298 -0.07287
O5 -0.01276 -0.03185 0.00370
O6 0.00134 0.00157 0.02586
O7 0.00038 0.00088 0.00100
O8 0.00181 -0.00041 0.00099
O9 0.00069 0.00013 0.00071
O10 -0.00013 -0.00022 0.00272
O11 -0.00055 -0.00191 0.00023
O12 -0.00148 -0.00056 -0.00156
O13 -0.00031 0.00128 -0.00154
O14 0.00061 0.00054 -0.00003
O15 -0.00021 -0.00019 0.00023
O16 0.00033 0.00112 0.00250
O17 0.00041 0.00035 0.00085
O18 -0.00042 0.00097 0.00026
K1 -0.00020 -0.00262 -0.00116
K2 0.00322 0.00523 -0.00086
K3 0.00090 0.00233 0.00217
K4 -0.00052 0.00142 -0.00064
K5 -0.00030 -0.00030 -0.00078
K6 0.00003 0.00001 -0.00042
K7 0.00014 0.00010 -0.00040
K8 0.00049 0.00004 -0.00079
K9 0.00025 0.00130 -0.00158
Se1 0.00256 -0.00554 0.00123
Se2 -0.12527 0.28120 0.04718
Se3 -0.00124 -0.00022 -0.00059
Se4 0.00134 0.00075 -0.00168
Se5 -0.00062 -0.00022 -0.00064
Se6 0.00031 -0.00315 -0.00186
Ag1 0.01834 0.00429 -0.00320
Ag2 -0.00074 -0.00095 0.00152
Ag3 -0.00153 0.00089 -0.00208

O4 moved by -0.00139 -0.01494 0.00001; energy -79773.876273
O1 -0.00178 -0.00267 0.00040
O2 -0.00007 -0.00774 -0.00120
O3 0.00311 -0.00560 -0.00008
O4 -0.13446 0.28939 0.08187
O5 0.01166 0.03317 -0.00369
O6 -0.00177 -0.00270 -0.02561
O7 -0.00023 0.00018 -0.00196
O8 0.00227 -0.00251 -0.00222
O9 0.00049 -0.00020 -0.00087
O10 0.00025 -0.00064 0.00012
O11 0.00181 0.00142 -0.00176
O12 -0.00011 0.00173 -0.00115
O13 -0.00111 -0.00237 0.00230
O14 0.00054 -0.00262 0.00192
O15 -0.00028 -0.00168 -0.00135
O16 0.00007 0.00112 -0.00076
O17 0.00096 0.00074 -0.00146
O18 -0.00098 0.00114 -0.00210
K1 0.00006 0.00247 -0.00015
K2 -0.00174 -0.00389 0.00086
K3 -0.00190 -0.00262 -0.00336
K4 0.00036 -0.00232 0.00082
K5 -0.00034 -0.00061 0.00102
K6 0.00000 0.00023 0.00136
K7 0.00006 -0.00018 0.00049
K8 0.00052 -0.00029 0.00127
K9 -0.00018 -0.00167 0.00130
Se1 -0.00140 0.00605 -0.00016
Se2 0.14034 -0.29906 -0.05479
Se3 -0.00151 0.00251 0.00226
Se4 -0.00020 0.00002 0.00091
Se5 0.00045 0.00523 -0.00045
Se6 0.00027 -0.00184 0.00271
Ag1 -0.01515 -0.00566 0.00498
Ag2 0.00139 0.00037 -0.00126
Ag3 -0.00135 0.00107 -0.00024

O4 moved by 0.00215 0.00019 0.01484; energy -79773.877703
O1 -0.00047 0.00288 -0.00098
O2 -0.00183 0.00179 -0.00085
O3 0.00038 -0.00177 -0.00858
O4 0.03656 -0.06478 -0.09019
O5 -0.01306 0.00708 -0.00891
O6 -0.01910 0.03844 0.00463
O7 0.00084 0.00093 0.00318
O8 0.00168 0.00016 0.00213
O9 0.00070 0.00008 0.00168
O10 -0.00006 -0.00024 0.00533
O11 -0.00167 -0.00349 0.00462
O12 -0.00024 -0.00067 -0.00040
O13 -0.00144 -0.00146 0.00224
O14 0.00107 -0.00135 0.00227
O15 -0.00041 0.00079 0.00297
O16 0.00017 0.00282 0.00424
O17 -0.00003 -0.00001 0.00210
O18 0.00008 0.00063 0.00149
K1 -0.00098 -0.00114 0.00000
K2 -0.00042 -0.00191 0.00603
K3 0.00193 -0.00009 0.00544
K4 0.00227 0.00207 0.00951
K5 -0.00030 -0.00037 -0.00201
K6 0.00006 0.00014 -0.00176
K7 0.00016 0.00007 -0.00187
K8 0.00047 -0.00004 -0.00216
K9 0.00042 -0.00001 -0.00263
Se1 0.00171 -0.00051 0.00751
Se2 -0.00531 0.02015 0.06732
Se3 -0.00129 -0.00059 -0.00253
Se4 0.00130 0.00300 -0.00384
Se5 0.00049 0.00051 -0.00439
Se6 0.00029 -0.00283 -0.00368
Ag1 -0.00254 -0.00098 0.00394
Ag2 0.00026 0.00040 0.00023
Ag3 -0.00166 0.00029 -0.00208

O4 moved by -0.00215 -0.00019 -0.01484; energy -79773.877688
O1 -0.00232 -0.00240 0.00287
O2 0.00169 -0.00198 0.00260
O3 0.00002 0.00218 0.00530
O4 -0.04074 0.06714 0.09122
O5 0.01159 -0.00652 0.00910
O6 0.01894 -0.04050 -0.00442
O7 -0.00068 0.00014 -0.00410
O8 0.00240 -0.00305 -0.00333
O9 0.00048 -0.00014 -0.00182
O10 0.00018 -0.00064 -0.00244
O11 0.00286 0.00295 -0.00603
O12 -0.00134 0.00180 -0.00231
O13 0.00002 0.00038 -0.00146
O14 0.00008 -0.00072 -0.00034
O15 -0.00009 -0.00265 -0.00405
O16 0.00023 -0.00058 -0.00247
O17 0.00140 0.00110 -0.00268
O18 -0.00148 0.00148 -0.00330
K1 0.00086 0.00101 -0.00133
K2 0.00146 0.00244 -0.00565
K3 -0.00324 -0.00009 -0.00701
K4 -0.00223 -0.00272 -0.00861
K5 -0.00033 -0.00054 0.00223
K6 -0.00003 0.00011 0.00267
K7 0.00004 -0.00015 0.00195
K8 0.00053 -0.00021 0.00262
K9 -0.00036 -0.00034 0.00235
Se1 -0.00048 0.00097 -0.00625
Se2 0.00750 -0.02166 -0.06780
Se3 -0.00145 0.00285 0.00416
Se4 -0.00015 -0.00216 0.00303
Se5 -0.00066 0.00450 0.00324
Se6 0.00028 -0.00216 0.00448
Ag1 0.00593 -0.00059 -0.00230
Ag2 0.00037 -0.00091 0.00009
Ag3 -0.00122 0.00164 -0.00023

O5 moved by 0.01500 0.00000 0.00000; energy -79773.875939
O1 -0.00010 0.00206 0.00371
O2 0.00565 -0.00027 0.00032
O3 0.00147 0.00065 -0.00156
O4 0.04832 -0.01557 -0.01835
O5 -0.31495 -0.11922 0.04331
O6 0.02450 0.01260 0.01992
O7 0.00015 0.00063 -0.00028
O8 0.00179 -0.00133 -0.00047
O9 0.00078 0.00012 0.00019
O10 0.00001 -0.00009 0.00129
O11 0.00224 0.00249 -0.00451
O12 -0.00204 -0.00006 -0.00110
O13 0.00129 0.00059 0.00008
O14 -0.00099 0.00013 0.00055
O15 -0.00036 -0.00046 -0.00025
O16 0.00071 0.00044 -0.00030
O17 0.00103 0.00064 -0.00027
O18 -0.00103 0.00118 -0.00075
K1 -0.00048 -0.00058 -0.00017
K2 0.00309 -0.00232 0.00033
K3 0.00763 0.00849 -0.00831
K4 0.00143 -0.00044 0.00120
K5 -0.00033 -0.00041 -0.00004
K6 0.00003 0.00014 0.00018
K7 0.00008 -0.00007 0.00018
K8 0.00050 -0.00011 -0.00010
K9 0.00077 0.00073 -0.00151
Se1 -0.00575 0.00227 0.00082
Se2 0.22768 0.11297 -0.05640
Se3 -0.00156 0.00066 0.00065
Se4 0.00061 0.00030 -0.00244
Se5 0.00050 0.00079 -0.00147
Se6 0.00032 -0.00252 0.00072
Ag1 -0.00173 -0.00484 0.02587
Ag2 0.00027 -0.00081 0.00107
Ag3 -0.00149 0.00122 -0.00210

O5 moved by -0.01500 0.00000 0.00000; energy -79773.875845
O1 -0.00275 -0.00162 -0.00175
O2 -0.00577 0.00001 0.00146
O3 -0.00109 -0.00020 -0.00165
O4 -0.05424 0.01854 0.02096
O5 0.33640 0.13128 -0.04974
O6 -0.02581 -0.01438 -0.01964
O7 0.00001 0.00044 -0.00067
O8 0.00229 -0.00158 -0.00076
O9 0.00040 -0.00019 -0.00034
O10 0.00010 -0.00079 0.00157
O11 -0.00108 -0.00297 0.00303
O12 0.00045 0.00122 -0.00161
O13 -0.00268 -0.00166 0.00069
O14 0.00212 -0.00223 0.00138
O15 -0.00014 -0.00141 -0.00085
O16 -0.00033 0.00180 0.00203
O17 0.00034 0.00045 -0.00033
O18 -0.00038 0.00093 -0.00109
K1 0.00041 0.00039 -0.00120
K2 -0.00208 0.00295 -0.00001
K3 -0.00813 -0.00838 0.00670
K4 -0.00164 -0.00048 -0.00109
K5 -0.00031 -0.00049 0.00028
K6 0.00001 0.00011 0.00076
K7 0.00013 -0.00002 -0.00008
K8 0.00050 -0.00014 0.00058
K9 -0.00074 -0.00110 0.00121
Se1 0.00698 -0.00174 0.00033
Se2 -0.24654 -0.12711 0.06081
Se3 -0.00119 0.00162 0.00102
Se4 0.00054 0.00052 0.00165
Se5 -0.00069 0.00425 0.00035
Se6 0.00024 -0.00247 0.00014
Ag1 0.00572 0.00342 -0.02310
Ag2 0.00037 0.00029 -0.00082
Ag3 -0.00139 0.00073 -0.00021

O5 moved by 0.00139 0.01494 -0.00001; energy -79773.877357
O1 0.00036 0.00611 0.00302
O2 0.00411 0.00179 0.00103
O3 0.00174 0.00538 -0.00223
O4 -0.01282 -0.03107 0.00856
O5 -0.15229 -0.11662 0.02388
O6 0.01283 -0.00322 0.01665
O7 0.00004 0.00067 -0.00064
O8 0.00188 -0.00127 -0.00048
O9 0.00076 0.00014 -0.00002
O10 -0.00017 -0.00035 0.00133
O11 0.00105 -0.00078 -0.00267
O12 -0.00246 -0.00015 -0.00175
O13 -0.00037 0.00191 -0.00076
O14 0.00031 0.00190 -0.00053
O15 -0.00032 -0.00081 -0.00086
O16 0.00041 -0.00016 0.00082
O17 0.00072 0.00054 -0.00026
O18 -0.00076 0.00109 -0.00082
K1 -0.00188 0.00282 0.00116
K2 0.00316 -0.00666 0.00001
K3 0.00623 0.00627 -0.00529
K4 0.00092 -0.00067 -0.00109
K5 -0.00034 -0.00038 0.00011
K6 0.00002 0.00008 0.00046
K7 0.00006 -0.00008 0.00038
K8 0.00051 -0.00008 0.00020
K9 0.00066 0.00126 0.00029
Se1 -0.00407 -0.00115 0.00251
Se2 0.14081 0.13525 -0.04923
Se3 -0.00144 0.00059 0.00094
Se4 0.00154 0.00067 -0.00159
Se5 0.00054 0.00110 -0.00023
Se6 0.00034 -0.00271 -0.00001
Ag1 -0.00059 -0.00173 0.00748
Ag2 0.00001 -0.00081 0.00156
Ag3 -0.00148 0.00111 -0.00190

O5 moved by -0.00139 -0.01494 0.00001; energy -79773.877341
O1 -0.00318 -0.00571 -0.00107
O2 -0.00424 -0.00206 0.00077
O3 -0.00130 -0.00495 -0.00093
O4 0.00849 0.03423 -0.00673
O5 0.15737 0.11814 -0.02458
O6 -0.01358 0.00220 -0.01605
O7 0.00011 0.00039 -0.00031
O8 0.00219 -0.00165 -0.00075
O9 0.00042 -0.00020 -0.00013
O10 0.00029 -0.00052 0.00154
O11 0.00016 0.00023 0.00119
O12 0.00088 0.00132 -0.00095
O13 -0.00104 -0.00298 0.00152
O14 0.00083 -0.00396 0.00242
O15 -0.00017 -0.00105 -0.00024
O16 -0.00002 0.00239 0.00092
O17 0.00065 0.00055 -0.00034
O18 -0.00065 0.00101 -0.00101
K1 0.00187 -0.00311 -0.00263
K2 -0.00215 0.00734 0.00033
K3 -0.00684 -0.00642 0.00384
K4 -0.00110 -0.00025 0.00119
K5 -0.00030 -0.00052 0.00013
K6 0.00002 0.00017 0.00047
K7 0.00014 0.00000 -0.00028
K8 0.00050 -0.00017 0.00028
K9 -0.00060 -0.00161 -0.00058
Se1 0.00528 0.00166 -0.00140
Se2 -0.14485 -0.13913 0.04953
Se3 -0.00130 0.00169 0.00072
Se4 -0.00040 0.00013 0.00081
Se5 -0.00070 0.00389 -0.00088
Se6 0.00023 -0.00228 0.00085
Ag1 0.00381 0.00009 -0.00593
Ag2 0.00063 0.00027 -0.00133
Ag3 -0.00140 0.00085 -0.00042

O5 moved by 0.00215 0.00019 0.01484; energy -79773.877466
O1 0.00011 0.00373 0.00186
O2 -0.00008 -0.00138 -0.00032
O3 0.00067 -0.00120 -0.00995
O4 -0.00230 0.00291 -0.00981
O5 -0.00485 0.00021 -0.11658
O6 0.03088 0.02263 -0.01996
O7 0.00097 0.00080 0.00334
O8 0.00136 -0.00059 0.00124
O9 0.00089 0.00003 0.00190
O10 0.00007 0.00040 0.00512
O11 0.00327 0.00023 0.00110
O12 -0.00051 0.00004 0.00075
O13 -0.00166 -0.00089 0.00151
O14 0.00139 -0.00203 0.00218
O15 -0.00028 -0.00006 0.00254
O16 -0.00073 0.00313 0.00610
O17 -0.00041 -0.00007 0.00281
O18 0.00041 0.00055 0.00193
K1 -0.00026 -0.00044 0.00349
K2 0.00022 0.00212 0.00588
K3 -0.00566 -0.00313 0.00669
K4 0.00073 -0.00123 -0.00138
K5 -0.00034 -0.00048 -0.00215
K6 0.00006 0.00002 -0.00186
K7 0.00021 0.00021 -0.00186
K8 0.00052 0.00007 -0.00230
K9 -0.00141 -0.00002 -0.00415
Se1 -0.00096 0.00117 0.00882
Se2 -0.04417 -0.03052 0.07773
Se3 -0.00194 0.00002 -0.00254
Se4 0.00071 0.00218 -0.00598
Se5 -0.00029 0.00200 -0.00404
Se6 0.00013 -0.00360 -0.00532
Ag1 0.02429 0.00224 0.05723
Ag2 0.00052 0.00020 -0.00092
Ag3 -0.00156 0.00072 -0.00313

O5 moved by -0.00215 -0.00019 -0.01484; energy -79773.877482
O1 -0.00291 -0.00327 0.00008
O2 0.00001 0.00112 0.00209
O3 -0.00025 0.00161 0.00673
O4 -0.00206 -0.00012 0.01161
O5 -0.00038 -0.00072 0.11448
O6 -0.03199 -0.02405 0.02050
O7 -0.00082 0.00026 -0.00430
O8 0.00272 -0.00233 -0.00247
O9 0.00030 -0.00009 -0.00206
O10 0.00003 -0.00128 -0.00227
O11 -0.00194 -0.00072 -0.00246
O12 -0.00112 0.00111 -0.00346
O13 0.00024 -0.00018 -0.00072
O14 -0.00025 -0.00003 -0.00027
O15 -0.00021 -0.00180 -0.00364
O16 0.00114 -0.00091 -0.00439
O17 0.00178 0.00115 -0.00343
O18 -0.00182 0.00156 -0.00377
K1 0.00020 0.00019 -0.00490
K2 0.00084 -0.00158 -0.00558
K3 0.00479 0.00289 -0.00788
K4 -0.00089 0.00029 0.00150
K5 -0.00029 -0.00043 0.00239
K6 -0.00003 0.00023 0.00279
K7 0.00000 -0.00029 0.00195
K8 0.00048 -0.00032 0.00279
K9 0.00150 -0.00034 0.00390
Se1 0.00213 -0.00065 -0.00760
Se2 0.04851 0.02888 -0.08004
Se3 -0.00080 0.00226 0.00421
Se4 0.00047 -0.00134 0.00516
Se5 0.00013 0.00299 0.00292
Se6 0.00045 -0.00138 0.00619
Ag1 -0.01869 -0.00323 -0.05209
Ag2 0.00011 -0.00074 0.00121
Ag3 -0.00132 0.00123 0.00082

O6 moved by 0.01500 0.00000 0.00000; energy -79773.877498
O1 -0.00111 0.00144 0.00103
O2 -0.00081 -0.00081 -0.00002
O3 0.00151 0.00057 -0.00555
O4 -0.01392 0.00406 -0.01669
O5 0.02483 0.01152 0.02851
O6 -0.11098 -0.03892 -0.13698
O7 0.00050 0.00062 0.00132
O8 0.00176 -0.00113 0.00018
O9 0.00066 -0.00007 0.00081
O10 0.00014 -0.00011 0.00330
O11 0.00065 -0.00059 0.00028
O12 -0.00024 0.00055 -0.00035
O13 -0.00176 0.00039 0.00175
O14 0.00111 -0.00053 0.00005
O15 -0.00047 0.00024 0.00104
O16 0.00205 0.00156 0.00437
O17 -0.00002 0.00006 0.00093
O18 0.00017 0.00079 0.00071
K1 0.00261 0.00292 0.00237
K2 0.00260 -0.00145 0.00214
K3 -0.00285 0.00134 0.00141
K4 0.00008 -0.00082 -0.00058
K5 -0.00031 -0.00049 -0.00090
K6 0.00004 0.00010 -0.00061
K7 0.00005 0.00003 -0.00079
K8 0.00050 -0.00006 -0.00086
K9 0.00209 0.00077 -0.00170
Se1 0.00009 0.00046 0.00453
Se2 0.09189 0.01875 0.12112
Se3 -0.00162 0.00080 -0.00073
Se4 0.00034 0.00108 -0.00258
Se5 0.00238 0.00092 -0.00209
Se6 0.00038 -0.00312 -0.00301
Ag1 -0.00134 -0.00162 -0.00066
Ag2 0.00048 -0.00011 0.00015
Ag3 -0.00149 0.00084 -0.00193

O6 moved by -0.01500 0.00000 0.00000; energy -79773.877501
O1 -0.00171 -0.00100 0.00091
O2 0.00073 0.00056 0.00181
O3 -0.00111 -0.00017 0.00242
O4 0.00950 -0.00122 0.01843
O5 -0.02548 -0.01035 -0.02748
O6 0.11142 0.03689 0.13465
O7 -0.00035 0.00045 -0.00230
O8 0.00232 -0.00179 -0.00143
O9 0.00052 0.00001 -0.00098
O10 -0.00003 -0.00077 -0.00046
O11 0.00058 0.00008 -0.00174
O12 -0.00139 0.00060 -0.00237
O13 0.00036 -0.00151 -0.00098
O14 0.00000 -0.00158 0.00186
O15 -0.00003 -0.00212 -0.00216
O16 -0.00167 0.00069 -0.00269
O17 0.00140 0.00103 -0.00155
O18 -0.00159 0.00132 -0.00257
K1 -0.00338 -0.00329 -0.00386
K2 -0.00154 0.00203 -0.00184
K3 0.00179 -0.00161 -0.00259
K4 -0.00026 -0.00011 0.00070
K5 -0.00033 -0.00042 0.00115
K6 0.00000 0.00015 0.00156
K7 0.00015 -0.00011 0.00089
K8 0.00051 -0.00019 0.00135
K9 -0.00205 -0.00115 0.00141
Se1 0.00109 0.00006 -0.00343
Se2 -0.09011 -0.02061 -0.11997
Se3 -0.00113 0.00148 0.00242
Se4 0.00082 -0.00026 0.00180
Se5 -0.00256 0.00411 0.00099
Se6 0.00019 -0.00186 0.00391
Ag1 0.00457 -0.00003 0.00237
Ag2 0.00016 -0.00043 0.00014
Ag3 -0.00139 0.00111 -0.00038

O6 moved by 0.00139 0.01494 -0.00001; energy -79773.877744
O1 -0.00086 0.00205 0.00047
O2 0.00065 0.00110 -0.00005
O3 0.00067 0.00135 -0.00466
O4 0.00463 0.00311 0.03826
O5 0.01524 -0.00271 0.02437
O6 -0.04813 -0.07377 -0.10167
O7 0.00020 0.00058 0.00009
O8 0.00195 -0.00107 -0.00015
O9 0.00069 0.00010 0.00025
O10 -0.00016 -0.00049 0.00215
O11 0.00033 -0.00106 0.00066
O12 -0.00159 -0.00003 -0.00144
O13 0.00001 0.00392 0.00168
O14 0.00019 0.00229 0.00268
O15 -0.00024 0.00145 0.00145
O16 0.00018 -0.00040 0.00014
O17 0.00052 0.00028 -0.00043
O18 -0.00046 0.00069 -0.00112
K1 0.00448 0.00419 -0.00024
K2 0.00026 -0.00727 0.00257
K3 0.00044 -0.00254 0.00138
K4 -0.00037 -0.00065 -0.00083
K5 -0.00034 -0.00043 -0.00015
K6 0.00005 0.00039 -0.00008
K7 0.00022 -0.00056 -0.00026
K8 0.00048 -0.00036 -0.00012
K9 0.00029 0.00177 -0.00068
Se1 -0.00065 -0.00016 0.00456
Se2 0.02137 0.06864 0.03895
Se3 -0.00137 0.00062 0.00035
Se4 0.00150 0.00145 -0.00158
Se5 -0.00065 0.00029 -0.00471
Se6 0.00010 -0.00152 0.00045
Ag1 0.00167 -0.00199 -0.00210
Ag2 0.00024 -0.00004 0.00125
Ag3 -0.00148 0.00075 -0.00144

O6 moved by -0.00139 -0.01494 0.00001; energy -79773.877755
O1 -0.00196 -0.00162 0.00146
O2 -0.00074 -0.00133 0.00185
O3 -0.00025 -0.00094 0.00153
O4 -0.00927 -0.00016 -0.03552
O5 -0.01627 0.00318 -0.02404
O6 0.04787 0.07384 0.10192
O7 -0.00005 0.00049 -0.00107
O8 0.00213 -0.00185 -0.00110
O9 0.00049 -0.00016 -0.00042
O10 0.00026 -0.00039 0.00069
O11 0.00090 0.00054 -0.00211
O12 -0.00004 0.00119 -0.00129
O13 -0.00145 -0.00502 -0.00094
O14 0.00098 -0.00440 -0.00080
O15 -0.00025 -0.00334 -0.00259
O16 0.00021 0.00264 0.00160
O17 0.00085 0.00081 -0.00019
O18 -0.00094 0.00142 -0.00073
K1 -0.00472 -0.00434 -0.00114
K2 0.00079 0.00776 -0.00229
K3 -0.00148 0.00231 -0.00259
K4 0.00019 -0.00027 0.00095
K5 -0.00029 -0.00048 0.00040
K6 -0.00002 -0.00014 0.00103
K7 -0.00001 0.00048 0.00036
K8 0.00053 0.00011 0.00062
K9 -0.00021 -0.00212 0.00032
Se1 0.00185 0.00065 -0.00346
Se2 -0.01897 -0.07221 -0.04075
Se3 -0.00137 0.00167 0.00134
Se4 -0.00033 -0.00063 0.00081
Se5 0.00047 0.00472 0.00364
Se6 0.00047 -0.00347 0.00042
Ag1 0.00165 0.00036 0.00387
Ag2 0.00040 -0.00050 -0.00096
Ag3 -0.00140 0.00120 -0.00086

O6 moved by 0.00215 0.00019 0.01484; energy -79773.874974
O1 -0.00142 0.00096 0.00159
O2 -0.00285 -0.00130 -0.00032
O3 0.00049 -0.00050 -0.01076
O4 -0.01193 0.02847 0.00434
O5 0.02291 0.01636 -0.01922
O6 -0.15854 -0.10091 -0.43489
O7 0.00194 0.00096 0.00739
O8 0.00084 0.00018 0.00330
O9 0.00080 -0.00022 0.00386
O10 0.00047 0.00106 0.00952
O11 -0.00067 -0.00230 0.00394
O12 0.00218 0.00060 0.00273
O13 0.00075 0.00279 -0.00183
O14 -0.00104 0.00328 -0.00148
O15 -0.00062 0.00281 0.00514
O16 0.00199 0.00262 0.00762
O17 -0.00034 -0.00037 0.00514
O18 0.00046 0.00067 0.00500
K1 0.00258 -0.00055 0.00788
K2 0.00055 -0.00337 0.01037
K3 -0.00357 0.00169 0.00976
K4 -0.00057 -0.00139 -0.00391
K5 -0.00027 -0.00056 -0.00436
K6 0.00011 -0.00006 -0.00445
K7 0.00016 0.00055 -0.00292
K8 0.00047 0.00028 -0.00511
K9 0.00062 0.00024 0.00147
Se1 0.00271 0.00269 0.00679
Se2 0.14120 0.05525 0.43022
Se3 -0.00220 -0.00061 -0.00617
Se4 -0.00074 0.00225 -0.00853
Se5 0.00109 -0.00614 -0.00239
Se6 0.00047 -0.00469 -0.00943
Ag1 0.00354 -0.00130 -0.00318
Ag2 0.00011 0.00003 -0.00259
Ag3 -0.00163 0.00052 -0.00453

O6 moved by -0.00215 -0.00019 -0.01484; energy -79773.875143
O1 -0.00139 -0.00050 0.00030
O2 0.00272 0.00102 0.00202
O3 -0.00008 0.00091 0.00739
O4 0.00711 -0.02496 -0.00228
O5 -0.02378 -0.01549 0.01870
O6 0.14357 0.08975 0.40197
O7 -0.00178 0.00011 -0.00831
O8 0.00324 -0.00309 -0.00452
O9 0.00039 0.00015 -0.00400
O10 -0.00035 -0.00193 -0.00662
O11 0.00188 0.00178 -0.00538
O12 -0.00375 0.00056 -0.00540
O13 -0.00219 -0.00388 0.00267
O14 0.00221 -0.00535 0.00348
O15 0.00013 -0.00469 -0.00622
O16 -0.00163 -0.00037 -0.00587
O17 0.00170 0.00145 -0.00573
O18 -0.00186 0.00142 -0.00683
K1 -0.00278 0.00036 -0.00926
K2 0.00051 0.00380 -0.00997
K3 0.00254 -0.00198 -0.01094
K4 0.00038 0.00043 0.00398
K5 -0.00036 -0.00034 0.00459
K6 -0.00008 0.00031 0.00537
K7 0.00005 -0.00064 0.00299
K8 0.00054 -0.00053 0.00558
K9 -0.00044 -0.00036 -0.00218
Se1 -0.00152 -0.00213 -0.00543
Se2 -0.12420 -0.04881 -0.39696
Se3 -0.00055 0.00289 0.00780
Se4 0.00187 -0.00143 0.00771
Se5 -0.00129 0.01122 0.00114
Se6 0.00010 -0.00029 0.01025
Ag1 -0.00019 -0.00032 0.00493
Ag2 0.00056 -0.00051 0.00279
Ag3 -0.00125 0.00143 0.00222

O7 moved by 0.01500 0.00000 0.00000; energy -79773.877498
O1 -0.00138 -0.00012 0.00198
O2 0.00053 -0.00015 0.00190
O3 0.00029 0.00053 0.00029
O4 -0.00254 0.00178 0.00177
O5 -0.00056 0.00029 0.00088
O6 0.00019 -0.00044 0.00218
O7 -0.11171 -0.03694 -0.13490
O8 -0.00974 0.00122 -0.01810
O9 0.02545 0.01069 0.02737
O10 0.00138 -0.00006 -0.00259
O11 0.00091 0.00096 -0.00067
O12 -0.00159 -0.00010 -0.00227
O13 -0.00143 -0.00103 0.00165
O14 0.00146 -0.00131 0.00261
O15 0.00162 -0.00050 0.00302
O16 -0.00002 0.00231 0.00249
O17 -0.00039 0.00151 0.00107
O18 -0.00013 0.00160 -0.00182
K1 -0.00004 -0.00009 -0.00175
K2 0.00053 0.00024 -0.00087
K3 -0.00050 -0.00010 -0.00169
K4 0.00007 -0.00082 -0.00060
K5 0.00175 -0.00220 0.00213
K6 0.00337 0.00337 0.00367
K7 0.00218 0.00093 -0.00151
K8 -0.00177 0.00131 0.00225
K9 -0.00001 -0.00011 -0.00099
Se1 0.00035 0.00094 -0.00161
Se2 0.00105 -0.00165 -0.00223
Se3 0.09012 0.02043 0.12032
Se4 0.00008 0.00061 0.00362
Se5 0.00001 0.00187 -0.00406
Se6 0.00276 -0.00410 -0.00114
Ag1 0.00160 -0.00096 0.00010
Ag2 0.00048 -0.00010 0.00015
Ag3 -0.00436 0.00018 -0.00265

O7 moved by -0.01500 0.00000 0.00000; energy -79773.877500
O1 -0.00145 0.00056 -0.00004
O2 -0.00062 -0.00011 -0.00011
O3 0.00013 -0.00012 -0.00348
O4 -0.00198 0.00112 0.00016
O5 -0.00070 0.00038 -0.00091
O6 -0.00065 -0.00062 -0.00144
O7 0.11095 0.03897 0.13700
O8 0.01371 -0.00408 0.01705
O9 -0.02489 -0.01125 -0.02858
O10 -0.00125 -0.00081 0.00538
O11 0.00031 -0.00148 -0.00079
O12 -0.00005 0.00126 -0.00046
O13 0.00000 -0.00006 -0.00084
O14 -0.00030 -0.00078 -0.00067
O15 -0.00210 -0.00137 -0.00405
O16 0.00042 -0.00005 -0.00071
O17 0.00174 -0.00038 -0.00166
O18 -0.00125 0.00054 -0.00001
K1 -0.00008 -0.00003 0.00042
K2 0.00052 0.00031 0.00119
K3 -0.00049 -0.00023 0.00052
K4 -0.00027 -0.00011 0.00068
K5 -0.00239 0.00128 -0.00186
K6 -0.00269 -0.00286 -0.00257
K7 -0.00195 -0.00100 0.00160
K8 0.00285 -0.00163 -0.00175
K9 0.00008 -0.00025 0.00069
Se1 0.00083 -0.00041 0.00277
Se2 0.00154 -0.00097 0.00092
Se3 -0.09206 -0.01891 -0.12111
Se4 0.00109 0.00022 -0.00435
Se5 -0.00018 0.00312 0.00287
Se6 -0.00218 -0.00091 0.00195
Ag1 0.00170 -0.00068 0.00165
Ag2 0.00016 -0.00043 0.00014
Ag3 0.00155 0.00177 0.00038

O7 moved by 0.00139 0.01494 -0.00001; energy -79773.877755
O1 -0.00169 -0.00058 0.00236
O2 -0.00082 -0.00074 0.00082
O3 0.00000 0.00015 -0.00086
O4 -0.00235 0.00183 0.00144
O5 -0.00053 0.00046 0.00033
O6 -0.00010 -0.00049 0.00095
O7 -0.04809 -0.07385 -0.10206
O8 0.00906 0.00013 0.03584
O9 0.01625 -0.00286 0.02397
O10 0.00052 0.00071 -0.00170
O11 0.00116 0.00157 -0.00123
O12 -0.00013 0.00178 -0.00232
O13 -0.00088 -0.00081 0.00028
O14 0.00081 -0.00141 0.00077
O15 -0.00026 -0.00245 -0.00127
O16 0.00020 0.00353 0.00292
O17 0.00142 0.00502 0.00103
O18 -0.00111 0.00441 0.00084
K1 -0.00003 0.00021 -0.00122
K2 0.00050 0.00030 -0.00012
K3 -0.00052 -0.00040 -0.00096
K4 -0.00038 -0.00066 -0.00085
K5 -0.00058 -0.00794 0.00257
K6 0.00470 0.00441 0.00095
K7 0.00035 0.00189 -0.00042
K8 0.00148 -0.00260 0.00225
K9 0.00015 -0.00070 -0.00046
Se1 0.00150 0.00132 -0.00062
Se2 0.00129 -0.00183 -0.00115
Se3 0.01889 0.07205 0.04094
Se4 -0.00067 0.00003 0.00365
Se5 -0.00027 0.00348 -0.00057
Se6 -0.00027 -0.00472 -0.00379
Ag1 0.00161 -0.00105 0.00058
Ag2 0.00024 -0.00004 0.00124
Ag3 -0.00144 -0.00021 -0.00415

O7 moved by -0.00139 -0.01494 0.00001; energy -79773.877744
O1 -0.00112 0.00102 -0.00042
O2 0.00073 0.00048 0.00097
O3 0.00042 0.00025 -0.00232
O4 -0.00217 0.00106 0.00049
O5 -0.00074 0.00021 -0.00035
O6 -0.00035 -0.00057 -0.00021
O7 0.04803 0.07377 0.10157
O8 -0.00487 -0.00311 -0.03790
O9 -0.01531 0.00299 -0.02448
O10 -0.00041 -0.00159 0.00449
O11 0.00006 -0.00208 -0.00022
O12 -0.00150 -0.00065 -0.00043
O13 -0.00054 -0.00028 0.00052
O14 0.00033 -0.00068 0.00117
O15 -0.00023 0.00059 0.00019
O16 0.00019 -0.00126 -0.00112
O17 -0.00004 -0.00392 -0.00159
O18 -0.00032 -0.00228 -0.00263
K1 -0.00010 -0.00033 -0.00012
K2 0.00055 0.00025 0.00044
K3 -0.00047 0.00007 -0.00022
K4 0.00019 -0.00029 0.00093
K5 -0.00005 0.00711 -0.00229
K6 -0.00454 -0.00413 0.00004
K7 -0.00015 -0.00199 0.00058
K8 -0.00042 0.00223 -0.00173
K9 -0.00008 0.00034 0.00016
Se1 -0.00032 -0.00079 0.00177
Se2 0.00130 -0.00079 -0.00016
Se3 -0.02144 -0.06882 -0.03876
Se4 0.00182 0.00083 -0.00437
Se5 0.00010 0.00153 -0.00059
Se6 0.00085 -0.00028 0.00456
Ag1 0.00169 -0.00059 0.00116
Ag2 0.00040 -0.00049 -0.00096
Ag3 -0.00146 0.00216 0.00182

O7 moved by 0.00215 0.00019 0.01484; energy -79773.875140
O1 -0.00267 -0.00183 0.00563
O2 0.00288 -0.00010 0.00492
O3 0.00061 0.00168 0.00644
O4 -0.00346 0.00308 0.00486
O5 -0.00043 0.00015 0.00391
O6 0.00162 -0.00010 0.00819
O7 -0.14387 -0.08977 -0.40213
O8 -0.00734 0.02494 0.00265
O9 0.02371 0.01582 -0.01880
O10 0.00034 -0.00114 -0.00755
O11 0.00060 0.00046 -0.00006
O12 -0.00356 -0.00056 -0.00248
O13 -0.00172 -0.00145 0.00582
O14 0.00173 -0.00141 0.00688
O15 0.00158 0.00056 0.00620
O16 -0.00018 0.00488 0.00654
O17 0.00216 0.00389 -0.00258
O18 -0.00234 0.00536 -0.00344
K1 0.00004 -0.00024 -0.00556
K2 0.00057 0.00017 -0.00430
K3 -0.00053 0.00024 -0.00592
K4 -0.00056 -0.00136 -0.00389
K5 -0.00030 -0.00397 0.01024
K6 0.00275 -0.00029 0.00906
K7 0.00057 0.00014 0.00208
K8 -0.00253 0.00168 0.01059
K9 0.00009 0.00041 -0.00309
Se1 -0.00070 0.00211 -0.00751
Se2 0.00047 -0.00306 -0.00761
Se3 0.12427 0.04862 0.39718
Se4 0.00268 0.00281 0.00561
Se5 0.00010 0.00030 -0.01039
Se6 0.00150 -0.01121 -0.00128
Ag1 0.00146 -0.00127 -0.00250
Ag2 0.00008 -0.00003 -0.00249
Ag3 0.00041 0.00047 -0.00520

O7 moved by -0.00215 -0.00019 -0.01484; energy -79773.874976
O1 -0.00014 0.00227 -0.00370
O2 -0.00303 -0.00016 -0.00319
O3 -0.00020 -0.00129 -0.00969
O4 -0.00106 -0.00019 -0.00295
O5 -0.00084 0.00052 -0.00395
O6 -0.00209 -0.00096 -0.00751
O7 0.15855 0.10092 0.43481
O8 0.01171 -0.02847 -0.00403
O9 -0.02292 -0.01608 0.01914
O10 -0.00023 0.00025 0.01058
O11 0.00062 -0.00099 -0.00135
O12 0.00198 0.00174 -0.00016
O13 0.00031 0.00037 -0.00504
O14 -0.00059 -0.00066 -0.00496
O15 -0.00204 -0.00243 -0.00730
O16 0.00057 -0.00262 -0.00480
O17 -0.00077 -0.00278 0.00192
O18 0.00090 -0.00327 0.00153
K1 -0.00016 0.00012 0.00425
K2 0.00048 0.00039 0.00465
K3 -0.00046 -0.00057 0.00477
K4 0.00038 0.00045 0.00402
K5 -0.00034 0.00320 -0.01008
K6 -0.00264 0.00061 -0.00807
K7 -0.00049 -0.00047 -0.00156
K8 0.00358 -0.00199 -0.01010
K9 -0.00002 -0.00077 0.00283
Se1 0.00192 -0.00159 0.00871
Se2 0.00212 0.00044 0.00636
Se3 -0.14143 -0.05539 -0.43006
Se4 -0.00152 -0.00202 -0.00660
Se5 -0.00027 0.00470 0.00928
Se6 -0.00089 0.00614 0.00224
Ag1 0.00184 -0.00036 0.00425
Ag2 0.00053 -0.00055 0.00287
Ag3 -0.00334 0.00146 0.00290

O8 moved by 0.01500 0.00000 0.00000; energy -79773.877016
O1 0.00148 0.00397 -0.00580
O2 0.00135 0.00020 0.00084
O3 0.00068 0.00049 -0.00436
O4 -0.00199 0.00119 0.00056
O5 -0.00088 0.00020 -0.00067
O6 -0.00051 -0.00059 -0.00082
O7 -0.01159 0.00852 -0.00852
O8 -0.17730 0.13753 0.06167
O9 0.05126 -0.01499 -0.00713
O10 0.00224 -0.00330 0.00415
O11 0.00188 -0.00313 -0.00039
O12 -0.00250 -0.00126 -0.00076
O13 -0.00045 -0.00037 -0.00065
O14 0.00030 -0.00092 -0.00007
O15 -0.00022 -0.00094 -0.00178
O16 0.00021 0.00064 -0.00039
O17 0.00034 0.00003 -0.00087
O18 -0.00029 0.00048 -0.00147
K1 -0.00009 -0.00011 0.00025
K2 0.00060 0.00032 0.00096
K3 -0.00051 -0.00014 0.00039
K4 0.00193 0.00074 0.00271
K5 0.00392 0.00648 -0.00299
K6 -0.00036 0.00104 0.00063
K7 0.00015 -0.00043 0.00119
K8 0.00157 -0.00175 0.00216
K9 0.00001 -0.00018 0.00038
Se1 -0.00190 -0.00297 0.00274
Se2 0.00165 -0.00096 0.00031
Se3 0.11942 -0.13466 -0.03009
Se4 0.00067 0.00215 -0.00299
Se5 -0.00005 0.00287 0.00127
Se6 0.00027 -0.00205 0.00215
Ag1 0.00157 -0.00021 0.00144
Ag2 0.00059 -0.00062 -0.00094
Ag3 0.00656 0.00271 -0.01310

O8 moved by -0.01500 0.00000 0.00000; energy -79773.876944
O1 -0.00425 -0.00350 0.00763
O2 -0.00145 -0.00046 0.00094
O3 -0.00026 -0.00009 0.00111
O4 -0.00253 0.00170 0.00135
O5 -0.00039 0.00047 0.00062
O6 0.00004 -0.00047 0.00152
O7 0.01187 -0.00765 0.00754
O8 0.18353 -0.14866 -0.06544
O9 -0.05132 0.01588 0.00763
O10 -0.00210 0.00238 -0.00126
O11 -0.00063 0.00257 -0.00108
O12 0.00086 0.00241 -0.00196
O13 -0.00097 -0.00071 0.00143
O14 0.00085 -0.00116 0.00198
O15 -0.00028 -0.00091 0.00070
O16 0.00018 0.00159 0.00213
O17 0.00102 0.00105 0.00026
O18 -0.00110 0.00161 -0.00036
K1 -0.00003 -0.00001 -0.00155
K2 0.00045 0.00024 -0.00062
K3 -0.00048 -0.00020 -0.00154
K4 -0.00205 -0.00168 -0.00260
K5 -0.00455 -0.00753 0.00326
K6 0.00040 -0.00080 0.00027
K7 0.00005 0.00034 -0.00108
K8 -0.00045 0.00145 -0.00153
K9 0.00005 -0.00018 -0.00065
Se1 0.00306 0.00348 -0.00155
Se2 0.00095 -0.00166 -0.00158
Se3 -0.12496 0.14439 0.03443
Se4 0.00049 -0.00130 0.00218
Se5 -0.00012 0.00213 -0.00240
Se6 0.00029 -0.00292 -0.00130
Ag1 0.00173 -0.00142 0.00033
Ag2 0.00005 0.00009 0.00123
Ag3 -0.00796 -0.00049 0.00994

O8 moved by 0.00139 0.01494 -0.00001; energy -79773.876275
O1 -0.00261 -0.00147 0.00202
O2 -0.00075 -0.00128 0.00068
O3 0.00002 0.00040 -0.00028
O4 -0.00249 0.00250 0.00256
O5 -0.00053 0.00050 0.00078
O6 0.00007 -0.00018 0.00185
O7 0.00162 0.00268 0.02548
O8 0.13429 -0.28907 -0.08169
O9 -0.01168 -0.03289 0.00358
O10 -0.00285 0.00537 -0.00010
O11 0.00099 0.00261 -0.00016
O12 -0.00081 0.00820 0.00074
O13 -0.00098 -0.00074 0.00156
O14 0.00085 -0.00113 0.00214
O15 -0.00012 -0.00093 0.00109
O16 0.00023 0.00187 0.00168
O17 0.00109 0.00237 -0.00220
O18 -0.00067 0.00263 -0.00187
K1 -0.00005 -0.00017 -0.00155
K2 0.00054 0.00043 -0.00074
K3 -0.00051 -0.00001 -0.00162
K4 -0.00054 0.00138 -0.00072
K5 0.00194 0.00370 -0.00056
K6 -0.00010 -0.00240 -0.00004
K7 0.00032 0.00145 -0.00140
K8 0.00191 0.00232 0.00302
K9 0.00008 -0.00005 -0.00059
Se1 0.00138 0.00068 -0.00073
Se2 0.00143 -0.00267 -0.00208
Se3 -0.14047 0.29866 0.05511
Se4 0.00258 -0.00536 0.00036
Se5 -0.00007 0.00185 -0.00286
Se6 -0.00025 -0.00522 0.00030
Ag1 0.00156 -0.00092 -0.00004
Ag2 -0.00074 -0.00091 0.00154
Ag3 0.01535 0.00578 -0.00524

O8 moved by -0.00139 -0.01494 0.00001; energy -79773.876374
O1 -0.00024 0.00188 -0.00001
O2 0.00062 0.00101 0.00109
O3 0.00039 -0.00001 -0.00290
O4 -0.00203 0.00040 -0.00064
O5 -0.00073 0.00017 -0.00081
O6 -0.00053 -0.00088 -0.00113
O7 -0.00150 -0.00156 -0.02597
O8 -0.11720 0.27265 0.07337
O9 0.01271 0.03218 -0.00378
O10 0.00294 -0.00629 0.00292
O11 0.00026 -0.00311 -0.00133
O12 -0.00084 -0.00711 -0.00351
O13 -0.00044 -0.00034 -0.00076
O14 0.00029 -0.00095 -0.00022
O15 -0.00038 -0.00093 -0.00217
O16 0.00016 0.00038 0.00009
O17 0.00029 -0.00128 0.00162
O18 -0.00074 -0.00052 0.00007
K1 -0.00008 0.00005 0.00023
K2 0.00051 0.00012 0.00107
K3 -0.00048 -0.00033 0.00045
K4 0.00034 -0.00235 0.00074
K5 -0.00301 -0.00539 0.00113
K6 0.00016 0.00268 0.00096
K7 -0.00011 -0.00153 0.00149
K8 -0.00089 -0.00263 -0.00251
K9 -0.00001 -0.00032 0.00031
Se1 -0.00016 -0.00009 0.00188
Se2 0.00116 0.00005 0.00078
Se3 0.12525 -0.28117 -0.04712
Se4 -0.00139 0.00620 -0.00105
Se5 -0.00011 0.00316 0.00172
Se6 0.00081 0.00023 0.00050
Ag1 0.00174 -0.00073 0.00180
Ag2 0.00137 0.00042 -0.00122
Ag3 -0.01812 -0.00409 0.00291

O8 moved by 0.00215 0.00019 0.01484; energy -79773.877692
O1 -0.00366 -0.00299 0.00627
O2 0.00048 -0.00136 0.00184
O3 0.00009 0.00040 0.00227
O4 -0.00262 0.00304 0.00367
O5 -0.00052 0.00044 0.00173
O6 0.00053 -0.00014 0.00398
O7 -0.01911 0.04048 0.00434
O8 0.04068 -0.06731 -0.09096
O9 -0.01166 0.00682 -0.00918
O10 0.00025 -0.00242 -0.00547
O11 0.00154 0.00234 -0.00264
O12 -0.00255 0.00245 -0.00306
O13 -0.00142 -0.00109 0.00277
O14 0.00135 -0.00146 0.00334
O15 -0.00028 0.00077 0.00279
O16 0.00004 0.00284 0.00438
O17 -0.00004 -0.00038 0.00155
O18 -0.00021 0.00074 0.00039
K1 -0.00001 -0.00004 -0.00287
K2 0.00054 0.00036 -0.00194
K3 -0.00052 -0.00009 -0.00296
K4 0.00205 0.00178 0.00871
K5 -0.00125 -0.00261 0.00593
K6 -0.00091 -0.00094 0.00114
K7 0.00049 0.00012 -0.00244
K8 0.00324 -0.00021 0.00666
K9 0.00009 -0.00007 -0.00204
Se1 0.00132 0.00285 -0.00284
Se2 0.00137 -0.00302 -0.00397
Se3 -0.00769 0.02164 0.06803
Se4 0.00165 -0.00028 0.00643
Se5 -0.00008 0.00217 -0.00463
Se6 0.00086 -0.00449 -0.00339
Ag1 0.00143 -0.00149 -0.00005
Ag2 0.00027 0.00037 0.00020
Ag3 -0.00571 0.00077 0.00202

O8 moved by -0.00215 -0.00019 -0.01484; energy -79773.877698
O1 0.00088 0.00345 -0.00438
O2 -0.00062 0.00112 -0.00007
O3 0.00032 0.00001 -0.00551
O4 -0.00190 -0.00018 -0.00179
O5 -0.00074 0.00023 -0.00177
O6 -0.00100 -0.00093 -0.00330
O7 0.01896 -0.03841 -0.00478
O8 -0.03693 0.06492 0.09063
O9 0.01304 -0.00678 0.00880
O10 -0.00012 0.00154 0.00840
O11 -0.00033 -0.00291 0.00123
O12 0.00097 -0.00135 0.00038
O13 0.00001 0.00002 -0.00200
O14 -0.00021 -0.00061 -0.00144
O15 -0.00022 -0.00263 -0.00391
O16 0.00036 -0.00060 -0.00264
O17 0.00142 0.00146 -0.00215
O18 -0.00120 0.00136 -0.00222
K1 -0.00011 -0.00007 0.00157
K2 0.00051 0.00019 0.00229
K3 -0.00047 -0.00025 0.00182
K4 -0.00246 -0.00299 -0.00941
K5 0.00063 0.00173 -0.00575
K6 0.00094 0.00121 -0.00019
K7 -0.00028 -0.00021 0.00254
K8 -0.00192 -0.00020 -0.00578
K9 -0.00003 -0.00030 0.00177
Se1 -0.00011 -0.00235 0.00403
Se2 0.00121 0.00043 0.00271
Se3 0.00534 -0.02046 -0.06718
Se4 -0.00053 0.00117 -0.00732
Se5 -0.00009 0.00284 0.00353
Se6 -0.00029 -0.00050 0.00424
Ag1 0.00187 -0.00013 0.00180
Ag2 0.00038 -0.00093 0.00006
Ag3 0.00274 0.00112 -0.00421

O9 moved by 0.01500 0.00000 0.00000; energy -79773.875847
O1 0.00030 0.00293 -0.00279
O2 -0.00130 -0.00077 0.00114
O3 0.00016 0.00055 -0.00174
O4 -0.00251 0.00157 0.00110
O5 -0.00044 0.00049 0.00025
O6 -0.00016 -0.00044 0.00055
O7 0.02567 0.01440 0.01949
O8 0.05403 -0.01854 -0.02065
O9 -0.33609 -0.13110 0.04970
O10 0.00136 -0.00002 0.00148
O11 0.00193 0.00158 0.00199
O12 0.00489 0.00042 -0.00192
O13 -0.00037 -0.00044 0.00042
O14 0.00025 -0.00092 0.00113
O15 0.00028 -0.00161 -0.00170
O16 0.00008 0.00160 0.00118
O17 0.00265 0.00167 -0.00059
O18 -0.00225 0.00225 -0.00134
K1 -0.00005 -0.00004 -0.00095
K2 0.00051 0.00032 0.00000
K3 -0.00050 -0.00016 -0.00092
K4 0.00146 -0.00045 0.00119
K5 0.00230 -0.00313 0.00029
K6 -0.00047 -0.00031 0.00101
K7 0.00087 0.00088 -0.00131
K8 0.00815 0.00807 -0.00704
K9 0.00001 -0.00021 -0.00001
Se1 0.00064 0.00015 -0.00146
Se2 0.00111 -0.00179 -0.00083
Se3 0.24607 0.12699 -0.06061
Se4 -0.00578 0.00242 -0.00016
Se5 -0.00004 0.00248 -0.00028
Se6 0.00089 -0.00424 -0.00050
Ag1 0.00160 -0.00058 -0.00006
Ag2 0.00027 -0.00082 0.00111
Ag3 -0.00554 -0.00322 0.02284

O9 moved by -0.01500 0.00000 0.00000; energy -79773.875943
O1 -0.00305 -0.00253 0.00475
O2 0.00118 0.00051 0.00064
O3 0.00025 -0.00015 -0.00146
O4 -0.00201 0.00132 0.00081
O5 -0.00082 0.00018 -0.00028
O6 -0.00030 -0.00063 0.00016
O7 -0.02466 -0.01262 -0.02001
O8 -0.04855 0.01555 0.01872
O9 0.31459 0.11965 -0.04346
O10 -0.00122 -0.00090 0.00139
O11 -0.00067 -0.00210 -0.00346
O12 -0.00649 0.00074 -0.00080
O13 -0.00106 -0.00064 0.00037
O14 0.00090 -0.00117 0.00079
O15 -0.00076 -0.00025 0.00063
O16 0.00031 0.00065 0.00058
O17 -0.00131 -0.00059 0.00001
O18 0.00085 -0.00012 -0.00051
K1 -0.00007 -0.00007 -0.00037
K2 0.00054 0.00024 0.00033
K3 -0.00049 -0.00018 -0.00024
K4 -0.00162 -0.00050 -0.00110
K5 -0.00289 0.00216 -0.00005
K6 0.00044 0.00063 -0.00003
K7 -0.00063 -0.00095 0.00141
K8 -0.00763 -0.00877 0.00797
K9 0.00006 -0.00016 -0.00027
Se1 0.00056 0.00038 0.00262
Se2 0.00148 -0.00083 -0.00046
Se3 -0.22741 -0.11318 0.05658
Se4 0.00690 -0.00160 -0.00062
Se5 -0.00012 0.00252 -0.00086
Se6 -0.00030 -0.00078 0.00133
Ag1 0.00170 -0.00106 0.00182
Ag2 0.00037 0.00028 -0.00077
Ag3 0.00197 0.00495 -0.02615

O9 moved by 0.00139 0.01494 -0.00001; energy -79773.877344
O1 -0.00095 -0.00027 -0.00095
O2 -0.00173 -0.00087 0.00048
O3 -0.00002 0.00028 -0.00170
O4 -0.00241 0.00163 0.00109
O5 -0.00046 0.00051 0.00004
O6 -0.00027 -0.00039 0.00019
O7 0.01346 -0.00218 0.01594
O8 -0.00866 -0.03428 0.00706
O9 -0.15752 -0.11804 0.02451
O10 0.00156 0.00471 0.00076
O11 0.00237 0.00566 0.00131
O12 0.00336 0.00250 -0.00124
O13 -0.00067 -0.00055 0.00043
O14 0.00052 -0.00100 0.00106
O15 -0.00003 -0.00220 -0.00059
O16 0.00012 0.00124 0.00057
O17 0.00102 0.00298 -0.00143
O18 -0.00096 0.00398 -0.00238
K1 -0.00006 -0.00010 -0.00067
K2 0.00051 0.00035 0.00015
K3 -0.00049 -0.00012 -0.00063
K4 0.00091 -0.00068 -0.00108
K5 0.00235 -0.00750 -0.00005
K6 -0.00190 0.00315 0.00241
K7 0.00074 0.00139 0.00048
K8 0.00684 0.00611 -0.00417
K9 -0.00001 -0.00023 0.00019
Se1 0.00158 0.00056 -0.00063
Se2 0.00122 -0.00186 -0.00053
Se3 0.14479 0.13918 -0.04942
Se4 -0.00410 -0.00099 0.00157
Se5 -0.00003 0.00229 -0.00100
Se6 0.00091 -0.00389 0.00073
Ag1 0.00161 -0.00069 0.00014
Ag2 0.00002 -0.00081 0.00161
Ag3 -0.00361 0.00009 0.00571

O9 moved by -0.00139 -0.01494 0.00001; energy -79773.877351
O1 -0.00185 0.00074 0.00291
O2 0.00160 0.00061 0.00128
O3 0.00044 0.00012 -0.00150
O4 -0.00211 0.00126 0.00082
O5 -0.00080 0.00017 -0.00007
O6 -0.00020 -0.00067 0.00052
O7 -0.01302 0.00321 -0.01679
O8 0.01254 0.03109 -0.00820
O9 0.15233 0.11711 -0.02399
O10 -0.00148 -0.00561 0.00206
O11 -0.00114 -0.00615 -0.00278
O12 -0.00495 -0.00133 -0.00150
O13 -0.00075 -0.00053 0.00035
O14 0.00062 -0.00108 0.00086
O15 -0.00046 0.00034 -0.00050
O16 0.00027 0.00100 0.00119
O17 0.00035 -0.00191 0.00085
O18 -0.00044 -0.00190 0.00058
K1 -0.00006 -0.00001 -0.00065
K2 0.00055 0.00021 0.00018
K3 -0.00050 -0.00022 -0.00054
K4 -0.00110 -0.00027 0.00118
K5 -0.00295 0.00646 0.00028
K6 0.00182 -0.00273 -0.00133
K7 -0.00052 -0.00149 -0.00038
K8 -0.00621 -0.00655 0.00494
K9 0.00007 -0.00014 -0.00047
Se1 -0.00038 -0.00001 0.00179
Se2 0.00137 -0.00076 -0.00075
Se3 -0.14088 -0.13563 0.04949
Se4 0.00524 0.00183 -0.00230
Se5 -0.00014 0.00272 -0.00013
Se6 -0.00034 -0.00109 0.00008
Ag1 0.00169 -0.00095 0.00162
Ag2 0.00062 0.00027 -0.00126
Ag3 0.00080 0.00188 -0.00782

O9 moved by 0.00215 0.00019 0.01484; energy -79773.877480
O1 0.00116 0.00067 0.00273
O2 0.00025 -0.00065 0.00298
O3 0.00023 0.00103 0.00210
O4 -0.00294 0.00231 0.00281
O5 -0.00034 0.00039 0.00197
O6 0.00066 -0.00026 0.00419
O7 0.03182 0.02408 -0.02062
O8 0.00181 0.00010 -0.01125
O9 0.00043 0.00103 -0.11464
O10 0.00052 -0.00184 -0.00689
O11 0.00211 0.00322 0.00015
O12 -0.00087 -0.00067 -0.00255
O13 -0.00181 -0.00115 0.00352
O14 0.00169 -0.00155 0.00382
O15 -0.00119 0.00110 0.00472
O16 0.00016 0.00199 0.00397
O17 -0.00026 0.00018 0.00081
O18 0.00012 0.00004 0.00031
K1 -0.00002 -0.00017 -0.00299
K2 0.00050 0.00025 -0.00211
K3 -0.00047 0.00003 -0.00313
K4 0.00071 -0.00122 -0.00140
K5 -0.00063 0.00140 0.00586
K6 -0.00023 -0.00015 0.00468
K7 -0.00137 0.00011 -0.00400
K8 -0.00478 -0.00317 0.00754
K9 0.00014 0.00007 -0.00205
Se1 0.00071 0.00203 -0.00497
Se2 0.00073 -0.00243 -0.00402
Se3 -0.04864 -0.02913 0.08026
Se4 -0.00095 0.00133 0.00777
Se5 -0.00025 0.00139 -0.00633
Se6 0.00007 -0.00298 -0.00306
Ag1 0.00153 -0.00107 -0.00109
Ag2 0.00053 0.00020 -0.00092
Ag3 0.01888 0.00347 0.05183

O9 moved by -0.00215 -0.00019 -0.01484; energy -79773.877467
O1 -0.00408 -0.00026 -0.00088
O2 -0.00035 0.00040 -0.00121
O3 0.00019 -0.00063 -0.00529
O4 -0.00158 0.00058 -0.00090
O5 -0.00093 0.00028 -0.00200
O6 -0.00113 -0.00080 -0.00347
O7 -0.03102 -0.02265 0.01985
O8 0.00211 -0.00291 0.01013
O9 0.00470 0.00009 0.11655
O10 -0.00041 0.00096 0.00977
O11 -0.00090 -0.00376 -0.00161
O12 -0.00078 0.00183 -0.00015
O13 0.00038 0.00007 -0.00272
O14 -0.00054 -0.00054 -0.00189
O15 0.00068 -0.00294 -0.00577
O16 0.00023 0.00025 -0.00221
O17 0.00163 0.00090 -0.00142
O18 -0.00152 0.00204 -0.00214
K1 -0.00011 0.00005 0.00166
K2 0.00055 0.00031 0.00244
K3 -0.00052 -0.00037 0.00196
K4 -0.00091 0.00029 0.00148
K5 -0.00002 -0.00229 -0.00560
K6 0.00021 0.00052 -0.00366
K7 0.00154 -0.00020 0.00406
K8 0.00567 0.00282 -0.00703
K9 -0.00007 -0.00043 0.00176
Se1 0.00046 -0.00152 0.00616
Se2 0.00187 -0.00019 0.00273
Se3 0.04416 0.03044 -0.07757
Se4 0.00213 -0.00050 -0.00861
Se5 0.00007 0.00360 0.00517
Se6 0.00049 -0.00199 0.00389
Ag1 0.00177 -0.00056 0.00285
Ag2 0.00011 -0.00073 0.00120
Ag3 -0.02407 -0.00217 -0.05753

O10 moved by 0.01500 0.00000 0.00000; energy -79773.877853
O1 -0.00166 0.00116 0.00074
O2 0.00060 -0.00013 0.00075
O3 0.00036 0.00018 -0.00158
O4 -0.00179 0.00121 0.00078
O5 -0.00068 0.00011 0.00002
O6 -0.00015 -0.00075 0.00078
O7 0.00138 0.00086 -0.00038
O8 0.00423 -0.00457 -0.00073
O9 0.00185 0.00137 0.00017
O10 -0.06428 -0.01801 -0.03501
O11 -0.00468 -0.00250 -0.01820
O12 0.00974 0.01708 0.03580
O13 -0.00067 -0.00054 0.00042
O14 0.00054 -0.00103 0.00100
O15 -0.00019 -0.00079 -0.00077
O16 0.00053 0.00127 0.00117
O17 0.00184 0.00062 -0.00095
O18 -0.00002 0.00070 0.00099
K1 -0.00007 -0.00004 -0.00073
K2 0.00056 0.00019 0.00006
K3 -0.00052 -0.00018 -0.00062
K4 -0.00068 0.00005 -0.00004
K5 0.00524 0.00209 0.00284
K6 0.00112 0.00154 -0.00142
K7 0.00006 -0.00010 -0.00009
K8 0.00163 -0.00060 -0.00021
K9 0.00010 -0.00020 -0.00023
Se1 -0.00045 0.00053 0.00078
Se2 0.00148 -0.00040 -0.00082
Se3 -0.00412 0.00184 -0.00007
Se4 0.05155 0.00278 0.01497
Se5 -0.00009 0.00255 -0.00049
Se6 -0.00152 -0.00253 -0.00022
Ag1 0.00129 -0.00152 0.00201
Ag2 -0.00195 -0.00299 0.00010
Ag3 -0.00056 0.00072 -0.00080

O10 moved by -0.01500 0.00000 0.00000; energy -79773.877856
O1 -0.00115 -0.00073 0.00120
O2 -0.00073 -0.00012 0.00102
O3 0.00005 0.00024 -0.00160
O4 -0.00275 0.00168 0.00116
O5 -0.00059 0.00056 -0.00004
O6 -0.00031 -0.00031 -0.00003
O7 -0.00125 0.00016 -0.00058
O8 -0.00011 0.00165 -0.00055
O9 -0.00072 -0.00145 -0.00036
O10 0.06351 0.01596 0.03562
O11 0.00566 0.00184 0.01676
O12 -0.01169 -0.01607 -0.03949
O13 -0.00076 -0.00055 0.00039
O14 0.00061 -0.00105 0.00094
O15 -0.00031 -0.00106 -0.00029
O16 -0.00014 0.00099 0.00064
O17 -0.00047 0.00045 0.00040
O18 -0.00137 0.00140 -0.00276
K1 -0.00006 -0.00008 -0.00061
K2 0.00049 0.00037 0.00026
K3 -0.00047 -0.00015 -0.00057
K4 0.00050 -0.00097 0.00017
K5 -0.00514 -0.00283 -0.00241
K6 -0.00104 -0.00121 0.00225
K7 0.00015 0.00001 0.00016
K8 -0.00062 0.00028 0.00065
K9 -0.00003 -0.00017 -0.00007
Se1 0.00166 -0.00003 0.00037
Se2 0.00111 -0.00224 -0.00050
Se3 0.00144 0.00052 0.00175
Se4 -0.04975 -0.00078 -0.01262
Se5 -0.00008 0.00245 -0.00068
Se6 0.00209 -0.00245 0.00098
Ag1 0.00200 -0.00009 -0.00029
Ag2 0.00261 0.00247 0.00020
Ag3 -0.00232 0.00128 -0.00146

O10 moved by 0.00139 0.01494 -0.00001; energy -79773.877565
O1 -0.00121 0.00136 0.00172
O2 0.00014 0.00071 0.00164
O3 0.00019 0.00148 0.00055
O4 -0.00195 0.00161 0.00111
O5 -0.00029 0.00036 0.00078
O6 0.00010 -0.00063 0.00186
O7 0.00058 0.00169 -0.00123
O8 -0.00061 0.00437 -0.00229
O9 0.00119 0.00523 -0.00159
O10 -0.02284 -0.10062 -0.11765
O11 -0.00049 -0.02474 -0.03175
O12 0.00970 -0.01380 -0.00632
O13 -0.00100 -0.00077 0.00136
O14 0.00093 -0.00124 0.00199
O15 -0.00006 0.00093 0.00079
O16 0.00023 0.00181 0.00309
O17 -0.00010 -0.00095 0.00175
O18 0.00032 -0.00059 0.00154
K1 -0.00002 0.00011 -0.00175
K2 0.00053 0.00014 -0.00075
K3 -0.00049 -0.00030 -0.00164
K4 -0.00012 -0.00037 0.00091
K5 0.00274 0.00249 0.00172
K6 0.00174 0.00981 -0.01081
K7 0.00026 -0.00056 -0.00054
K8 -0.00036 0.00327 0.00261
K9 0.00007 -0.00017 -0.00118
Se1 0.00040 -0.00217 -0.00076
Se2 0.00093 -0.00098 -0.00179
Se3 -0.00072 -0.00257 0.00132
Se4 0.01135 0.12056 0.15724
Se5 -0.00007 0.00263 -0.00184
Se6 0.00003 -0.00198 -0.00180
Ag1 0.00173 -0.00151 0.00089
Ag2 -0.00049 -0.00131 -0.00055
Ag3 -0.00235 -0.00335 0.00136

O10 moved by -0.00139 -0.01494 0.00001; energy -79773.877586
O1 -0.00161 -0.00094 0.00021
O2 -0.00026 -0.00097 0.00011
O3 0.00023 -0.00109 -0.00376
O4 -0.00259 0.00129 0.00083
O5 -0.00098 0.00030 -0.00081
O6 -0.00056 -0.00043 -0.00112
O7 -0.00042 -0.00061 0.00029
O8 0.00465 -0.00724 0.00104
O9 0.00007 -0.00526 0.00142
O10 0.02284 0.09824 0.12166
O11 0.00186 0.02432 0.03036
O12 -0.01112 0.01506 0.00386
O13 -0.00042 -0.00031 -0.00055
O14 0.00022 -0.00084 -0.00005
O15 -0.00044 -0.00277 -0.00184
O16 0.00016 0.00044 -0.00131
O17 0.00145 0.00203 -0.00233
O18 -0.00170 0.00267 -0.00334
K1 -0.00010 -0.00023 0.00042
K2 0.00052 0.00042 0.00107
K3 -0.00050 -0.00004 0.00046
K4 -0.00006 -0.00053 -0.00079
K5 -0.00334 -0.00339 -0.00144
K6 -0.00177 -0.00975 0.01223
K7 -0.00005 0.00048 0.00061
K8 0.00131 -0.00323 -0.00183
K9 -0.00001 -0.00020 0.00088
Se1 0.00079 0.00271 0.00196
Se2 0.00166 -0.00165 0.00048
Se3 -0.00209 0.00481 0.00035
Se4 -0.01028 -0.11852 -0.16042
Se5 -0.00010 0.00237 0.00068
Se6 0.00054 -0.00301 0.00261
Ag1 0.00157 -0.00010 0.00083
Ag2 0.00109 0.00072 0.00084
Ag3 -0.00054 0.00523 -0.00360

O10 moved by 0.00215 0.00019 0.01484; energy -79773.874764
O1 -0.00200 -0.00141 0.00215
O2 -0.00016 0.00096 0.00183
O3 0.00024 0.00234 0.00457
O4 -0.00489 0.00295 0.00518
O5 -0.00077 0.00022 0.00370
O6 0.00164 -0.00001 0.00820
O7 -0.00367 -0.00211 -0.00896
O8 0.00499 -0.00359 -0.00794
O9 0.00081 -0.00042 -0.00839
O10 -0.04266 -0.11322 -0.46844
O11 -0.01056 -0.01734 0.02867
O12 0.03069 0.00319 0.01219
O13 -0.00254 -0.00184 0.00531
O14 0.00252 -0.00206 0.00583
O15 -0.00060 0.00071 0.00771
O16 0.00043 0.00387 0.00960
O17 -0.00235 -0.00008 0.00511
O18 0.00410 0.00009 0.00695
K1 0.00003 -0.00012 -0.00524
K2 0.00053 0.00033 -0.00363
K3 -0.00051 0.00014 -0.00556
K4 0.00033 0.00214 0.00173
K5 0.00281 -0.00128 0.00911
K6 -0.00138 -0.00797 0.01389
K7 0.00005 -0.00056 -0.00184
K8 -0.00013 0.00142 0.00467
K9 0.00025 -0.00025 -0.00424
Se1 0.00086 -0.00258 -0.00432
Se2 0.00034 -0.00418 -0.00762
Se3 -0.00182 0.00640 0.01165
Se4 0.02595 0.13320 0.39562
Se5 -0.00005 0.00181 -0.00974
Se6 -0.00120 -0.00137 -0.00911
Ag1 0.00157 0.00113 -0.00522
Ag2 -0.00151 -0.00538 -0.00041
Ag3 -0.00132 0.00482 0.00701

O10 moved by -0.00215 -0.00019 -0.01484; energy -79773.874528
O1 -0.00083 0.00183 -0.00020
O2 0.00005 -0.00124 -0.00007
O3 0.00017 -0.00197 -0.00781
O4 0.00039 -0.00007 -0.00329
O5 -0.00049 0.00046 -0.00375
O6 -0.00212 -0.00106 -0.00753
O7 0.00384 0.00319 0.00796
O8 -0.00091 0.00066 0.00672
O9 0.00034 0.00036 0.00823
O10 0.04610 0.12645 0.50978
O11 0.01219 0.01706 -0.03135
O12 -0.03307 -0.00237 -0.01551
O13 0.00112 0.00076 -0.00454
O14 -0.00138 -0.00002 -0.00392
O15 0.00011 -0.00259 -0.00881
O16 -0.00003 -0.00164 -0.00787
O17 0.00372 0.00118 -0.00573
O18 -0.00550 0.00202 -0.00875
K1 -0.00015 0.00000 0.00394
K2 0.00052 0.00023 0.00398
K3 -0.00048 -0.00048 0.00442
K4 -0.00052 -0.00309 -0.00167
K5 -0.00341 0.00042 -0.00886
K6 0.00124 0.00751 -0.01214
K7 0.00015 0.00048 0.00195
K8 0.00108 -0.00134 -0.00393
K9 -0.00018 -0.00012 0.00397
Se1 0.00035 0.00316 0.00552
Se2 0.00226 0.00159 0.00638
Se3 -0.00090 -0.00412 -0.00995
Se4 -0.02761 -0.14619 -0.43414
Se5 -0.00012 0.00320 0.00864
Se6 0.00177 -0.00362 0.01000
Ag1 0.00176 -0.00276 0.00706
Ag2 0.00215 0.00495 0.00074
Ag3 -0.00155 -0.00282 -0.00943

O11 moved by 0.01500 0.00000 0.00000; energy -79773.877412
O1 -0.00273 -0.00083 0.00221
O2 -0.00246 -0.00125 -0.00041
O3 -0.00006 0.00043 -0.00216
O4 0.00059 -0.00002 -0.00174
O5 0.00101 0.00062 0.00235
O6 -0.00020 -0.00082 -0.00095
O7 0.00038 0.00106 -0.00053
O8 0.00330 -0.00120 0.00016
O9 0.00186 0.00159 0.00124
O10 -0.00506 -0.00117 -0.00932
O11 -0.12323 -0.11311 0.06139
O12 0.03654 0.02356 -0.00419
O13 -0.00049 -0.00037 -0.00028
O14 0.00035 -0.00093 0.00031
O15 -0.00022 -0.00121 -0.00160
O16 0.00016 0.00078 -0.00014
O17 0.00104 0.00060 -0.00081
O18 -0.00122 0.00114 -0.00171
K1 -0.00003 -0.00006 -0.00008
K2 0.00039 0.00017 0.00090
K3 -0.00035 -0.00020 0.00012
K4 0.00177 0.00250 -0.00227
K5 -0.00210 0.00061 -0.00244
K6 -0.00011 -0.00040 0.00123
K7 0.00009 -0.00003 0.00039
K8 0.00054 0.00047 0.00073
K9 -0.00002 -0.00019 0.00037
Se1 0.00286 -0.00068 0.00096
Se2 -0.00128 0.00065 0.00149
Se3 -0.00159 -0.00081 0.00022
Se4 0.08737 0.09232 -0.05386
Se5 -0.00011 0.00263 0.00066
Se6 0.00047 -0.00249 0.00153
Ag1 0.00693 -0.00121 0.01569
Ag2 -0.00443 0.00036 -0.00376
Ag3 0.00006 -0.00257 -0.00568

O11 moved by -0.01500 0.00000 0.00000; energy -79773.877388
O1 -0.00007 0.00123 -0.00024
O2 0.00227 0.00097 0.00212
O3 0.00046 -0.00001 -0.00104
O4 -0.00513 0.00289 0.00363
O5 -0.00232 0.00003 -0.00242
O6 -0.00027 -0.00024 0.00163
O7 -0.00022 0.00001 -0.00040
O8 0.00079 -0.00170 -0.00136
O9 -0.00074 -0.00169 -0.00139
O10 0.00528 0.00023 0.01215
O11 0.12572 0.11760 -0.06612
O12 -0.03904 -0.02341 0.00192
O13 -0.00092 -0.00071 0.00105
O14 0.00079 -0.00115 0.00160
O15 -0.00028 -0.00066 0.00050
O16 0.00023 0.00146 0.00188
O17 0.00034 0.00048 0.00021
O18 -0.00019 0.00097 -0.00012
K1 -0.00010 -0.00005 -0.00122
K2 0.00065 0.00038 -0.00055
K3 -0.00064 -0.00014 -0.00127
K4 -0.00155 -0.00324 0.00226
K5 0.00147 -0.00151 0.00263
K6 0.00014 0.00064 -0.00028
K7 0.00012 -0.00005 -0.00030
K8 0.00045 -0.00071 -0.00024
K9 0.00008 -0.00018 -0.00064
Se1 -0.00157 0.00118 0.00023
Se2 0.00386 -0.00326 -0.00276
Se3 -0.00110 0.00308 0.00140
Se4 -0.08746 -0.09576 0.05598
Se5 -0.00007 0.00237 -0.00177
Se6 0.00011 -0.00250 -0.00068
Ag1 -0.00321 -0.00035 -0.01383
Ag2 0.00500 -0.00075 0.00415
Ag3 -0.00286 0.00452 0.00332

O11 moved by 0.00139 0.01494 -0.00001; energy -79773.876539
O1 -0.00259 0.01928 -0.00724
O2 0.00423 0.00175 0.00293
O3 0.00113 0.00129 -0.00346
O4 0.00171 -0.00071 -0.00304
O5 0.00224 -0.00041 0.00032
O6 -0.00056 -0.00132 -0.00175
O7 0.00132 0.00230 0.00007
O8 -0.00069 0.00170 0.00248
O9 0.00257 0.00587 0.00327
O10 -0.00250 -0.02451 -0.01614
O11 -0.12089 -0.22671 0.11419
O12 0.02573 -0.01642 0.00707
O13 -0.00024 -0.00019 -0.00097
O14 0.00008 -0.00078 -0.00036
O15 -0.00019 -0.00155 -0.00264
O16 0.00019 0.00033 -0.00153
O17 0.00138 0.00082 -0.00198
O18 -0.00163 0.00138 -0.00285
K1 -0.00006 0.00009 0.00060
K2 0.00065 -0.00017 0.00115
K3 -0.00044 -0.00039 0.00098
K4 0.00280 0.00098 -0.00215
K5 -0.00150 0.00192 -0.00035
K6 -0.00021 -0.00154 0.00273
K7 0.00008 0.00006 0.00075
K8 0.00060 0.00160 0.00070
K9 -0.00002 -0.00018 0.00102
Se1 -0.00650 -0.00372 0.00248
Se2 0.00056 0.00314 0.00217
Se3 -0.00228 -0.00545 0.00045
Se4 0.09996 0.24705 -0.10604
Se5 -0.00011 0.00271 0.00189
Se6 0.00049 -0.00266 0.00320
Ag1 -0.00061 -0.00289 0.00740
Ag2 -0.00394 -0.00271 -0.00405
Ag3 -0.00073 0.00003 -0.00130

O11 moved by -0.00139 -0.01494 0.00001; energy -79773.876483
O1 -0.00033 -0.01858 0.00891
O2 -0.00434 -0.00198 -0.00117
O3 -0.00071 -0.00089 0.00020
O4 -0.00627 0.00358 0.00497
O5 -0.00350 0.00104 -0.00031
O6 0.00010 0.00027 0.00249
O7 -0.00116 -0.00123 -0.00098
O8 0.00474 -0.00460 -0.00369
O9 -0.00133 -0.00591 -0.00333
O10 0.00276 0.02426 0.01924
O11 0.13225 0.23767 -0.12692
O12 -0.02769 0.01801 -0.01002
O13 -0.00119 -0.00090 0.00177
O14 0.00107 -0.00130 0.00230
O15 -0.00031 -0.00030 0.00158
O16 0.00020 0.00192 0.00331
O17 -0.00002 0.00026 0.00140
O18 0.00023 0.00072 0.00105
K1 -0.00006 -0.00021 -0.00193
K2 0.00041 0.00074 -0.00082
K3 -0.00055 0.00006 -0.00216
K4 -0.00279 -0.00177 0.00223
K5 0.00089 -0.00281 0.00061
K6 0.00024 0.00179 -0.00185
K7 0.00013 -0.00014 -0.00069
K8 0.00040 -0.00185 -0.00025
K9 0.00009 -0.00019 -0.00132
Se1 0.00766 0.00421 -0.00122
Se2 0.00200 -0.00582 -0.00350
Se3 -0.00050 0.00773 0.00120
Se4 -0.10902 -0.26024 0.11606
Se5 -0.00006 0.00228 -0.00306
Se6 0.00008 -0.00233 -0.00240
Ag1 0.00409 0.00159 -0.00536
Ag2 0.00472 0.00211 0.00434
Ag3 -0.00225 0.00278 -0.00068

O11 moved by 0.00215 0.00019 0.01484; energy -79773.877077
O1 -0.00045 -0.00778 -0.00351
O2 -0.00256 0.00101 -0.00084
O3 -0.00004 0.00101 -0.00051
O4 -0.00841 0.00283 0.00675
O5 -0.00405 -0.00117 0.00262
O6 0.00077 0.00070 0.00464
O7 0.00018 0.00012 0.00015
O8 0.00253 -0.00084 -0.00246
O9 0.00350 0.00205 0.00061
O10 -0.01841 -0.03055 0.03332
O11 0.04642 0.09557 -0.17608
O12 -0.01291 0.00781 -0.01570
O13 -0.00167 -0.00126 0.00319
O14 0.00157 -0.00159 0.00369
O15 -0.00040 0.00036 0.00384
O16 0.00013 0.00277 0.00560
O17 -0.00056 -0.00004 0.00308
O18 0.00069 0.00057 0.00244
K1 -0.00002 -0.00051 -0.00324
K2 0.00047 0.00091 -0.00136
K3 -0.00045 0.00050 -0.00361
K4 -0.00143 -0.00063 0.00617
K5 -0.00226 -0.00100 -0.00246
K6 0.00031 0.00131 -0.00221
K7 0.00013 -0.00009 -0.00181
K8 0.00074 -0.00189 -0.00268
K9 0.00011 -0.00014 -0.00255
Se1 0.00405 -0.00223 0.00083
Se2 0.00007 -0.00821 -0.00579
Se3 -0.00405 0.00149 0.00237
Se4 -0.02739 -0.07100 0.09516
Se5 -0.00006 0.00191 -0.00571
Se6 0.00023 -0.00256 -0.00518
Ag1 0.02415 0.00575 0.04951
Ag2 0.00235 0.00134 0.00421
Ag3 -0.00324 0.00344 0.00754

O11 moved by -0.00215 -0.00019 -0.01484; energy -79773.877080
O1 -0.00242 0.00825 0.00554
O2 0.00247 -0.00127 0.00262
O3 0.00046 -0.00064 -0.00271
O4 0.00394 0.00008 -0.00491
O5 0.00286 0.00192 -0.00274
O6 -0.00123 -0.00177 -0.00394
O7 -0.00004 0.00093 -0.00113
O8 0.00156 -0.00208 0.00123
O9 -0.00232 -0.00213 -0.00078
O10 0.01773 0.02874 -0.02894
O11 -0.04119 -0.09327 0.17724
O12 0.01143 -0.00660 0.01295
O13 0.00025 0.00018 -0.00240
O14 -0.00043 -0.00049 -0.00177
O15 -0.00010 -0.00222 -0.00493
O16 0.00026 -0.00053 -0.00385
O17 0.00192 0.00112 -0.00367
O18 -0.00209 0.00153 -0.00426
K1 -0.00010 0.00039 0.00192
K2 0.00058 -0.00035 0.00169
K3 -0.00053 -0.00084 0.00244
K4 0.00120 -0.00031 -0.00608
K5 0.00160 0.00008 0.00271
K6 -0.00027 -0.00105 0.00315
K7 0.00008 0.00001 0.00190
K8 0.00026 0.00162 0.00316
K9 -0.00004 -0.00023 0.00227
Se1 -0.00285 0.00283 0.00032
Se2 0.00255 0.00562 0.00453
Se3 0.00132 0.00080 -0.00068
Se4 0.02655 0.06922 -0.09546
Se5 -0.00011 0.00309 0.00459
Se6 0.00034 -0.00243 0.00602
Ag1 -0.02218 -0.00705 -0.05211
Ag2 -0.00175 -0.00186 -0.00395
Ag3 0.00032 -0.00133 -0.00993

O12 moved by 0.01500 0.00000 0.00000; energy -79773.875580
O1 -0.00375 0.00473 -0.00133
O2 -0.00179 -0.00324 -0.00101
O3 0.00087 0.00036 -0.00181
O4 -0.00086 0.00062 0.00131
O5 -0.00187 -0.00122 0.00050
O6 0.00034 -0.00136 0.00328
O7 -0.00069 0.00129 -0.00317
O8 0.00038 -0.00133 -0.00217
O9 0.00629 0.00362 -0.00099
O10 0.01096 0.00905 0.03241
O11 0.03898 0.02323 -0.01898
O12 -0.37133 0.03278 -0.09321
O13 -0.00103 -0.00077 0.00130
O14 0.00091 -0.00119 0.00185
O15 -0.00034 -0.00051 0.00113
O16 0.00031 0.00162 0.00256
O17 -0.00017 0.00049 0.00038
O18 0.00075 0.00090 0.00044
K1 -0.00009 -0.00016 -0.00138
K2 0.00067 0.00001 -0.00069
K3 -0.00061 -0.00004 -0.00120
K4 0.00032 -0.00545 0.00307
K5 -0.00059 -0.00130 -0.00082
K6 0.00090 0.00204 -0.00192
K7 0.00006 -0.00012 -0.00033
K8 0.00100 -0.00203 -0.00153
K9 0.00012 -0.00014 -0.00098
Se1 -0.00345 -0.00024 0.00091
Se2 0.00222 0.00200 -0.00228
Se3 -0.00351 -0.00138 0.00332
Se4 0.29360 -0.08762 0.05046
Se5 -0.00007 0.00227 -0.00236
Se6 -0.00022 -0.00234 -0.00114
Ag1 0.00146 -0.00202 0.00659
Ag2 0.03103 0.03075 0.02850
Ag3 -0.00077 -0.00330 -0.00069

O12 moved by -0.01500 0.00000 0.00000; energy -79773.875746
O1 0.00090 -0.00426 0.00325
O2 0.00164 0.00279 0.00259
O3 -0.00047 0.00006 -0.00139
O4 -0.00365 0.00225 0.00058
O5 0.00062 0.00190 -0.00052
O6 -0.00081 0.00030 -0.00256
O7 0.00085 -0.00023 0.00222
O8 0.00374 -0.00167 0.00091
O9 -0.00509 -0.00367 0.00084
O10 -0.01046 -0.00990 -0.02867
O11 -0.03660 -0.02335 0.01715
O12 0.34121 -0.02452 0.08498
O13 -0.00039 -0.00031 -0.00051
O14 0.00024 -0.00089 0.00008
O15 -0.00015 -0.00134 -0.00219
O16 0.00008 0.00062 -0.00079
O17 0.00154 0.00059 -0.00096
O18 -0.00214 0.00120 -0.00224
K1 -0.00004 0.00004 0.00005
K2 0.00038 0.00055 0.00101
K3 -0.00037 -0.00030 0.00003
K4 -0.00049 0.00463 -0.00302
K5 -0.00017 0.00044 0.00122
K6 -0.00085 -0.00178 0.00284
K7 0.00015 0.00003 0.00041
K8 0.00001 0.00176 0.00201
K9 -0.00005 -0.00023 0.00069
Se1 0.00475 0.00076 0.00030
Se2 0.00035 -0.00459 0.00100
Se3 0.00074 0.00369 -0.00164
Se4 -0.26418 0.08235 -0.04502
Se5 -0.00010 0.00273 0.00121
Se6 0.00078 -0.00265 0.00195
Ag1 0.00188 0.00037 -0.00475
Ag2 -0.03174 -0.03263 -0.02944
Ag3 -0.00208 0.00524 -0.00162

O12 moved by 0.00139 0.01494 -0.00001; energy -79773.877460
O1 -0.00264 0.00258 0.00200
O2 -0.00319 -0.00304 -0.00173
O3 0.00026 0.00106 -0.00054
O4 -0.00181 0.00019 -0.00029
O5 -0.00139 -0.00049 -0.00042
O6 -0.00020 -0.00121 0.00064
O7 -0.00067 0.00189 -0.00178
O8 0.00004 0.00643 0.00135
O9 0.00095 0.00223 -0.00142
O10 0.01745 -0.01560 0.00487
O11 0.02764 -0.01750 0.00166
O12 -0.00330 -0.11714 -0.03699
O13 -0.00073 -0.00055 0.00046
O14 0.00061 -0.00106 0.00105
O15 -0.00027 -0.00093 -0.00054
O16 0.00024 0.00121 0.00117
O17 0.00082 0.00047 0.00009
O18 -0.00065 0.00090 -0.00022
K1 -0.00004 0.00012 -0.00083
K2 0.00043 -0.00013 0.00013
K3 -0.00050 -0.00038 -0.00054
K4 -0.00590 0.01169 -0.00590
K5 -0.00013 0.00106 -0.00018
K6 0.00023 0.00055 0.00076
K7 0.00008 -0.00016 0.00009
K8 0.00037 -0.00078 -0.00020
K9 0.00005 -0.00022 -0.00020
Se1 0.00120 -0.00083 -0.00008
Se2 0.00121 0.00130 0.00009
Se3 0.00221 -0.00374 0.00077
Se4 -0.07192 0.07884 -0.00754
Se5 -0.00011 0.00260 -0.00063
Se6 0.00008 -0.00225 -0.00013
Ag1 0.00163 -0.00130 0.00269
Ag2 0.04095 0.05630 0.04386
Ag3 -0.00298 -0.00213 -0.00152

O12 moved by -0.00139 -0.01494 0.00001; energy -79773.877445
O1 -0.00014 -0.00215 -0.00008
O2 0.00296 0.00284 0.00344
O3 0.00014 -0.00067 -0.00270
O4 -0.00272 0.00269 0.00219
O5 0.00012 0.00116 0.00037
O6 -0.00026 0.00015 0.00004
O7 0.00083 -0.00081 0.00087
O8 0.00400 -0.00925 -0.00252
O9 0.00020 -0.00231 0.00128
O10 -0.01750 0.01457 -0.00201
O11 -0.02613 0.01697 -0.00322
O12 0.00596 0.11803 0.03769
O13 -0.00068 -0.00053 0.00031
O14 0.00052 -0.00102 0.00085
O15 -0.00022 -0.00093 -0.00056
O16 0.00015 0.00103 0.00055
O17 0.00056 0.00062 -0.00070
O18 -0.00077 0.00121 -0.00162
K1 -0.00008 -0.00024 -0.00047
K2 0.00062 0.00069 0.00022
K3 -0.00048 0.00004 -0.00060
K4 0.00531 -0.01187 0.00553
K5 -0.00049 -0.00198 0.00039
K6 -0.00020 -0.00033 0.00019
K7 0.00012 0.00008 -0.00001
K8 0.00063 0.00055 0.00069
K9 0.00001 -0.00014 -0.00007
Se1 0.00003 0.00132 0.00125
Se2 0.00137 -0.00391 -0.00135
Se3 -0.00493 0.00598 0.00086
Se4 0.07156 -0.07671 0.00634
Se5 -0.00006 0.00240 -0.00048
Se6 0.00049 -0.00274 0.00099
Ag1 0.00166 -0.00032 -0.00093
Ag2 -0.04263 -0.05851 -0.04590
Ag3 0.00008 0.00406 -0.00081

O12 moved by 0.00215 0.00019 0.01484; energy -79773.877316
O1 -0.00297 0.00300 -0.00094
O2 -0.00212 -0.00306 -0.00339
O3 0.00017 0.00100 -0.00067
O4 -0.00211 0.00111 0.00196
O5 -0.00058 -0.00031 0.00211
O6 0.00085 -0.00082 0.00469
O7 -0.00094 -0.00020 -0.00190
O8 0.00237 0.00071 -0.00264
O9 0.00083 0.00068 -0.00135
O10 0.03973 -0.00782 0.01474
O11 0.00315 0.01154 -0.01718
O12 -0.13950 -0.02484 -0.11512
O13 -0.00136 -0.00103 0.00240
O14 0.00126 -0.00141 0.00294
O15 -0.00035 0.00007 0.00242
O16 0.00026 0.00240 0.00460
O17 0.00010 0.00007 0.00249
O18 0.00038 0.00040 0.00259
K1 -0.00004 -0.00023 -0.00252
K2 0.00054 0.00019 -0.00135
K3 -0.00053 0.00012 -0.00259
K4 0.00325 -0.00890 0.00674
K5 -0.00363 0.00091 0.00763
K6 0.00017 0.00194 -0.00233
K7 0.00011 -0.00021 -0.00122
K8 0.00064 -0.00215 -0.00181
K9 0.00014 -0.00016 -0.00194
Se1 -0.00098 -0.00155 0.00016
Se2 0.00072 -0.00022 -0.00305
Se3 -0.00130 0.00261 0.00193
Se4 0.06452 -0.01542 0.06303
Se5 -0.00008 0.00215 -0.00417
Se6 -0.00020 -0.00227 -0.00429
Ag1 0.00140 -0.00195 0.00314
Ag2 0.03735 0.04424 0.04204
Ag3 -0.00122 -0.00059 0.00285

O12 moved by -0.00215 -0.00019 -0.01484; energy -79773.877358
O1 0.00016 -0.00262 0.00291
O2 0.00195 0.00275 0.00518
O3 0.00024 -0.00062 -0.00255
O4 -0.00242 0.00178 -0.00005
O5 -0.00071 0.00098 -0.00217
O6 -0.00132 -0.00023 -0.00400
O7 0.00110 0.00126 0.00094
O8 0.00171 -0.00364 0.00141
O9 0.00032 -0.00077 0.00119
O10 -0.03826 0.00693 -0.01115
O11 -0.00221 -0.01218 0.01588
O12 0.13779 0.02791 0.11270
O13 -0.00006 -0.00005 -0.00162
O14 -0.00012 -0.00067 -0.00103
O15 -0.00015 -0.00193 -0.00352
O16 0.00013 -0.00017 -0.00286
O17 0.00128 0.00102 -0.00310
O18 -0.00179 0.00170 -0.00441
K1 -0.00008 0.00011 0.00121
K2 0.00051 0.00037 0.00169
K3 -0.00045 -0.00046 0.00144
K4 -0.00352 0.00824 -0.00667
K5 0.00271 -0.00168 -0.00699
K6 -0.00014 -0.00169 0.00325
K7 0.00010 0.00013 0.00131
K8 0.00036 0.00190 0.00229
K9 -0.00008 -0.00020 0.00167
Se1 0.00221 0.00210 0.00100
Se2 0.00188 -0.00241 0.00177
Se3 -0.00143 -0.00030 -0.00025
Se4 -0.06201 0.01621 -0.06438
Se5 -0.00009 0.00285 0.00305
Se6 0.00077 -0.00271 0.00513
Ag1 0.00188 0.00034 -0.00143
Ag2 -0.03859 -0.04684 -0.04269
Ag3 -0.00166 0.00258 -0.00518

O13 moved by 0.01500 0.00000 0.00000; energy -79773.876060
O1 -0.00107 0.00090 -0.00035
O2 -0.00090 0.00008 0.00041
O3 0.00136 -0.00068 -0.00482
O4 -0.00259 0.00188 0.00025
O5 0.00132 0.00049 -0.00126
O6 -0.00130 0.00028 0.00195
O7 -0.00063 0.00043 -0.00141
O8 0.00230 -0.00175 -0.00137
O9 0.00094 -0.00003 -0.00123
O10 0.00010 -0.00073 -0.00042
O11 0.00083 0.00020 -0.00174
O12 -0.00112 0.00058 -0.00196
O13 -0.30496 -0.13192 0.15681
O14 0.05890 0.00569 0.00034
O15 0.00176 -0.00824 -0.02214
O16 0.00156 0.00352 0.00475
O17 -0.00099 0.00034 0.00058
O18 0.00134 0.00037 -0.00007
K1 0.00070 -0.00331 -0.00286
K2 0.00482 0.00070 0.00200
K3 0.00507 0.00900 -0.00807
K4 -0.00007 -0.00047 0.00068
K5 -0.00031 -0.00042 0.00062
K6 -0.00016 -0.00108 0.00240
K7 -0.00171 0.00038 -0.00057
K8 0.00095 0.00098 0.00195
K9 0.00321 -0.00240 -0.00231
Se1 0.00122 -0.00007 0.00331
Se2 0.00059 -0.00192 -0.00102
Se3 -0.00163 0.00146 0.00205
Se4 0.00062 0.00024 0.00139
Se5 0.22908 0.12832 -0.12681
Se6 0.00008 -0.00287 -0.00339
Ag1 0.00165 -0.00088 0.00186
Ag2 0.00047 -0.00006 0.00067
Ag3 -0.00139 0.00098 -0.00020

O13 moved by -0.01500 0.00000 0.00000; energy -79773.876157
O1 -0.00175 -0.00045 0.00227
O2 0.00080 -0.00034 0.00135
O3 -0.00095 0.00109 0.00162
O4 -0.00191 0.00101 0.00164
O5 -0.00264 0.00018 0.00123
O6 0.00082 -0.00138 -0.00131
O7 0.00079 0.00064 0.00044
O8 0.00178 -0.00116 0.00014
O9 0.00025 -0.00004 0.00108
O10 0.00001 -0.00014 0.00328
O11 0.00039 -0.00072 0.00029
O12 -0.00048 0.00057 -0.00075
O13 0.28855 0.12066 -0.14457
O14 -0.05595 -0.00727 0.00131
O15 -0.00236 0.00639 0.02079
O16 -0.00117 -0.00130 -0.00302
O17 0.00238 0.00076 -0.00118
O18 -0.00277 0.00175 -0.00176
K1 -0.00097 0.00342 0.00165
K2 -0.00374 -0.00015 -0.00155
K3 -0.00639 -0.00977 0.00725
K4 -0.00011 -0.00046 -0.00056
K5 -0.00033 -0.00048 -0.00038
K6 0.00020 0.00133 -0.00148
K7 0.00177 -0.00049 0.00050
K8 0.00005 -0.00123 -0.00148
K9 -0.00314 0.00198 0.00200
Se1 -0.00003 0.00059 -0.00212
Se2 0.00204 -0.00070 -0.00021
Se3 -0.00111 0.00082 -0.00037
Se4 0.00054 0.00058 -0.00219
Se5 -0.21536 -0.11332 0.11442
Se6 0.00049 -0.00214 0.00424
Ag1 0.00165 -0.00075 -0.00009
Ag2 0.00017 -0.00047 -0.00038
Ag3 -0.00150 0.00097 -0.00211

O13 moved by 0.00139 0.01494 -0.00001; energy -79773.877176
O1 -0.00132 0.00057 0.00024
O2 -0.00019 -0.00018 0.00036
O3 0.00040 -0.00138 -0.00255
O4 -0.00280 0.00336 0.00002
O5 0.00067 0.00268 -0.00068
O6 0.00061 0.00391 0.00368
O7 -0.00047 0.00030 -0.00140
O8 0.00223 -0.00170 -0.00126
O9 0.00072 -0.00005 -0.00081
O10 0.00007 -0.00070 -0.00004
O11 0.00080 0.00012 -0.00157
O12 -0.00106 0.00059 -0.00187
O13 -0.15697 -0.13990 0.09471
O14 0.00772 -0.03084 0.01642
O15 -0.01438 -0.03267 0.00108
O16 0.00177 0.00716 0.00465
O17 0.00032 0.00246 0.00022
O18 0.00003 0.00261 -0.00043
K1 -0.00566 0.00613 -0.00011
K2 0.00230 0.00311 0.00172
K3 0.00501 0.00711 -0.00614
K4 -0.00007 -0.00050 0.00069
K5 -0.00032 -0.00045 0.00071
K6 -0.00006 -0.00044 0.00354
K7 -0.00207 0.00260 -0.00163
K8 0.00070 0.00016 0.00099
K9 0.00209 -0.00436 -0.00332
Se1 0.00079 -0.00001 0.00161
Se2 0.00076 -0.00363 -0.00292
Se3 -0.00137 0.00144 0.00185
Se4 0.00060 0.00024 0.00107
Se5 0.15845 0.17895 -0.10805
Se6 0.00014 -0.00670 -0.00273
Ag1 0.00155 -0.00089 0.00175
Ag2 0.00046 -0.00009 0.00061
Ag3 -0.00142 0.00098 -0.00043

O13 moved by -0.00139 -0.01494 0.00001; energy -79773.877202
O1 -0.00149 -0.00012 0.00167
O2 0.00007 -0.00008 0.00139
O3 0.00002 0.00178 -0.00069
O4 -0.00172 -0.00047 0.00191
O5 -0.00194 -0.00203 0.00066
O6 -0.00107 -0.00501 -0.00295
O7 0.00063 0.00076 0.00047
O8 0.00184 -0.00121 0.00004
O9 0.00046 -0.00002 0.00067
O10 0.00005 -0.00018 0.00292
O11 0.00042 -0.00065 0.00014
O12 -0.00054 0.00057 -0.00083
O13 0.14963 0.13785 -0.08984
O14 -0.00684 0.02848 -0.01423
O15 0.01349 0.03050 -0.00204
O16 -0.00138 -0.00498 -0.00294
O17 0.00105 -0.00136 -0.00085
O18 -0.00142 -0.00049 -0.00143
K1 0.00524 -0.00590 -0.00102
K2 -0.00126 -0.00259 -0.00137
K3 -0.00645 -0.00782 0.00535
K4 -0.00011 -0.00043 -0.00059
K5 -0.00031 -0.00045 -0.00047
K6 0.00010 0.00072 -0.00259
K7 0.00225 -0.00272 0.00167
K8 0.00029 -0.00044 -0.00053
K9 -0.00192 0.00368 0.00296
Se1 0.00041 0.00054 -0.00040
Se2 0.00183 0.00103 0.00161
Se3 -0.00137 0.00083 -0.00020
Se4 0.00056 0.00059 -0.00188
Se5 -0.15135 -0.17194 0.10200
Se6 0.00041 0.00175 0.00361
Ag1 0.00175 -0.00074 0.00000
Ag2 0.00018 -0.00044 -0.00032
Ag3 -0.00146 0.00096 -0.00189

O13 moved by 0.00215 0.00019 0.01484; energy -79773.877383
O1 -0.00185 -0.00132 0.00424
O2 0.00047 0.00024 0.00352
O3 -0.00028 0.00215 0.00342
O4 -0.00288 -0.00034 0.00280
O5 -0.00063 -0.00072 0.00096
O6 0.00098 0.00083 -0.00186
O7 0.00121 0.00029 0.00466
O8 0.00105 -0.00025 0.00180
O9 0.00067 0.00001 0.00287
O10 0.00008 0.00047 0.00609
O11 -0.00002 -0.00150 0.00204
O12 0.00005 0.00057 0.00044
O13 0.10249 0.05687 -0.14393
O14 0.00796 0.01469 -0.02513
O15 -0.02657 -0.00986 0.02312
O16 0.00044 0.00042 -0.00498
O17 0.00131 0.00098 -0.00006
O18 -0.00129 0.00107 -0.00083
K1 0.00049 0.00055 0.00492
K2 0.00171 0.00060 0.00388
K3 -0.00479 -0.00449 0.00708
K4 -0.00011 -0.00020 -0.00219
K5 -0.00034 -0.00060 -0.00201
K6 0.00004 0.00173 -0.00252
K7 0.00193 -0.00033 0.00498
K8 0.00017 -0.00162 -0.00357
K9 -0.00052 0.00059 0.00600
Se1 0.00044 0.00047 -0.00533
Se2 0.00086 -0.00017 -0.00172
Se3 -0.00166 -0.00034 -0.00372
Se4 0.00049 0.00092 -0.00518
Se5 -0.08185 -0.06037 0.12307
Se6 0.00007 -0.00069 0.00389
Ag1 0.00171 -0.00054 -0.00121
Ag2 -0.00023 -0.00105 -0.00163
Ag3 -0.00156 0.00093 -0.00390

O13 moved by -0.00215 -0.00019 -0.01484; energy -79773.877375
O1 -0.00096 0.00176 -0.00230
O2 -0.00059 -0.00049 -0.00173
O3 0.00070 -0.00173 -0.00662
O4 -0.00165 0.00320 -0.00089
O5 -0.00063 0.00138 -0.00101
O6 -0.00144 -0.00186 0.00252
O7 -0.00104 0.00078 -0.00557
O8 0.00302 -0.00266 -0.00301
O9 0.00052 -0.00007 -0.00301
O10 0.00003 -0.00134 -0.00317
O11 0.00123 0.00096 -0.00346
O12 -0.00164 0.00058 -0.00313
O13 -0.10740 -0.05920 0.14513
O14 -0.00696 -0.01691 0.02696
O15 0.02707 0.00820 -0.02497
O16 -0.00004 0.00183 0.00674
O17 0.00007 0.00010 -0.00051
O18 -0.00012 0.00102 -0.00097
K1 -0.00062 -0.00063 -0.00618
K2 -0.00036 -0.00002 -0.00292
K3 0.00366 0.00399 -0.00815
K4 -0.00007 -0.00073 0.00227
K5 -0.00029 -0.00030 0.00222
K6 0.00000 -0.00148 0.00340
K7 -0.00197 0.00015 -0.00529
K8 0.00083 0.00138 0.00402
K9 0.00060 -0.00096 -0.00625
Se1 0.00076 0.00005 0.00649
Se2 0.00172 -0.00243 0.00046
Se3 -0.00109 0.00261 0.00534
Se4 0.00066 -0.00009 0.00433
Se5 0.08440 0.06674 -0.12409
Se6 0.00049 -0.00428 -0.00310
Ag1 0.00159 -0.00108 0.00297
Ag2 0.00086 0.00051 0.00191
Ag3 -0.00132 0.00101 0.00157

O14 moved by 0.01500 0.00000 0.00000; energy -79773.875925
O1 -0.00191 -0.00066 0.00245
O2 0.00139 -0.00020 0.00176
O3 0.00087 0.00116 0.00314
O4 -0.00184 0.00143 0.00139
O5 -0.00221 0.00022 0.00104
O6 0.00034 -0.00101 -0.00139
O7 0.00096 0.00069 0.00056
O8 0.00177 -0.00115 0.00021
O9 0.00027 -0.00005 0.00110
O10 0.00002 -0.00008 0.00341
O11 0.00039 -0.00073 0.00032
O12 -0.00047 0.00059 -0.00071
O13 0.05582 0.00153 -0.00053
O14 -0.31860 0.10056 -0.15939
O15 -0.00167 0.00986 0.01944
O16 0.00121 -0.00180 -0.00378
O17 0.00275 0.00108 -0.00120
O18 -0.00263 0.00133 -0.00137
K1 0.00254 0.00620 0.00351
K2 0.00414 0.00035 -0.00054
K3 0.00150 -0.00610 0.00401
K4 -0.00010 -0.00043 -0.00055
K5 -0.00031 -0.00049 -0.00045
K6 0.00048 0.00135 -0.00161
K7 -0.00094 -0.00030 0.00036
K8 0.00012 -0.00120 -0.00163
K9 0.00185 -0.00105 0.00136
Se1 0.00032 0.00049 -0.00257
Se2 0.00270 -0.00123 -0.00063
Se3 -0.00115 0.00077 -0.00046
Se4 0.00053 0.00055 -0.00231
Se5 0.25082 -0.10909 0.13275
Se6 0.00087 -0.00234 0.00492
Ag1 0.00156 -0.00070 -0.00002
Ag2 0.00016 -0.00056 -0.00040
Ag3 -0.00149 0.00099 -0.00220

O14 moved by -0.01500 0.00000 0.00000; energy -79773.875813
O1 -0.00090 0.00111 -0.00053
O2 -0.00149 -0.00006 0.00000
O3 -0.00047 -0.00075 -0.00634
O4 -0.00266 0.00144 0.00051
O5 0.00090 0.00046 -0.00108
O6 -0.00077 -0.00011 0.00204
O7 -0.00080 0.00038 -0.00152
O8 0.00231 -0.00176 -0.00144
O9 0.00092 -0.00001 -0.00125
O10 0.00009 -0.00080 -0.00054
O11 0.00083 0.00021 -0.00177
O12 -0.00114 0.00056 -0.00200
O13 -0.05903 -0.00239 0.00104
O14 0.33868 -0.11207 0.17510
O15 0.00134 -0.01177 -0.02074
O16 -0.00084 0.00404 0.00553
O17 -0.00136 0.00001 0.00060
O18 0.00121 0.00079 -0.00046
K1 -0.00242 -0.00597 -0.00465
K2 -0.00315 0.00019 0.00099
K3 -0.00226 0.00548 -0.00497
K4 -0.00008 -0.00051 0.00066
K5 -0.00032 -0.00042 0.00068
K6 -0.00044 -0.00110 0.00254
K7 0.00128 0.00016 -0.00044
K8 0.00088 0.00095 0.00210
K9 -0.00183 0.00066 -0.00167
Se1 0.00087 0.00004 0.00378
Se2 -0.00009 -0.00136 -0.00060
Se3 -0.00159 0.00151 0.00213
Se4 0.00063 0.00028 0.00150
Se5 -0.26881 0.12341 -0.14746
Se6 -0.00028 -0.00268 -0.00409
Ag1 0.00174 -0.00093 0.00179
Ag2 0.00048 0.00003 0.00069
Ag3 -0.00139 0.00096 -0.00011

O14 moved by 0.00139 0.01494 -0.00001; energy -79773.877694
O1 -0.00137 0.00046 0.00060
O2 -0.00007 -0.00028 0.00034
O3 -0.00008 -0.00131 -0.00208
O4 -0.00279 0.00308 0.00075
O5 0.00040 0.00314 -0.00112
O6 0.00034 0.00272 0.00443
O7 -0.00010 0.00020 -0.00070
O8 0.00213 -0.00152 -0.00098
O9 0.00069 -0.00001 -0.00048
O10 0.00006 -0.00060 0.00061
O11 0.00070 -0.00006 -0.00119
O12 -0.00092 0.00057 -0.00164
O13 0.01119 -0.03061 0.01577
O14 0.07581 -0.09148 0.04794
O15 0.01649 -0.02817 0.00748
O16 -0.00166 0.00857 0.00446
O17 0.00019 0.00222 -0.00030
O18 -0.00062 0.00250 -0.00095
K1 0.00819 0.00963 0.00244
K2 -0.00037 0.00280 0.00181
K3 -0.00242 0.00277 -0.00211
K4 -0.00010 -0.00054 0.00040
K5 -0.00032 -0.00047 0.00057
K6 -0.00021 0.00013 0.00253
K7 0.00142 0.00233 -0.00144
K8 0.00063 -0.00029 0.00062
K9 -0.00353 -0.00700 -0.00315
Se1 0.00054 0.00003 0.00092
Se2 -0.00051 -0.00394 -0.00385
Se3 -0.00139 0.00119 0.00134
Se4 0.00057 0.00036 0.00044
Se5 -0.10423 0.12994 -0.07268
Se6 0.00062 -0.00636 -0.00180
Ag1 0.00175 -0.00088 0.00137
Ag2 0.00042 -0.00011 0.00038
Ag3 -0.00143 0.00096 -0.00076

O14 moved by -0.00139 -0.01494 0.00001; energy -79773.877719
O1 -0.00145 -0.00002 0.00133
O2 -0.00004 0.00002 0.00143
O3 0.00049 0.00171 -0.00114
O4 -0.00174 -0.00018 0.00118
O5 -0.00167 -0.00248 0.00111
O6 -0.00082 -0.00379 -0.00370
O7 0.00026 0.00086 -0.00022
O8 0.00195 -0.00138 -0.00024
O9 0.00050 -0.00006 0.00035
O10 0.00005 -0.00027 0.00229
O11 0.00052 -0.00047 -0.00024
O12 -0.00068 0.00059 -0.00106
O13 -0.01237 0.02955 -0.01480
O14 -0.07473 0.09037 -0.04615
O15 -0.01671 0.02628 -0.00852
O16 0.00209 -0.00639 -0.00278
O17 0.00119 -0.00111 -0.00034
O18 -0.00081 -0.00038 -0.00091
K1 -0.00785 -0.00929 -0.00345
K2 0.00142 -0.00226 -0.00145
K3 0.00162 -0.00329 0.00113
K4 -0.00009 -0.00040 -0.00031
K5 -0.00031 -0.00044 -0.00034
K6 0.00025 0.00015 -0.00162
K7 -0.00121 -0.00244 0.00151
K8 0.00037 0.00001 -0.00016
K9 0.00363 0.00659 0.00291
Se1 0.00065 0.00050 0.00027
Se2 0.00311 0.00133 0.00253
Se3 -0.00136 0.00108 0.00030
Se4 0.00058 0.00047 -0.00127
Se5 0.10289 -0.12605 0.07093
Se6 -0.00004 0.00137 0.00272
Ag1 0.00155 -0.00076 0.00037
Ag2 0.00022 -0.00042 -0.00010
Ag3 -0.00145 0.00098 -0.00157

O14 moved by 0.00215 0.00019 0.01484; energy -79773.876713
O1 -0.00226 -0.00178 0.00467
O2 0.00148 0.00044 0.00431
O3 0.00217 0.00258 0.00665
O4 -0.00276 0.00054 0.00241
O5 -0.00125 -0.00108 0.00141
O6 -0.00105 0.00126 -0.00225
O7 0.00182 0.00021 0.00538
O8 0.00098 -0.00014 0.00203
O9 0.00072 0.00005 0.00292
O10 0.00008 0.00063 0.00658
O11 -0.00006 -0.00159 0.00227
O12 0.00012 0.00060 0.00060
O13 0.00724 0.01455 -0.02563
O14 -0.20479 0.07266 -0.18959
O15 0.02556 -0.00347 0.02722
O16 0.00056 -0.00016 -0.00611
O17 0.00179 0.00105 -0.00046
O18 -0.00142 0.00113 -0.00088
K1 0.00111 0.00360 0.00663
K2 0.00235 0.00096 0.00044
K3 0.00194 -0.00399 0.00653
K4 -0.00012 -0.00018 -0.00225
K5 -0.00036 -0.00061 -0.00215
K6 0.00044 0.00210 -0.00303
K7 -0.00227 0.00020 0.00630
K8 0.00043 -0.00184 -0.00388
K9 0.00063 -0.00098 0.00561
Se1 0.00084 0.00045 -0.00663
Se2 0.00231 -0.00148 -0.00206
Se3 -0.00185 -0.00062 -0.00408
Se4 0.00048 0.00092 -0.00565
Se5 0.16566 -0.08519 0.16524
Se6 -0.00023 -0.00011 0.00476
Ag1 0.00155 -0.00049 -0.00140
Ag2 -0.00028 -0.00119 -0.00175
Ag3 -0.00154 0.00096 -0.00418

O14 moved by -0.00215 -0.00019 -0.01484; energy -79773.876650
O1 -0.00055 0.00221 -0.00272
O2 -0.00158 -0.00069 -0.00252
O3 -0.00172 -0.00216 -0.00980
O4 -0.00176 0.00233 -0.00050
O5 -0.00002 0.00174 -0.00146
O6 0.00057 -0.00231 0.00290
O7 -0.00167 0.00086 -0.00629
O8 0.00308 -0.00277 -0.00324
O9 0.00047 -0.00012 -0.00305
O10 0.00003 -0.00150 -0.00368
O11 0.00128 0.00106 -0.00370
O12 -0.00172 0.00056 -0.00329
O13 -0.00840 -0.01577 0.02655
O14 0.21742 -0.07950 0.19641
O15 -0.02724 0.00173 -0.02946
O16 -0.00018 0.00243 0.00787
O17 -0.00044 0.00001 -0.00010
O18 0.00002 0.00097 -0.00092
K1 -0.00109 -0.00353 -0.00786
K2 -0.00146 -0.00041 0.00023
K3 -0.00272 0.00340 -0.00752
K4 -0.00007 -0.00075 0.00234
K5 -0.00027 -0.00030 0.00236
K6 -0.00041 -0.00187 0.00392
K7 0.00271 -0.00038 -0.00654
K8 0.00057 0.00160 0.00434
K9 -0.00059 0.00060 -0.00589
Se1 0.00036 0.00007 0.00779
Se2 0.00029 -0.00113 0.00082
Se3 -0.00090 0.00289 0.00571
Se4 0.00068 -0.00009 0.00481
Se5 -0.17678 0.09511 -0.17056
Se6 0.00081 -0.00485 -0.00397
Ag1 0.00175 -0.00113 0.00316
Ag2 0.00091 0.00065 0.00203
Ag3 -0.00134 0.00099 0.00185

O15 moved by 0.01500 0.00000 0.00000; energy -79773.877863
O1 -0.00144 0.00023 0.00089
O2 0.00005 -0.00009 0.00092
O3 0.00054 0.00020 -0.00145
O4 -0.00224 0.00147 0.00078
O5 -0.00075 0.00027 -0.00005
O6 -0.00046 -0.00051 -0.00003
O7 0.00193 0.00035 0.00105
O8 0.00207 -0.00134 -0.00066
O9 0.00111 0.00013 -0.00111
O10 0.00011 -0.00025 0.00105
O11 0.00064 -0.00020 -0.00089
O12 -0.00090 0.00056 -0.00145
O13 0.00142 -0.01466 -0.02654
O14 -0.00100 0.01585 0.02790
O15 -0.06259 0.00372 0.00818
O16 0.00103 0.00008 0.00120
O17 0.00205 0.00197 -0.00026
O18 0.00032 -0.00093 -0.00065
K1 -0.00106 -0.00003 -0.00069
K2 0.00147 0.00036 0.00021
K3 -0.00223 -0.00023 -0.00056
K4 -0.00010 -0.00047 0.00012
K5 -0.00042 -0.00044 0.00027
K6 0.00142 0.00084 -0.00027
K7 0.00231 -0.00098 0.00038
K8 0.00221 0.00065 0.00140
K9 0.00219 0.00035 -0.00079
Se1 0.00064 0.00022 0.00065
Se2 0.00155 -0.00136 -0.00046
Se3 -0.00220 0.00037 0.00118
Se4 0.00064 0.00045 -0.00006
Se5 0.05293 -0.00500 -0.01041
Se6 -0.00191 -0.00154 0.00006
Ag1 0.00163 -0.00081 0.00098
Ag2 0.00034 -0.00025 0.00018
Ag3 -0.00130 0.00102 -0.00106

O15 moved by -0.01500 0.00000 0.00000; energy -79773.877874
O1 -0.00137 0.00023 0.00101
O2 -0.00018 -0.00016 0.00083
O3 -0.00013 0.00019 -0.00182
O4 -0.00227 0.00140 0.00110
O5 -0.00053 0.00040 -0.00001
O6 -0.00002 -0.00056 0.00067
O7 -0.00179 0.00073 -0.00207
O8 0.00201 -0.00159 -0.00059
O9 0.00007 -0.00020 0.00093
O10 0.00000 -0.00063 0.00179
O11 0.00058 -0.00031 -0.00058
O12 -0.00071 0.00059 -0.00128
O13 -0.00270 0.01374 0.02789
O14 0.00201 -0.01781 -0.02544
O15 0.06147 -0.00393 -0.00790
O16 -0.00064 0.00217 0.00065
O17 -0.00068 -0.00093 -0.00031
O18 -0.00173 0.00303 -0.00116
K1 0.00094 -0.00007 -0.00062
K2 -0.00042 0.00020 0.00017
K3 0.00124 -0.00013 -0.00060
K4 -0.00009 -0.00046 0.00001
K5 -0.00021 -0.00046 -0.00002
K6 -0.00141 -0.00066 0.00125
K7 -0.00169 0.00079 -0.00035
K8 -0.00120 -0.00088 -0.00090
K9 -0.00211 -0.00065 0.00044
Se1 0.00056 0.00029 0.00059
Se2 0.00106 -0.00124 -0.00077
Se3 -0.00054 0.00193 0.00052
Se4 0.00051 0.00037 -0.00071
Se5 -0.05289 0.00822 0.00686
Se6 0.00247 -0.00347 0.00069
Ag1 0.00167 -0.00082 0.00081
Ag2 0.00031 -0.00028 0.00012
Ag3 -0.00158 0.00093 -0.00123

O15 moved by 0.00139 0.01494 -0.00001; energy -79773.877088
O1 -0.00174 -0.00054 0.00267
O2 0.00044 -0.00008 0.00210
O3 0.00038 0.00087 0.00113
O4 -0.00273 0.00225 0.00273
O5 -0.00016 0.00041 0.00078
O6 0.00092 0.00176 0.00394
O7 0.00069 -0.00105 0.00116
O8 0.00202 -0.00143 0.00110
O9 -0.00003 -0.00122 0.00198
O10 0.00020 0.00142 0.00301
O11 0.00034 -0.00085 0.00060
O12 -0.00040 0.00054 -0.00042
O13 -0.00785 -0.03297 -0.00999
O14 0.01124 -0.02788 -0.00056
O15 -0.00191 -0.16613 -0.16209
O16 -0.00077 0.00276 -0.00371
O17 0.00320 0.00650 -0.00143
O18 -0.00350 0.00859 -0.00188
K1 0.00005 -0.00202 -0.00172
K2 0.00072 0.00054 -0.00195
K3 -0.00068 0.00120 -0.00007
K4 -0.00014 -0.00047 -0.00122
K5 -0.00034 -0.00120 -0.00105
K6 0.00119 0.01052 -0.00842
K7 -0.00070 0.00420 0.00328
K8 0.00112 0.00231 0.00157
K9 -0.00045 -0.00108 0.00285
Se1 0.00061 0.00063 -0.00231
Se2 -0.00001 -0.00196 -0.00334
Se3 -0.00135 0.00128 -0.00055
Se4 0.00054 0.00113 -0.00234
Se5 -0.00246 0.19966 0.17253
Se6 0.00130 -0.00721 0.00586
Ag1 0.00170 -0.00081 -0.00049
Ag2 0.00008 -0.00055 -0.00085
Ag3 -0.00147 0.00090 -0.00290

O15 moved by -0.00139 -0.01494 0.00001; energy -79773.877126
O1 -0.00107 0.00099 -0.00076
O2 -0.00056 -0.00018 -0.00034
O3 0.00003 -0.00048 -0.00438
O4 -0.00179 0.00066 -0.00081
O5 -0.00109 0.00027 -0.00082
O6 -0.00139 -0.00282 -0.00314
O7 -0.00052 0.00211 -0.00204
O8 0.00205 -0.00146 -0.00233
O9 0.00123 0.00117 -0.00212
O10 -0.00008 -0.00230 -0.00015
O11 0.00088 0.00033 -0.00205
O12 -0.00121 0.00062 -0.00229
O13 0.00632 0.03150 0.01039
O14 -0.00999 0.02546 0.00215
O15 0.00204 0.16219 0.15329
O16 0.00116 -0.00053 0.00546
O17 -0.00185 -0.00546 0.00082
O18 0.00212 -0.00655 0.00003
K1 -0.00017 0.00195 0.00039
K2 0.00033 0.00002 0.00230
K3 -0.00031 -0.00158 -0.00108
K4 -0.00005 -0.00046 0.00133
K5 -0.00030 0.00029 0.00129
K6 -0.00110 -0.00990 0.00879
K7 0.00086 -0.00434 -0.00321
K8 -0.00017 -0.00274 -0.00142
K9 0.00046 0.00019 -0.00284
Se1 0.00059 -0.00010 0.00352
Se2 0.00259 -0.00067 0.00204
Se3 -0.00140 0.00098 0.00218
Se4 0.00062 -0.00030 0.00154
Se5 0.00176 -0.19138 -0.16472
Se6 -0.00073 0.00227 -0.00500
Ag1 0.00161 -0.00082 0.00225
Ag2 0.00056 0.00002 0.00114
Ag3 -0.00141 0.00104 0.00058

O15 moved by 0.00215 0.00019 0.01484; energy -79773.875639
O1 -0.00241 -0.00211 0.00588
O2 0.00162 0.00004 0.00439
O3 0.00052 0.00237 0.00712
O4 -0.00351 0.00236 0.00463
O5 -0.00035 -0.00001 0.00304
O6 0.00133 0.00137 0.00575
O7 0.00384 -0.00055 0.00604
O8 0.00081 0.00030 0.00291
O9 -0.00049 0.00004 0.00521
O10 -0.00017 0.00094 0.00968
O11 -0.00043 -0.00226 0.00384
O12 0.00083 0.00043 0.00138
O13 -0.02203 0.00074 0.02379
O14 0.02070 0.00742 0.03069
O15 -0.00047 -0.16805 -0.36379
O16 0.00057 -0.00358 -0.01075
O17 0.00475 0.00423 -0.00674
O18 -0.00520 0.00489 -0.00724
K1 -0.00044 -0.00423 -0.00155
K2 0.00077 0.00053 -0.00568
K3 -0.00038 0.00416 -0.00286
K4 -0.00017 -0.00038 -0.00328
K5 -0.00048 -0.00089 -0.00130
K6 -0.00011 -0.00406 0.00910
K7 0.00011 -0.00011 0.01175
K8 0.00163 0.00263 0.00807
K9 -0.00040 -0.00454 0.00939
Se1 0.00042 0.00112 -0.00813
Se2 0.00018 -0.00275 -0.00647
Se3 -0.00046 -0.00098 -0.00531
Se4 0.00020 0.00145 -0.00822
Se5 -0.00110 0.16235 0.27454
Se6 0.00082 -0.00182 0.01522
Ag1 0.00159 -0.00073 -0.00293
Ag2 -0.00039 -0.00122 -0.00258
Ag3 -0.00168 0.00084 -0.00559

O15 moved by -0.00215 -0.00019 -0.01484; energy -79773.875761
O1 -0.00041 0.00254 -0.00395
O2 -0.00173 -0.00029 -0.00262
O3 -0.00011 -0.00196 -0.01034
O4 -0.00101 0.00052 -0.00273
O5 -0.00093 0.00068 -0.00308
O6 -0.00180 -0.00242 -0.00509
O7 -0.00370 0.00164 -0.00695
O8 0.00326 -0.00321 -0.00414
O9 0.00169 -0.00010 -0.00537
O10 0.00028 -0.00183 -0.00681
O11 0.00165 0.00174 -0.00528
O12 -0.00244 0.00073 -0.00408
O13 0.02005 -0.00151 -0.02237
O14 -0.01892 -0.00891 -0.02763
O15 0.00128 0.15068 0.34173
O16 -0.00019 0.00585 0.01248
O17 -0.00339 -0.00315 0.00619
O18 0.00379 -0.00279 0.00546
K1 0.00031 0.00409 0.00027
K2 0.00028 0.00003 0.00600
K3 -0.00062 -0.00447 0.00174
K4 -0.00002 -0.00055 0.00339
K5 -0.00015 -0.00001 0.00151
K6 0.00022 0.00482 -0.00860
K7 0.00005 0.00002 -0.01169
K8 -0.00074 -0.00340 -0.00833
K9 0.00044 0.00403 -0.00961
Se1 0.00078 -0.00060 0.00932
Se2 0.00242 0.00015 0.00522
Se3 -0.00231 0.00324 0.00693
Se4 0.00095 -0.00063 0.00740
Se5 -0.00030 -0.14263 -0.25543
Se6 -0.00022 -0.00318 -0.01440
Ag1 0.00171 -0.00090 0.00470
Ag2 0.00103 0.00068 0.00287
Ag3 -0.00120 0.00111 0.00328

O16 moved by 0.01500 0.00000 0.00000; energy -79773.877873
O1 -0.00138 0.00027 0.00082
O2 -0.00015 -0.00014 0.00081
O3 0.00027 0.00039 -0.00196
O4 -0.00224 0.00158 0.00093
O5 -0.00011 0.00050 -0.00102
O6 0.00163 -0.00073 0.00195
O7 -0.00013 0.00056 -0.00079
O8 0.00205 -0.00142 -0.00076
O9 0.00049 -0.00010 -0.00008
O10 0.00039 -0.00043 0.00164
O11 0.00057 -0.00027 -0.00077
O12 -0.00068 0.00061 -0.00129
O13 0.00066 0.00093 0.00041
O14 0.00160 -0.00301 0.00120
O15 0.00059 -0.00198 -0.00032
O16 -0.06152 0.00411 0.00822
O17 0.00267 -0.01373 -0.02780
O18 -0.00214 0.01782 0.02548
K1 0.00136 0.00072 -0.00144
K2 0.00042 0.00029 0.00031
K3 0.00121 0.00058 0.00055
K4 -0.00010 -0.00047 0.00009
K5 0.00063 -0.00037 0.00011
K6 -0.00098 0.00013 0.00042
K7 0.00225 0.00043 -0.00054
K8 -0.00124 -0.00017 0.00025
K9 0.00182 -0.00101 0.00025
Se1 0.00066 0.00030 0.00090
Se2 0.00046 -0.00210 -0.00034
Se3 -0.00113 0.00107 0.00096
Se4 0.00062 0.00038 -0.00040
Se5 -0.00228 0.00348 -0.00084
Se6 0.05309 -0.00820 -0.00699
Ag1 0.00179 -0.00077 0.00095
Ag2 0.00033 -0.00025 0.00017
Ag3 -0.00146 0.00098 -0.00109

O16 moved by -0.01500 0.00000 0.00000; energy -79773.877864
O1 -0.00144 0.00016 0.00113
O2 0.00004 -0.00011 0.00098
O3 0.00015 0.00002 -0.00122
O4 -0.00229 0.00133 0.00100
O5 -0.00115 0.00017 0.00101
O6 -0.00208 -0.00035 -0.00117
O7 0.00030 0.00052 -0.00009
O8 0.00202 -0.00148 -0.00044
O9 0.00071 0.00003 -0.00004
O10 -0.00028 -0.00043 0.00128
O11 0.00064 -0.00027 -0.00065
O12 -0.00091 0.00055 -0.00139
O13 -0.00207 -0.00197 0.00035
O14 -0.00045 0.00094 0.00069
O15 -0.00109 0.00011 -0.00087
O16 0.06252 -0.00352 -0.00784
O17 -0.00144 0.01466 0.02663
O18 0.00087 -0.01584 -0.02785
K1 -0.00147 -0.00077 0.00007
K2 0.00063 0.00027 0.00001
K3 -0.00220 -0.00094 -0.00173
K4 -0.00009 -0.00046 -0.00001
K5 -0.00126 -0.00053 0.00008
K6 0.00102 0.00009 0.00050
K7 -0.00205 -0.00057 0.00069
K8 0.00224 -0.00006 0.00022
K9 -0.00217 0.00076 -0.00048
Se1 0.00053 0.00023 0.00025
Se2 0.00212 -0.00054 -0.00100
Se3 -0.00163 0.00119 0.00065
Se4 0.00054 0.00045 -0.00046
Se5 0.00211 0.00154 -0.00020
Se6 -0.05273 0.00499 0.01025
Ag1 0.00151 -0.00086 0.00078
Ag2 0.00030 -0.00029 0.00011
Ag3 -0.00142 0.00097 -0.00125

O16 moved by 0.00139 0.01494 -0.00001; energy -79773.877130
O1 -0.00167 -0.00037 0.00229
O2 0.00034 -0.00017 0.00182
O3 0.00035 0.00206 -0.00002
O4 -0.00227 0.00145 0.00267
O5 -0.00127 -0.00086 0.00203
O6 0.00036 -0.00211 0.00193
O7 0.00123 0.00282 0.00302
O8 0.00157 -0.00067 0.00115
O9 0.00105 0.00003 0.00073
O10 0.00023 0.00024 0.00420
O11 0.00027 -0.00103 0.00100
O12 -0.00029 0.00063 -0.00013
O13 0.00183 0.00546 -0.00072
O14 -0.00225 0.00656 0.00001
O15 -0.00121 0.00072 -0.00513
O16 -0.00211 -0.16192 -0.15290
O17 -0.00634 -0.03149 -0.01030
O18 0.00986 -0.02545 -0.00211
K1 0.00105 0.00996 -0.00898
K2 0.00050 -0.00047 -0.00101
K3 0.00017 0.00243 0.00106
K4 -0.00013 -0.00047 -0.00122
K5 -0.00013 -0.00019 -0.00202
K6 0.00013 -0.00188 -0.00059
K7 -0.00032 -0.00042 0.00274
K8 0.00032 0.00129 0.00074
K9 -0.00073 0.00412 0.00311
Se1 0.00055 0.00098 -0.00135
Se2 0.00132 -0.00115 -0.00200
Se3 -0.00266 0.00050 -0.00185
Se4 0.00059 0.00077 -0.00334
Se5 0.00093 -0.00227 0.00485
Se6 -0.00154 0.19134 0.16454
Ag1 0.00162 -0.00088 -0.00086
Ag2 0.00007 -0.00056 -0.00085
Ag3 -0.00140 0.00098 -0.00253

O16 moved by -0.00139 -0.01494 0.00001; energy -79773.877085
O1 -0.00114 0.00081 -0.00036
O2 -0.00046 -0.00009 -0.00005
O3 0.00007 -0.00165 -0.00318
O4 -0.00224 0.00142 -0.00075
O5 -0.00001 0.00152 -0.00207
O6 -0.00085 0.00105 -0.00128
O7 -0.00107 -0.00176 -0.00405
O8 0.00251 -0.00226 -0.00239
O9 0.00012 -0.00011 -0.00088
O10 -0.00012 -0.00111 -0.00130
O11 0.00095 0.00050 -0.00243
O12 -0.00130 0.00053 -0.00257
O13 -0.00322 -0.00650 0.00152
O14 0.00337 -0.00857 0.00193
O15 0.00072 -0.00257 0.00404
O16 0.00187 0.16624 0.16236
O17 0.00783 0.03297 0.01008
O18 -0.01137 0.02790 0.00061
K1 -0.00123 -0.01045 0.00821
K2 0.00055 0.00102 0.00134
K3 -0.00111 -0.00259 -0.00189
K4 -0.00005 -0.00046 0.00133
K5 -0.00051 -0.00072 0.00223
K6 -0.00010 0.00209 0.00152
K7 0.00058 0.00086 -0.00295
K8 0.00068 -0.00149 -0.00027
K9 0.00084 -0.00443 -0.00337
Se1 0.00064 -0.00046 0.00253
Se2 0.00127 -0.00145 0.00074
Se3 -0.00006 0.00180 0.00353
Se4 0.00057 0.00005 0.00250
Se5 -0.00110 0.00722 -0.00601
Se6 0.00264 -0.19960 -0.17264
Ag1 0.00168 -0.00075 0.00262
Ag2 0.00056 0.00002 0.00114
Ag3 -0.00149 0.00097 0.00022

O16 moved by 0.00215 0.00019 0.01484; energy -79773.875766
O1 -0.00244 -0.00179 0.00552
O2 0.00157 -0.00027 0.00361
O3 -0.00002 0.00158 0.00664
O4 -0.00348 0.00319 0.00448
O5 -0.00173 0.00040 0.00528
O6 0.00354 -0.00164 0.00683
O7 0.00165 0.00242 0.00496
O8 0.00078 -0.00053 0.00307
O9 0.00088 -0.00037 0.00299
O10 0.00037 0.00174 0.01017
O11 -0.00040 -0.00258 0.00419
O12 0.00087 0.00074 0.00216
O13 0.00337 0.00315 -0.00610
O14 -0.00392 0.00280 -0.00542
O15 0.00014 -0.00566 -0.01215
O16 -0.00134 -0.15043 -0.34136
O17 -0.02007 0.00151 0.02246
O18 0.01879 0.00892 0.02766
K1 -0.00026 -0.00474 0.00840
K2 0.00036 -0.00017 -0.00123
K3 0.00074 0.00309 0.00795
K4 -0.00017 -0.00038 -0.00328
K5 -0.00007 -0.00020 -0.00572
K6 -0.00036 -0.00403 -0.00046
K7 -0.00030 -0.00425 0.00952
K8 0.00063 0.00418 -0.00208
K9 0.00009 -0.00024 0.01160
Se1 0.00021 0.00131 -0.00721
Se2 0.00223 -0.00341 -0.00675
Se3 -0.00250 -0.00032 -0.00503
Se4 0.00041 0.00126 -0.00913
Se5 0.00042 0.00319 0.01425
Se6 0.00052 0.14261 0.25529
Ag1 0.00141 -0.00095 -0.00356
Ag2 -0.00039 -0.00121 -0.00258
Ag3 -0.00150 0.00105 -0.00498

O16 moved by -0.00215 -0.00019 -0.01484; energy -79773.875635
O1 -0.00038 0.00222 -0.00360
O2 -0.00168 0.00001 -0.00184
O3 0.00043 -0.00117 -0.00985
O4 -0.00104 -0.00031 -0.00257
O5 0.00045 0.00026 -0.00531
O6 -0.00399 0.00055 -0.00616
O7 -0.00149 -0.00136 -0.00587
O8 0.00329 -0.00238 -0.00429
O9 0.00031 0.00031 -0.00313
O10 -0.00026 -0.00261 -0.00729
O11 0.00162 0.00205 -0.00564
O12 -0.00248 0.00042 -0.00486
O13 -0.00477 -0.00423 0.00684
O14 0.00506 -0.00488 0.00728
O15 -0.00062 0.00377 0.01108
O16 0.00043 0.16818 0.36408
O17 0.02201 -0.00073 -0.02370
O18 -0.02083 -0.00740 -0.03064
K1 0.00006 0.00412 -0.00928
K2 0.00069 0.00072 0.00158
K3 -0.00162 -0.00290 -0.00838
K4 -0.00002 -0.00056 0.00338
K5 -0.00056 -0.00071 0.00596
K6 0.00040 0.00430 0.00135
K7 0.00054 0.00431 -0.00949
K8 0.00038 -0.00445 0.00252
K9 0.00002 -0.00012 -0.01185
Se1 0.00098 -0.00078 0.00840
Se2 0.00038 0.00080 0.00550
Se3 -0.00026 0.00259 0.00666
Se4 0.00075 -0.00044 0.00832
Se5 -0.00061 0.00183 -0.01536
Se6 0.00128 -0.16231 -0.27469
Ag1 0.00189 -0.00068 0.00531
Ag2 0.00103 0.00068 0.00287
Ag3 -0.00138 0.00089 0.00266

O17 moved by 0.01500 0.00000 0.00000; energy -79773.876156
O1 -0.00119 0.00068 -0.00005
O2 -0.00038 -0.00012 0.00028
O3 0.00025 -0.00009 -0.00346
O4 -0.00200 0.00115 0.00020
O5 -0.00029 0.00034 -0.00117
O6 -0.00094 -0.00063 -0.00056
O7 -0.00098 0.00138 0.00119
O8 0.00169 -0.00102 -0.00130
O9 0.00260 0.00012 -0.00132
O10 0.00121 -0.00133 -0.00180
O11 0.00096 0.00041 -0.00203
O12 -0.00166 0.00079 -0.00182
O13 -0.00241 -0.00076 0.00127
O14 0.00264 -0.00174 0.00180
O15 0.00112 0.00149 0.00335
O16 0.00230 -0.00620 -0.02046
O17 -0.28859 -0.12069 0.14471
O18 0.05583 0.00728 -0.00127
K1 -0.00024 -0.00127 0.00128
K2 0.00054 0.00031 0.00067
K3 -0.00005 0.00093 0.00114
K4 -0.00007 -0.00047 0.00067
K5 0.00393 -0.00003 0.00181
K6 0.00093 -0.00335 -0.00184
K7 0.00327 -0.00220 -0.00210
K8 0.00641 0.00949 -0.00760
K9 -0.00163 0.00027 -0.00060
Se1 0.00064 0.00009 0.00238
Se2 0.00104 -0.00099 0.00056
Se3 -0.00211 0.00053 0.00040
Se4 0.00120 0.00009 0.00231
Se5 -0.00029 0.00215 -0.00438
Se6 0.21559 0.11335 -0.11458
Ag1 0.00171 -0.00081 0.00183
Ag2 0.00047 -0.00006 0.00067
Ag3 -0.00144 0.00091 -0.00018

O17 moved by -0.01500 0.00000 0.00000; energy -79773.876060
O1 -0.00162 -0.00024 0.00198
O2 0.00026 -0.00013 0.00149
O3 0.00017 0.00050 0.00025
O4 -0.00252 0.00174 0.00171
O5 -0.00098 0.00033 0.00114
O6 0.00048 -0.00043 0.00129
O7 0.00115 -0.00028 -0.00206
O8 0.00237 -0.00189 0.00009
O9 -0.00136 -0.00018 0.00116
O10 -0.00110 0.00045 0.00465
O11 0.00026 -0.00094 0.00059
O12 0.00005 0.00037 -0.00087
O13 0.00097 -0.00034 -0.00048
O14 -0.00147 -0.00035 0.00012
O15 -0.00161 -0.00333 -0.00442
O16 -0.00181 0.00843 0.02247
O17 0.30499 0.13195 -0.15677
O18 -0.05904 -0.00568 -0.00029
K1 0.00011 0.00115 -0.00259
K2 0.00052 0.00025 -0.00034
K3 -0.00094 -0.00127 -0.00229
K4 -0.00011 -0.00046 -0.00057
K5 -0.00460 -0.00087 -0.00169
K6 -0.00074 0.00337 0.00267
K7 -0.00308 0.00217 0.00222
K8 -0.00507 -0.00931 0.00774
K9 0.00184 -0.00060 0.00047
Se1 0.00055 0.00044 -0.00120
Se2 0.00155 -0.00163 -0.00186
Se3 -0.00067 0.00175 0.00121
Se4 -0.00004 0.00074 -0.00312
Se5 0.00012 0.00288 0.00324
Se6 -0.22891 -0.12834 0.12668
Ag1 0.00159 -0.00082 -0.00007
Ag2 0.00017 -0.00047 -0.00038
Ag3 -0.00144 0.00104 -0.00213

O17 moved by 0.00139 0.01494 -0.00001; energy -79773.877202
O1 -0.00122 0.00061 0.00011
O2 -0.00032 -0.00012 0.00036
O3 0.00022 -0.00006 -0.00309
O4 -0.00206 0.00120 0.00030
O5 -0.00050 0.00032 -0.00076
O6 -0.00078 -0.00076 -0.00059
O7 0.00092 0.00502 0.00283
O8 0.00150 0.00045 -0.00156
O9 0.00190 0.00233 -0.00076
O10 0.00024 -0.00202 0.00052
O11 0.00070 0.00008 -0.00143
O12 -0.00093 0.00053 -0.00186
O13 -0.00107 0.00137 0.00094
O14 0.00129 0.00051 0.00148
O15 0.00133 0.00517 0.00327
O16 -0.01354 -0.03031 0.00236
O17 -0.14969 -0.13787 0.08997
O18 0.00671 -0.02847 0.01427
K1 -0.00014 -0.00065 0.00239
K2 0.00052 0.00028 0.00076
K3 -0.00029 0.00014 0.00019
K4 -0.00007 -0.00050 0.00069
K5 0.00147 0.00241 0.00165
K6 -0.00529 0.00597 0.00082
K7 0.00205 -0.00390 -0.00306
K8 0.00647 0.00754 -0.00571
K9 -0.00212 0.00250 -0.00177
Se1 0.00062 0.00008 0.00207
Se2 0.00130 -0.00100 0.00039
Se3 -0.00191 -0.00121 -0.00142
Se4 0.00077 0.00014 0.00059
Se5 -0.00021 -0.00174 -0.00375
Se6 0.15157 0.17196 -0.10215
Ag1 0.00167 -0.00081 0.00161
Ag2 0.00046 -0.00009 0.00061
Ag3 -0.00154 0.00090 -0.00028

O17 moved by -0.00139 -0.01494 0.00001; energy -79773.877176
O1 -0.00160 -0.00016 0.00181
O2 0.00020 -0.00014 0.00140
O3 0.00020 0.00046 -0.00013
O4 -0.00246 0.00168 0.00161
O5 -0.00076 0.00035 0.00071
O6 0.00032 -0.00030 0.00128
O7 -0.00077 -0.00391 -0.00380
O8 0.00257 -0.00337 0.00032
O9 -0.00071 -0.00238 0.00059
O10 -0.00014 0.00115 0.00238
O11 0.00052 -0.00061 0.00000
O12 -0.00067 0.00063 -0.00083
O13 -0.00034 -0.00245 -0.00012
O14 -0.00017 -0.00259 0.00048
O15 -0.00182 -0.00697 -0.00432
O16 0.01433 0.03286 -0.00075
O17 0.15699 0.13993 -0.09466
O18 -0.00785 0.03086 -0.01637
K1 0.00001 0.00051 -0.00373
K2 0.00053 0.00028 -0.00042
K3 -0.00070 -0.00045 -0.00133
K4 -0.00011 -0.00043 -0.00059
K5 -0.00209 -0.00328 -0.00144
K6 0.00562 -0.00606 -0.00008
K7 -0.00195 0.00414 0.00323
K8 -0.00502 -0.00741 0.00581
K9 0.00221 -0.00282 0.00153
Se1 0.00058 0.00043 -0.00088
Se2 0.00129 -0.00161 -0.00167
Se3 -0.00084 0.00346 0.00310
Se4 0.00039 0.00068 -0.00142
Se5 0.00006 0.00671 0.00258
Se6 -0.15827 -0.17896 0.10792
Ag1 0.00163 -0.00082 0.00015
Ag2 0.00018 -0.00045 -0.00032
Ag3 -0.00134 0.00105 -0.00203

O17 moved by 0.00215 0.00019 0.01484; energy -79773.877377
O1 -0.00202 -0.00101 0.00370
O2 0.00078 -0.00013 0.00266
O3 0.00023 0.00110 0.00300
O4 -0.00324 0.00264 0.00335
O5 -0.00056 0.00038 0.00291
O6 0.00088 -0.00078 0.00545
O7 0.00129 0.00186 -0.00263
O8 0.00143 -0.00321 0.00123
O9 0.00059 -0.00108 0.00092
O10 -0.00044 0.00150 0.00645
O11 0.00016 -0.00179 0.00254
O12 -0.00026 0.00094 0.00126
O13 -0.00009 -0.00009 0.00060
O14 -0.00001 -0.00101 0.00102
O15 -0.00001 -0.00164 -0.00641
O16 -0.02712 -0.00802 0.02530
O17 0.10742 0.05923 -0.14499
O18 0.00683 0.01692 -0.02691
K1 -0.00005 0.00155 -0.00360
K2 0.00050 0.00013 -0.00193
K3 -0.00083 -0.00167 -0.00436
K4 -0.00011 -0.00020 -0.00217
K5 0.00054 -0.00015 0.00315
K6 0.00058 0.00069 0.00599
K7 -0.00046 0.00073 0.00616
K8 -0.00366 -0.00429 0.00781
K9 0.00211 -0.00038 0.00519
Se1 0.00051 0.00077 -0.00414
Se2 0.00101 -0.00277 -0.00516
Se3 -0.00180 0.00226 -0.00028
Se4 0.00042 0.00061 -0.00630
Se5 -0.00029 0.00428 0.00295
Se6 -0.08422 -0.06674 0.12395
Ag1 0.00153 -0.00085 -0.00184
Ag2 -0.00022 -0.00104 -0.00162
Ag3 -0.00138 0.00124 -0.00324

O17 moved by -0.00215 -0.00019 -0.01484; energy -79773.877382
O1 -0.00078 0.00146 -0.00180
O2 -0.00090 -0.00013 -0.00091
O3 0.00018 -0.00070 -0.00626
O4 -0.00127 0.00024 -0.00146
O5 -0.00071 0.00030 -0.00297
O6 -0.00136 -0.00029 -0.00478
O7 -0.00114 -0.00083 0.00174
O8 0.00266 0.00032 -0.00246
O9 0.00059 0.00103 -0.00105
O10 0.00056 -0.00239 -0.00359
O11 0.00106 0.00128 -0.00401
O12 -0.00134 0.00021 -0.00399
O13 -0.00134 -0.00097 0.00015
O14 0.00116 -0.00106 0.00087
O15 -0.00049 -0.00023 0.00531
O16 0.02652 0.01005 -0.02279
O17 -0.10256 -0.05689 0.14398
O18 -0.00810 -0.01467 0.02517
K1 -0.00008 -0.00166 0.00233
K2 0.00055 0.00043 0.00229
K3 -0.00017 0.00133 0.00323
K4 -0.00007 -0.00073 0.00229
K5 -0.00147 -0.00077 -0.00353
K6 -0.00054 -0.00048 -0.00511
K7 0.00066 -0.00081 -0.00609
K8 0.00480 0.00420 -0.00742
K9 -0.00179 0.00010 -0.00507
Se1 0.00069 -0.00025 0.00536
Se2 0.00159 0.00017 0.00390
Se3 -0.00094 0.00000 0.00191
Se4 0.00074 0.00022 0.00552
Se5 0.00013 0.00070 -0.00404
Se6 0.08207 0.06039 -0.12322
Ag1 0.00177 -0.00078 0.00362
Ag2 0.00087 0.00052 0.00192
Ag3 -0.00151 0.00070 0.00094

O18 moved by 0.01500 0.00000 0.00000; energy -79773.875811
O1 -0.00163 -0.00025 0.00201
O2 0.00028 -0.00011 0.00153
O3 0.00017 0.00056 0.00037
O4 -0.00253 0.00175 0.00178
O5 -0.00096 0.00031 0.00116
O6 0.00064 -0.00037 0.00140
O7 0.00062 0.00011 -0.00216
O8 0.00243 -0.00145 -0.00017
O9 -0.00094 -0.00015 0.00098
O10 0.00074 0.00052 0.00617
O11 0.00010 -0.00114 0.00077
O12 0.00063 0.00051 -0.00046
O13 0.00134 -0.00001 -0.00050
O14 -0.00134 -0.00078 0.00051
O15 0.00079 -0.00385 -0.00520
O16 -0.00139 0.01195 0.02107
O17 0.05902 0.00239 -0.00094
O18 -0.33885 0.11211 -0.17506
K1 0.00040 0.00117 -0.00273
K2 0.00053 0.00024 -0.00040
K3 -0.00088 -0.00124 -0.00244
K4 -0.00010 -0.00042 -0.00056
K5 0.00335 -0.00036 -0.00070
K6 0.00238 0.00605 0.00446
K7 0.00197 -0.00088 0.00157
K8 0.00227 -0.00578 0.00463
K9 -0.00114 -0.00038 0.00034
Se1 0.00055 0.00040 -0.00132
Se2 0.00151 -0.00168 -0.00194
Se3 0.00001 0.00119 0.00079
Se4 0.00031 0.00063 -0.00359
Se5 0.00048 0.00269 0.00394
Se6 0.26902 -0.12344 0.14730
Ag1 0.00160 -0.00080 -0.00016
Ag2 0.00016 -0.00056 -0.00040
Ag3 -0.00153 0.00108 -0.00207

O18 moved by -0.01500 0.00000 0.00000; energy -79773.875927
O1 -0.00119 0.00069 -0.00008
O2 -0.00039 -0.00014 0.00024
O3 0.00024 -0.00016 -0.00358
O4 -0.00199 0.00114 0.00014
O5 -0.00031 0.00036 -0.00119
O6 -0.00111 -0.00069 -0.00068
O7 -0.00050 0.00101 0.00127
O8 0.00162 -0.00145 -0.00105
O9 0.00216 0.00008 -0.00113
O10 -0.00061 -0.00140 -0.00331
O11 0.00112 0.00062 -0.00221
O12 -0.00225 0.00066 -0.00223
O13 -0.00277 -0.00108 0.00129
O14 0.00250 -0.00132 0.00141
O15 -0.00126 0.00199 0.00411
O16 0.00162 -0.00967 -0.01911
O17 -0.05586 -0.00152 0.00062
O18 0.31847 -0.10057 0.15944
K1 -0.00052 -0.00129 0.00142
K2 0.00052 0.00031 0.00073
K3 -0.00011 0.00091 0.00129
K4 -0.00008 -0.00051 0.00066
K5 -0.00392 -0.00053 0.00081
K6 -0.00259 -0.00615 -0.00371
K7 -0.00171 0.00082 -0.00146
K8 -0.00150 0.00581 -0.00436
K9 0.00108 0.00008 -0.00045
Se1 0.00065 0.00012 0.00249
Se2 0.00108 -0.00094 0.00065
Se3 -0.00278 0.00106 0.00082
Se4 0.00085 0.00019 0.00277
Se5 -0.00067 0.00235 -0.00507
Se6 -0.25063 0.10913 -0.13289
Ag1 0.00170 -0.00083 0.00192
Ag2 0.00048 0.00003 0.00069
Ag3 -0.00135 0.00086 -0.00025

O18 moved by 0.00139 0.01494 -0.00001; energy -79773.877719
O1 -0.00132 0.00043 0.00048
O2 -0.00018 -0.00014 0.00059
O3 0.00021 0.00003 -0.00246
O4 -0.00217 0.00137 0.00058
O5 -0.00054 0.00036 -0.00044
O6 -0.00042 -0.00085 0.00010
O7 0.00067 0.00379 0.00358
O8 0.00152 0.00017 -0.00083
O9 0.00163 0.00279 -0.00121
O10 -0.00023 -0.00195 0.00097
O11 0.00065 -0.00002 -0.00109
O12 -0.00081 0.00043 -0.00190
O13 -0.00122 0.00111 0.00043
O14 0.00067 0.00039 0.00095
O15 -0.00214 0.00658 0.00311
O16 0.01666 -0.02609 0.00884
O17 0.01235 -0.02955 0.01489
O18 0.07463 -0.09040 0.04620
K1 -0.00029 -0.00008 0.00142
K2 0.00052 0.00026 0.00062
K3 -0.00036 -0.00031 -0.00018
K4 -0.00010 -0.00053 0.00041
K5 -0.00122 0.00208 0.00174
K6 0.00781 0.00937 0.00326
K7 -0.00349 -0.00682 -0.00301
K8 -0.00162 0.00300 -0.00147
K9 0.00134 0.00221 -0.00161
Se1 0.00059 0.00020 0.00146
Se2 0.00128 -0.00125 -0.00011
Se3 -0.00319 -0.00150 -0.00234
Se4 0.00052 0.00017 -0.00008
Se5 0.00024 -0.00136 -0.00287
Se6 -0.10272 0.12608 -0.07109
Ag1 0.00166 -0.00082 0.00129
Ag2 0.00042 -0.00011 0.00039
Ag3 -0.00134 0.00092 -0.00065

O18 moved by -0.00139 -0.01494 0.00001; energy -79773.877694
O1 -0.00150 0.00002 0.00143
O2 0.00006 -0.00012 0.00117
O3 0.00020 0.00036 -0.00078
O4 -0.00235 0.00151 0.00132
O5 -0.00073 0.00031 0.00039
O6 -0.00006 -0.00020 0.00058
O7 -0.00050 -0.00272 -0.00455
O8 0.00256 -0.00309 -0.00041
O9 -0.00044 -0.00284 0.00103
O10 0.00034 0.00107 0.00191
O11 0.00057 -0.00050 -0.00036
O12 -0.00079 0.00073 -0.00081
O13 -0.00022 -0.00222 0.00039
O14 0.00049 -0.00249 0.00099
O15 0.00161 -0.00838 -0.00413
O16 -0.01654 0.02837 -0.00714
O17 -0.01122 0.03062 -0.01568
O18 -0.07597 0.09151 -0.04792
K1 0.00017 -0.00007 -0.00273
K2 0.00053 0.00030 -0.00028
K3 -0.00062 0.00000 -0.00096
K4 -0.00009 -0.00040 -0.00030
K5 0.00058 -0.00297 -0.00153
K6 -0.00824 -0.00958 -0.00264
K7 0.00367 0.00678 0.00306
K8 0.00244 -0.00307 0.00177
K9 -0.00128 -0.00255 0.00134
Se1 0.00060 0.00032 -0.00025
Se2 0.00131 -0.00136 -0.00116
Se3 0.00044 0.00377 0.00403
Se4 0.00064 0.00064 -0.00073
Se5 -0.00043 0.00637 0.00166
Se6 0.10446 -0.12995 0.07254
Ag1 0.00164 -0.00080 0.00048
Ag2 0.00022 -0.00042 -0.00009
Ag3 -0.00154 0.00103 -0.00165

O18 moved by 0.00215 0.00019 0.01484; energy -79773.876651
O1 -0.00206 -0.00111 0.00394
O2 0.00086 -0.00011 0.00282
O3 0.00023 0.00125 0.00351
O4 -0.00331 0.00275 0.00358
O5 -0.00051 0.00042 0.00296
O6 0.00151 -0.00086 0.00617
O7 -0.00072 0.00231 -0.00302
O8 0.00154 -0.00234 0.00084
O9 -0.00002 -0.00144 0.00137
O10 0.00199 0.00193 0.00963
O11 -0.00025 -0.00224 0.00296
O12 0.00073 0.00113 0.00205
O13 0.00042 -0.00001 0.00019
O14 -0.00015 -0.00095 0.00096
O15 0.00013 -0.00224 -0.00754
O16 0.02719 -0.00155 0.02978
O17 0.00838 0.01577 -0.02645
O18 -0.21756 0.07952 -0.19632
K1 0.00036 0.00193 -0.00411
K2 0.00048 0.00013 -0.00207
K3 -0.00056 -0.00189 -0.00468
K4 -0.00012 -0.00019 -0.00224
K5 0.00168 0.00024 0.00003
K6 0.00105 0.00360 0.00767
K7 0.00073 -0.00082 0.00579
K8 0.00273 -0.00370 0.00718
K9 -0.00257 0.00016 0.00644
Se1 0.00050 0.00077 -0.00462
Se2 0.00082 -0.00306 -0.00552
Se3 -0.00036 0.00096 -0.00062
Se4 0.00082 0.00060 -0.00760
Se5 -0.00061 0.00486 0.00383
Se6 0.17697 -0.09511 0.17039
Ag1 0.00155 -0.00082 -0.00212
Ag2 -0.00027 -0.00118 -0.00174
Ag3 -0.00154 0.00129 -0.00344

O18 moved by -0.00215 -0.00019 -0.01484; energy -79773.876713
O1 -0.00074 0.00156 -0.00203
O2 -0.00098 -0.00015 -0.00106
O3 0.00018 -0.00086 -0.00675
O4 -0.00121 0.00013 -0.00169
O5 -0.00076 0.00026 -0.00301
O6 -0.00198 -0.00021 -0.00550
O7 0.00089 -0.00126 0.00213
O8 0.00254 -0.00055 -0.00207
O9 0.00121 0.00139 -0.00151
O10 -0.00191 -0.00282 -0.00682
O11 0.00148 0.00173 -0.00443
O12 -0.00234 0.00001 -0.00479
O13 -0.00182 -0.00104 0.00055
O14 0.00129 -0.00111 0.00092
O15 -0.00061 0.00035 0.00644
O16 -0.02561 0.00366 -0.02689
O17 -0.00726 -0.01455 0.02571
O18 0.20466 -0.07268 0.18957
K1 -0.00048 -0.00204 0.00283
K2 0.00057 0.00043 0.00243
K3 -0.00042 0.00154 0.00354
K4 -0.00007 -0.00075 0.00235
K5 -0.00215 -0.00114 -0.00013
K6 -0.00116 -0.00354 -0.00683
K7 -0.00049 0.00075 -0.00571
K8 -0.00194 0.00370 -0.00687
K9 0.00241 -0.00042 -0.00639
Se1 0.00070 -0.00025 0.00584
Se2 0.00177 0.00045 0.00427
Se3 -0.00239 0.00132 0.00225
Se4 0.00033 0.00023 0.00682
Se5 0.00043 0.00012 -0.00491
Se6 -0.16545 0.08521 -0.16536
Ag1 0.00175 -0.00081 0.00390
Ag2 0.00092 0.00065 0.00204
Ag3 -0.00134 0.00065 0.00113

K1 moved by 0.01500 0.00000 0.00000; energy -79773.878082
O1 -0.00154 0.00000 0.00129
O2 0.00084 0.00001 0.00091
O3 0.00131 0.00190 -0.00315
O4 -0.00264 0.00133 0.00007
O5 -0.00111 -0.00148 -0.00012
O6 0.00313 0.00397 0.00267
O7 0.00010 0.00056 -0.00038
O8 0.00201 -0.00144 -0.00056
O9 0.00060 -0.00003 -0.00003
O10 0.00005 -0.00039 0.00153
O11 0.00064 -0.00027 -0.00068
O12 -0.00083 0.00060 -0.00133
O13 0.00021 -0.00619 0.00084
O14 0.00292 0.00661 0.00152
O15 -0.00125 -0.00070 -0.00078
O16 0.00161 0.00210 0.00052
O17 0.00052 0.00049 -0.00026
O18 -0.00025 0.00078 -0.00055
K1 -0.03363 -0.00638 0.00153
K2 0.00487 -0.00028 0.00054
K3 -0.00298 0.00184 -0.00037
K4 -0.00006 -0.00045 0.00007
K5 -0.00031 -0.00045 0.00006
K6 0.00004 0.00010 0.00044
K7 -0.00037 0.00011 0.00016
K8 0.00050 -0.00010 0.00020
K9 0.00257 -0.00111 0.00065
Se1 -0.00069 0.00024 -0.00064
Se2 0.01128 -0.00193 -0.00238
Se3 -0.00140 0.00111 0.00075
Se4 0.00060 0.00037 -0.00052
Se5 0.01385 0.00155 -0.00078
Se6 -0.00065 -0.00230 -0.00091
Ag1 0.00118 -0.00084 0.00078
Ag2 0.00035 -0.00033 0.00020
Ag3 -0.00144 0.00100 -0.00125

K1 moved by -0.01500 0.00000 0.00000; energy -79773.878087
O1 -0.00128 0.00043 0.00065
O2 -0.00093 -0.00026 0.00086
O3 -0.00086 -0.00144 -0.00013
O4 -0.00187 0.00152 0.00181
O5 -0.00022 0.00220 0.00017
O6 -0.00287 -0.00473 -0.00178
O7 0.00006 0.00050 -0.00057
O8 0.00207 -0.00147 -0.00067
O9 0.00058 -0.00003 -0.00012
O10 0.00006 -0.00048 0.00134
O11 0.00058 -0.00026 -0.00076
O12 -0.00078 0.00056 -0.00138
O13 -0.00147 0.00491 -0.00017
O14 -0.00204 -0.00903 0.00021
O15 0.00075 -0.00111 -0.00031
O16 -0.00122 0.00007 0.00127
O17 0.00087 0.00061 -0.00035
O18 -0.00117 0.00133 -0.00128
K1 0.03282 0.00656 -0.00282
K2 -0.00382 0.00078 -0.00016
K3 0.00196 -0.00218 -0.00079
K4 -0.00012 -0.00048 0.00004
K5 -0.00032 -0.00046 0.00018
K6 0.00000 0.00016 0.00048
K7 0.00057 -0.00019 -0.00006
K8 0.00050 -0.00016 0.00027
K9 -0.00248 0.00078 -0.00096
Se1 0.00187 0.00030 0.00176
Se2 -0.00859 -0.00053 0.00124
Se3 -0.00135 0.00117 0.00091
Se4 0.00055 0.00046 -0.00029
Se5 -0.01399 0.00321 -0.00044
Se6 0.00121 -0.00271 0.00183
Ag1 0.00211 -0.00079 0.00098
Ag2 0.00029 -0.00020 0.00010
Ag3 -0.00144 0.00095 -0.00106

K1 moved by 0.00139 0.01494 -0.00001; energy -79773.877897
O1 -0.00194 -0.00142 0.00228
O2 0.00193 0.00015 0.00243
O3 0.00165 0.00986 -0.00956
O4 -0.00140 -0.00118 -0.00031
O5 -0.00122 0.00329 -0.00023
O6 0.00320 0.00388 -0.00037
O7 0.00006 0.00081 -0.00064
O8 0.00199 -0.00156 -0.00058
O9 0.00061 -0.00008 -0.00017
O10 0.00007 -0.00026 0.00139
O11 0.00061 -0.00012 -0.00117
O12 -0.00090 0.00077 -0.00151
O13 -0.00383 0.00510 0.00134
O14 0.00661 0.00833 0.00347
O15 -0.00032 -0.00290 -0.00473
O16 0.00111 0.01155 -0.00413
O17 -0.00053 0.00007 0.00150
O18 0.00056 0.00091 0.00095
K1 -0.00949 -0.05742 0.01259
K2 0.00047 0.00248 -0.00271
K3 0.00136 0.01660 -0.00094
K4 -0.00007 0.00000 0.00038
K5 -0.00030 -0.00039 -0.00009
K6 -0.00001 -0.00054 0.00086
K7 0.00010 0.00184 0.00202
K8 0.00055 0.00047 0.00044
K9 -0.00074 0.00234 -0.00237
Se1 -0.00007 0.00019 -0.00584
Se2 -0.00118 -0.00083 0.00462
Se3 -0.00147 0.00119 0.00090
Se4 0.00057 -0.00024 -0.00019
Se5 0.00063 0.00119 0.00721
Se6 0.00066 -0.00473 -0.00835
Ag1 0.00208 0.00035 0.00266
Ag2 0.00011 -0.00085 0.00020
Ag3 -0.00141 0.00117 -0.00133

K1 moved by -0.00139 -0.01494 0.00001; energy -79773.877897
O1 -0.00088 0.00186 -0.00033
O2 -0.00205 -0.00041 -0.00066
O3 -0.00130 -0.00972 0.00690
O4 -0.00316 0.00410 0.00221
O5 -0.00017 -0.00239 0.00037
O6 -0.00353 -0.00488 0.00114
O7 0.00010 0.00026 -0.00029
O8 0.00209 -0.00135 -0.00064
O9 0.00058 0.00001 0.00003
O10 0.00004 -0.00061 0.00149
O11 0.00061 -0.00041 -0.00027
O12 -0.00070 0.00039 -0.00119
O13 0.00271 -0.00653 -0.00075
O14 -0.00597 -0.01092 -0.00185
O15 -0.00018 0.00104 0.00364
O16 -0.00065 -0.00891 0.00534
O17 0.00191 0.00102 -0.00210
O18 -0.00197 0.00120 -0.00277
K1 0.00957 0.05773 -0.01363
K2 0.00057 -0.00189 0.00308
K3 -0.00230 -0.01686 -0.00016
K4 -0.00011 -0.00093 -0.00028
K5 -0.00034 -0.00051 0.00032
K6 0.00005 0.00079 0.00006
K7 0.00011 -0.00192 -0.00196
K8 0.00045 -0.00072 0.00003
K9 0.00080 -0.00271 0.00207
Se1 0.00126 0.00032 0.00700
Se2 0.00381 -0.00185 -0.00597
Se3 -0.00127 0.00109 0.00075
Se4 0.00059 0.00107 -0.00062
Se5 -0.00083 0.00378 -0.00834
Se6 -0.00009 -0.00026 0.00918
Ag1 0.00121 -0.00198 -0.00090
Ag2 0.00053 0.00032 0.00009
Ag3 -0.00147 0.00078 -0.00099

K1 moved by 0.00215 0.00019 0.01484; energy -79773.877912
O1 -0.00070 0.00238 -0.00177
O2 -0.00226 0.00040 -0.00156
O3 -0.00154 -0.01104 0.01189
O4 -0.00214 0.00089 0.00148
O5 -0.00024 0.00202 0.00412
O6 0.00336 0.00033 0.00880
O7 -0.00099 0.00009 -0.00520
O8 0.00292 -0.00242 -0.00294
O9 0.00031 -0.00002 -0.00235
O10 0.00000 -0.00150 -0.00312
O11 0.00118 0.00094 -0.00340
O12 -0.00151 0.00047 -0.00311
O13 -0.00284 -0.00060 0.00633
O14 0.00496 0.00266 0.00769
O15 -0.00043 -0.00198 -0.00155
O16 -0.00030 -0.00685 0.00959
O17 0.00256 0.00337 -0.00355
O18 -0.00267 0.00325 -0.00405
K1 -0.00260 0.01124 -0.05590
K2 0.00165 -0.00193 -0.00245
K3 -0.00074 0.00099 -0.00774
K4 -0.00006 -0.00068 0.00170
K5 -0.00032 -0.00044 0.00276
K6 0.00000 0.00051 0.00308
K7 0.00002 0.00120 0.00237
K8 0.00045 -0.00055 0.00290
K9 0.00128 -0.00185 -0.00159
Se1 0.00037 -0.00365 0.01176
Se2 -0.00187 0.00060 -0.00089
Se3 -0.00065 0.00241 0.00494
Se4 0.00054 0.00008 0.00425
Se5 0.00118 0.00744 -0.00025
Se6 -0.00025 -0.00867 0.01193
Ag1 0.00186 -0.00063 0.00275
Ag2 0.00089 0.00057 0.00171
Ag3 -0.00139 0.00096 0.00138

K1 moved by -0.00215 -0.00019 -0.01484; energy -79773.877934
O1 -0.00213 -0.00193 0.00374
O2 0.00215 -0.00064 0.00331
O3 0.00177 0.01073 -0.01428
O4 -0.00241 0.00201 0.00046
O5 -0.00111 -0.00120 -0.00402
O6 -0.00373 -0.00135 -0.00805
O7 0.00115 0.00098 0.00427
O8 0.00115 -0.00049 0.00171
O9 0.00088 -0.00005 0.00220
O10 0.00011 0.00063 0.00599
O11 0.00004 -0.00147 0.00196
O12 -0.00009 0.00069 0.00041
O13 0.00146 -0.00049 -0.00557
O14 -0.00398 -0.00491 -0.00582
O15 -0.00007 0.00011 0.00040
O16 0.00078 0.00955 -0.00830
O17 -0.00119 -0.00233 0.00294
O18 0.00127 -0.00117 0.00221
K1 0.00275 -0.01109 0.05426
K2 -0.00058 0.00247 0.00274
K3 -0.00026 -0.00134 0.00656
K4 -0.00012 -0.00026 -0.00160
K5 -0.00032 -0.00046 -0.00252
K6 0.00003 -0.00027 -0.00215
K7 0.00019 -0.00131 -0.00228
K8 0.00055 0.00031 -0.00242
K9 -0.00122 0.00150 0.00134
Se1 0.00079 0.00405 -0.01050
Se2 0.00446 -0.00321 -0.00051
Se3 -0.00210 -0.00014 -0.00329
Se4 0.00062 0.00075 -0.00506
Se5 -0.00138 -0.00250 -0.00078
Se6 0.00085 0.00391 -0.01124
Ag1 0.00144 -0.00099 -0.00100
Ag2 -0.00025 -0.00110 -0.00142
Ag3 -0.00149 0.00098 -0.00370

K2 moved by 0.01500 0.00000 0.00000; energy -79773.878078
O1 -0.00318 -0.00079 -0.00074
O2 -0.00032 0.00009 -0.00222
O3 0.00585 0.00289 0.00087
O4 0.00194 0.00344 -0.00059
O5 0.00198 0.00275 -0.00073
O6 0.00184 -0.00098 0.00008
O7 0.00009 0.00051 -0.00043
O8 0.00211 -0.00145 -0.00061
O9 0.00058 -0.00005 -0.00010
O10 0.00009 -0.00044 0.00143
O11 0.00048 -0.00013 -0.00076
O12 -0.00065 0.00047 -0.00136
O13 0.00354 0.00086 0.00071
O14 0.00426 -0.00227 0.00232
O15 0.00070 -0.00083 -0.00044
O16 0.00009 0.00111 0.00073
O17 0.00069 0.00053 -0.00033
O18 -0.00070 0.00105 -0.00096
K1 0.00430 -0.00049 -0.00018
K2 -0.03480 -0.00952 0.00175
K3 0.00898 0.00037 0.00002
K4 -0.00078 -0.00018 -0.00075
K5 -0.00031 -0.00046 0.00011
K6 0.00002 0.00014 0.00046
K7 0.00029 -0.00008 0.00003
K8 0.00050 -0.00014 0.00025
K9 -0.00035 -0.00014 0.00002
Se1 0.01354 0.00158 0.00135
Se2 -0.00450 0.00155 -0.00004
Se3 -0.00133 0.00123 0.00081
Se4 0.00039 0.00042 -0.00033
Se5 -0.00685 0.00240 -0.00106
Se6 0.00026 -0.00241 0.00050
Ag1 0.00309 -0.00144 0.00112
Ag2 -0.00038 -0.00041 -0.00016
Ag3 -0.00147 0.00080 -0.00078

K2 moved by -0.01500 0.00000 0.00000; energy -79773.878066
O1 0.00039 0.00126 0.00261
O2 0.00010 -0.00029 0.00416
O3 -0.00462 -0.00229 -0.00390
O4 -0.00651 -0.00074 0.00259
O5 -0.00318 -0.00211 0.00070
O6 -0.00231 -0.00005 0.00063
O7 0.00007 0.00056 -0.00052
O8 0.00197 -0.00147 -0.00062
O9 0.00060 -0.00001 -0.00005
O10 0.00003 -0.00044 0.00143
O11 0.00074 -0.00039 -0.00068
O12 -0.00094 0.00069 -0.00134
O13 -0.00501 -0.00192 -0.00011
O14 -0.00303 0.00020 -0.00051
O15 -0.00119 -0.00104 -0.00066
O16 0.00031 0.00113 0.00104
O17 0.00067 0.00055 -0.00027
O18 -0.00071 0.00106 -0.00087
K1 -0.00440 0.00043 -0.00119
K2 0.03500 0.00998 -0.00165
K3 -0.00997 -0.00083 -0.00129
K4 0.00060 -0.00075 0.00083
K5 -0.00032 -0.00045 0.00013
K6 0.00001 0.00011 0.00047
K7 -0.00008 0.00000 0.00006
K8 0.00050 -0.00011 0.00023
K9 0.00041 -0.00021 -0.00028
Se1 -0.01224 -0.00097 0.00006
Se2 0.00706 -0.00417 -0.00127
Se3 -0.00142 0.00105 0.00086
Se4 0.00075 0.00041 -0.00048
Se5 0.00664 0.00257 0.00004
Se6 0.00032 -0.00257 0.00033
Ag1 0.00021 -0.00021 0.00064
Ag2 0.00102 -0.00013 0.00044
Ag3 -0.00141 0.00114 -0.00153

K2 moved by 0.00139 0.01494 -0.00001; energy -79773.878096
O1 -0.00051 0.00238 0.00010
O2 -0.00094 0.00150 0.00202
O3 0.00317 0.00316 -0.00260
O4 0.00490 0.00516 -0.00228
O5 -0.00300 -0.00625 0.00223
O6 -0.00177 -0.00787 -0.00295
O7 0.00004 0.00056 -0.00057
O8 0.00208 -0.00130 -0.00053
O9 0.00063 0.00003 -0.00011
O10 -0.00003 -0.00056 0.00150
O11 0.00049 -0.00070 -0.00007
O12 -0.00106 0.00019 -0.00140
O13 0.00011 0.00240 0.00064
O14 0.00099 0.00138 0.00172
O15 -0.00008 -0.00067 -0.00031
O16 0.00020 0.00037 0.00043
O17 0.00071 0.00054 -0.00045
O18 -0.00073 0.00104 -0.00106
K1 -0.00018 0.00211 -0.00279
K2 -0.01225 -0.03084 -0.00009
K3 0.00111 0.00030 0.00250
K4 0.00001 -0.00051 -0.00234
K5 -0.00032 -0.00043 0.00014
K6 0.00002 0.00018 0.00047
K7 0.00014 -0.00017 0.00014
K8 0.00050 -0.00018 0.00027
K9 0.00006 0.00061 0.00129
Se1 0.00071 -0.00032 0.00595
Se2 0.00590 0.02610 0.00243
Se3 -0.00131 0.00096 0.00092
Se4 0.00098 0.00107 -0.00067
Se5 -0.00121 0.00156 -0.00440
Se6 0.00028 -0.00234 0.00062
Ag1 0.00141 -0.00075 -0.00082
Ag2 0.00043 0.00045 0.00113
Ag3 -0.00147 0.00083 -0.00106

K2 moved by -0.00139 -0.01494 0.00001; energy -79773.878083
O1 -0.00230 -0.00196 0.00185
O2 0.00084 -0.00175 -0.00023
O3 -0.00272 -0.00274 -0.00056
O4 -0.00985 -0.00304 0.00453
O5 0.00177 0.00682 -0.00228
O6 0.00131 0.00693 0.00364
O7 0.00011 0.00051 -0.00038
O8 0.00199 -0.00161 -0.00070
O9 0.00056 -0.00010 -0.00004
O10 0.00014 -0.00031 0.00137
O11 0.00073 0.00017 -0.00138
O12 -0.00055 0.00097 -0.00131
O13 -0.00153 -0.00347 0.00014
O14 0.00015 -0.00344 0.00016
O15 -0.00042 -0.00120 -0.00081
O16 0.00020 0.00187 0.00133
O17 0.00065 0.00055 -0.00014
O18 -0.00067 0.00107 -0.00076
K1 0.00006 -0.00227 0.00145
K2 0.01366 0.03212 -0.00005
K3 -0.00213 -0.00057 -0.00369
K4 -0.00019 -0.00040 0.00245
K5 -0.00031 -0.00048 0.00010
K6 0.00001 0.00006 0.00046
K7 0.00006 0.00009 -0.00005
K8 0.00051 -0.00006 0.00021
K9 0.00000 -0.00097 -0.00159
Se1 0.00050 0.00077 -0.00483
Se2 -0.00332 -0.02859 -0.00359
Se3 -0.00144 0.00132 0.00075
Se4 0.00018 -0.00026 -0.00013
Se5 0.00104 0.00337 0.00336
Se6 0.00029 -0.00266 0.00020
Ag1 0.00190 -0.00086 0.00262
Ag2 0.00020 -0.00100 -0.00083
Ag3 -0.00141 0.00113 -0.00126

K2 moved by 0.00215 0.00019 0.01484; energy -79773.878051
O1 -0.00417 -0.00014 -0.00149
O2 -0.00127 -0.00017 0.00816
O3 0.00364 0.00195 0.00732
O4 -0.00467 0.00121 0.00697
O5 -0.00012 0.00041 0.00561
O6 0.00201 0.00155 0.01009
O7 -0.00094 0.00034 -0.00478
O8 0.00283 -0.00243 -0.00283
O9 0.00043 -0.00004 -0.00232
O10 -0.00004 -0.00133 -0.00233
O11 0.00131 0.00066 -0.00235
O12 -0.00163 0.00060 -0.00275
O13 0.00154 0.00108 0.00327
O14 0.00039 0.00051 0.00121
O15 -0.00009 -0.00303 -0.00633
O16 0.00033 -0.00007 -0.00057
O17 0.00118 0.00108 -0.00249
O18 -0.00126 0.00155 -0.00310
K1 0.00089 -0.00300 -0.00320
K2 -0.00270 -0.00183 -0.03784
K3 0.00139 0.00345 -0.00436
K4 -0.00062 -0.00299 0.00454
K5 -0.00033 -0.00043 0.00230
K6 -0.00004 -0.00007 0.00311
K7 0.00001 0.00026 0.00238
K8 0.00053 -0.00007 0.00304
K9 0.00012 0.00160 0.00110
Se1 0.00078 0.00432 -0.00137
Se2 -0.00016 -0.00334 -0.01294
Se3 -0.00090 0.00247 0.00466
Se4 0.00088 0.00048 0.00329
Se5 -0.00094 -0.00145 0.01701
Se6 0.00034 -0.00290 0.00331
Ag1 0.00182 -0.00266 -0.00010
Ag2 0.00093 0.00164 0.00236
Ag3 -0.00143 0.00078 0.00143

K2 moved by -0.00215 -0.00019 -0.01484; energy -79773.878039
O1 0.00131 0.00055 0.00346
O2 0.00086 0.00007 -0.00592
O3 -0.00315 -0.00151 -0.01050
O4 0.00012 0.00163 -0.00508
O5 -0.00113 0.00023 -0.00565
O6 -0.00249 -0.00260 -0.00946
O7 0.00110 0.00072 0.00386
O8 0.00124 -0.00049 0.00161
O9 0.00076 -0.00003 0.00218
O10 0.00015 0.00047 0.00522
O11 -0.00009 -0.00119 0.00092
O12 0.00002 0.00056 0.00005
O13 -0.00321 -0.00213 -0.00311
O14 0.00086 -0.00257 0.00041
O15 -0.00040 0.00117 0.00526
O16 0.00006 0.00231 0.00230
O17 0.00019 0.00000 0.00190
O18 -0.00014 0.00055 0.00127
K1 -0.00103 0.00290 0.00193
K2 0.00416 0.00213 0.03892
K3 -0.00242 -0.00380 0.00330
K4 0.00043 0.00202 -0.00440
K5 -0.00031 -0.00048 -0.00208
K6 0.00008 0.00032 -0.00219
K7 0.00020 -0.00034 -0.00231
K8 0.00047 -0.00018 -0.00257
K9 -0.00006 -0.00198 -0.00138
Se1 0.00049 -0.00374 0.00244
Se2 0.00275 0.00074 0.01169
Se3 -0.00185 -0.00019 -0.00301
Se4 0.00028 0.00035 -0.00412
Se5 0.00079 0.00654 -0.01850
Se6 0.00023 -0.00208 -0.00247
Ag1 0.00148 0.00102 0.00183
Ag2 -0.00030 -0.00216 -0.00206
Ag3 -0.00145 0.00116 -0.00375

K3 moved by 0.01500 0.00000 0.00000; energy -79773.877960
O1 -0.00136 0.00031 0.00120
O2 0.00045 -0.00031 0.00095
O3 0.00133 -0.00076 -0.00238
O4 -0.00117 0.00273 0.00350
O5 0.00699 0.00593 -0.00628
O6 -0.00251 0.00062 -0.00243
O7 0.00007 0.00051 -0.00051
O8 0.00202 -0.00147 -0.00064
O9 0.00059 -0.00003 -0.00005
O10 0.00003 -0.00043 0.00143
O11 0.00076 -0.00022 -0.00070
O12 -0.00092 0.00058 -0.00138
O13 0.00520 0.00489 -0.00495
O14 0.00233 -0.00311 0.00297
O15 -0.00199 -0.00096 -0.00017
O16 0.00191 0.00161 0.00182
O17 0.00114 0.00071 -0.00070
O18 -0.00109 0.00122 -0.00093
K1 -0.00252 0.00201 -0.00057
K2 0.01001 0.00109 0.00077
K3 -0.04930 -0.01365 0.00899
K4 0.00005 -0.00047 0.00021
K5 -0.00032 -0.00046 0.00015
K6 0.00002 0.00017 0.00041
K7 -0.00105 -0.00011 0.00008
K8 0.00050 -0.00017 0.00015
K9 0.00564 -0.00106 -0.00209
Se1 0.00013 0.00032 0.00035
Se2 0.01372 -0.00213 0.00166
Se3 -0.00137 0.00113 0.00085
Se4 0.00068 0.00043 -0.00051
Se5 0.01086 0.00345 -0.00137
Se6 0.00056 -0.00227 0.00159
Ag1 -0.00026 -0.00082 -0.00043
Ag2 0.00036 -0.00031 0.00024
Ag3 -0.00144 0.00099 -0.00123

K3 moved by -0.01500 0.00000 0.00000; energy -79773.877974
O1 -0.00146 0.00012 0.00072
O2 -0.00055 0.00005 0.00081
O3 -0.00091 0.00113 -0.00085
O4 -0.00321 0.00011 -0.00140
O5 -0.00877 -0.00572 0.00672
O6 0.00213 -0.00173 0.00310
O7 0.00008 0.00056 -0.00044
O8 0.00205 -0.00144 -0.00059
O9 0.00059 -0.00004 -0.00010
O10 0.00008 -0.00044 0.00145
O11 0.00046 -0.00030 -0.00074
O12 -0.00068 0.00058 -0.00133
O13 -0.00626 -0.00555 0.00538
O14 -0.00143 0.00131 -0.00126
O15 0.00149 -0.00092 -0.00091
O16 -0.00150 0.00064 -0.00005
O17 0.00024 0.00038 0.00010
O18 -0.00033 0.00089 -0.00090
K1 0.00242 -0.00213 -0.00074
K2 -0.00894 -0.00040 -0.00032
K3 0.04841 0.01310 -0.01030
K4 -0.00023 -0.00046 -0.00010
K5 -0.00032 -0.00045 0.00009
K6 0.00002 0.00008 0.00051
K7 0.00126 0.00002 0.00003
K8 0.00050 -0.00008 0.00032
K9 -0.00558 0.00065 0.00170
Se1 0.00106 0.00020 0.00082
Se2 -0.01114 -0.00064 -0.00277
Se3 -0.00138 0.00115 0.00081
Se4 0.00048 0.00039 -0.00030
Se5 -0.01102 0.00171 0.00013
Se6 0.00001 -0.00272 -0.00071
Ag1 0.00359 -0.00079 0.00217
Ag2 0.00028 -0.00023 0.00005
Ag3 -0.00144 0.00096 -0.00108

K3 moved by 0.00139 0.01494 -0.00001; energy -79773.877926
O1 -0.00082 0.00191 -0.00089
O2 -0.00191 -0.00065 -0.00088
O3 -0.00015 0.00359 -0.00010
O4 -0.00376 0.00418 0.00137
O5 0.00829 0.00633 -0.00479
O6 0.00105 -0.00306 0.00174
O7 0.00014 0.00029 -0.00007
O8 0.00207 -0.00130 -0.00054
O9 0.00060 0.00002 0.00013
O10 0.00004 -0.00056 0.00176
O11 0.00060 -0.00048 -0.00004
O12 -0.00068 0.00036 -0.00107
O13 0.00943 0.00673 -0.00600
O14 -0.00515 0.00243 -0.00188
O15 -0.00046 0.00047 0.00383
O16 0.00109 0.00351 0.00367
O17 0.00182 0.00075 -0.00200
O18 -0.00181 0.00101 -0.00249
K1 0.00169 0.01664 0.00001
K2 0.00202 0.00069 0.00378
K3 -0.01826 -0.05272 0.00949
K4 -0.00011 -0.00104 -0.00036
K5 -0.00033 -0.00051 0.00017
K6 0.00005 0.00072 0.00001
K7 -0.00001 -0.00122 -0.00237
K8 0.00046 -0.00067 -0.00008
K9 -0.00025 -0.00202 0.00233
Se1 0.00121 0.00240 0.00724
Se2 0.00167 0.00210 -0.00639
Se3 -0.00131 0.00104 0.00057
Se4 0.00063 0.00120 -0.00095
Se5 0.00133 0.00803 -0.00758
Se6 0.00036 0.00087 0.00625
Ag1 0.00141 -0.00217 -0.00287
Ag2 0.00054 0.00038 0.00006
Ag3 -0.00147 0.00072 -0.00104

K3 moved by -0.00139 -0.01494 0.00001; energy -79773.877935
O1 -0.00199 -0.00146 0.00279
O2 0.00178 0.00038 0.00262
O3 0.00052 -0.00282 -0.00276
O4 -0.00075 -0.00131 0.00054
O5 -0.00997 -0.00587 0.00505
O6 -0.00145 0.00185 -0.00107
O7 0.00001 0.00078 -0.00087
O8 0.00201 -0.00161 -0.00069
O9 0.00058 -0.00008 -0.00027
O10 0.00007 -0.00031 0.00112
O11 0.00062 -0.00004 -0.00140
O12 -0.00092 0.00080 -0.00163
O13 -0.01034 -0.00742 0.00637
O14 0.00603 -0.00430 0.00360
O15 -0.00003 -0.00233 -0.00490
O16 -0.00074 -0.00146 -0.00224
O17 -0.00045 0.00033 0.00140
O18 0.00040 0.00109 0.00066
K1 -0.00186 -0.01683 -0.00137
K2 -0.00094 -0.00020 -0.00343
K3 0.01747 0.05188 -0.01036
K4 -0.00007 0.00010 0.00046
K5 -0.00030 -0.00039 0.00006
K6 -0.00001 -0.00047 0.00091
K7 0.00021 0.00112 0.00247
K8 0.00055 0.00042 0.00056
K9 0.00030 0.00169 -0.00259
Se1 -0.00003 -0.00181 -0.00594
Se2 0.00092 -0.00467 0.00521
Se3 -0.00143 0.00124 0.00109
Se4 0.00053 -0.00038 0.00013
Se5 -0.00148 -0.00295 0.00634
Se6 0.00020 -0.00586 -0.00544
Ag1 0.00190 0.00056 0.00462
Ag2 0.00010 -0.00091 0.00023
Ag3 -0.00141 0.00122 -0.00127

K3 moved by 0.00215 0.00019 0.01484; energy -79773.877919
O1 -0.00093 0.00067 -0.00203
O2 -0.00176 -0.00045 -0.00092
O3 -0.00009 0.00251 0.00277
O4 -0.00013 0.00417 0.00746
O5 -0.00691 -0.00266 0.00745
O6 0.00144 0.00139 0.01003
O7 -0.00102 0.00025 -0.00565
O8 0.00299 -0.00257 -0.00313
O9 0.00026 -0.00005 -0.00256
O10 0.00003 -0.00148 -0.00353
O11 0.00132 0.00124 -0.00385
O12 -0.00142 0.00066 -0.00328
O13 -0.00727 -0.00463 0.00832
O14 0.00510 -0.00321 0.00755
O15 -0.00047 -0.00044 -0.00277
O16 0.00152 0.00233 0.00864
O17 0.00246 0.00118 -0.00442
O18 -0.00262 0.00164 -0.00479
K1 -0.00018 0.00004 -0.00780
K2 0.00256 0.00340 -0.00371
K3 0.00191 0.00630 -0.05555
K4 0.00004 -0.00045 0.00226
K5 -0.00031 -0.00042 0.00292
K6 -0.00001 0.00035 0.00311
K7 -0.00006 -0.00218 0.00655
K8 0.00042 -0.00045 0.00334
K9 -0.00076 0.00210 0.00011
Se1 0.00108 0.00158 0.00613
Se2 0.00216 -0.01036 -0.00542
Se3 -0.00064 0.00262 0.00528
Se4 0.00035 -0.00049 0.00492
Se5 0.00081 -0.00092 0.00149
Se6 0.00074 -0.00007 0.00944
Ag1 -0.00001 -0.00303 0.00848
Ag2 0.00079 0.00029 0.00160
Ag3 -0.00137 0.00107 0.00156

K3 moved by -0.00215 -0.00019 -0.01484; energy -79773.877937
O1 -0.00190 -0.00026 0.00395
O2 0.00165 0.00018 0.00268
O3 0.00046 -0.00180 -0.00571
O4 -0.00407 -0.00142 -0.00510
O5 0.00547 0.00321 -0.00741
O6 -0.00189 -0.00247 -0.00930
O7 0.00117 0.00081 0.00472
O8 0.00108 -0.00034 0.00191
O9 0.00093 -0.00002 0.00242
O10 0.00009 0.00061 0.00641
O11 -0.00010 -0.00176 0.00241
O12 -0.00017 0.00050 0.00057
O13 0.00602 0.00370 -0.00760
O14 -0.00418 0.00137 -0.00579
O15 -0.00001 -0.00146 0.00164
O16 -0.00124 -0.00061 -0.00767
O17 -0.00109 -0.00007 0.00383
O18 0.00121 0.00048 0.00296
K1 0.00007 -0.00015 0.00651
K2 -0.00147 -0.00285 0.00397
K3 -0.00284 -0.00646 0.05456
K4 -0.00022 -0.00048 -0.00216
K5 -0.00033 -0.00048 -0.00269
K6 0.00005 -0.00010 -0.00218
K7 0.00027 0.00214 -0.00655
K8 0.00059 0.00020 -0.00287
K9 0.00082 -0.00248 -0.00035
Se1 0.00011 -0.00098 -0.00494
Se2 0.00048 0.00768 0.00410
Se3 -0.00211 -0.00035 -0.00362
Se4 0.00080 0.00130 -0.00573
Se5 -0.00101 0.00600 -0.00256
Se6 -0.00019 -0.00503 -0.00868
Ag1 0.00325 0.00132 -0.00654
Ag2 -0.00015 -0.00083 -0.00131
Ag3 -0.00151 0.00087 -0.00387

K4 moved by 0.01500 0.00000 0.00000; energy -79773.878097
O1 0.00054 0.00303 -0.00073
O2 0.00036 -0.00574 0.00430
O3 -0.00039 0.00022 -0.00109
O4 -0.00027 0.00080 0.00294
O5 0.00091 0.00121 0.00057
O6 -0.00006 -0.00083 -0.00015
O7 0.00025 0.00023 -0.00096
O8 0.00402 -0.00207 0.00139
O9 0.00212 0.00083 0.00051
O10 -0.00053 -0.00041 0.00194
O11 0.00204 0.00228 -0.00226
O12 -0.00040 -0.00514 0.00211
O13 -0.00069 -0.00052 0.00037
O14 0.00056 -0.00105 0.00093
O15 -0.00025 -0.00097 -0.00062
O16 0.00019 0.00108 0.00080
O17 0.00071 0.00056 -0.00032
O18 -0.00071 0.00105 -0.00094
K1 -0.00003 -0.00005 -0.00063
K2 -0.00017 0.00044 -0.00025
K3 -0.00035 -0.00020 -0.00047
K4 -0.03148 0.00724 -0.00913
K5 -0.00100 -0.00028 -0.00033
K6 0.00005 0.00014 0.00049
K7 0.00009 -0.00005 0.00009
K8 0.00064 -0.00016 0.00035
K9 0.00002 -0.00019 -0.00009
Se1 0.00667 -0.00126 0.00088
Se2 -0.00126 -0.00059 0.00012
Se3 -0.00390 0.00184 0.00155
Se4 0.00652 -0.00119 -0.00008
Se5 -0.00010 0.00255 -0.00049
Se6 0.00028 -0.00244 0.00049
Ag1 0.01028 -0.00159 0.00032
Ag2 -0.00179 0.00088 -0.00010
Ag3 0.00718 0.00031 -0.00153

K4 moved by -0.01500 0.00000 0.00000; energy -79773.878100
O1 -0.00288 -0.00236 0.00253
O2 -0.00046 0.00560 -0.00259
O3 0.00079 0.00017 -0.00211
O4 -0.00424 0.00206 -0.00105
O5 -0.00216 -0.00053 -0.00061
O6 -0.00040 -0.00023 0.00084
O7 -0.00009 0.00083 0.00003
O8 0.00004 -0.00081 -0.00260
O9 -0.00095 -0.00091 -0.00066
O10 0.00065 -0.00046 0.00092
O11 -0.00129 -0.00303 0.00095
O12 -0.00121 0.00618 -0.00476
O13 -0.00073 -0.00056 0.00041
O14 0.00058 -0.00103 0.00098
O15 -0.00024 -0.00089 -0.00047
O16 0.00020 0.00116 0.00095
O17 0.00066 0.00052 -0.00028
O18 -0.00069 0.00106 -0.00089
K1 -0.00009 -0.00007 -0.00069
K2 0.00121 0.00011 0.00061
K3 -0.00063 -0.00014 -0.00069
K4 0.03129 -0.00817 0.00923
K5 0.00038 -0.00061 0.00054
K6 -0.00001 0.00011 0.00044
K7 0.00012 -0.00003 -0.00001
K8 0.00036 -0.00009 0.00013
K9 0.00005 -0.00017 -0.00019
Se1 -0.00537 0.00187 0.00026
Se2 0.00382 -0.00201 -0.00136
Se3 0.00119 0.00041 0.00007
Se4 -0.00546 0.00193 -0.00069
Se5 -0.00008 0.00245 -0.00064
Se6 0.00030 -0.00255 0.00034
Ag1 -0.00694 -0.00018 0.00123
Ag2 0.00243 -0.00142 0.00039
Ag3 -0.01010 0.00177 -0.00058

K4 moved by 0.00139 0.01494 -0.00001; energy -79773.877905
O1 0.00172 0.00167 0.00018
O2 -0.00523 0.01203 -0.00711
O3 0.00066 0.00023 0.00100
O4 -0.00088 0.00314 0.00331
O5 -0.00047 0.00019 -0.00073
O6 -0.00057 -0.00072 -0.00055
O7 -0.00026 0.00036 -0.00137
O8 0.00343 0.00025 0.00180
O9 0.00076 -0.00015 -0.00078
O10 0.00051 -0.00040 0.00404
O11 0.00353 0.00103 -0.00143
O12 -0.00558 0.01188 -0.00884
O13 -0.00071 -0.00057 0.00066
O14 0.00061 -0.00111 0.00123
O15 -0.00026 -0.00094 -0.00046
O16 0.00019 0.00111 0.00096
O17 0.00068 0.00051 -0.00003
O18 -0.00066 0.00098 -0.00064
K1 -0.00004 0.00041 -0.00088
K2 0.00075 0.00021 -0.00243
K3 -0.00049 -0.00074 -0.00054
K4 0.00468 -0.05729 0.00869
K5 -0.00009 -0.00050 -0.00248
K6 0.00004 0.00059 0.00024
K7 0.00009 -0.00014 0.00012
K8 0.00051 -0.00070 0.00027
K9 0.00002 -0.00028 -0.00006
Se1 -0.00307 0.00618 -0.00412
Se2 0.00097 0.00152 0.00367
Se3 -0.00169 0.00387 0.00517
Se4 -0.00302 0.00628 -0.00507
Se5 -0.00011 0.00274 -0.00078
Se6 0.00026 -0.00225 0.00021
Ag1 0.00248 -0.00250 0.00356
Ag2 0.00189 0.01388 0.00166
Ag3 -0.00060 -0.00077 0.00151

K4 moved by -0.00139 -0.01494 0.00001; energy -79773.877920
O1 -0.00435 -0.00111 0.00167
O2 0.00471 -0.01144 0.00838
O3 -0.00024 0.00017 -0.00421
O4 -0.00365 -0.00027 -0.00147
O5 -0.00080 0.00046 0.00069
O6 0.00011 -0.00036 0.00125
O7 0.00042 0.00072 0.00043
O8 0.00066 -0.00314 -0.00295
O9 0.00043 0.00011 0.00064
O10 -0.00040 -0.00048 -0.00117
O11 -0.00250 -0.00168 0.00005
O12 0.00439 -0.01157 0.00664
O13 -0.00071 -0.00051 0.00012
O14 0.00053 -0.00097 0.00068
O15 -0.00024 -0.00092 -0.00063
O16 0.00021 0.00113 0.00079
O17 0.00069 0.00057 -0.00057
O18 -0.00074 0.00113 -0.00119
K1 -0.00008 -0.00052 -0.00044
K2 0.00030 0.00033 0.00276
K3 -0.00050 0.00040 -0.00061
K4 -0.00486 0.05637 -0.00859
K5 -0.00054 -0.00038 0.00271
K6 0.00000 -0.00034 0.00068
K7 0.00011 0.00006 -0.00004
K8 0.00049 0.00045 0.00020
K9 0.00004 -0.00009 -0.00022
Se1 0.00420 -0.00562 0.00526
Se2 0.00161 -0.00405 -0.00498
Se3 -0.00104 -0.00167 -0.00349
Se4 0.00424 -0.00549 0.00431
Se5 -0.00006 0.00226 -0.00035
Se6 0.00031 -0.00273 0.00063
Ag1 0.00081 0.00091 -0.00179
Ag2 -0.00125 -0.01441 -0.00137
Ag3 -0.00227 0.00267 -0.00383

K4 moved by 0.00215 0.00019 0.01484; energy -79773.877952
O1 -0.00337 -0.00135 0.00720
O2 0.00289 -0.00662 0.00760
O3 0.00003 0.00104 0.00018
O4 0.00054 0.00026 0.00952
O5 0.00071 -0.00077 -0.00153
O6 -0.00084 -0.00141 -0.00358
O7 -0.00054 -0.00033 -0.00439
O8 0.00508 -0.00234 0.00884
O9 0.00196 -0.00115 -0.00159
O10 -0.00012 0.00043 0.00328
O11 -0.00135 -0.00184 0.00552
O12 0.00226 -0.00617 0.00541
O13 -0.00009 0.00004 -0.00193
O14 -0.00003 -0.00063 -0.00125
O15 -0.00020 -0.00221 -0.00388
O16 0.00025 -0.00016 -0.00246
O17 0.00130 0.00112 -0.00263
O18 -0.00131 0.00146 -0.00312
K1 -0.00004 0.00027 0.00099
K2 -0.00034 -0.00198 0.00466
K3 -0.00032 -0.00061 0.00163
K4 -0.01358 0.00931 -0.04957
K5 -0.00121 -0.00276 0.00465
K6 0.00004 0.00046 0.00211
K7 0.00002 -0.00012 0.00185
K8 0.00068 -0.00056 0.00245
K9 -0.00005 -0.00026 0.00167
Se1 0.00450 -0.00108 -0.00190
Se2 -0.00077 0.00611 0.00709
Se3 -0.00342 0.00861 0.00869
Se4 0.00450 -0.00094 -0.00299
Se5 -0.00015 0.00301 0.00347
Se6 0.00021 -0.00199 0.00446
Ag1 0.00372 0.00162 -0.00181
Ag2 -0.00162 -0.00188 -0.00470
Ag3 0.00067 0.00341 -0.00390

K4 moved by -0.00215 -0.00019 -0.01484; energy -79773.877951
O1 0.00056 0.00181 -0.00529
O2 -0.00311 0.00663 -0.00589
O3 0.00038 -0.00067 -0.00345
O4 -0.00529 0.00233 -0.00849
O5 -0.00200 0.00146 0.00149
O6 0.00038 0.00033 0.00427
O7 0.00069 0.00142 0.00347
O8 -0.00077 -0.00027 -0.00918
O9 -0.00075 0.00107 0.00144
O10 0.00023 -0.00128 -0.00034
O11 0.00257 0.00130 -0.00695
O12 -0.00376 0.00706 -0.00806
O13 -0.00133 -0.00112 0.00272
O14 0.00117 -0.00145 0.00317
O15 -0.00030 0.00035 0.00279
O16 0.00015 0.00240 0.00421
O17 0.00007 -0.00004 0.00202
O18 -0.00010 0.00065 0.00130
K1 -0.00008 -0.00039 -0.00230
K2 0.00142 0.00258 -0.00438
K3 -0.00067 0.00027 -0.00279
K4 0.01340 -0.01024 0.04967
K5 0.00055 0.00181 -0.00436
K6 0.00000 -0.00021 -0.00119
K7 0.00018 0.00004 -0.00176
K8 0.00033 0.00031 -0.00197
K9 0.00011 -0.00011 -0.00194
Se1 -0.00333 0.00162 0.00318
Se2 0.00333 -0.00878 -0.00848
Se3 0.00069 -0.00627 -0.00692
Se4 -0.00332 0.00175 0.00208
Se5 -0.00001 0.00199 -0.00460
Se6 0.00035 -0.00300 -0.00362
Ag1 -0.00047 -0.00326 0.00363
Ag2 0.00226 0.00134 0.00499
Ag3 -0.00351 -0.00145 0.00153

K5 moved by 0.01500 0.00000 0.00000; energy -79773.878070
O1 -0.00154 0.00035 0.00092
O2 0.00009 -0.00024 0.00088
O3 0.00024 0.00020 -0.00161
O4 -0.00219 0.00146 0.00096
O5 -0.00065 0.00032 -0.00004
O6 -0.00022 -0.00056 0.00040
O7 0.00215 0.00006 -0.00075
O8 0.00630 0.00072 -0.00225
O9 0.00315 0.00240 -0.00079
O10 0.00484 0.00204 0.00371
O11 -0.00119 -0.00131 -0.00237
O12 -0.00096 0.00075 -0.00461
O13 -0.00070 -0.00055 0.00036
O14 0.00057 -0.00104 0.00092
O15 -0.00036 -0.00094 -0.00071
O16 0.00114 0.00123 0.00099
O17 0.00497 0.00192 0.00017
O18 0.00289 -0.00019 0.00057
K1 -0.00005 -0.00004 -0.00066
K2 0.00053 0.00027 0.00016
K3 -0.00050 -0.00018 -0.00057
K4 -0.00078 -0.00018 -0.00073
K5 -0.03472 -0.01012 0.00196
K6 0.00435 -0.00036 0.00099
K7 -0.00028 -0.00001 0.00019
K8 0.00997 0.00053 0.00095
K9 0.00022 -0.00022 -0.00015
Se1 0.00042 0.00026 0.00067
Se2 0.00134 -0.00122 -0.00067
Se3 -0.00714 0.00400 0.00146
Se4 0.01343 0.00164 0.00013
Se5 -0.00012 0.00258 -0.00048
Se6 -0.00643 -0.00256 -0.00018
Ag1 0.00162 -0.00098 0.00125
Ag2 -0.00039 -0.00040 -0.00015
Ag3 0.00001 0.00036 -0.00091

K5 moved by -0.01500 0.00000 0.00000; energy -79773.878075
O1 -0.00128 0.00009 0.00101
O2 -0.00021 -0.00002 0.00089
O3 0.00018 0.00020 -0.00160
O4 -0.00233 0.00143 0.00095
O5 -0.00062 0.00036 0.00001
O6 -0.00024 -0.00050 0.00031
O7 -0.00199 0.00097 -0.00020
O8 -0.00217 -0.00345 0.00094
O9 -0.00204 -0.00243 0.00064
O10 -0.00555 -0.00311 -0.00102
O11 0.00238 0.00076 0.00099
O12 -0.00054 0.00035 0.00174
O13 -0.00072 -0.00053 0.00042
O14 0.00057 -0.00104 0.00100
O15 -0.00014 -0.00092 -0.00040
O16 -0.00075 0.00102 0.00077
O17 -0.00355 -0.00085 -0.00059
O18 -0.00438 0.00229 -0.00229
K1 -0.00007 -0.00008 -0.00066
K2 0.00052 0.00029 0.00018
K3 -0.00049 -0.00016 -0.00059
K4 0.00059 -0.00076 0.00086
K5 0.03492 0.00931 -0.00149
K6 -0.00433 0.00055 -0.00001
K7 0.00048 -0.00008 -0.00012
K8 -0.00896 -0.00066 -0.00036
K9 -0.00016 -0.00015 -0.00013
Se1 0.00078 0.00026 0.00051
Se2 0.00125 -0.00140 -0.00062
Se3 0.00443 -0.00172 0.00022
Se4 -0.01238 -0.00090 -0.00116
Se5 -0.00006 0.00242 -0.00064
Se6 0.00704 -0.00239 0.00091
Ag1 0.00168 -0.00065 0.00050
Ag2 0.00103 -0.00013 0.00045
Ag3 -0.00289 0.00161 -0.00140

K5 moved by 0.00139 0.01494 -0.00001; energy -79773.878081
O1 -0.00153 -0.00022 0.00163
O2 -0.00031 -0.00052 0.00084
O3 0.00012 0.00007 -0.00153
O4 -0.00221 0.00160 0.00104
O5 -0.00060 0.00040 -0.00005
O6 -0.00027 -0.00051 0.00026
O7 -0.00147 -0.00693 -0.00376
O8 0.00963 0.00301 -0.00418
O9 -0.00182 -0.00649 0.00219
O10 0.00297 0.00250 0.00038
O11 0.00150 0.00192 -0.00162
O12 -0.00169 0.00220 -0.00026
O13 -0.00068 -0.00054 0.00023
O14 0.00054 -0.00106 0.00081
O15 -0.00025 -0.00168 -0.00100
O16 0.00037 0.00139 0.00114
O17 0.00150 0.00347 -0.00005
O18 -0.00029 0.00345 -0.00011
K1 -0.00006 0.00000 -0.00065
K2 0.00052 0.00030 0.00019
K3 -0.00050 -0.00023 -0.00055
K4 0.00001 -0.00053 -0.00235
K5 -0.01341 -0.03228 0.00034
K6 -0.00011 0.00234 -0.00164
K7 0.00013 0.00074 0.00150
K8 0.00214 0.00026 0.00335
K9 0.00007 -0.00031 -0.00004
Se1 0.00100 0.00094 0.00032
Se2 0.00136 -0.00149 -0.00056
Se3 0.00324 0.02843 0.00378
Se4 0.00068 -0.00007 0.00503
Se5 -0.00009 0.00266 -0.00035
Se6 -0.00084 -0.00336 -0.00350
Ag1 0.00161 -0.00097 0.00098
Ag2 0.00044 0.00047 0.00112
Ag3 -0.00170 0.00102 -0.00290

K5 moved by -0.00139 -0.01494 0.00001; energy -79773.878099
O1 -0.00129 0.00066 0.00031
O2 0.00020 0.00026 0.00093
O3 0.00029 0.00033 -0.00168
O4 -0.00230 0.00129 0.00087
O5 -0.00067 0.00027 0.00002
O6 -0.00020 -0.00056 0.00045
O7 0.00162 0.00788 0.00282
O8 -0.00513 -0.00516 0.00261
O9 0.00297 0.00653 -0.00232
O10 -0.00289 -0.00339 0.00244
O11 -0.00028 -0.00242 0.00014
O12 0.00008 -0.00104 -0.00247
O13 -0.00074 -0.00054 0.00055
O14 0.00060 -0.00102 0.00111
O15 -0.00025 -0.00018 -0.00010
O16 0.00003 0.00085 0.00064
O17 -0.00013 -0.00240 -0.00054
O18 -0.00112 -0.00136 -0.00168
K1 -0.00007 -0.00012 -0.00067
K2 0.00053 0.00025 0.00015
K3 -0.00049 -0.00011 -0.00061
K4 -0.00019 -0.00043 0.00244
K5 0.01242 0.03068 0.00037
K6 0.00013 -0.00205 0.00259
K7 0.00007 -0.00083 -0.00139
K8 -0.00110 -0.00059 -0.00284
K9 -0.00001 -0.00005 -0.00024
Se1 0.00019 -0.00041 0.00086
Se2 0.00123 -0.00113 -0.00073
Se3 -0.00598 -0.02627 -0.00223
Se4 0.00046 0.00097 -0.00577
Se5 -0.00008 0.00235 -0.00077
Se6 0.00141 -0.00156 0.00425
Ag1 0.00168 -0.00066 0.00078
Ag2 0.00021 -0.00098 -0.00084
Ag3 -0.00119 0.00091 0.00055

K5 moved by 0.00215 0.00019 0.01484; energy -79773.878045
O1 -0.00072 0.00116 -0.00068
O2 -0.00088 -0.00012 -0.00052
O3 0.00011 -0.00070 -0.00539
O4 -0.00146 0.00048 -0.00126
O5 -0.00080 0.00034 -0.00228
O6 -0.00125 -0.00072 -0.00398
O7 0.00233 0.00260 0.00933
O8 -0.00035 -0.00163 0.00542
O9 0.00110 0.00007 0.00556
O10 0.00338 0.00128 0.01033
O11 -0.00212 -0.00061 -0.00321
O12 -0.00171 0.00036 0.00543
O13 -0.00021 0.00000 -0.00181
O14 0.00001 -0.00054 -0.00123
O15 -0.00012 -0.00212 -0.00198
O16 0.00035 -0.00098 -0.00493
O17 0.00316 0.00214 0.00314
O18 -0.00099 0.00259 -0.00039
K1 -0.00012 -0.00026 0.00200
K2 0.00052 0.00030 0.00236
K3 -0.00047 -0.00011 0.00223
K4 -0.00061 -0.00294 0.00449
K5 -0.00391 -0.00230 -0.03848
K6 0.00098 -0.00283 -0.00212
K7 0.00019 0.00176 0.00129
K8 0.00242 0.00350 -0.00363
K9 -0.00006 0.00012 0.00221
Se1 0.00090 0.00033 0.00430
Se2 0.00177 0.00002 0.00320
Se3 -0.00283 -0.00091 -0.01149
Se4 0.00069 0.00443 -0.00230
Se5 -0.00003 0.00209 0.00232
Se6 -0.00059 -0.00653 0.01832
Ag1 0.00166 -0.00101 0.00347
Ag2 0.00094 0.00162 0.00237
Ag3 -0.00127 -0.00087 -0.00211

K5 moved by -0.00215 -0.00019 -0.01484; energy -79773.878047
O1 -0.00210 -0.00071 0.00258
O2 0.00076 -0.00014 0.00228
O3 0.00030 0.00110 0.00216
O4 -0.00305 0.00241 0.00317
O5 -0.00047 0.00034 0.00223
O6 0.00078 -0.00034 0.00467
O7 -0.00216 -0.00155 -0.01020
O8 0.00445 -0.00123 -0.00663
O9 0.00008 -0.00010 -0.00571
O10 -0.00335 -0.00219 -0.00750
O11 0.00338 0.00012 0.00173
O12 0.00040 0.00064 -0.00861
O13 -0.00121 -0.00108 0.00259
O14 0.00113 -0.00154 0.00314
O15 -0.00038 0.00026 0.00090
O16 0.00004 0.00321 0.00666
O17 -0.00154 -0.00107 -0.00312
O18 -0.00053 -0.00050 -0.00114
K1 0.00000 0.00014 -0.00330
K2 0.00053 0.00026 -0.00202
K3 -0.00052 -0.00022 -0.00338
K4 0.00044 0.00205 -0.00442
K5 0.00288 0.00165 0.03797
K6 -0.00093 0.00306 0.00300
K7 0.00001 -0.00182 -0.00120
K8 -0.00138 -0.00374 0.00401
K9 0.00013 -0.00048 -0.00248
Se1 0.00029 0.00019 -0.00309
Se2 0.00082 -0.00264 -0.00447
Se3 0.00008 0.00318 0.01313
Se4 0.00039 -0.00366 0.00160
Se5 -0.00014 0.00291 -0.00345
Se6 0.00114 0.00146 -0.01712
Ag1 0.00164 -0.00062 -0.00171
Ag2 -0.00029 -0.00217 -0.00209
Ag3 -0.00162 0.00283 -0.00018

K6 moved by 0.01500 0.00000 0.00000; energy -79773.878086
O1 -0.00137 0.00022 0.00100
O2 -0.00008 -0.00011 0.00091
O3 0.00020 0.00024 -0.00151
O4 -0.00229 0.00146 0.00101
O5 -0.00063 0.00033 0.00003
O6 -0.00021 -0.00050 0.00045
O7 0.00274 0.00474 0.00167
O8 0.00165 -0.00153 -0.00147
O9 0.00017 -0.00189 -0.00025
O10 0.00112 0.00119 -0.00003
O11 0.00048 -0.00047 -0.00041
O12 0.00006 0.00071 -0.00132
O13 -0.00090 -0.00061 0.00044
O14 0.00104 -0.00132 0.00133
O15 0.00117 0.00012 -0.00095
O16 -0.00080 0.00130 0.00064
O17 0.00144 -0.00491 0.00027
O18 0.00191 0.00905 -0.00016
K1 -0.00004 -0.00009 -0.00067
K2 0.00053 0.00028 0.00010
K3 -0.00050 -0.00014 -0.00061
K4 -0.00006 -0.00045 0.00006
K5 0.00402 -0.00095 0.00044
K6 -0.03288 -0.00653 0.00258
K7 0.00262 -0.00100 0.00086
K8 -0.00195 0.00189 0.00045
K9 -0.00044 -0.00004 -0.00003
Se1 0.00062 0.00022 0.00048
Se2 0.00127 -0.00134 -0.00073
Se3 0.00851 0.00037 -0.00104
Se4 -0.00069 0.00038 -0.00157
Se5 -0.00102 0.00272 -0.00197
Se6 0.01420 -0.00320 0.00030
Ag1 0.00165 -0.00079 0.00079
Ag2 0.00035 -0.00033 0.00019
Ag3 -0.00190 0.00095 -0.00126

K6 moved by -0.01500 0.00000 0.00000; energy -79773.878082
O1 -0.00144 0.00023 0.00092
O2 -0.00003 -0.00015 0.00086
O3 0.00021 0.00016 -0.00170
O4 -0.00223 0.00143 0.00090
O5 -0.00064 0.00034 -0.00006
O6 -0.00025 -0.00056 0.00026
O7 -0.00332 -0.00398 -0.00280
O8 0.00242 -0.00134 0.00028
O9 0.00108 0.00177 0.00001
O10 -0.00104 -0.00213 0.00297
O11 0.00074 -0.00004 -0.00104
O12 -0.00169 0.00045 -0.00138
O13 -0.00054 -0.00049 0.00036
O14 0.00012 -0.00077 0.00060
O15 -0.00166 -0.00191 -0.00018
O16 0.00120 0.00089 0.00111
O17 -0.00023 0.00620 -0.00075
O18 -0.00305 -0.00661 -0.00148
K1 -0.00008 -0.00003 -0.00064
K2 0.00052 0.00027 0.00023
K3 -0.00049 -0.00020 -0.00054
K4 -0.00012 -0.00048 0.00003
K5 -0.00465 0.00010 -0.00026
K6 0.03360 0.00649 -0.00167
K7 -0.00243 0.00088 -0.00075
K8 0.00299 -0.00213 0.00003
K9 0.00050 -0.00033 -0.00025
Se1 0.00057 0.00031 0.00071
Se2 0.00132 -0.00128 -0.00056
Se3 -0.01136 0.00175 0.00256
Se4 0.00186 0.00044 0.00082
Se5 0.00085 0.00231 0.00077
Se6 -0.01366 -0.00155 0.00064
Ag1 0.00165 -0.00084 0.00097
Ag2 0.00029 -0.00020 0.00009
Ag3 -0.00097 0.00100 -0.00105

K6 moved by 0.00139 0.01494 -0.00001; energy -79773.877898
O1 -0.00141 0.00037 0.00051
O2 -0.00016 0.00006 0.00073
O3 0.00022 0.00037 -0.00166
O4 -0.00231 0.00134 0.00098
O5 -0.00062 0.00029 -0.00012
O6 -0.00026 -0.00026 0.00018
O7 0.00339 0.00488 -0.00125
O8 0.00294 -0.00411 -0.00187
O9 0.00014 0.00267 -0.00049
O10 0.00156 0.00950 -0.00709
O11 0.00008 -0.00190 0.00058
O12 0.00119 0.00085 0.00020
O13 -0.00193 -0.00102 0.00219
O14 0.00184 -0.00119 0.00281
O15 0.00060 0.00910 -0.00502
O16 0.00012 -0.00085 -0.00331
O17 -0.00273 0.00653 0.00084
O18 0.00585 0.01094 0.00190
K1 -0.00009 -0.00073 -0.00025
K2 0.00054 0.00034 -0.00004
K3 -0.00045 0.00043 -0.00037
K4 -0.00007 0.00000 0.00038
K5 -0.00036 0.00172 -0.00279
K6 -0.00966 -0.05768 0.01349
K7 -0.00067 0.00249 -0.00217
K8 0.00231 0.01657 -0.00018
K9 0.00002 0.00170 0.00187
Se1 0.00059 -0.00040 0.00081
Se2 0.00120 -0.00126 -0.00056
Se3 -0.00388 0.00168 0.00615
Se4 -0.00008 0.00035 -0.00681
Se5 0.00029 0.00026 -0.00934
Se6 0.00104 -0.00377 0.00820
Ag1 0.00168 -0.00062 0.00071
Ag2 0.00011 -0.00085 0.00020
Ag3 -0.00100 0.00214 0.00062

K6 moved by -0.00139 -0.01494 0.00001; energy -79773.877896
O1 -0.00140 0.00007 0.00141
O2 0.00004 -0.00032 0.00104
O3 0.00019 0.00002 -0.00156
O4 -0.00221 0.00155 0.00092
O5 -0.00065 0.00038 0.00008
O6 -0.00021 -0.00080 0.00052
O7 -0.00337 -0.00388 0.00024
O8 0.00117 0.00117 0.00066
O9 0.00116 -0.00296 0.00016
O10 -0.00138 -0.01011 0.00941
O11 0.00115 0.00138 -0.00205
O12 -0.00279 0.00030 -0.00290
O13 0.00051 -0.00007 -0.00141
O14 -0.00070 -0.00089 -0.00090
O15 -0.00116 -0.01137 0.00446
O16 0.00027 0.00309 0.00506
O17 0.00380 -0.00509 -0.00124
O18 -0.00675 -0.00833 -0.00343
K1 -0.00003 0.00061 -0.00106
K2 0.00051 0.00022 0.00038
K3 -0.00054 -0.00077 -0.00078
K4 -0.00011 -0.00093 -0.00028
K5 -0.00026 -0.00266 0.00299
K6 0.00949 0.05750 -0.01283
K7 0.00087 -0.00256 0.00227
K8 -0.00135 -0.01689 0.00060
K9 0.00004 -0.00206 -0.00211
Se1 0.00061 0.00092 0.00038
Se2 0.00140 -0.00136 -0.00071
Se3 0.00110 0.00067 -0.00443
Se4 0.00124 0.00050 0.00603
Se5 -0.00046 0.00474 0.00821
Se6 -0.00043 -0.00119 -0.00736
Ag1 0.00162 -0.00101 0.00105
Ag2 0.00053 0.00032 0.00010
Ag3 -0.00187 -0.00019 -0.00293

K6 moved by 0.00215 0.00019 0.01484; energy -79773.877930
O1 -0.00084 0.00143 -0.00171
O2 -0.00077 -0.00024 -0.00087
O3 0.00015 -0.00086 -0.00617
O4 -0.00138 0.00048 -0.00137
O5 -0.00092 0.00035 -0.00230
O6 -0.00130 -0.00098 -0.00439
O7 0.00359 0.00135 0.00793
O8 0.00218 -0.00203 -0.00012
O9 0.00107 0.00149 0.00391
O10 -0.00150 -0.01100 0.01413
O11 0.00134 0.00189 -0.00350
O12 -0.00301 0.00110 -0.00378
O13 0.00117 0.00233 -0.00285
O14 -0.00140 0.00119 -0.00217
O15 -0.00083 -0.00936 0.00864
O16 0.00001 0.00008 -0.00007
O17 -0.00149 0.00049 0.00566
O18 0.00385 0.00493 0.00586
K1 -0.00008 0.00033 0.00196
K2 0.00052 0.00029 0.00281
K3 -0.00054 -0.00060 0.00208
K4 -0.00006 -0.00068 0.00170
K5 0.00079 -0.00265 -0.00245
K6 -0.00285 0.01120 -0.05448
K7 0.00136 -0.00172 -0.00144
K8 0.00026 0.00105 -0.00690
K9 -0.00006 0.00108 0.00219
Se1 0.00056 -0.00008 0.00525
Se2 0.00202 -0.00003 0.00348
Se3 -0.00452 0.00304 0.00070
Se4 0.00039 -0.00338 0.01070
Se5 -0.00065 -0.00390 0.01110
Se6 0.00158 0.00251 0.00063
Ag1 0.00170 -0.00083 0.00342
Ag2 0.00088 0.00056 0.00171
Ag3 -0.00123 0.00115 0.00072

K6 moved by -0.00215 -0.00019 -0.01484; energy -79773.877915
O1 -0.00197 -0.00099 0.00364
O2 0.00065 -0.00002 0.00264
O3 0.00027 0.00126 0.00295
O4 -0.00314 0.00241 0.00328
O5 -0.00035 0.00032 0.00226
O6 0.00084 -0.00009 0.00509
O7 -0.00352 -0.00033 -0.00892
O8 0.00192 -0.00090 -0.00113
O9 0.00019 -0.00169 -0.00420
O10 0.00179 0.01083 -0.01208
O11 -0.00011 -0.00242 0.00202
O12 0.00141 0.00005 0.00108
O13 -0.00259 -0.00337 0.00365
O14 0.00254 -0.00324 0.00409
O15 0.00025 0.00704 -0.00927
O16 0.00038 0.00217 0.00187
O17 0.00282 0.00061 -0.00624
O18 -0.00510 -0.00265 -0.00765
K1 -0.00005 -0.00045 -0.00327
K2 0.00053 0.00027 -0.00247
K3 -0.00045 0.00026 -0.00324
K4 -0.00012 -0.00025 -0.00160
K5 -0.00144 0.00175 0.00273
K6 0.00261 -0.01123 0.05574
K7 -0.00114 0.00162 0.00149
K8 0.00075 -0.00129 0.00740
K9 0.00012 -0.00142 -0.00246
Se1 0.00064 0.00060 -0.00405
Se2 0.00057 -0.00258 -0.00475
Se3 0.00177 -0.00077 0.00108
Se4 0.00080 0.00433 -0.01158
Se5 0.00045 0.00869 -0.01208
Se6 -0.00098 -0.00743 0.00011
Ag1 0.00160 -0.00080 -0.00166
Ag2 -0.00025 -0.00110 -0.00142
Ag3 -0.00164 0.00079 -0.00303

K7 moved by 0.01500 0.00000 0.00000; energy -79773.878074
O1 -0.00145 0.00017 0.00104
O2 0.00002 -0.00012 0.00098
O3 0.00027 0.00023 -0.00140
O4 -0.00228 0.00149 0.00101
O5 -0.00066 0.00030 0.00009
O6 -0.00028 -0.00041 0.00040
O7 0.00215 0.00060 -0.00026
O8 0.00209 -0.00125 -0.00023
O9 0.00133 0.00052 -0.00166
O10 0.00001 -0.00027 0.00139
O11 0.00060 -0.00029 -0.00070
O12 -0.00084 0.00056 -0.00134
O13 -0.00237 -0.00252 0.00270
O14 -0.00060 0.00040 -0.00137
O15 0.00154 -0.00183 -0.00077
O16 0.00234 0.00046 0.00015
O17 0.00388 0.00222 -0.00136
O18 0.00110 -0.00271 -0.00052
K1 -0.00053 -0.00002 -0.00068
K2 0.00071 0.00030 0.00005
K3 -0.00165 -0.00017 -0.00060
K4 -0.00011 -0.00048 -0.00002
K5 -0.00070 -0.00038 0.00027
K6 0.00255 -0.00086 0.00136
K7 -0.03459 0.00423 0.00369
K8 0.00611 -0.00095 -0.00141
K9 0.00563 -0.00138 0.00057
Se1 0.00057 0.00027 0.00043
Se2 0.00135 -0.00135 -0.00074
Se3 -0.00325 0.00022 0.00030
Se4 0.00063 0.00047 -0.00041
Se5 0.02161 0.00212 -0.00157
Se6 -0.00589 0.00044 0.00089
Ag1 0.00164 -0.00082 0.00081
Ag2 0.00031 -0.00027 0.00007
Ag3 -0.00121 0.00104 -0.00118

K7 moved by -0.01500 0.00000 0.00000; energy -79773.878069
O1 -0.00136 0.00027 0.00088
O2 -0.00014 -0.00014 0.00078
O3 0.00014 0.00016 -0.00182
O4 -0.00224 0.00140 0.00089
O5 -0.00061 0.00037 -0.00013
O6 -0.00018 -0.00065 0.00028
O7 -0.00199 0.00048 -0.00073
O8 0.00200 -0.00167 -0.00100
O9 -0.00018 -0.00059 0.00151
O10 0.00010 -0.00060 0.00149
O11 0.00063 -0.00024 -0.00075
O12 -0.00076 0.00059 -0.00137
O13 0.00111 0.00150 -0.00179
O14 0.00162 -0.00244 0.00338
O15 -0.00247 0.00012 -0.00028
O16 -0.00196 0.00177 0.00160
O17 -0.00247 -0.00121 0.00074
O18 -0.00258 0.00482 -0.00131
K1 0.00041 -0.00010 -0.00064
K2 0.00034 0.00026 0.00030
K3 0.00066 -0.00016 -0.00059
K4 -0.00008 -0.00046 0.00013
K5 0.00007 -0.00052 -0.00002
K6 -0.00250 0.00116 -0.00047
K7 0.03525 -0.00472 -0.00406
K8 -0.00511 0.00065 0.00179
K9 -0.00557 0.00093 -0.00079
Se1 0.00062 0.00025 0.00077
Se2 0.00125 -0.00127 -0.00053
Se3 0.00053 0.00207 0.00140
Se4 0.00052 0.00035 -0.00041
Se5 -0.02184 0.00310 0.00076
Se6 0.00651 -0.00535 -0.00004
Ag1 0.00166 -0.00081 0.00095
Ag2 0.00033 -0.00027 0.00023
Ag3 -0.00167 0.00090 -0.00114

K7 moved by 0.00139 0.01494 -0.00001; energy -79773.878084
O1 -0.00142 0.00022 0.00102
O2 0.00000 -0.00017 0.00091
O3 0.00020 0.00022 -0.00165
O4 -0.00226 0.00158 0.00107
O5 -0.00066 0.00029 0.00025
O6 -0.00017 -0.00104 0.00095
O7 0.00125 0.00242 -0.00038
O8 0.00166 0.00009 -0.00037
O9 0.00158 0.00137 -0.00022
O10 0.00000 -0.00094 0.00093
O11 0.00062 -0.00017 -0.00077
O12 -0.00088 0.00047 -0.00151
O13 -0.00043 0.00190 0.00028
O14 0.00023 0.00151 0.00105
O15 -0.00093 0.00335 -0.00055
O16 0.00086 0.00012 -0.00344
O17 -0.00116 -0.00325 0.00070
O18 -0.00139 -0.00603 -0.00146
K1 0.00004 0.00180 0.00057
K2 0.00051 0.00016 0.00046
K3 -0.00066 -0.00132 -0.00274
K4 -0.00010 -0.00056 -0.00003
K5 -0.00032 0.00034 0.00190
K6 -0.00069 0.00263 -0.00104
K7 0.00124 -0.03342 0.00181
K8 0.00017 -0.00195 0.00254
K9 -0.00060 0.00130 -0.00285
Se1 0.00056 0.00039 0.00061
Se2 0.00132 -0.00145 -0.00089
Se3 -0.00253 -0.00087 -0.00197
Se4 0.00066 0.00054 -0.00009
Se5 0.00050 0.00431 0.00367
Se6 0.00228 0.02630 0.00169
Ag1 0.00163 -0.00087 0.00077
Ag2 0.00035 -0.00018 0.00006
Ag3 -0.00142 0.00088 -0.00129

K7 moved by -0.00139 -0.01494 0.00001; energy -79773.878080
O1 -0.00140 0.00022 0.00091
O2 -0.00011 -0.00009 0.00086
O3 0.00022 0.00018 -0.00156
O4 -0.00225 0.00130 0.00084
O5 -0.00061 0.00038 -0.00029
O6 -0.00030 -0.00001 -0.00025
O7 -0.00105 -0.00129 -0.00071
O8 0.00242 -0.00300 -0.00085
O9 -0.00039 -0.00144 0.00006
O10 0.00011 0.00007 0.00196
O11 0.00060 -0.00036 -0.00067
O12 -0.00072 0.00069 -0.00119
O13 -0.00097 -0.00296 0.00054
O14 0.00089 -0.00356 0.00091
O15 0.00046 -0.00518 -0.00052
O16 -0.00053 0.00162 0.00545
O17 0.00261 0.00406 -0.00138
O18 -0.00003 0.00811 -0.00036
K1 -0.00017 -0.00194 -0.00185
K2 0.00054 0.00040 -0.00013
K3 -0.00032 0.00101 0.00157
K4 -0.00008 -0.00037 0.00013
K5 -0.00031 -0.00124 -0.00169
K6 0.00072 -0.00241 0.00195
K7 -0.00118 0.03433 -0.00187
K8 0.00082 0.00175 -0.00206
K9 0.00066 -0.00163 0.00260
Se1 0.00064 0.00013 0.00057
Se2 0.00127 -0.00116 -0.00038
Se3 -0.00022 0.00316 0.00363
Se4 0.00050 0.00028 -0.00074
Se5 -0.00061 0.00054 -0.00482
Se6 -0.00167 -0.03156 -0.00086
Ag1 0.00167 -0.00076 0.00099
Ag2 0.00029 -0.00036 0.00023
Ag3 -0.00146 0.00106 -0.00103

K7 moved by 0.00215 0.00019 0.01484; energy -79773.878093
O1 -0.00092 0.00133 -0.00152
O2 -0.00087 -0.00012 -0.00078
O3 0.00014 -0.00081 -0.00566
O4 -0.00176 0.00096 -0.00101
O5 -0.00051 0.00065 -0.00193
O6 -0.00107 -0.00075 -0.00245
O7 -0.00110 0.00032 0.00140
O8 0.00316 -0.00295 -0.00318
O9 -0.00064 0.00061 -0.00412
O10 -0.00007 -0.00098 -0.00045
O11 0.00095 0.00042 -0.00263
O12 -0.00117 0.00066 -0.00257
O13 -0.00134 -0.00233 0.00615
O14 0.00069 -0.00225 0.00718
O15 0.00039 0.00220 0.01108
O16 -0.00011 0.00383 0.01031
O17 -0.00101 -0.00221 0.00602
O18 0.00104 -0.00273 0.00469
K1 -0.00002 0.00195 0.00164
K2 0.00054 0.00038 0.00250
K3 -0.00063 -0.00261 0.00601
K4 -0.00004 -0.00039 0.00183
K5 -0.00022 0.00098 0.00136
K6 0.00116 -0.00226 -0.00096
K7 -0.00114 0.00146 -0.03241
K8 -0.00058 0.00234 0.00053
K9 0.00150 -0.00310 -0.00184
Se1 0.00072 -0.00039 0.00475
Se2 0.00163 -0.00068 0.00228
Se3 -0.00153 0.00090 0.00863
Se4 0.00048 -0.00027 0.00220
Se5 0.00154 0.00684 -0.00991
Se6 -0.00031 -0.00162 -0.01278
Ag1 0.00170 -0.00076 0.00287
Ag2 0.00063 0.00007 0.00154
Ag3 -0.00119 0.00130 0.00124

K7 moved by -0.00215 -0.00019 -0.01484; energy -79773.878094
O1 -0.00189 -0.00089 0.00345
O2 0.00075 -0.00014 0.00256
O3 0.00028 0.00121 0.00244
O4 -0.00277 0.00193 0.00292
O5 -0.00075 0.00003 0.00189
O6 0.00060 -0.00031 0.00318
O7 0.00137 0.00096 -0.00276
O8 0.00091 0.00003 0.00197
O9 0.00182 -0.00070 0.00402
O10 0.00019 0.00010 0.00332
O11 0.00027 -0.00094 0.00119
O12 -0.00043 0.00050 -0.00013
O13 0.00020 0.00135 -0.00494
O14 0.00022 0.00028 -0.00491
O15 -0.00088 -0.00402 -0.01211
O16 0.00048 -0.00175 -0.00848
O17 0.00240 0.00324 -0.00665
O18 -0.00247 0.00482 -0.00656
K1 -0.00011 -0.00204 -0.00295
K2 0.00051 0.00018 -0.00217
K3 -0.00036 0.00223 -0.00709
K4 -0.00014 -0.00054 -0.00174
K5 -0.00041 -0.00191 -0.00113
K6 -0.00113 0.00253 0.00192
K7 0.00107 -0.00186 0.03208
K8 0.00159 -0.00262 -0.00001
K9 -0.00142 0.00274 0.00151
Se1 0.00048 0.00091 -0.00356
Se2 0.00095 -0.00195 -0.00358
Se3 -0.00117 0.00146 -0.00706
Se4 0.00068 0.00110 -0.00300
Se5 -0.00163 -0.00184 0.00867
Se6 0.00090 -0.00329 0.01364
Ag1 0.00160 -0.00087 -0.00111
Ag2 0.00001 -0.00061 -0.00125
Ag3 -0.00170 0.00064 -0.00356

K8 moved by 0.01500 0.00000 0.00000; energy -79773.877974
O1 -0.00126 0.00026 0.00098
O2 -0.00018 -0.00013 0.00086
O3 0.00018 0.00021 -0.00162
O4 -0.00228 0.00143 0.00093
O5 -0.00064 0.00034 0.00000
O6 -0.00024 -0.00055 0.00032
O7 -0.00228 0.00173 -0.00322
O8 0.00298 -0.00012 0.00173
O9 0.00874 0.00601 -0.00681
O10 0.00117 -0.00137 0.00068
O11 0.00066 -0.00016 -0.00049
O12 -0.00032 0.00040 -0.00128
O13 -0.00027 -0.00038 0.00000
O14 0.00020 -0.00088 0.00094
O15 0.00145 -0.00045 0.00039
O16 -0.00154 0.00111 0.00124
O17 0.00625 0.00556 -0.00530
O18 0.00130 -0.00130 0.00131
K1 -0.00006 -0.00001 -0.00071
K2 0.00052 0.00027 0.00020
K3 -0.00050 -0.00021 -0.00066
K4 0.00005 -0.00047 0.00021
K5 0.00914 0.00022 0.00061
K6 -0.00246 0.00219 0.00055
K7 0.00572 -0.00087 -0.00180
K8 -0.04843 -0.01339 0.00997
K9 -0.00112 -0.00024 -0.00012
Se1 0.00070 0.00028 0.00049
Se2 0.00130 -0.00132 -0.00063
Se3 0.01106 0.00047 0.00296
Se4 0.00012 0.00047 -0.00063
Se5 0.00019 0.00272 0.00057
Se6 0.01123 -0.00171 -0.00028
Ag1 0.00165 -0.00080 0.00080
Ag2 0.00036 -0.00031 0.00024
Ag3 -0.00338 0.00095 -0.00246

K8 moved by -0.01500 0.00000 0.00000; energy -79773.877960
O1 -0.00155 0.00018 0.00094
O2 0.00006 -0.00013 0.00091
O3 0.00023 0.00019 -0.00160
O4 -0.00224 0.00146 0.00098
O5 -0.00063 0.00033 -0.00004
O6 -0.00023 -0.00051 0.00039
O7 0.00234 -0.00061 0.00232
O8 0.00096 -0.00274 -0.00315
O9 -0.00704 -0.00562 0.00619
O10 -0.00107 0.00052 0.00221
O11 0.00057 -0.00036 -0.00096
O12 -0.00131 0.00076 -0.00142
O13 -0.00117 -0.00071 0.00080
O14 0.00096 -0.00121 0.00098
O15 -0.00196 -0.00142 -0.00150
O16 0.00194 0.00115 0.00050
O17 -0.00523 -0.00490 0.00505
O18 -0.00246 0.00313 -0.00292
K1 -0.00006 -0.00011 -0.00061
K2 0.00053 0.00028 0.00014
K3 -0.00049 -0.00012 -0.00049
K4 -0.00023 -0.00046 -0.00011
K5 -0.00979 -0.00126 -0.00048
K6 0.00248 -0.00195 0.00038
K7 -0.00551 0.00083 0.00199
K8 0.04933 0.01335 -0.00934
K9 0.00119 -0.00012 -0.00018
Se1 0.00050 0.00024 0.00070
Se2 0.00129 -0.00130 -0.00066
Se3 -0.01380 0.00196 -0.00148
Se4 0.00104 0.00036 -0.00016
Se5 -0.00036 0.00227 -0.00174
Se6 -0.01066 -0.00345 0.00122
Ag1 0.00165 -0.00083 0.00095
Ag2 0.00028 -0.00023 0.00005
Ag3 0.00047 0.00098 0.00016

K8 moved by 0.00139 0.01494 -0.00001; energy -79773.877931
O1 -0.00142 0.00000 0.00165
O2 0.00006 -0.00035 0.00116
O3 0.00019 0.00007 -0.00129
O4 -0.00223 0.00160 0.00103
O5 -0.00062 0.00038 0.00018
O6 -0.00017 -0.00077 0.00075
O7 0.00130 -0.00184 0.00095
O8 0.00053 0.00130 -0.00019
O9 0.00992 0.00616 -0.00513
O10 -0.00025 0.00258 0.00260
O11 0.00120 0.00141 -0.00255
O12 -0.00264 0.00007 -0.00309
O13 0.00043 -0.00033 -0.00131
O14 -0.00053 -0.00108 -0.00061
O15 0.00069 0.00166 0.00259
O16 -0.00002 0.00251 0.00523
O17 0.01033 0.00744 -0.00629
O18 -0.00617 0.00431 -0.00356
K1 -0.00003 0.00054 -0.00111
K2 0.00051 0.00022 0.00023
K3 -0.00054 -0.00071 -0.00090
K4 -0.00011 -0.00103 -0.00036
K5 0.00114 0.00002 0.00371
K6 0.00181 0.01689 0.00117
K7 -0.00016 -0.00192 0.00249
K8 -0.01746 -0.05219 0.00999
K9 -0.00008 -0.00134 -0.00257
Se1 0.00065 0.00105 0.00006
Se2 0.00136 -0.00141 -0.00090
Se3 -0.00101 0.00449 -0.00502
Se4 0.00120 0.00249 0.00613
Se5 0.00000 0.00587 0.00530
Se6 0.00168 0.00296 -0.00649
Ag1 0.00162 -0.00106 0.00099
Ag2 0.00053 0.00037 0.00006
Ag3 -0.00168 -0.00041 -0.00489

K8 moved by -0.00139 -0.01494 0.00001; energy -79773.877930
O1 -0.00139 0.00044 0.00027
O2 -0.00017 0.00009 0.00061
O3 0.00022 0.00033 -0.00193
O4 -0.00229 0.00128 0.00088
O5 -0.00065 0.00029 -0.00022
O6 -0.00030 -0.00029 -0.00005
O7 -0.00120 0.00305 -0.00186
O8 0.00353 -0.00419 -0.00103
O9 -0.00833 -0.00602 0.00468
O10 0.00041 -0.00382 -0.00008
O11 0.00002 -0.00195 0.00114
O12 0.00105 0.00109 0.00041
O13 -0.00185 -0.00075 0.00210
O14 0.00168 -0.00100 0.00254
O15 -0.00114 -0.00333 -0.00336
O16 0.00041 -0.00028 -0.00350
O17 -0.00947 -0.00674 0.00610
O18 0.00502 -0.00242 0.00193
K1 -0.00009 -0.00066 -0.00021
K2 0.00054 0.00034 0.00011
K3 -0.00045 0.00038 -0.00026
K4 -0.00007 0.00011 0.00047
K5 -0.00181 -0.00086 -0.00350
K6 -0.00174 -0.01658 -0.00020
K7 0.00039 0.00180 -0.00243
K8 0.01826 0.05244 -0.00980
K9 0.00015 0.00100 0.00228
Se1 0.00055 -0.00053 0.00114
Se2 0.00124 -0.00121 -0.00038
Se3 -0.00173 -0.00226 0.00658
Se4 -0.00003 -0.00173 -0.00705
Se5 -0.00016 -0.00087 -0.00640
Se6 -0.00113 -0.00803 0.00743
Ag1 0.00168 -0.00056 0.00077
Ag2 0.00010 -0.00091 0.00023
Ag3 -0.00121 0.00234 0.00259

K8 moved by 0.00215 0.00019 0.01484; energy -79773.877932
O1 -0.00070 0.00172 -0.00217
O2 -0.00068 -0.00005 -0.00104
O3 0.00018 -0.00084 -0.00658
O4 -0.00130 0.00033 -0.00156
O5 -0.00097 0.00032 -0.00251
O6 -0.00133 -0.00081 -0.00484
O7 0.00174 0.00247 0.00918
O8 0.00383 0.00141 0.00543
O9 -0.00551 -0.00289 0.00731
O10 -0.00020 0.00156 0.00554
O11 0.00111 0.00022 -0.00371
O12 -0.00251 0.00027 -0.00316
O13 0.00107 0.00007 -0.00374
O14 -0.00134 -0.00047 -0.00292
O15 0.00120 0.00082 0.00804
O16 -0.00004 0.00165 -0.00130
O17 -0.00605 -0.00371 0.00769
O18 0.00405 -0.00136 0.00583
K1 -0.00009 0.00016 0.00199
K2 0.00054 0.00031 0.00298
K3 -0.00058 -0.00049 0.00253
K4 0.00004 -0.00045 0.00226
K5 0.00168 0.00267 -0.00368
K6 -0.00011 0.00021 -0.00670
K7 -0.00068 0.00225 0.00026
K8 0.00285 0.00614 -0.05497
K9 -0.00014 -0.00237 0.00646
Se1 0.00038 -0.00064 0.00592
Se2 0.00203 0.00017 0.00381
Se3 -0.00055 -0.00785 -0.00391
Se4 0.00106 0.00165 0.00512
Se5 0.00039 0.00504 0.00854
Se6 0.00121 -0.00600 0.00242
Ag1 0.00172 -0.00072 0.00359
Ag2 0.00079 0.00030 0.00160
Ag3 -0.00305 -0.00115 0.00628

K8 moved by -0.00215 -0.00019 -0.01484; energy -79773.877924
O1 -0.00211 -0.00129 0.00409
O2 0.00056 -0.00021 0.00281
O3 0.00024 0.00124 0.00336
O4 -0.00321 0.00256 0.00347
O5 -0.00030 0.00035 0.00247
O6 0.00086 -0.00025 0.00553
O7 -0.00159 -0.00139 -0.01014
O8 -0.00008 -0.00419 -0.00712
O9 0.00687 0.00295 -0.00754
O10 0.00035 -0.00275 -0.00294
O11 0.00012 -0.00071 0.00227
O12 0.00090 0.00090 0.00045
O13 -0.00249 -0.00117 0.00451
O14 0.00249 -0.00163 0.00483
O15 -0.00158 -0.00216 -0.00834
O16 0.00042 0.00063 0.00309
O17 0.00725 0.00464 -0.00823
O18 -0.00524 0.00323 -0.00751
K1 -0.00003 -0.00028 -0.00331
K2 0.00052 0.00025 -0.00264
K3 -0.00041 0.00015 -0.00368
K4 -0.00022 -0.00049 -0.00216
K5 -0.00235 -0.00358 0.00398
K6 0.00014 0.00002 0.00760
K7 0.00089 -0.00232 -0.00021
K8 -0.00192 -0.00657 0.05527
K9 0.00020 0.00196 -0.00665
Se1 0.00082 0.00117 -0.00473
Se2 0.00056 -0.00279 -0.00509
Se3 -0.00225 0.01019 0.00560
Se4 0.00010 -0.00090 -0.00594
Se5 -0.00054 0.00007 -0.00959
Se6 -0.00061 0.00093 -0.00163
Ag1 0.00158 -0.00091 -0.00183
Ag2 -0.00015 -0.00083 -0.00131
Ag3 0.00023 0.00318 -0.00878

K9 moved by 0.01500 0.00000 0.00000; energy -79773.878071
O1 -0.00142 0.00019 0.00099
O2 -0.00010 -0.00014 0.00090
O3 0.00016 0.00036 -0.00166
O4 -0.00222 0.00166 0.00134
O5 0.00013 0.00090 -0.00161
O6 0.00184 -0.00048 0.00061
O7 0.00003 0.00065 -0.00040
O8 0.00202 -0.00141 -0.00055
O9 0.00057 -0.00007 0.00004
O10 0.00012 -0.00040 0.00165
O11 0.00056 -0.00031 -0.00063
O12 -0.00072 0.00059 -0.00125
O13 0.00245 0.00121 -0.00065
O14 0.00244 -0.00481 0.00136
O15 0.00190 -0.00158 -0.00127
O16 0.00241 0.00007 0.00061
O17 -0.00114 -0.00149 0.00189
O18 -0.00175 0.00245 -0.00333
K1 0.00246 -0.00109 0.00027
K2 0.00014 0.00034 0.00031
K3 0.00512 -0.00094 -0.00213
K4 -0.00011 -0.00048 -0.00003
K5 -0.00013 -0.00043 -0.00001
K6 -0.00045 0.00016 0.00045
K7 0.00571 -0.00115 0.00070
K8 -0.00065 -0.00013 0.00025
K9 -0.03509 0.00449 0.00396
Se1 0.00066 0.00032 0.00060
Se2 -0.00060 -0.00224 -0.00121
Se3 -0.00132 0.00110 0.00072
Se4 0.00055 0.00043 -0.00058
Se5 -0.00631 0.00535 -0.00010
Se6 0.02203 -0.00309 -0.00091
Ag1 0.00188 -0.00074 0.00086
Ag2 0.00031 -0.00027 0.00006
Ag3 -0.00145 0.00097 -0.00123

K9 moved by -0.01500 0.00000 0.00000; energy -79773.878073
O1 -0.00139 0.00025 0.00094
O2 -0.00002 -0.00011 0.00087
O3 0.00025 0.00004 -0.00157
O4 -0.00231 0.00124 0.00058
O5 -0.00137 -0.00022 0.00156
O6 -0.00230 -0.00060 0.00014
O7 0.00013 0.00041 -0.00052
O8 0.00206 -0.00150 -0.00067
O9 0.00062 0.00000 -0.00018
O10 -0.00001 -0.00047 0.00123
O11 0.00066 -0.00022 -0.00080
O12 -0.00088 0.00057 -0.00145
O13 -0.00390 -0.00222 0.00145
O14 -0.00124 0.00273 0.00056
O15 -0.00239 -0.00027 0.00018
O16 -0.00158 0.00202 0.00110
O17 0.00234 0.00252 -0.00260
O18 0.00047 -0.00039 0.00141
K1 -0.00259 0.00093 -0.00155
K2 0.00091 0.00021 0.00002
K3 -0.00610 0.00065 0.00107
K4 -0.00008 -0.00046 0.00013
K5 -0.00051 -0.00047 0.00024
K6 0.00049 0.00009 0.00049
K7 -0.00549 0.00115 -0.00066
K8 0.00166 -0.00012 0.00025
K9 0.03471 -0.00445 -0.00379
Se1 0.00054 0.00020 0.00059
Se2 0.00317 -0.00039 -0.00012
Se3 -0.00143 0.00118 0.00093
Se4 0.00060 0.00040 -0.00024
Se5 0.00609 -0.00043 -0.00104
Se6 -0.02141 -0.00211 0.00142
Ag1 0.00142 -0.00089 0.00090
Ag2 0.00033 -0.00027 0.00022
Ag3 -0.00143 0.00098 -0.00109

K9 moved by 0.00139 0.01494 -0.00001; energy -79773.878076
O1 -0.00140 0.00032 0.00091
O2 -0.00014 -0.00024 0.00072
O3 0.00015 -0.00030 -0.00213
O4 -0.00264 0.00299 0.00119
O5 0.00035 0.00174 -0.00015
O6 0.00090 0.00129 0.00058
O7 0.00015 0.00002 0.00013
O8 0.00203 -0.00131 -0.00049
O9 0.00056 -0.00008 0.00020
O10 0.00005 -0.00042 0.00139
O11 0.00060 -0.00026 -0.00067
O12 -0.00075 0.00054 -0.00133
O13 -0.00263 -0.00406 0.00147
O14 -0.00010 -0.00809 0.00040
O15 0.00048 -0.00143 -0.00512
O16 -0.00051 0.00537 0.00085
O17 0.00095 0.00297 -0.00045
O18 -0.00102 0.00357 -0.00086
K1 -0.00076 0.00248 -0.00214
K2 0.00052 0.00107 0.00198
K3 -0.00082 -0.00205 0.00171
K4 -0.00010 -0.00056 -0.00003
K5 -0.00033 -0.00058 0.00042
K6 0.00012 0.00200 0.00166
K7 -0.00052 0.00141 -0.00270
K8 0.00033 -0.00131 -0.00191
K9 0.00131 -0.03456 0.00178
Se1 0.00068 0.00039 0.00093
Se2 0.00015 -0.00333 -0.00344
Se3 -0.00135 0.00099 0.00057
Se4 0.00054 0.00055 -0.00039
Se5 0.00187 0.03156 0.00072
Se6 0.00082 -0.00054 0.00467
Ag1 0.00167 -0.00091 0.00075
Ag2 0.00035 -0.00017 0.00006
Ag3 -0.00146 0.00092 -0.00127

K9 moved by -0.00139 -0.01494 0.00001; energy -79773.878087
O1 -0.00141 0.00013 0.00101
O2 0.00002 -0.00002 0.00104
O3 0.00026 0.00070 -0.00110
O4 -0.00188 -0.00010 0.00071
O5 -0.00162 -0.00107 0.00012
O6 -0.00140 -0.00242 0.00026
O7 0.00001 0.00104 -0.00107
O8 0.00204 -0.00160 -0.00073
O9 0.00062 0.00001 -0.00034
O10 0.00006 -0.00046 0.00148
O11 0.00062 -0.00026 -0.00078
O12 -0.00086 0.00062 -0.00138
O13 0.00113 0.00325 -0.00061
O14 0.00126 0.00604 0.00151
O15 -0.00091 0.00007 0.00377
O16 0.00088 -0.00316 0.00088
O17 0.00041 -0.00190 -0.00019
O18 -0.00036 -0.00150 -0.00100
K1 0.00064 -0.00256 0.00085
K2 0.00053 -0.00051 -0.00162
K3 -0.00017 0.00166 -0.00288
K4 -0.00008 -0.00037 0.00014
K5 -0.00030 -0.00033 -0.00018
K6 -0.00009 -0.00174 -0.00076
K7 0.00073 -0.00153 0.00275
K8 0.00067 0.00102 0.00240
K9 -0.00110 0.03320 -0.00191
Se1 0.00052 0.00013 0.00027
Se2 0.00245 0.00070 0.00216
Se3 -0.00139 0.00128 0.00108
Se4 0.00062 0.00028 -0.00042
Se5 -0.00208 -0.02629 -0.00184
Se6 -0.00030 -0.00430 -0.00382
Ag1 0.00163 -0.00073 0.00101
Ag2 0.00029 -0.00036 0.00023
Ag3 -0.00142 0.00103 -0.00105

K9 moved by 0.00215 0.00019 0.01484; energy -79773.878092
O1 -0.00107 0.00090 -0.00095
O2 -0.00043 -0.00005 -0.00033
O3 0.00007 -0.00034 -0.00349
O4 -0.00114 -0.00004 -0.00163
O5 -0.00186 0.00100 -0.00411
O6 -0.00152 -0.00096 0.00265
O7 -0.00076 0.00031 -0.00330
O8 0.00255 -0.00195 -0.00258
O9 0.00071 0.00027 -0.00198
O10 -0.00002 -0.00145 -0.00261
O11 0.00110 0.00085 -0.00321
O12 -0.00162 0.00059 -0.00303
O13 -0.00243 -0.00324 0.00674
O14 0.00233 -0.00480 0.00661
O15 -0.00053 0.00194 0.00881
O16 0.00083 0.00421 0.01244
O17 -0.00022 -0.00135 0.00503
O18 -0.00036 -0.00027 0.00495
K1 0.00109 -0.00246 -0.00211
K2 0.00062 0.00173 0.00141
K3 -0.00158 0.00233 -0.00033
K4 -0.00004 -0.00039 0.00184
K5 -0.00030 -0.00035 0.00245
K6 0.00006 0.00211 0.00276
K7 0.00155 -0.00296 -0.00160
K8 0.00037 -0.00253 0.00675
K9 -0.00093 0.00164 -0.03219
Se1 0.00050 -0.00043 0.00319
Se2 0.00110 -0.00163 0.00725
Se3 -0.00103 0.00178 0.00377
Se4 0.00069 -0.00023 0.00375
Se5 -0.00070 0.00330 -0.01378
Se6 0.00183 0.00185 -0.00882
Ag1 0.00191 -0.00049 0.00329
Ag2 0.00063 0.00007 0.00154
Ag3 -0.00139 0.00103 0.00083

K9 moved by -0.00215 -0.00019 -0.01484; energy -79773.878094
O1 -0.00174 -0.00046 0.00288
O2 0.00031 -0.00021 0.00210
O3 0.00034 0.00074 0.00028
O4 -0.00338 0.00294 0.00352
O5 0.00060 -0.00030 0.00402
O6 0.00094 -0.00031 -0.00152
O7 0.00091 0.00075 0.00233
O8 0.00153 -0.00097 0.00135
O9 0.00046 -0.00034 0.00183
O10 0.00013 0.00058 0.00549
O11 0.00012 -0.00137 0.00176
O12 0.00002 0.00057 0.00032
O13 0.00099 0.00221 -0.00592
O14 -0.00117 0.00274 -0.00464
O15 0.00006 -0.00364 -0.00998
O16 -0.00044 -0.00201 -0.01076
O17 0.00132 0.00234 -0.00606
O18 -0.00082 0.00226 -0.00714
K1 -0.00120 0.00232 0.00076
K2 0.00043 -0.00115 -0.00108
K3 0.00059 -0.00264 -0.00087
K4 -0.00014 -0.00054 -0.00173
K5 -0.00033 -0.00056 -0.00221
K6 -0.00003 -0.00188 -0.00184
K7 -0.00136 0.00288 0.00174
K8 0.00064 0.00232 -0.00636
K9 0.00127 -0.00169 0.03233
Se1 0.00070 0.00095 -0.00200
Se2 0.00145 -0.00107 -0.00844
Se3 -0.00171 0.00051 -0.00210
Se4 0.00046 0.00106 -0.00456
Se5 0.00051 0.00163 0.01263
Se6 -0.00134 -0.00683 0.00977
Ag1 0.00140 -0.00114 -0.00152
Ag2 0.00001 -0.00060 -0.00125
Ag3 -0.00149 0.00092 -0.00315

Se1 moved by 0.01500 0.00000 0.00000; energy -79773.874836
O1 0.08476 0.09382 -0.03808
O2 0.29372 -0.10119 0.02841
O3 0.05139 0.00660 0.01925
O4 -0.00216 0.00347 0.00204
O5 -0.00703 -0.00379 -0.00058
O6 -0.00072 -0.00174 0.00260
O7 -0.00016 0.00147 -0.00178
O8 -0.00045 -0.00045 0.00046
O9 0.00064 0.00095 0.00004
O10 -0.00100 -0.00053 0.00185
O11 0.00286 -0.00761 0.00255
O12 -0.00492 0.00161 -0.00237
O13 -0.00007 -0.00041 0.00013
O14 0.00028 -0.00107 0.00123
O15 -0.00021 -0.00093 -0.00074
O16 0.00026 0.00107 0.00046
O17 0.00073 0.00056 -0.00040
O18 -0.00076 0.00105 -0.00102
K1 -0.00135 -0.00063 -0.00065
K2 0.01345 -0.00086 -0.00168
K3 -0.00096 0.00051 -0.00002
K4 0.00596 -0.00475 0.00324
K5 -0.00050 -0.00003 0.00045
K6 0.00004 0.00011 0.00043
K7 0.00008 -0.00008 0.00017
K8 0.00060 -0.00008 0.00001
K9 0.00009 -0.00010 -0.00025
Se1 -0.47208 -0.00859 -0.01783
Se2 0.00860 0.00150 -0.00199
Se3 -0.00219 -0.00327 0.00145
Se4 0.00584 0.00034 -0.00145
Se5 -0.00036 0.00230 -0.00058
Se6 0.00028 -0.00242 0.00072
Ag1 -0.00137 0.00655 0.00293
Ag2 0.02854 0.01149 0.01423
Ag3 -0.00180 0.00511 -0.01323

Se1 moved by -0.01500 0.00000 0.00000; energy -79773.874964
O1 -0.08870 -0.09822 0.04346
O2 -0.26499 0.09393 -0.02053
O3 -0.04998 -0.00564 -0.02014
O4 -0.00233 -0.00051 -0.00009
O5 0.00570 0.00442 0.00060
O6 0.00028 0.00067 -0.00184
O7 0.00032 -0.00040 0.00082
O8 0.00451 -0.00246 -0.00168
O9 0.00055 -0.00101 -0.00018
O10 0.00111 -0.00034 0.00102
O11 -0.00157 0.00702 -0.00397
O12 0.00328 -0.00033 -0.00030
O13 -0.00132 -0.00068 0.00064
O14 0.00083 -0.00101 0.00067
O15 -0.00029 -0.00094 -0.00037
O16 0.00013 0.00117 0.00125
O17 0.00064 0.00053 -0.00021
O18 -0.00066 0.00105 -0.00083
K1 0.00121 0.00047 -0.00061
K2 -0.01232 0.00133 0.00173
K3 -0.00003 -0.00082 -0.00112
K4 -0.00608 0.00369 -0.00304
K5 -0.00014 -0.00087 -0.00020
K6 -0.00001 0.00014 0.00051
K7 0.00013 0.00000 -0.00008
K8 0.00040 -0.00017 0.00048
K9 -0.00002 -0.00026 -0.00003
Se1 0.44396 0.02049 0.00720
Se2 -0.00602 -0.00404 0.00056
Se3 -0.00057 0.00552 0.00021
Se4 -0.00461 0.00045 0.00064
Se5 0.00020 0.00269 -0.00053
Se6 0.00029 -0.00256 0.00015
Ag1 0.00465 -0.00814 -0.00117
Ag2 -0.02744 -0.01207 -0.01380
Ag3 -0.00107 -0.00314 0.01074

Se1 moved by 0.00139 0.01494 -0.00001; energy -79773.874801
O1 0.09468 0.24712 -0.08481
O2 -0.05806 0.07616 -0.00134
O3 0.00666 0.11978 0.13650
O4 -0.00058 -0.00428 0.00016
O5 0.00080 -0.00157 0.00057
O6 -0.00006 -0.00104 0.00298
O7 0.00073 0.00161 0.00116
O8 -0.00140 -0.00068 0.00256
O9 0.00048 0.00035 0.00173
O10 0.00025 -0.00290 -0.00143
O11 -0.00009 -0.00474 -0.00283
O12 -0.00164 -0.00032 -0.00317
O13 -0.00098 -0.00077 0.00062
O14 0.00076 -0.00130 0.00113
O15 -0.00028 -0.00056 0.00030
O16 0.00024 0.00183 0.00188
O17 0.00052 0.00039 0.00023
O18 -0.00057 0.00098 -0.00043
K1 -0.00021 -0.00020 -0.00451
K2 0.00297 -0.00043 0.00390
K3 -0.00047 0.00200 0.00069
K4 -0.00108 0.00517 -0.00083
K5 -0.00033 0.00026 0.00021
K6 -0.00002 -0.00053 0.00013
K7 0.00011 0.00009 -0.00060
K8 0.00053 0.00067 -0.00070
K9 0.00010 -0.00005 -0.00086
Se1 -0.05127 -0.46587 -0.04312
Se2 -0.00176 0.00426 -0.00441
Se3 -0.00196 -0.00372 -0.00119
Se4 0.00097 0.00627 0.00614
Se5 -0.00003 0.00197 -0.00130
Se6 0.00035 -0.00285 -0.00066
Ag1 0.00330 0.01786 0.00514
Ag2 0.00870 -0.00280 0.00329
Ag3 -0.00131 0.00781 -0.01712

Se1 moved by -0.00139 -0.01494 0.00001; energy -79773.874709
O1 -0.10798 -0.26255 0.09783
O2 0.05771 -0.07592 0.00312
O3 -0.00628 -0.11917 -0.14296
O4 -0.00405 0.00727 0.00181
O5 -0.00201 0.00238 -0.00060
O6 -0.00035 0.00004 -0.00222
O7 -0.00057 -0.00055 -0.00210
O8 0.00548 -0.00224 -0.00379
O9 0.00069 -0.00042 -0.00189
O10 -0.00012 0.00206 0.00429
O11 0.00136 0.00439 0.00129
O12 0.00012 0.00156 0.00053
O13 -0.00044 -0.00031 0.00014
O14 0.00037 -0.00078 0.00074
O15 -0.00022 -0.00130 -0.00141
O16 0.00015 0.00041 -0.00014
O17 0.00086 0.00070 -0.00083
O18 -0.00084 0.00112 -0.00140
K1 0.00009 0.00002 0.00324
K2 -0.00196 0.00111 -0.00354
K3 -0.00050 -0.00231 -0.00192
K4 0.00090 -0.00614 0.00101
K5 -0.00030 -0.00117 0.00003
K6 0.00006 0.00078 0.00080
K7 0.00009 -0.00017 0.00069
K8 0.00047 -0.00092 0.00119
K9 -0.00003 -0.00031 0.00058
Se1 0.06328 0.48199 0.03644
Se2 0.00427 -0.00711 0.00308
Se3 -0.00077 0.00604 0.00284
Se4 0.00002 -0.00563 -0.00691
Se5 -0.00014 0.00301 0.00021
Se6 0.00022 -0.00214 0.00151
Ag1 0.00007 -0.01979 -0.00339
Ag2 -0.00800 0.00197 -0.00316
Ag3 -0.00162 -0.00595 0.01492

Se1 moved by 0.00215 0.00019 0.01484; energy -79773.873904
O1 -0.04291 -0.08992 0.09853
O2 0.08630 -0.02408 0.06062
O3 0.01997 0.15176 0.39527
O4 -0.00479 0.00261 0.00829
O5 -0.00127 0.00167 0.00799
O6 0.00361 0.00289 0.00612
O7 -0.00211 -0.00031 -0.00838
O8 0.00377 -0.00280 -0.00413
O9 -0.00144 -0.00092 -0.00529
O10 0.00010 -0.00180 -0.00339
O11 0.00127 0.00045 -0.00010
O12 -0.00109 0.00003 -0.00197
O13 0.00204 0.00022 -0.00592
O14 -0.00259 -0.00044 -0.00573
O15 -0.00021 -0.00383 -0.00922
O16 0.00052 -0.00083 -0.00696
O17 0.00245 0.00184 -0.00531
O18 -0.00258 0.00207 -0.00587
K1 -0.00142 -0.00634 0.01058
K2 0.00300 0.00537 -0.00205
K3 -0.00079 0.00648 0.00498
K4 0.00107 -0.00567 -0.00206
K5 -0.00027 -0.00066 0.00383
K6 -0.00009 0.00035 0.00510
K7 -0.00007 -0.00001 0.00422
K8 0.00041 -0.00064 0.00552
K9 0.00004 0.00015 0.00242
Se1 -0.07586 -0.03758 -0.57955
Se2 0.00384 -0.00940 -0.00823
Se3 0.00111 0.00460 0.00775
Se4 0.00026 0.00704 0.00772
Se5 0.00031 0.00196 0.00972
Se6 0.00028 -0.00177 0.00959
Ag1 0.00229 -0.00435 -0.01231
Ag2 0.00716 0.00568 0.00499
Ag3 -0.00230 -0.00382 0.01325

Se1 moved by -0.00215 -0.00019 -0.01484; energy -79773.873686
O1 0.03768 0.08694 -0.09649
O2 -0.08453 0.02347 -0.06004
O3 -0.02216 -0.16629 -0.43667
O4 0.00028 0.00032 -0.00647
O5 0.00002 -0.00097 -0.00816
O6 -0.00413 -0.00399 -0.00557
O7 0.00228 0.00137 0.00751
O8 0.00031 -0.00011 0.00294
O9 0.00259 0.00083 0.00516
O10 0.00000 0.00104 0.00642
O11 -0.00007 -0.00097 -0.00134
O12 -0.00050 0.00115 -0.00072
O13 -0.00350 -0.00131 0.00676
O14 0.00377 -0.00165 0.00771
O15 -0.00028 0.00198 0.00819
O16 -0.00013 0.00309 0.00878
O17 -0.00110 -0.00076 0.00475
O18 0.00120 0.00002 0.00408
K1 0.00132 0.00635 -0.01207
K2 -0.00200 -0.00489 0.00247
K3 -0.00019 -0.00691 -0.00618
K4 -0.00123 0.00477 0.00212
K5 -0.00037 -0.00025 -0.00364
K6 0.00013 -0.00009 -0.00421
K7 0.00028 -0.00007 -0.00416
K8 0.00059 0.00038 -0.00508
K9 0.00002 -0.00053 -0.00271
Se1 0.08023 0.05670 0.62012
Se2 -0.00127 0.00679 0.00717
Se3 -0.00383 -0.00230 -0.00616
Se4 0.00092 -0.00622 -0.00839
Se5 -0.00048 0.00306 -0.01093
Se6 0.00029 -0.00323 -0.00883
Ag1 0.00098 0.00286 0.01413
Ag2 -0.00648 -0.00631 -0.00487
Ag3 -0.00060 0.00572 -0.01562

Se2 moved by 0.01500 0.00000 0.00000; energy -79773.874585
O1 -0.00169 -0.00067 -0.00171
O2 -0.00218 0.00364 0.00126
O3 -0.00256 0.00118 -0.00170
O4 0.11845 -0.13907 -0.02007
O5 0.24732 0.12779 -0.08585
O6 0.09121 0.01107 0.11914
O7 -0.00017 0.00055 -0.00128
O8 0.00239 -0.00135 -0.00058
O9 0.00041 -0.00009 -0.00063
O10 0.00024 -0.00082 0.00043
O11 -0.00197 -0.00075 -0.00161
O12 0.00013 0.00040 -0.00208
O13 -0.00145 -0.00101 0.00007
O14 0.00199 -0.00301 0.00181
O15 0.00000 -0.00227 -0.00171
O16 -0.00064 0.00123 0.00194
O17 0.00042 0.00057 -0.00056
O18 -0.00048 0.00101 -0.00143
K1 0.00991 -0.00356 -0.00533
K2 -0.00527 0.00549 -0.00054
K3 0.01196 -0.00089 -0.00158
K4 -0.00264 -0.00055 -0.00166
K5 -0.00027 -0.00039 0.00060
K6 -0.00001 0.00003 0.00121
K7 0.00015 -0.00002 0.00038
K8 0.00050 -0.00007 0.00099
K9 -0.00187 -0.00117 -0.00002
Se1 0.00799 -0.00346 0.00219
Se2 -0.50463 -0.00684 -0.01966
Se3 -0.00091 0.00125 0.00147
Se4 -0.00023 -0.00012 0.00224
Se5 -0.00142 0.00620 0.00096
Se6 0.00015 -0.00276 0.00037
Ag1 0.03739 0.00755 0.01392
Ag2 -0.00072 0.00003 -0.00099
Ag3 -0.00147 0.00087 0.00003

Se2 moved by -0.01500 0.00000 0.00000; energy -79773.874648
O1 -0.00116 0.00105 0.00363
O2 0.00207 -0.00392 0.00059
O3 0.00299 -0.00077 -0.00153
O4 -0.12554 0.15036 0.02458
O5 -0.22691 -0.11510 0.07961
O6 -0.09079 -0.01258 -0.12189
O7 0.00032 0.00051 0.00031
O8 0.00169 -0.00156 -0.00065
O9 0.00078 0.00002 0.00047
O10 -0.00013 -0.00005 0.00241
O11 0.00317 0.00023 0.00014
O12 -0.00174 0.00074 -0.00065
O13 0.00000 -0.00008 0.00072
O14 -0.00081 0.00089 0.00012
O15 -0.00050 0.00038 0.00059
O16 0.00102 0.00102 -0.00017
O17 0.00094 0.00052 -0.00005
O18 -0.00092 0.00109 -0.00041
K1 -0.00997 0.00331 0.00386
K2 0.00629 -0.00485 0.00086
K3 -0.01290 0.00068 0.00031
K4 0.00244 -0.00038 0.00174
K5 -0.00036 -0.00051 -0.00035
K6 0.00004 0.00022 -0.00027
K7 0.00005 -0.00006 -0.00029
K8 0.00050 -0.00018 -0.00050
K9 0.00191 0.00079 -0.00024
Se1 -0.00663 0.00396 -0.00096
Se2 0.48679 -0.01590 0.02535
Se3 -0.00183 0.00103 0.00021
Se4 0.00137 0.00091 -0.00300
Se5 0.00124 -0.00111 -0.00206
Se6 0.00042 -0.00223 0.00048
Ag1 -0.03374 -0.00896 -0.01193
Ag2 0.00133 -0.00058 0.00129
Ag3 -0.00141 0.00108 -0.00234

Se2 moved by 0.00139 0.01494 -0.00001; energy -79773.874334
O1 -0.00338 -0.00630 0.00140
O2 -0.00278 -0.00445 0.00276
O3 0.00062 -0.00350 0.00360
O4 -0.13627 0.29935 0.03914
O5 0.14457 0.13875 -0.05758
O6 0.02762 0.06970 0.05958
O7 -0.00028 0.00004 -0.00226
O8 0.00242 -0.00285 -0.00239
O9 0.00010 -0.00054 -0.00118
O10 0.00099 -0.00023 -0.00169
O11 0.00233 0.00400 -0.00810
O12 0.00259 0.00286 -0.00079
O13 -0.00138 -0.00288 0.00166
O14 0.00076 -0.00388 0.00091
O15 -0.00029 -0.00170 -0.00209
O16 -0.00066 0.00135 -0.00106
O17 0.00098 0.00082 -0.00186
O18 -0.00105 0.00114 -0.00268
K1 0.00015 0.00024 0.00092
K2 0.00285 0.02784 -0.00277
K3 -0.00009 0.00320 -0.00975
K4 0.00039 0.00221 0.00728
K5 -0.00023 -0.00063 0.00149
K6 -0.00002 0.00017 0.00182
K7 0.00007 -0.00018 0.00072
K8 0.00050 -0.00022 0.00180
K9 -0.00107 -0.00222 -0.00026
Se1 0.00401 0.00538 -0.00782
Se2 -0.03712 -0.53415 -0.04096
Se3 -0.00122 0.00319 0.00247
Se4 -0.00391 -0.00406 0.00398
Se5 0.00069 0.00549 0.00140
Se6 0.00017 -0.00173 0.00349
Ag1 -0.00156 0.00257 0.01457
Ag2 0.00092 -0.00063 -0.00594
Ag3 -0.00138 0.00183 0.00014

Se2 moved by -0.00139 -0.01494 0.00001; energy -79773.874466
O1 0.00055 0.00673 0.00049
O2 0.00270 0.00409 -0.00106
O3 -0.00021 0.00381 -0.00687
O4 0.11878 -0.27991 -0.03135
O5 -0.13830 -0.13588 0.05539
O6 -0.02836 -0.06970 -0.05933
O7 0.00044 0.00102 0.00129
O8 0.00166 -0.00007 0.00114
O9 0.00108 0.00048 0.00102
O10 -0.00087 -0.00065 0.00456
O11 -0.00109 -0.00450 0.00664
O12 -0.00415 -0.00170 -0.00185
O13 -0.00004 0.00176 -0.00080
O14 0.00038 0.00176 0.00107
O15 -0.00021 -0.00017 0.00100
O16 0.00105 0.00089 0.00276
O17 0.00040 0.00027 0.00124
O18 -0.00036 0.00097 0.00083
K1 -0.00030 -0.00027 -0.00224
K2 -0.00178 -0.02727 0.00296
K3 -0.00092 -0.00356 0.00844
K4 -0.00055 -0.00321 -0.00709
K5 -0.00041 -0.00027 -0.00125
K6 0.00005 0.00008 -0.00088
K7 0.00014 0.00010 -0.00063
K8 0.00051 -0.00004 -0.00132
K9 0.00112 0.00181 -0.00001
Se1 -0.00286 -0.00478 0.00910
Se2 0.04552 0.51174 0.03667
Se3 -0.00152 -0.00090 -0.00080
Se4 0.00501 0.00488 -0.00478
Se5 -0.00086 -0.00042 -0.00258
Se6 0.00040 -0.00323 -0.00259
Ag1 0.00479 -0.00422 -0.01283
Ag2 -0.00024 0.00022 0.00613
Ag3 -0.00151 0.00011 -0.00244

Se2 moved by 0.00215 0.00019 0.01484; energy -79773.874126
O1 -0.00205 -0.00031 0.00223
O2 0.00206 0.00008 0.00172
O3 -0.00106 0.00087 0.00935
O4 -0.01853 0.03804 0.06914
O5 -0.02362 -0.02455 0.07530
O6 0.12526 0.02676 0.39625
O7 -0.00151 0.00018 -0.00732
O8 0.00302 -0.00296 -0.00407
O9 0.00038 0.00008 -0.00349
O10 -0.00006 -0.00160 -0.00565
O11 0.00236 0.00233 -0.00641
O12 -0.00223 0.00146 -0.00359
O13 -0.00121 -0.00284 -0.00067
O14 0.00075 -0.00449 -0.00034
O15 -0.00006 -0.00382 -0.00655
O16 0.00040 -0.00025 -0.00512
O17 0.00185 0.00146 -0.00504
O18 -0.00195 0.00169 -0.00569
K1 -0.00046 0.00483 -0.00123
K2 0.00035 0.00424 -0.01234
K3 0.00341 -0.00614 -0.00575
K4 0.00028 0.00382 0.00751
K5 -0.00033 -0.00036 0.00402
K6 -0.00007 0.00019 0.00469
K7 0.00001 -0.00028 0.00304
K8 0.00052 -0.00037 0.00479
K9 -0.00077 -0.00303 0.00774
Se1 0.00043 -0.00381 -0.00681
Se2 -0.08414 -0.03969 -0.54739
Se3 -0.00069 0.00274 0.00698
Se4 0.00101 -0.00175 0.00688
Se5 -0.00046 0.00870 0.00844
Se6 0.00024 -0.00118 0.00877
Ag1 -0.00205 0.00018 0.00323
Ag2 0.00024 -0.00183 0.00591
Ag3 -0.00126 0.00160 0.00146

Se2 moved by -0.00215 -0.00019 -0.01484; energy -79773.873944
O1 -0.00078 0.00076 -0.00024
O2 -0.00217 -0.00034 0.00010
O3 0.00152 -0.00046 -0.01260
O4 0.01354 -0.03535 -0.06835
O5 0.02137 0.02479 -0.07543
O6 -0.14040 -0.03607 -0.43142
O7 0.00169 0.00089 0.00646
O8 0.00104 0.00007 0.00288
O9 0.00081 -0.00014 0.00339
O10 0.00018 0.00074 0.00862
O11 -0.00115 -0.00288 0.00503
O12 0.00067 -0.00029 0.00097
O13 -0.00019 0.00177 0.00140
O14 0.00038 0.00247 0.00222
O15 -0.00044 0.00196 0.00548
O16 0.00001 0.00251 0.00694
O17 -0.00048 -0.00038 0.00450
O18 0.00056 0.00042 0.00393
K1 0.00029 -0.00506 0.00003
K2 0.00071 -0.00377 0.01282
K3 -0.00451 0.00594 0.00474
K4 -0.00048 -0.00470 -0.00743
K5 -0.00030 -0.00055 -0.00383
K6 0.00010 0.00005 -0.00381
K7 0.00020 0.00021 -0.00298
K8 0.00049 0.00013 -0.00437
K9 0.00088 0.00275 -0.00821
Se1 0.00079 0.00432 0.00790
Se2 0.10291 0.04591 0.58320
Se3 -0.00207 -0.00049 -0.00540
Se4 0.00014 0.00259 -0.00777
Se5 0.00028 -0.00374 -0.00956
Se6 0.00034 -0.00385 -0.00805
Ag1 0.00539 -0.00183 -0.00174
Ag2 0.00035 0.00126 -0.00560
Ag3 -0.00162 0.00034 -0.00383

Se3 moved by 0.01500 0.00000 0.00000; energy -79773.874648
O1 -0.00397 -0.00026 0.00009
O2 0.00088 -0.00030 0.00019
O3 0.00040 -0.00018 -0.00259
O4 -0.00192 0.00155 0.00099
O5 -0.00082 0.00028 -0.00056
O6 -0.00047 -0.00051 -0.00043
O7 0.09073 0.01257 0.12192
O8 0.12552 -0.15045 -0.02438
O9 0.22653 0.11544 -0.07971
O10 -0.00273 0.00051 0.00137
O11 0.00038 -0.00111 -0.00338
O12 -0.00293 0.00438 -0.00106
O13 -0.00097 -0.00051 0.00015
O14 0.00079 -0.00108 0.00045
O15 -0.00107 -0.00083 0.00050
O16 0.00044 -0.00019 -0.00026
O17 -0.00002 0.00008 -0.00062
O18 0.00067 -0.00088 -0.00007
K1 -0.00009 -0.00016 0.00007
K2 0.00057 0.00034 0.00063
K3 -0.00049 -0.00011 0.00015
K4 -0.00263 -0.00056 -0.00165
K5 -0.00608 0.00467 -0.00058
K6 0.00992 -0.00324 -0.00404
K7 -0.00177 -0.00101 0.00014
K8 0.01290 -0.00099 -0.00063
K9 0.00008 -0.00016 0.00019
Se1 -0.00020 -0.00024 0.00319
Se2 0.00175 -0.00120 -0.00002
Se3 -0.48676 0.01581 -0.02522
Se4 0.00779 -0.00327 0.00114
Se5 -0.00022 0.00223 -0.00062
Se6 -0.00104 0.00112 0.00191
Ag1 0.00162 -0.00092 0.00205
Ag2 -0.00069 0.00004 -0.00097
Ag3 0.03392 0.00912 0.01167

Se3 moved by -0.01500 0.00000 0.00000; energy -79773.874587
O1 0.00118 0.00070 0.00186
O2 -0.00099 0.00005 0.00161
O3 0.00002 0.00058 -0.00060
O4 -0.00261 0.00134 0.00093
O5 -0.00045 0.00039 0.00054
O6 0.00002 -0.00055 0.00116
O7 -0.09145 -0.01106 -0.11940
O8 -0.11886 0.13913 0.02054
O9 -0.24697 -0.12753 0.08576
O10 0.00283 -0.00139 0.00151
O11 0.00088 0.00064 0.00194
O12 0.00132 -0.00319 -0.00172
O13 -0.00045 -0.00057 0.00065
O14 0.00035 -0.00100 0.00148
O15 0.00059 -0.00104 -0.00160
O16 -0.00005 0.00246 0.00204
O17 0.00142 0.00102 0.00002
O18 -0.00211 0.00302 -0.00177
K1 -0.00004 0.00004 -0.00141
K2 0.00048 0.00022 -0.00031
K3 -0.00050 -0.00023 -0.00133
K4 0.00246 -0.00038 0.00177
K5 0.00548 -0.00566 0.00083
K6 -0.00995 0.00362 0.00511
K7 0.00200 0.00095 -0.00007
K8 -0.01195 0.00061 0.00122
K9 -0.00002 -0.00020 -0.00048
Se1 0.00141 0.00080 -0.00205
Se2 0.00084 -0.00142 -0.00128
Se3 0.50438 0.00660 0.01990
Se4 -0.00680 0.00413 -0.00199
Se5 0.00005 0.00277 -0.00051
Se6 0.00162 -0.00619 -0.00110
Ag1 0.00168 -0.00072 -0.00031
Ag2 0.00136 -0.00057 0.00125
Ag3 -0.03714 -0.00739 -0.01421

Se3 moved by 0.00139 0.01494 -0.00001; energy -79773.874463
O1 0.00030 0.00446 -0.00642
O2 0.00329 0.00216 0.00138
O3 0.00113 0.00042 -0.00474
O4 -0.00189 0.00006 -0.00080
O5 -0.00113 -0.00017 -0.00111
O6 -0.00059 -0.00102 -0.00141
O7 0.02822 0.06971 0.05920
O8 -0.11911 0.27970 0.03184
O9 0.13826 0.13639 -0.05558
O10 0.00046 -0.00405 0.00670
O11 -0.00134 -0.00675 -0.00024
O12 -0.00354 -0.00364 0.00059
O13 -0.00042 -0.00027 -0.00115
O14 0.00023 -0.00096 -0.00079
O15 -0.00110 -0.00070 -0.00243
O16 0.00016 0.00036 -0.00067
O17 0.00001 -0.00176 0.00089
O18 -0.00051 -0.00175 -0.00102
K1 -0.00010 -0.00002 0.00069
K2 0.00062 0.00010 0.00153
K3 -0.00050 -0.00025 0.00098
K4 0.00037 0.00226 0.00719
K5 0.00199 0.02711 -0.00268
K6 0.00027 0.00033 0.00205
K7 -0.00099 -0.00204 -0.00008
K8 0.00092 0.00326 -0.00878
K9 0.00000 -0.00032 0.00054
Se1 -0.00383 -0.00425 0.00499
Se2 0.00145 0.00073 0.00098
Se3 -0.04550 -0.51196 -0.03653
Se4 0.00402 0.00543 -0.00890
Se5 -0.00020 0.00324 0.00245
Se6 0.00106 0.00042 0.00244
Ag1 0.00172 0.00005 0.00215
Ag2 0.00086 -0.00073 -0.00580
Ag3 -0.00456 0.00443 0.01253

Se3 moved by -0.00139 -0.01494 0.00001; energy -79773.874337
O1 -0.00313 -0.00404 0.00836
O2 -0.00345 -0.00242 0.00032
O3 -0.00073 -0.00002 0.00153
O4 -0.00264 0.00283 0.00273
O5 -0.00014 0.00085 0.00109
O6 0.00013 -0.00004 0.00214
O7 -0.02778 -0.06971 -0.05969
O8 0.13615 -0.29913 -0.03896
O9 -0.14463 -0.13867 0.05758
O10 -0.00034 0.00326 -0.00376
O11 0.00258 0.00623 -0.00116
O12 0.00191 0.00490 -0.00323
O13 -0.00101 -0.00082 0.00195
O14 0.00092 -0.00112 0.00273
O15 0.00061 -0.00116 0.00139
O16 0.00024 0.00189 0.00242
O17 0.00136 0.00288 -0.00156
O18 -0.00089 0.00389 -0.00087
K1 -0.00003 -0.00011 -0.00202
K2 0.00043 0.00046 -0.00121
K3 -0.00049 -0.00008 -0.00215
K4 -0.00057 -0.00313 -0.00718
K5 -0.00264 -0.02802 0.00306
K6 -0.00020 -0.00017 -0.00112
K7 0.00121 0.00200 0.00016
K8 0.00010 -0.00349 0.00940
K9 0.00007 -0.00004 -0.00082
Se1 0.00508 0.00478 -0.00381
Se2 0.00114 -0.00336 -0.00228
Se3 0.03697 0.53403 0.04120
Se4 -0.00283 -0.00469 0.00800
Se5 0.00003 0.00174 -0.00363
Se6 -0.00049 -0.00549 -0.00155
Ag1 0.00159 -0.00168 -0.00041
Ag2 -0.00026 0.00007 0.00619
Ag3 0.00174 -0.00246 -0.01483

Se3 moved by 0.00215 0.00019 0.01484; energy -79773.873946
O1 0.00035 0.00285 -0.00479
O2 -0.00153 0.00074 -0.00144
O3 0.00008 -0.00097 -0.00880
O4 -0.00126 -0.00008 -0.00254
O5 -0.00085 0.00045 -0.00348
O6 -0.00184 -0.00089 -0.00658
O7 0.14043 0.03606 0.43132
O8 -0.01387 0.03547 0.06875
O9 -0.02145 -0.02456 0.07537
O10 -0.00126 0.00022 0.01243
O11 -0.00002 -0.00079 0.00049
O12 0.00132 0.00079 -0.00057
O13 0.00046 0.00038 -0.00441
O14 -0.00069 -0.00041 -0.00389
O15 -0.00006 -0.00232 -0.00661
O16 0.00038 -0.00177 -0.00515
O17 0.00017 -0.00177 -0.00131
O18 -0.00051 -0.00245 -0.00217
K1 -0.00015 0.00001 0.00361
K2 0.00051 0.00037 0.00411
K3 -0.00048 -0.00042 0.00403
K4 0.00029 0.00377 0.00755
K5 -0.00050 0.00360 -0.01253
K6 -0.00032 0.00512 -0.00022
K7 -0.00074 -0.00298 0.00811
K8 0.00453 -0.00623 -0.00508
K9 -0.00006 -0.00043 0.00288
Se1 0.00105 -0.00193 0.00795
Se2 0.00199 0.00032 0.00559
Se3 -0.10303 -0.04611 -0.58307
Se4 0.00039 -0.00365 -0.00772
Se5 -0.00014 0.00386 0.00790
Se6 -0.00009 0.00375 0.00941
Ag1 0.00183 -0.00019 0.00355
Ag2 0.00031 -0.00180 0.00584
Ag3 -0.00520 0.00198 0.00146

Se3 moved by -0.00215 -0.00019 -0.01484; energy -79773.874123
O1 -0.00315 -0.00238 0.00665
O2 0.00137 -0.00101 0.00313
O3 0.00033 0.00135 0.00548
O4 -0.00324 0.00295 0.00441
O5 -0.00042 0.00022 0.00340
O6 0.00135 -0.00018 0.00720
O7 -0.12559 -0.02675 -0.39640
O8 0.01842 -0.03819 -0.06885
O9 0.02362 0.02492 -0.07543
O10 0.00132 -0.00110 -0.00952
O11 0.00127 0.00026 -0.00200
O12 -0.00292 0.00037 -0.00219
O13 -0.00187 -0.00145 0.00513
O14 0.00182 -0.00168 0.00574
O15 -0.00045 0.00043 0.00544
O16 0.00001 0.00401 0.00688
O17 0.00118 0.00284 0.00077
O18 -0.00088 0.00451 0.00038
K1 0.00002 -0.00013 -0.00488
K2 0.00054 0.00018 -0.00373
K3 -0.00051 0.00008 -0.00513
K4 -0.00046 -0.00475 -0.00743
K5 -0.00014 -0.00441 0.01261
K6 0.00041 -0.00476 0.00103
K7 0.00091 0.00280 -0.00784
K8 -0.00341 0.00585 0.00541
K9 0.00013 0.00005 -0.00313
Se1 0.00016 0.00244 -0.00668
Se2 0.00061 -0.00291 -0.00680
Se3 0.08409 0.03956 0.54764
Se4 0.00074 0.00449 0.00701
Se5 -0.00004 0.00119 -0.00891
Se6 0.00066 -0.00869 -0.00858
Ag1 0.00147 -0.00144 -0.00174
Ag2 0.00038 0.00129 -0.00557
Ag3 0.00229 -0.00002 -0.00351

Se4 moved by 0.01500 0.00000 0.00000; energy -79773.874979
O1 0.00073 -0.00705 0.00422
O2 -0.00414 0.00082 -0.00015
O3 -0.00084 0.00009 -0.00118
O4 -0.00474 0.00245 0.00203
O5 -0.00060 0.00130 0.00008
O6 -0.00047 0.00041 -0.00094
O7 -0.00043 -0.00067 0.00171
O8 0.00211 0.00050 0.00043
O9 -0.00571 -0.00411 -0.00069
O10 0.05021 0.00540 0.01985
O11 0.08863 0.09883 -0.04361
O12 0.26371 -0.09404 0.02057
O13 -0.00067 -0.00053 0.00031
O14 0.00053 -0.00104 0.00087
O15 -0.00018 -0.00098 -0.00092
O16 0.00024 0.00113 0.00071
O17 0.00129 0.00068 -0.00055
O18 -0.00095 0.00102 -0.00062
K1 -0.00004 -0.00007 -0.00071
K2 0.00035 0.00070 0.00048
K3 -0.00039 -0.00013 -0.00082
K4 0.00587 -0.00460 0.00314
K5 0.01255 -0.00151 -0.00144
K6 -0.00125 -0.00040 0.00042
K7 0.00016 0.00003 -0.00007
K8 0.00005 0.00051 0.00077
K9 0.00001 -0.00022 -0.00002
Se1 0.00579 0.00027 -0.00049
Se2 0.00050 -0.00569 -0.00004
Se3 0.00593 0.00386 -0.00036
Se4 -0.44319 -0.01975 -0.00695
Se5 -0.00009 0.00257 -0.00030
Se6 0.00000 -0.00269 0.00038
Ag1 0.00125 0.00331 -0.01104
Ag2 0.02831 0.01127 0.01405
Ag3 -0.00446 0.00831 0.00091

Se4 moved by -0.01500 0.00000 0.00000; energy -79773.874816
O1 -0.00361 0.00755 -0.00232
O2 0.00406 -0.00120 0.00188
O3 0.00127 0.00031 -0.00203
O4 0.00024 0.00044 -0.00013
O5 -0.00067 -0.00064 -0.00012
O6 0.00001 -0.00147 0.00166
O7 0.00057 0.00174 -0.00271
O8 0.00193 -0.00348 -0.00170
O9 0.00696 0.00408 0.00048
O10 -0.05108 -0.00684 -0.01930
O11 -0.08621 -0.09444 0.03866
O12 -0.29408 0.10229 -0.02945
O13 -0.00075 -0.00056 0.00049
O14 0.00062 -0.00104 0.00106
O15 -0.00032 -0.00088 -0.00014
O16 0.00016 0.00112 0.00107
O17 0.00005 0.00041 -0.00005
O18 -0.00042 0.00109 -0.00119
K1 -0.00009 -0.00004 -0.00062
K2 0.00071 -0.00015 -0.00016
K3 -0.00060 -0.00021 -0.00034
K4 -0.00612 0.00380 -0.00314
K5 -0.01326 0.00069 0.00196
K6 0.00130 0.00069 0.00045
K7 0.00005 -0.00012 0.00016
K8 0.00097 -0.00080 -0.00032
K9 0.00006 -0.00015 -0.00027
Se1 -0.00466 0.00029 0.00168
Se2 0.00210 0.00311 -0.00125
Se3 -0.00866 -0.00166 0.00217
Se4 0.47350 0.00905 0.01808
Se5 -0.00008 0.00243 -0.00086
Se6 0.00056 -0.00229 0.00044
Ag1 0.00205 -0.00497 0.01298
Ag2 -0.02813 -0.01176 -0.01390
Ag3 0.00159 -0.00640 -0.00322

Se4 moved by 0.00139 0.01494 -0.00001; energy -79773.874721
O1 -0.00217 -0.00440 -0.00103
O2 -0.00094 -0.00107 -0.00097
O3 0.00039 -0.00229 -0.00445
O4 -0.00568 0.00221 0.00411
O5 -0.00073 0.00071 0.00178
O6 0.00042 0.00054 0.00198
O7 0.00020 -0.00003 0.00211
O8 0.00382 -0.00726 -0.00145
O9 0.00197 -0.00208 0.00052
O10 0.00657 0.11940 0.14321
O11 0.10779 0.26149 -0.09743
O12 -0.05934 0.07688 -0.00385
O13 -0.00088 -0.00070 0.00092
O14 0.00071 -0.00111 0.00144
O15 -0.00021 -0.00022 0.00046
O16 0.00017 0.00149 0.00173
O17 0.00041 0.00031 -0.00006
O18 -0.00050 0.00079 -0.00071
K1 -0.00010 -0.00071 -0.00100
K2 0.00051 0.00099 0.00025
K3 -0.00046 0.00062 -0.00152
K4 -0.00109 0.00519 -0.00090
K5 0.00217 -0.00126 0.00384
K6 -0.00013 0.00003 -0.00344
K7 0.00017 0.00009 -0.00067
K8 0.00051 0.00202 0.00157
K9 0.00004 -0.00006 -0.00079
Se1 0.00111 0.00631 0.00707
Se2 0.00070 -0.00616 -0.00264
Se3 -0.00434 0.00691 -0.00289
Se4 -0.06199 -0.48119 -0.03658
Se5 -0.00002 0.00214 -0.00165
Se6 0.00034 -0.00301 -0.00034
Ag1 0.00182 0.00608 -0.01512
Ag2 0.00865 -0.00264 0.00340
Ag3 0.00014 0.01994 0.00309

Se4 moved by -0.00139 -0.01494 0.00001; energy -79773.874789
O1 -0.00069 0.00466 0.00305
O2 0.00074 0.00073 0.00267
O3 0.00000 0.00265 0.00125
O4 0.00115 0.00069 -0.00220
O5 -0.00052 -0.00004 -0.00181
O6 -0.00088 -0.00160 -0.00127
O7 -0.00010 0.00103 -0.00311
O8 0.00036 0.00425 0.00017
O9 -0.00084 0.00188 -0.00067
O10 -0.00642 -0.12047 -0.13705
O11 -0.09606 -0.24629 0.08495
O12 0.05795 -0.07622 0.00113
O13 -0.00054 -0.00038 -0.00013
O14 0.00044 -0.00097 0.00048
O15 -0.00029 -0.00164 -0.00154
O16 0.00023 0.00076 0.00004
O17 0.00095 0.00077 -0.00051
O18 -0.00089 0.00131 -0.00108
K1 -0.00002 0.00060 -0.00033
K2 0.00054 -0.00042 0.00008
K3 -0.00052 -0.00096 0.00035
K4 0.00090 -0.00609 0.00092
K5 -0.00275 0.00022 -0.00363
K6 0.00017 0.00027 0.00432
K7 0.00004 -0.00018 0.00076
K8 0.00048 -0.00230 -0.00102
K9 0.00002 -0.00031 0.00050
Se1 0.00025 -0.00560 -0.00592
Se2 0.00188 0.00350 0.00137
Se3 0.00167 -0.00441 0.00460
Se4 0.05234 0.46656 0.04354
Se5 -0.00015 0.00286 0.00051
Se6 0.00023 -0.00196 0.00115
Ag1 0.00153 -0.00763 0.01677
Ag2 -0.00807 0.00240 -0.00294
Ag3 -0.00309 -0.01769 -0.00539

Se4 moved by 0.00215 0.00019 0.01484; energy -79773.873693
O1 -0.00074 0.00091 0.00161
O2 -0.00039 -0.00072 0.00023
O3 0.00026 -0.00128 -0.00659
O4 -0.00054 0.00011 -0.00259
O5 -0.00263 -0.00052 -0.00526
O6 -0.00243 -0.00137 -0.00764
O7 0.00399 0.00400 0.00544
O8 -0.00049 -0.00032 0.00681
O9 -0.00007 0.00125 0.00804
O10 0.02235 0.16650 0.43598
O11 -0.03883 -0.08677 0.09674
O12 0.08417 -0.02346 0.05977
O13 0.00107 0.00076 -0.00466
O14 -0.00133 -0.00001 -0.00404
O15 0.00008 -0.00290 -0.00845
O16 0.00023 -0.00180 -0.00787
O17 0.00348 0.00131 -0.00667
O18 -0.00391 0.00166 -0.00767
K1 -0.00017 0.00015 0.00402
K2 0.00057 0.00008 0.00393
K3 -0.00058 -0.00068 0.00474
K4 0.00104 -0.00570 -0.00201
K5 0.00221 0.00473 -0.00223
K6 -0.00136 -0.00628 0.01189
K7 0.00011 0.00030 0.00262
K8 0.00021 0.00661 0.00584
K9 -0.00014 -0.00015 0.00407
Se1 0.00030 0.00693 0.00857
Se2 0.00376 0.00212 0.00636
Se3 0.00118 -0.00695 -0.00699
Se4 -0.07908 -0.05630 -0.61964
Se5 -0.00009 0.00324 0.00869
Se6 0.00068 -0.00306 0.01079
Ag1 0.00079 -0.00556 0.01535
Ag2 0.00710 0.00581 0.00523
Ag3 -0.00075 -0.00267 -0.01441

Se4 moved by -0.00215 -0.00019 -0.01484; energy -79773.873900
O1 -0.00205 -0.00047 0.00031
O2 0.00025 0.00045 0.00152
O3 0.00017 0.00157 0.00322
O4 -0.00399 0.00278 0.00446
O5 0.00140 0.00121 0.00520
O6 0.00196 0.00031 0.00827
O7 -0.00377 -0.00289 -0.00624
O8 0.00456 -0.00263 -0.00794
O9 0.00123 -0.00135 -0.00807
O10 -0.01966 -0.15240 -0.39498
O11 0.04248 0.08965 -0.09830
O12 -0.08769 0.02499 -0.06130
O13 -0.00248 -0.00183 0.00541
O14 0.00245 -0.00206 0.00592
O15 -0.00057 0.00102 0.00729
O16 0.00016 0.00402 0.00955
O17 -0.00207 -0.00022 0.00601
O18 0.00246 0.00045 0.00578
K1 0.00005 -0.00028 -0.00529
K2 0.00048 0.00049 -0.00355
K3 -0.00040 0.00034 -0.00586
K4 -0.00124 0.00474 0.00216
K5 -0.00279 -0.00556 0.00237
K6 0.00137 0.00641 -0.01079
K7 0.00009 -0.00038 -0.00252
K8 0.00079 -0.00677 -0.00531
K9 0.00020 -0.00021 -0.00431
Se1 0.00087 -0.00640 -0.00753
Se2 -0.00119 -0.00475 -0.00756
Se3 -0.00391 0.00922 0.00843
Se4 0.07710 0.03848 0.57951
Se5 -0.00008 0.00177 -0.00974
Se6 -0.00011 -0.00195 -0.00987
Ag1 0.00253 0.00398 -0.01354
Ag2 -0.00650 -0.00624 -0.00476
Ag3 -0.00209 0.00448 0.01204

Se5 moved by 0.01500 0.00000 0.00000; energy -79773.874080
O1 -0.00122 0.00041 0.00086
O2 -0.00057 -0.00029 0.00046
O3 -0.00159 0.00011 -0.00287
O4 -0.00226 0.00090 0.00153
O5 -0.00004 0.00090 -0.00033
O6 0.00223 -0.00134 0.00118
O7 0.00017 0.00033 -0.00030
O8 0.00208 -0.00144 -0.00062
O9 0.00064 0.00002 -0.00026
O10 0.00005 -0.00043 0.00145
O11 0.00059 -0.00028 -0.00071
O12 -0.00079 0.00055 -0.00136
O13 0.21454 0.12903 -0.11171
O14 0.26935 -0.13442 0.14521
O15 0.05257 -0.00754 -0.00749
O16 -0.00199 0.00239 0.00174
O17 0.00047 0.00042 -0.00045
O18 -0.00010 0.00134 -0.00152
K1 0.01385 -0.00056 -0.00130
K2 -0.00622 -0.00022 0.00028
K3 0.01045 0.00019 -0.00121
K4 -0.00010 -0.00049 -0.00001
K5 -0.00035 -0.00045 0.00018
K6 -0.00092 0.00057 0.00006
K7 0.02184 -0.00161 -0.00166
K8 0.00078 -0.00006 0.00068
K9 -0.00615 0.00239 0.00009
Se1 0.00032 0.00034 0.00106
Se2 -0.00003 -0.00040 -0.00082
Se3 -0.00152 0.00103 0.00081
Se4 0.00058 0.00048 -0.00039
Se5 -0.56780 0.01147 -0.02265
Se6 0.00045 -0.00331 0.00021
Ag1 0.00179 -0.00084 0.00084
Ag2 0.00033 -0.00020 0.00013
Ag3 -0.00141 0.00097 -0.00112

Se5 moved by -0.01500 0.00000 0.00000; energy -79773.874101
O1 -0.00158 0.00004 0.00103
O2 0.00044 0.00003 0.00129
O3 0.00200 0.00029 -0.00040
O4 -0.00225 0.00197 0.00036
O5 -0.00123 -0.00024 0.00028
O6 -0.00272 0.00025 -0.00053
O7 -0.00003 0.00073 -0.00065
O8 0.00200 -0.00147 -0.00062
O9 0.00056 -0.00008 0.00008
O10 0.00006 -0.00045 0.00138
O11 0.00063 -0.00023 -0.00076
O12 -0.00082 0.00061 -0.00136
O13 -0.22992 -0.14069 0.12425
O14 -0.25028 0.12223 -0.12917
O15 -0.05325 0.00663 0.00845
O16 0.00240 -0.00007 0.00009
O17 0.00089 0.00065 -0.00009
O18 -0.00125 0.00078 -0.00030
K1 -0.01399 0.00058 0.00013
K2 0.00727 0.00078 0.00007
K3 -0.01144 -0.00059 0.00013
K4 -0.00008 -0.00044 0.00013
K5 -0.00029 -0.00045 0.00007
K6 0.00095 -0.00037 0.00092
K7 -0.02160 0.00133 0.00138
K8 0.00023 -0.00017 -0.00018
K9 0.00625 -0.00272 -0.00043
Se1 0.00088 0.00018 0.00019
Se2 0.00263 -0.00220 -0.00043
Se3 -0.00124 0.00125 0.00087
Se4 0.00058 0.00035 -0.00038
Se5 0.56389 0.01335 -0.00621
Se6 -0.00004 -0.00170 0.00048
Ag1 0.00151 -0.00079 0.00094
Ag2 0.00031 -0.00033 0.00018
Ag3 -0.00146 0.00098 -0.00117

Se5 moved by 0.00139 0.01494 -0.00001; energy -79773.874431
O1 -0.00139 0.00007 0.00089
O2 0.00005 0.00009 0.00105
O3 0.00000 0.00071 -0.00057
O4 -0.00182 -0.00139 -0.00103
O5 -0.00231 -0.00085 -0.00029
O6 -0.00161 -0.00265 -0.00810
O7 -0.00054 0.00155 -0.00259
O8 0.00241 -0.00214 -0.00099
O9 0.00057 -0.00024 -0.00120
O10 0.00010 -0.00031 0.00074
O11 0.00074 -0.00006 -0.00133
O12 -0.00103 0.00069 -0.00167
O13 0.13623 0.17446 -0.09133
O14 -0.08999 0.12581 -0.06145
O15 -0.00162 0.19208 0.14548
O16 0.00095 -0.00355 0.00158
O17 0.00031 -0.00362 0.00160
O18 -0.00051 -0.00275 0.00144
K1 0.00042 -0.00137 0.00439
K2 -0.00018 -0.00063 -0.00385
K3 0.00137 0.00526 -0.00427
K4 -0.00004 -0.00023 0.00054
K5 -0.00024 -0.00030 -0.00031
K6 0.00013 -0.00211 -0.00588
K7 0.00161 0.00184 0.00429
K8 0.00075 0.00322 0.00265
K9 0.00233 0.02849 -0.00006
Se1 0.00037 -0.00023 0.00010
Se2 0.00484 0.00140 0.00508
Se3 -0.00165 0.00191 0.00220
Se4 0.00064 0.00005 0.00032
Se5 -0.05090 -0.51872 0.01345
Se6 -0.00047 0.00338 -0.00253
Ag1 0.00152 -0.00059 0.00174
Ag2 0.00030 -0.00043 0.00054
Ag3 -0.00135 0.00114 -0.00062

Se5 moved by -0.00139 -0.01494 0.00001; energy -79773.874311
O1 -0.00143 0.00037 0.00103
O2 -0.00016 -0.00035 0.00073
O3 0.00042 -0.00031 -0.00262
O4 -0.00269 0.00425 0.00292
O5 0.00103 0.00152 0.00023
O6 0.00111 0.00164 0.00869
O7 0.00069 -0.00048 0.00164
O8 0.00167 -0.00077 -0.00024
O9 0.00061 0.00017 0.00104
O10 0.00001 -0.00056 0.00213
O11 0.00048 -0.00046 -0.00011
O12 -0.00058 0.00047 -0.00104
O13 -0.14564 -0.17904 0.09761
O14 0.09312 -0.12793 0.06463
O15 0.00166 -0.19885 -0.15621
O16 -0.00057 0.00590 0.00023
O17 0.00108 0.00478 -0.00218
O18 -0.00094 0.00495 -0.00326
K1 -0.00053 0.00117 -0.00574
K2 0.00125 0.00126 0.00415
K3 -0.00240 -0.00563 0.00321
K4 -0.00014 -0.00070 -0.00044
K5 -0.00039 -0.00060 0.00054
K6 -0.00010 0.00232 0.00688
K7 -0.00145 -0.00175 -0.00425
K8 0.00025 -0.00349 -0.00227
K9 -0.00228 -0.02930 -0.00024
Se1 0.00082 0.00075 0.00107
Se2 -0.00219 -0.00400 -0.00627
Se3 -0.00109 0.00038 -0.00053
Se4 0.00051 0.00077 -0.00113
Se5 0.05627 0.53240 -0.01164
Se6 0.00108 -0.00857 0.00335
Ag1 0.00178 -0.00104 0.00004
Ag2 0.00034 -0.00011 -0.00024
Ag3 -0.00154 0.00081 -0.00170

Se5 moved by 0.00215 0.00019 0.01484; energy -79773.874012
O1 -0.00030 0.00293 -0.00484
O2 -0.00164 -0.00058 -0.00366
O3 -0.00066 -0.00194 -0.01123
O4 -0.00055 0.00111 -0.00302
O5 -0.00147 0.00081 -0.00341
O6 -0.00142 -0.00464 -0.00101
O7 -0.00333 0.00085 -0.00980
O8 0.00386 -0.00391 -0.00493
O9 0.00088 -0.00049 -0.00589
O10 0.00015 -0.00170 -0.00774
O11 0.00181 0.00208 -0.00608
O12 -0.00257 0.00067 -0.00471
O13 -0.08828 -0.07351 0.12449
O14 0.18064 -0.10482 0.17061
O15 -0.00061 0.16154 0.25413
O16 -0.00041 0.00665 0.01578
O17 -0.00311 -0.00230 0.00375
O18 0.00382 -0.00160 0.00276
K1 0.00178 0.00760 -0.00054
K2 -0.00100 -0.00364 0.01819
K3 0.00036 -0.00690 0.00148
K4 -0.00002 -0.00069 0.00408
K5 -0.00024 -0.00024 0.00300
K6 -0.00145 -0.00837 0.01211
K7 0.00202 0.00408 -0.00923
K8 0.00169 0.00561 0.00914
K9 -0.00036 0.00179 -0.01338
Se1 0.00052 -0.00047 0.01100
Se2 0.00263 0.00070 0.00816
Se3 -0.00145 0.00416 0.00920
Se4 0.00085 -0.00068 0.00878
Se5 -0.09405 0.02020 -0.56598
Se6 0.00016 -0.00547 -0.01379
Ag1 0.00174 -0.00096 0.00524
Ag2 0.00122 0.00095 0.00341
Ag3 -0.00118 0.00112 0.00393

Se5 moved by -0.00215 -0.00019 -0.01484; energy -79773.873955
O1 -0.00252 -0.00249 0.00677
O2 0.00154 0.00031 0.00541
O3 0.00106 0.00233 0.00799
O4 -0.00397 0.00183 0.00497
O5 0.00021 -0.00012 0.00339
O6 0.00097 0.00366 0.00194
O7 0.00352 0.00022 0.00890
O8 0.00021 0.00100 0.00370
O9 0.00030 0.00043 0.00575
O10 -0.00004 0.00082 0.01064
O11 -0.00059 -0.00260 0.00464
O12 0.00097 0.00049 0.00201
O13 0.08357 0.07011 -0.12369
O14 -0.16792 0.09694 -0.16457
O15 0.00150 -0.17881 -0.27561
O16 0.00082 -0.00444 -0.01404
O17 0.00450 0.00343 -0.00440
O18 -0.00527 0.00374 -0.00464
K1 -0.00185 -0.00770 -0.00084
K2 0.00201 0.00412 -0.01751
K3 -0.00132 0.00655 -0.00268
K4 -0.00017 -0.00025 -0.00398
K5 -0.00040 -0.00066 -0.00275
K6 0.00152 0.00873 -0.01139
K7 -0.00188 -0.00419 0.00946
K8 -0.00068 -0.00591 -0.00870
K9 0.00042 -0.00210 0.01313
Se1 0.00066 0.00101 -0.00979
Se2 -0.00006 -0.00331 -0.00945
Se3 -0.00130 -0.00190 -0.00758
Se4 0.00030 0.00150 -0.00961
Se5 0.08424 0.00815 0.58070
Se6 0.00038 0.00043 0.01467
Ag1 0.00156 -0.00068 -0.00349
Ag2 -0.00058 -0.00149 -0.00312
Ag3 -0.00171 0.00082 -0.00625

Se6 moved by 0.01500 0.00000 0.00000; energy -79773.874104
O1 -0.00143 0.00019 0.00100
O2 -0.00003 -0.00016 0.00089
O3 0.00020 0.00022 -0.00155
O4 -0.00223 0.00146 0.00096
O5 -0.00060 0.00039 -0.00017
O6 -0.00012 -0.00072 0.00053
O7 0.00256 -0.00024 0.00042
O8 0.00202 -0.00198 -0.00001
O9 0.00119 0.00054 -0.00037
O10 -0.00175 -0.00052 0.00023
O11 0.00079 -0.00008 -0.00079
O12 -0.00130 0.00042 -0.00176
O13 -0.00092 -0.00065 0.00018
O14 0.00112 -0.00077 0.00034
O15 -0.00245 0.00026 0.00024
O16 0.05320 -0.00642 -0.00810
O17 0.22992 0.14071 -0.12418
O18 0.25016 -0.12225 0.12920
K1 -0.00099 0.00043 -0.00111
K2 0.00050 0.00028 0.00022
K3 -0.00023 -0.00012 -0.00016
K4 -0.00010 -0.00049 -0.00003
K5 -0.00705 -0.00095 0.00022
K6 0.01395 -0.00051 -0.00032
K7 -0.00612 0.00250 0.00033
K8 0.01145 0.00030 -0.00047
K9 0.02173 -0.00155 -0.00148
Se1 0.00059 0.00033 0.00057
Se2 0.00116 -0.00142 -0.00068
Se3 -0.00271 0.00203 0.00061
Se4 0.00030 0.00050 0.00000
Se5 0.00024 0.00171 -0.00063
Se6 -0.56374 -0.01336 0.00607
Ag1 0.00167 -0.00082 0.00090
Ag2 0.00033 -0.00020 0.00011
Ag3 -0.00130 0.00095 -0.00122

Se6 moved by -0.01500 0.00000 0.00000; energy -79773.874077
O1 -0.00139 0.00024 0.00095
O2 -0.00007 -0.00010 0.00089
O3 0.00021 0.00019 -0.00162
O4 -0.00230 0.00143 0.00096
O5 -0.00068 0.00028 0.00016
O6 -0.00032 -0.00033 0.00018
O7 -0.00238 0.00134 -0.00130
O8 0.00204 -0.00092 -0.00119
O9 -0.00001 -0.00060 0.00024
O10 0.00186 -0.00035 0.00270
O11 0.00043 -0.00045 -0.00063
O12 -0.00029 0.00074 -0.00093
O13 -0.00050 -0.00041 0.00054
O14 -0.00003 -0.00133 0.00156
O15 0.00193 -0.00220 -0.00141
O16 -0.05262 0.00771 0.00780
O17 -0.21459 -0.12905 0.11183
O18 -0.26949 0.13447 -0.14515
K1 0.00087 -0.00050 -0.00026
K2 0.00056 0.00028 0.00011
K3 -0.00078 -0.00024 -0.00102
K4 -0.00008 -0.00044 0.00011
K5 0.00642 0.00004 0.00000
K6 -0.01390 0.00062 0.00111
K7 0.00629 -0.00262 -0.00018
K8 -0.01044 -0.00049 0.00087
K9 -0.02170 0.00139 0.00157
Se1 0.00060 0.00020 0.00057
Se2 0.00144 -0.00120 -0.00062
Se3 -0.00004 0.00023 0.00101
Se4 0.00086 0.00033 -0.00087
Se5 -0.00025 0.00331 -0.00036
Se6 0.56805 -0.01145 0.02250
Ag1 0.00162 -0.00081 0.00084
Ag2 0.00031 -0.00034 0.00016
Ag3 -0.00158 0.00100 -0.00111

Se6 moved by 0.00139 0.01494 -0.00001; energy -79773.874311
O1 -0.00128 0.00042 0.00036
O2 -0.00028 -0.00001 0.00057
O3 0.00025 0.00032 -0.00230
O4 -0.00189 0.00076 0.00058
O5 -0.00065 0.00013 -0.00114
O6 -0.00084 0.00048 -0.00175
O7 -0.00126 -0.00164 -0.00881
O8 0.00247 -0.00426 -0.00258
O9 -0.00106 -0.00122 -0.00033
O10 -0.00015 0.00007 0.00245
O11 0.00063 -0.00041 -0.00079
O12 -0.00070 0.00080 -0.00120
O13 -0.00110 -0.00478 0.00227
O14 0.00081 -0.00494 0.00331
O15 0.00052 -0.00571 0.00010
O16 -0.00169 0.19899 0.15651
O17 0.14564 0.17906 -0.09753
O18 -0.09328 0.12796 -0.06459
K1 0.00006 -0.00225 -0.00707
K2 0.00060 0.00043 -0.00025
K3 -0.00024 0.00319 0.00193
K4 -0.00004 -0.00024 0.00054
K5 -0.00104 -0.00143 -0.00386
K6 0.00049 -0.00111 0.00555
K7 0.00241 0.02908 0.00015
K8 0.00241 0.00534 -0.00355
K9 0.00159 0.00152 0.00416
Se1 0.00066 -0.00009 0.00131
Se2 0.00102 -0.00055 0.00072
Se3 0.00212 0.00383 0.00646
Se4 0.00036 -0.00008 -0.00089
Se5 -0.00088 0.00857 -0.00349
Se6 -0.05609 -0.53239 0.01153
Ag1 0.00174 -0.00065 0.00142
Ag2 0.00030 -0.00043 0.00053
Ag3 -0.00157 0.00120 -0.00031

Se6 moved by -0.00139 -0.01494 0.00001; energy -79773.874431
O1 -0.00153 0.00002 0.00157
O2 0.00017 -0.00024 0.00120
O3 0.00016 0.00008 -0.00091
O4 -0.00263 0.00213 0.00133
O5 -0.00061 0.00055 0.00110
O6 0.00038 -0.00154 0.00247
O7 0.00145 0.00265 0.00798
O8 0.00160 0.00137 0.00138
O9 0.00227 0.00116 0.00019
O10 0.00026 -0.00095 0.00040
O11 0.00059 -0.00011 -0.00065
O12 -0.00091 0.00036 -0.00152
O13 -0.00034 0.00362 -0.00151
O14 0.00038 0.00276 -0.00140
O15 -0.00100 0.00374 -0.00125
O16 0.00155 -0.19185 -0.14512
O17 -0.13628 -0.17448 0.09143
O18 0.08988 -0.12583 0.06150
K1 -0.00018 0.00218 0.00568
K2 0.00045 0.00013 0.00059
K3 -0.00074 -0.00351 -0.00299
K4 -0.00015 -0.00070 -0.00044
K5 0.00038 0.00044 0.00413
K6 -0.00047 0.00144 -0.00459
K7 -0.00220 -0.02871 -0.00004
K8 -0.00136 -0.00556 0.00393
K9 -0.00147 -0.00206 -0.00439
Se1 0.00053 0.00062 -0.00013
Se2 0.00158 -0.00208 -0.00201
Se3 -0.00491 -0.00157 -0.00489
Se4 0.00080 0.00091 0.00009
Se5 0.00067 -0.00337 0.00238
Se6 0.05112 0.51873 -0.01363
Ag1 0.00156 -0.00098 0.00034
Ag2 0.00034 -0.00011 -0.00025
Ag3 -0.00131 0.00074 -0.00201

Se6 moved by 0.00215 0.00019 0.01484; energy -79773.873954
O1 -0.00022 0.00257 -0.00440
O2 -0.00182 -0.00004 -0.00247
O3 0.00030 -0.00105 -0.01081
O4 -0.00044 -0.00101 -0.00336
O5 -0.00034 -0.00012 -0.00585
O6 -0.00367 -0.00022 -0.00902
O7 -0.00112 -0.00365 -0.00206
O8 0.00375 -0.00185 -0.00463
O9 -0.00025 0.00043 -0.00348
O10 -0.00079 -0.00258 -0.00816
O11 0.00173 0.00244 -0.00653
O12 -0.00240 0.00015 -0.00589
O13 -0.00453 -0.00342 0.00449
O14 0.00513 -0.00373 0.00468
O15 -0.00087 0.00463 0.01437
O16 -0.00154 0.17896 0.27594
O17 -0.08360 -0.07012 0.12379
O18 0.16777 -0.09694 0.16459
K1 -0.00157 -0.00866 0.01120
K2 0.00061 0.00048 0.00304
K3 0.00069 0.00561 0.00835
K4 -0.00002 -0.00068 0.00408
K5 -0.00179 -0.00429 0.01775
K6 0.00181 0.00777 0.00064
K7 -0.00029 0.00188 -0.01323
K8 0.00132 -0.00684 0.00234
K9 0.00202 0.00397 -0.00955
Se1 0.00088 -0.00083 0.00979
Se2 0.00122 0.00172 0.00777
Se3 -0.00002 0.00315 0.00963
Se4 0.00051 -0.00032 0.00998
Se5 -0.00018 -0.00043 -0.01482
Se6 -0.08404 -0.00811 -0.58078
Ag1 0.00192 -0.00067 0.00597
Ag2 0.00122 0.00095 0.00342
Ag3 -0.00135 0.00084 0.00322

Se6 moved by -0.00215 -0.00019 -0.01484; energy -79773.874014
O1 -0.00259 -0.00213 0.00632
O2 0.00170 -0.00021 0.00423
O3 0.00012 0.00146 0.00757
O4 -0.00408 0.00389 0.00527
O5 -0.00092 0.00079 0.00580
O6 0.00317 -0.00085 0.00968
O7 0.00127 0.00464 0.00089
O8 0.00033 -0.00112 0.00336
O9 0.00143 -0.00051 0.00332
O10 0.00092 0.00171 0.01105
O11 -0.00051 -0.00296 0.00508
O12 0.00079 0.00102 0.00320
O13 0.00309 0.00230 -0.00366
O14 -0.00395 0.00161 -0.00271
O15 0.00036 -0.00647 -0.01545
O16 0.00055 -0.16132 -0.25380
O17 0.08827 0.07351 -0.12440
O18 -0.18076 0.10484 -0.17055
K1 0.00141 0.00843 -0.01230
K2 0.00045 0.00007 -0.00271
K3 -0.00168 -0.00590 -0.00947
K4 -0.00016 -0.00025 -0.00397
K5 0.00121 0.00346 -0.01787
K6 -0.00182 -0.00754 0.00035
K7 0.00049 -0.00201 0.01328
K8 -0.00035 0.00661 -0.00182
K9 -0.00189 -0.00431 0.00913
Se1 0.00032 0.00136 -0.00858
Se2 0.00137 -0.00433 -0.00901
Se3 -0.00271 -0.00088 -0.00797
Se4 0.00066 0.00113 -0.01081
Se5 0.00004 0.00548 0.01364
Se6 0.09425 -0.02023 0.56577
Ag1 0.00138 -0.00096 -0.00421
Ag2 -0.00058 -0.00149 -0.00312
Ag3 -0.00153 0.00111 -0.00552

Ag1 moved by 0.01500 0.00000 0.00000; energy -79773.878000
O1 0.00004 0.00082 -0.00107
O2 0.00062 -0.00173 0.00103
O3 0.00109 -0.00076 -0.00161
O4 0.00560 0.01779 -0.00502
O5 -0.00475 -0.00166 0.02171
O6 -0.00323 -0.00025 0.00266
O7 0.00003 0.00049 -0.00065
O8 0.00195 -0.00154 -0.00083
O9 0.00054 -0.00006 -0.00019
O10 -0.00031 -0.00034 0.00142
O11 0.00537 -0.00314 0.02198
O12 -0.00105 0.00060 -0.00160
O13 -0.00071 -0.00064 0.00046
O14 0.00048 -0.00093 0.00087
O15 -0.00027 -0.00088 -0.00060
O16 0.00034 0.00108 0.00061
O17 0.00074 0.00056 -0.00042
O18 -0.00075 0.00107 -0.00101
K1 -0.00053 0.00042 -0.00038
K2 0.00197 -0.00009 0.00013
K3 -0.00243 -0.00023 -0.00193
K4 0.00848 -0.00037 0.00101
K5 -0.00034 -0.00049 0.00013
K6 0.00001 0.00015 0.00052
K7 0.00009 -0.00006 0.00009
K8 0.00050 -0.00016 0.00031
K9 0.00026 -0.00018 0.00008
Se1 -0.00242 0.00210 0.00168
Se2 0.03693 -0.00797 -0.00967
Se3 -0.00141 0.00121 0.00101
Se4 0.00025 0.00064 -0.00122
Se5 0.00006 0.00236 -0.00050
Se6 0.00031 -0.00240 0.00068
Ag1 -0.04608 -0.00614 -0.02814
Ag2 0.00024 -0.00040 0.00007
Ag3 -0.00161 0.00112 -0.00162

Ag1 moved by -0.01500 0.00000 0.00000; energy -79773.877951
O1 -0.00286 -0.00041 0.00299
O2 -0.00071 0.00146 0.00073
O3 -0.00067 0.00121 -0.00162
O4 -0.00880 -0.01451 0.00605
O5 0.00270 0.00203 -0.02281
O6 0.00268 -0.00083 -0.00196
O7 0.00013 0.00057 -0.00029
O8 0.00212 -0.00138 -0.00041
O9 0.00065 0.00000 0.00004
O10 0.00040 -0.00056 0.00151
O11 -0.00477 0.00250 -0.02339
O12 -0.00062 0.00059 -0.00117
O13 -0.00071 -0.00045 0.00033
O14 0.00066 -0.00115 0.00105
O15 -0.00023 -0.00098 -0.00048
O16 0.00006 0.00117 0.00114
O17 0.00063 0.00053 -0.00017
O18 -0.00065 0.00103 -0.00081
K1 0.00041 -0.00054 -0.00093
K2 -0.00091 0.00067 0.00019
K3 0.00142 -0.00011 0.00080
K4 -0.00873 -0.00044 -0.00073
K5 -0.00029 -0.00042 0.00010
K6 0.00002 0.00010 0.00040
K7 0.00011 -0.00003 -0.00001
K8 0.00050 -0.00009 0.00016
K9 -0.00020 -0.00018 -0.00036
Se1 0.00360 -0.00170 -0.00047
Se2 -0.03419 0.00505 0.00797
Se3 -0.00135 0.00107 0.00065
Se4 0.00105 0.00028 0.00042
Se5 -0.00022 0.00264 -0.00064
Se6 0.00026 -0.00259 0.00015
Ag1 0.04942 0.00475 0.03207
Ag2 0.00038 -0.00012 0.00022
Ag3 -0.00126 0.00081 -0.00072

Ag1 moved by 0.00139 0.01494 -0.00001; energy -79773.878171
O1 -0.00494 -0.00024 0.00396
O2 -0.00432 -0.00299 -0.00005
O3 0.00001 -0.00413 0.00240
O4 0.00001 0.00769 -0.00003
O5 -0.00512 -0.00044 0.00542
O6 -0.00133 -0.00163 0.00018
O7 -0.00007 0.00031 -0.00093
O8 0.00264 -0.00162 -0.00141
O9 0.00083 0.00007 -0.00038
O10 -0.00071 -0.00108 0.00354
O11 0.00058 -0.00289 0.00785
O12 -0.00205 0.00020 -0.00236
O13 -0.00078 -0.00062 0.00068
O14 0.00068 -0.00110 0.00126
O15 -0.00025 -0.00092 -0.00047
O16 0.00025 0.00104 0.00071
O17 0.00070 0.00055 -0.00035
O18 -0.00069 0.00104 -0.00094
K1 -0.00013 0.00116 -0.00047
K2 0.00004 0.00034 -0.00162
K3 -0.00069 -0.00156 -0.00286
K4 0.00000 -0.00213 0.00271
K5 -0.00049 -0.00059 -0.00005
K6 0.00004 0.00032 0.00045
K7 0.00010 -0.00010 0.00010
K8 0.00052 -0.00038 0.00034
K9 0.00013 -0.00028 0.00021
Se1 0.00771 0.01870 -0.00427
Se2 0.01283 0.00078 -0.00173
Se3 -0.00148 0.00203 0.00149
Se4 0.00477 0.00699 -0.00596
Se5 -0.00010 0.00272 -0.00070
Se6 0.00028 -0.00232 0.00059
Ag1 -0.00801 -0.02043 -0.01254
Ag2 0.00037 0.00161 0.00154
Ag3 -0.00130 -0.00013 0.00367

Ag1 moved by -0.00139 -0.01494 0.00001; energy -79773.878193
O1 0.00191 0.00144 -0.00169
O2 0.00409 0.00272 0.00182
O3 0.00039 0.00456 -0.00547
O4 -0.00459 -0.00496 0.00198
O5 0.00381 0.00096 -0.00535
O6 0.00081 0.00051 0.00047
O7 0.00022 0.00075 -0.00003
O8 0.00145 -0.00130 0.00017
O9 0.00036 -0.00014 0.00022
O10 0.00078 0.00017 -0.00060
O11 0.00051 0.00203 -0.00938
O12 0.00037 0.00096 -0.00037
O13 -0.00064 -0.00046 0.00010
O14 0.00047 -0.00098 0.00066
O15 -0.00025 -0.00094 -0.00063
O16 0.00014 0.00119 0.00103
O17 0.00067 0.00053 -0.00025
O18 -0.00071 0.00106 -0.00090
K1 0.00001 -0.00126 -0.00087
K2 0.00100 0.00019 0.00192
K3 -0.00030 0.00118 0.00173
K4 -0.00020 0.00114 -0.00261
K5 -0.00015 -0.00031 0.00028
K6 0.00000 -0.00007 0.00048
K7 0.00011 0.00001 -0.00001
K8 0.00049 0.00013 0.00014
K9 -0.00006 -0.00009 -0.00047
Se1 -0.00635 -0.01793 0.00534
Se2 -0.01020 -0.00325 0.00034
Se3 -0.00127 0.00027 0.00019
Se4 -0.00342 -0.00600 0.00517
Se5 -0.00007 0.00229 -0.00043
Se6 0.00029 -0.00266 0.00026
Ag1 0.01166 0.01830 0.01390
Ag2 0.00027 -0.00210 -0.00123
Ag3 -0.00157 0.00204 -0.00589

Ag1 moved by 0.00215 0.00019 0.01484; energy -79773.877346
O1 -0.00570 0.00055 0.01010
O2 0.00046 -0.00080 0.00485
O3 0.00067 0.00242 0.00655
O4 -0.01253 0.00083 0.00503
O5 0.02176 0.00413 0.05263
O6 -0.00219 -0.00334 -0.00314
O7 -0.00069 0.00031 -0.00376
O8 0.00258 -0.00244 -0.00165
O9 -0.00035 -0.00069 -0.00192
O10 0.00111 -0.00052 -0.00481
O11 0.01651 0.00403 0.05365
O12 0.00476 0.00186 0.00009
O13 0.00025 0.00022 -0.00183
O14 -0.00034 -0.00045 -0.00121
O15 -0.00017 -0.00230 -0.00436
O16 0.00030 -0.00063 -0.00359
O17 0.00163 0.00118 -0.00319
O18 -0.00174 0.00155 -0.00380
K1 -0.00023 0.00179 0.00125
K2 0.00096 -0.00150 -0.00083
K3 -0.00203 -0.00375 0.00685
K4 0.00071 0.00224 -0.00250
K5 0.00005 -0.00040 0.00265
K6 -0.00007 -0.00003 0.00303
K7 0.00003 -0.00015 0.00205
K8 0.00043 -0.00001 0.00297
K9 0.00005 -0.00031 0.00230
Se1 0.00225 0.00485 -0.01286
Se2 0.01912 0.01017 -0.00142
Se3 -0.00021 0.00233 0.00333
Se4 -0.01132 -0.01434 0.01592
Se5 -0.00012 0.00334 0.00381
Se6 0.00032 -0.00194 0.00554
Ag1 -0.03424 -0.01166 -0.12944
Ag2 -0.00007 -0.00239 -0.00349
Ag3 -0.00192 0.00582 0.00119

Ag1 moved by -0.00215 -0.00019 -0.01484; energy -79773.877320
O1 0.00286 0.00009 -0.00818
O2 -0.00052 0.00051 -0.00308
O3 -0.00025 -0.00205 -0.00985
O4 0.00812 0.00209 -0.00298
O5 -0.02560 -0.00421 -0.05603
O6 0.00168 0.00227 0.00380
O7 0.00085 0.00076 0.00282
O8 0.00149 -0.00048 0.00042
O9 0.00153 0.00062 0.00177
O10 -0.00104 -0.00037 0.00776
O11 -0.01418 -0.00510 -0.05028
O12 -0.00636 -0.00068 -0.00274
O13 -0.00167 -0.00130 0.00262
O14 0.00148 -0.00163 0.00312
O15 -0.00033 0.00044 0.00327
O16 0.00009 0.00287 0.00534
O17 -0.00026 -0.00010 0.00260
O18 0.00034 0.00055 0.00197
K1 0.00011 -0.00193 -0.00256
K2 0.00009 0.00208 0.00118
K3 0.00109 0.00349 -0.00819
K4 -0.00083 -0.00313 0.00257
K5 -0.00068 -0.00051 -0.00242
K6 0.00011 0.00028 -0.00210
K7 0.00017 0.00006 -0.00197
K8 0.00057 -0.00024 -0.00250
K9 0.00002 -0.00005 -0.00258
Se1 -0.00112 -0.00424 0.01409
Se2 -0.01686 -0.01287 0.00015
Se3 -0.00253 -0.00004 -0.00167
Se4 0.01246 0.01492 -0.01642
Se5 -0.00005 0.00167 -0.00494
Se6 0.00026 -0.00305 -0.00470
Ag1 0.03928 0.01122 0.12938
Ag2 0.00072 0.00184 0.00375
Ag3 -0.00098 -0.00377 -0.00345

Ag2 moved by 0.01500 0.00000 0.00000; energy -79773.877586
O1 -0.00610 -0.00365 0.00376
O2 0.03070 0.03792 0.03328
O3 -0.00209 -0.00037 -0.00315
O4 -0.00198 0.00035 0.00087
O5 -0.00069 0.00003 0.00020
O6 -0.00007 -0.00063 0.00011
O7 0.00024 0.00044 -0.00073
O8 0.00231 -0.00254 -0.00069
O9 0.00054 -0.00033 0.00014
O10 -0.00218 -0.00102 -0.00004
O11 -0.00403 -0.00414 0.00205
O12 0.03125 0.04072 0.03294
O13 -0.00056 -0.00042 -0.00018
O14 0.00041 -0.00092 0.00038
O15 -0.00023 -0.00118 -0.00126
O16 0.00021 0.00087 0.00016
O17 0.00083 0.00067 -0.00087
O18 -0.00086 0.00117 -0.00149
K1 -0.00003 -0.00027 -0.00009
K2 -0.00018 0.00046 0.00089
K3 -0.00046 0.00005 -0.00011
K4 -0.00220 0.00131 -0.00162
K5 -0.00102 -0.00027 0.00084
K6 0.00005 -0.00009 0.00103
K7 0.00010 -0.00001 0.00036
K8 0.00054 0.00009 0.00070
K9 0.00003 -0.00015 0.00018
Se1 0.02866 0.00592 0.00320
Se2 0.00027 -0.00064 -0.00054
Se3 -0.00239 0.00180 0.00092
Se4 0.02872 0.00629 0.00248
Se5 -0.00007 0.00248 0.00034
Se6 0.00029 -0.00251 0.00132
Ag1 0.00158 -0.00076 0.00048
Ag2 -0.10004 -0.08171 -0.07430
Ag3 -0.00151 0.00103 -0.00157

Ag2 moved by -0.01500 0.00000 0.00000; energy -79773.877576
O1 0.00314 0.00404 -0.00178
O2 -0.03213 -0.04035 -0.03344
O3 0.00241 0.00078 -0.00013
O4 -0.00253 0.00253 0.00103
O5 -0.00058 0.00064 -0.00024
O6 -0.00039 -0.00043 0.00061
O7 -0.00009 0.00062 -0.00023
O8 0.00177 -0.00037 -0.00053
O9 0.00064 0.00026 -0.00030
O10 0.00238 0.00014 0.00298
O11 0.00540 0.00367 -0.00355
O12 -0.03152 -0.03738 -0.03371
O13 -0.00086 -0.00066 0.00097
O14 0.00073 -0.00116 0.00154
O15 -0.00026 -0.00068 0.00017
O16 0.00018 0.00137 0.00159
O17 0.00054 0.00042 0.00028
O18 -0.00054 0.00093 -0.00033
K1 -0.00010 0.00015 -0.00123
K2 0.00122 0.00010 -0.00055
K3 -0.00053 -0.00038 -0.00104
K4 0.00202 -0.00224 0.00172
K5 0.00039 -0.00064 -0.00060
K6 -0.00002 0.00034 -0.00011
K7 0.00011 -0.00008 -0.00027
K8 0.00046 -0.00034 -0.00023
K9 0.00004 -0.00022 -0.00046
Se1 -0.02731 -0.00563 -0.00234
Se2 0.00231 -0.00200 -0.00071
Se3 -0.00034 0.00049 0.00071
Se4 -0.02772 -0.00524 -0.00296
Se5 -0.00009 0.00252 -0.00147
Se6 0.00027 -0.00247 -0.00049
Ag1 0.00172 -0.00087 0.00126
Ag2 0.10066 0.08117 0.07458
Ag3 -0.00137 0.00092 -0.00073

Ag2 moved by 0.00139 0.01494 -0.00001; energy -79773.877375
O1 -0.00139 -0.00273 0.00285
O2 0.03275 0.05708 0.04319
O3 -0.00278 -0.00063 -0.00658
O4 -0.00260 0.00073 0.00167
O5 -0.00119 -0.00019 0.00056
O6 -0.00005 -0.00032 0.00058
O7 0.00025 0.00073 -0.00026
O8 0.00171 -0.00220 0.00010
O9 0.00005 -0.00055 0.00050
O10 -0.00284 -0.00125 -0.00347
O11 0.00076 -0.00305 0.00107
O12 0.03506 0.05960 0.04363
O13 -0.00049 -0.00037 -0.00048
O14 0.00026 -0.00085 0.00002
O15 -0.00023 -0.00124 -0.00156
O16 0.00022 0.00081 -0.00014
O17 0.00090 0.00071 -0.00117
O18 -0.00101 0.00125 -0.00185
K1 -0.00012 -0.00066 0.00025
K2 0.00032 0.00104 0.00215
K3 -0.00053 0.00050 0.00003
K4 0.00086 0.01374 -0.00207
K5 -0.00051 0.00030 0.00211
K6 -0.00004 -0.00047 0.00136
K7 0.00010 0.00005 0.00041
K8 0.00047 0.00053 0.00084
K9 0.00003 -0.00009 0.00023
Se1 0.01498 -0.00270 0.00519
Se2 0.00150 -0.00171 -0.00222
Se3 -0.00116 0.00079 -0.00076
Se4 0.01459 -0.00263 0.00434
Se5 -0.00002 0.00233 0.00074
Se6 0.00035 -0.00266 0.00172
Ag1 0.00150 0.00106 -0.00129
Ag2 -0.09009 -0.11982 -0.08837
Ag3 -0.00158 0.00284 -0.00330

Ag2 moved by -0.00139 -0.01494 0.00001; energy -79773.877382
O1 -0.00149 0.00309 -0.00087
O2 -0.03565 -0.05922 -0.04409
O3 0.00314 0.00103 0.00330
O4 -0.00192 0.00218 0.00024
O5 -0.00009 0.00085 -0.00060
O6 -0.00041 -0.00074 0.00014
O7 -0.00010 0.00033 -0.00069
O8 0.00237 -0.00073 -0.00132
O9 0.00115 0.00049 -0.00065
O10 0.00301 0.00039 0.00640
O11 0.00053 0.00260 -0.00257
O12 -0.03388 -0.05658 -0.04367
O13 -0.00093 -0.00071 0.00126
O14 0.00088 -0.00123 0.00189
O15 -0.00027 -0.00062 0.00047
O16 0.00018 0.00143 0.00189
O17 0.00047 0.00037 0.00057
O18 -0.00040 0.00086 0.00002
K1 0.00000 0.00054 -0.00156
K2 0.00073 -0.00048 -0.00182
K3 -0.00046 -0.00083 -0.00118
K4 -0.00104 -0.01467 0.00217
K5 -0.00012 -0.00121 -0.00187
K6 0.00008 0.00072 -0.00044
K7 0.00010 -0.00014 -0.00033
K8 0.00054 -0.00079 -0.00037
K9 0.00003 -0.00028 -0.00051
Se1 -0.01367 0.00319 -0.00408
Se2 0.00108 -0.00094 0.00095
Se3 -0.00158 0.00152 0.00241
Se4 -0.01356 0.00348 -0.00507
Se5 -0.00015 0.00267 -0.00187
Se6 0.00022 -0.00232 -0.00088
Ag1 0.00180 -0.00268 0.00305
Ag2 0.09073 0.11930 0.08867
Ag3 -0.00129 -0.00090 0.00099

Ag2 moved by 0.00215 0.00019 0.01484; energy -79773.877484
O1 -0.00599 -0.00421 0.00611
O2 0.03224 0.04694 0.04330
O3 -0.00022 -0.00057 -0.00248
O4 -0.00330 0.00275 0.00115
O5 0.00029 0.00163 -0.00120
O6 -0.00021 0.00054 -0.00238
O7 0.00012 0.00162 -0.00321
O8 0.00099 -0.00013 -0.00040
O9 0.00151 0.00126 -0.00124
O10 -0.00033 -0.00122 0.00065
O11 -0.00394 -0.00464 0.00437
O12 0.03397 0.05010 0.04221
O13 -0.00016 -0.00011 -0.00155
O14 0.00000 -0.00073 -0.00095
O15 -0.00022 -0.00196 -0.00337
O16 0.00023 0.00009 -0.00195
O17 0.00123 0.00097 -0.00224
O18 -0.00127 0.00136 -0.00282
K1 -0.00001 -0.00005 0.00099
K2 0.00013 0.00131 0.00253
K3 -0.00040 -0.00022 0.00094
K4 -0.00062 0.00149 -0.00504
K5 -0.00072 0.00059 0.00250
K6 0.00007 0.00014 0.00211
K7 0.00002 -0.00011 0.00150
K8 0.00060 -0.00018 0.00175
K9 -0.00005 -0.00025 0.00132
Se1 0.01859 0.00289 0.00395
Se2 0.00006 -0.00703 0.00529
Se3 -0.00265 -0.00470 0.00682
Se4 0.01862 0.00313 0.00301
Se5 -0.00011 0.00289 0.00285
Se6 0.00026 -0.00211 0.00383
Ag1 0.00157 0.00060 -0.00282
Ag2 -0.08876 -0.09448 -0.10065
Ag3 -0.00152 0.00238 -0.00487

Ag2 moved by -0.00215 -0.00019 -0.01484; energy -79773.877478
O1 0.00313 0.00463 -0.00414
O2 -0.03474 -0.04979 -0.04273
O3 0.00059 0.00098 -0.00084
O4 -0.00121 0.00011 0.00074
O5 -0.00155 -0.00096 0.00115
O6 -0.00027 -0.00163 0.00309
O7 0.00006 -0.00053 0.00225
O8 0.00307 -0.00275 -0.00081
O9 -0.00032 -0.00132 0.00110
O10 0.00049 0.00034 0.00233
O11 0.00521 0.00414 -0.00586
O12 -0.03318 -0.04635 -0.04372
O13 -0.00125 -0.00097 0.00234
O14 0.00114 -0.00135 0.00286
O15 -0.00028 0.00010 0.00228
O16 0.00017 0.00215 0.00370
O17 0.00014 0.00011 0.00165
O18 -0.00013 0.00074 0.00100
K1 -0.00012 -0.00007 -0.00230
K2 0.00093 -0.00076 -0.00221
K3 -0.00059 -0.00011 -0.00209
K4 0.00044 -0.00243 0.00514
K5 0.00008 -0.00149 -0.00226
K6 -0.00004 0.00012 -0.00119
K7 0.00018 0.00003 -0.00141
K8 0.00040 -0.00008 -0.00128
K9 0.00011 -0.00011 -0.00159
Se1 -0.01746 -0.00251 -0.00275
Se2 0.00260 0.00456 -0.00668
Se3 -0.00016 0.00683 -0.00505
Se4 -0.01741 -0.00216 -0.00382
Se5 -0.00006 0.00211 -0.00398
Se6 0.00031 -0.00288 -0.00300
Ag1 0.00173 -0.00223 0.00460
Ag2 0.08939 0.09395 0.10094
Ag3 -0.00136 -0.00044 0.00253

Ag3 moved by 0.01500 0.00000 0.00000; energy -79773.877954
O1 0.00393 -0.00255 0.02363
O2 -0.00024 -0.00013 0.00070
O3 -0.00015 0.00032 -0.00167
O4 -0.00234 0.00136 0.00075
O5 -0.00069 0.00030 -0.00013
O6 -0.00028 -0.00057 0.00017
O7 -0.00284 0.00083 0.00185
O8 0.00864 0.01448 -0.00571
O9 -0.00277 -0.00173 0.02270
O10 0.00093 -0.00145 0.00144
O11 0.00207 0.00038 -0.00274
O12 -0.00016 -0.00101 -0.00120
O13 -0.00065 -0.00052 0.00026
O14 0.00052 -0.00102 0.00086
O15 -0.00011 -0.00098 -0.00081
O16 0.00018 0.00117 0.00081
O17 0.00068 0.00045 -0.00024
O18 -0.00079 0.00116 -0.00101
K1 -0.00007 -0.00003 -0.00060
K2 0.00050 0.00025 0.00018
K3 -0.00049 -0.00020 -0.00050
K4 0.00858 -0.00049 0.00082
K5 0.00113 -0.00085 0.00010
K6 -0.00045 0.00061 0.00073
K7 0.00033 -0.00004 0.00027
K8 -0.00141 -0.00018 -0.00115
K9 0.00002 -0.00020 -0.00008
Se1 0.00016 0.00041 -0.00022
Se2 0.00127 -0.00124 -0.00046
Se3 0.03408 -0.00519 -0.00780
Se4 -0.00244 0.00238 0.00067
Se5 -0.00006 0.00259 -0.00030
Se6 0.00042 -0.00263 0.00050
Ag1 0.00147 -0.00065 0.00044
Ag2 0.00026 -0.00042 0.00008
Ag3 -0.04923 -0.00461 -0.03233

Ag3 moved by -0.01500 0.00000 0.00000; energy -79773.877997
O1 -0.00613 0.00311 -0.02173
O2 0.00020 -0.00015 0.00113
O3 0.00057 0.00011 -0.00160
O4 -0.00218 0.00153 0.00117
O5 -0.00058 0.00037 0.00009
O6 -0.00019 -0.00049 0.00053
O7 0.00308 0.00026 -0.00278
O8 -0.00589 -0.01779 0.00537
O9 0.00474 0.00197 -0.02179
O10 -0.00083 0.00053 0.00144
O11 -0.00085 -0.00088 0.00129
O12 -0.00147 0.00218 -0.00150
O13 -0.00076 -0.00056 0.00051
O14 0.00062 -0.00106 0.00105
O15 -0.00039 -0.00089 -0.00029
O16 0.00022 0.00107 0.00093
O17 0.00069 0.00064 -0.00037
O18 -0.00061 0.00094 -0.00083
K1 -0.00006 -0.00009 -0.00071
K2 0.00055 0.00031 0.00016
K3 -0.00050 -0.00014 -0.00065
K4 -0.00869 -0.00056 -0.00090
K5 -0.00177 -0.00008 0.00015
K6 0.00048 -0.00036 0.00019
K7 -0.00013 -0.00004 -0.00018
K8 0.00244 -0.00006 0.00160
K9 0.00004 -0.00017 -0.00019
Se1 0.00089 0.00002 0.00140
Se2 0.00133 -0.00138 -0.00082
Se3 -0.03697 0.00778 0.00988
Se4 0.00361 -0.00143 -0.00150
Se5 -0.00011 0.00241 -0.00082
Se6 0.00014 -0.00235 0.00035
Ag1 0.00182 -0.00096 0.00134
Ag2 0.00039 -0.00014 0.00021
Ag3 0.04631 0.00630 0.02786

Ag3 moved by 0.00139 0.01494 -0.00001; energy -79773.878197
O1 -0.00131 -0.00207 0.00969
O2 -0.00124 -0.00052 -0.00010
O3 -0.00051 -0.00042 0.00042
O4 -0.00168 0.00129 0.00018
O5 -0.00040 0.00044 -0.00031
O6 -0.00037 -0.00075 -0.00009
O7 -0.00096 -0.00052 -0.00060
O8 0.00434 0.00491 -0.00162
O9 -0.00381 -0.00064 0.00533
O10 -0.00014 -0.00481 0.00530
O11 -0.00268 -0.00162 0.00184
O12 -0.00494 -0.00227 -0.00229
O13 -0.00070 -0.00053 0.00034
O14 0.00058 -0.00105 0.00094
O15 -0.00019 -0.00100 -0.00070
O16 0.00020 0.00113 0.00095
O17 0.00062 0.00047 -0.00001
O18 -0.00060 0.00099 -0.00062
K1 -0.00004 0.00013 -0.00067
K2 0.00036 0.00014 0.00000
K3 -0.00048 -0.00042 -0.00047
K4 -0.00001 -0.00209 0.00270
K5 -0.00080 -0.00037 -0.00164
K6 -0.00005 0.00133 0.00067
K7 0.00020 -0.00014 0.00038
K8 0.00031 -0.00148 -0.00207
K9 0.00003 -0.00024 -0.00008
Se1 0.00458 0.00670 -0.00498
Se2 0.00119 -0.00044 0.00000
Se3 0.01012 0.00313 -0.00015
Se4 0.00753 0.01860 -0.00512
Se5 -0.00009 0.00267 -0.00040
Se6 0.00027 -0.00228 0.00028
Ag1 0.00179 -0.00188 0.00561
Ag2 0.00037 0.00156 0.00152
Ag3 -0.01146 -0.01799 -0.01423

Ag3 moved by -0.00139 -0.01494 0.00001; energy -79773.878170
O1 -0.00138 0.00285 -0.00766
O2 0.00120 0.00026 0.00189
O3 0.00097 0.00086 -0.00370
O4 -0.00286 0.00160 0.00175
O5 -0.00087 0.00023 0.00029
O6 -0.00009 -0.00031 0.00081
O7 0.00117 0.00164 -0.00029
O8 -0.00020 -0.00767 0.00034
O9 0.00504 0.00073 -0.00559
O10 0.00026 0.00391 -0.00257
O11 0.00411 0.00035 -0.00363
O12 0.00345 0.00343 -0.00042
O13 -0.00072 -0.00055 0.00044
O14 0.00056 -0.00103 0.00098
O15 -0.00030 -0.00085 -0.00037
O16 0.00020 0.00111 0.00080
O17 0.00075 0.00062 -0.00059
O18 -0.00081 0.00111 -0.00121
K1 -0.00008 -0.00026 -0.00065
K2 0.00070 0.00042 0.00033
K3 -0.00051 0.00009 -0.00069
K4 -0.00017 0.00121 -0.00260
K5 0.00017 -0.00052 0.00191
K6 0.00009 -0.00110 0.00028
K7 0.00001 0.00006 -0.00031
K8 0.00070 0.00127 0.00252
K9 0.00004 -0.00012 -0.00020
Se1 -0.00358 -0.00634 0.00614
Se2 0.00140 -0.00219 -0.00131
Se3 -0.01291 -0.00101 0.00192
Se4 -0.00655 -0.01802 0.00443
Se5 -0.00008 0.00232 -0.00074
Se6 0.00030 -0.00271 0.00055
Ag1 0.00151 0.00029 -0.00394
Ag2 0.00027 -0.00214 -0.00125
Ag3 0.00823 0.02043 0.01232

Ag3 moved by 0.00215 0.00019 0.01484; energy -79773.877316
O1 0.01336 0.00512 0.05066
O2 0.00552 0.00115 0.00227
O3 0.00130 0.00015 -0.00794
O4 -0.00172 0.00046 -0.00008
O5 -0.00157 -0.00032 -0.00187
O6 -0.00101 -0.00076 -0.00294
O7 -0.00183 -0.00226 -0.00392
O8 -0.00835 -0.00208 0.00331
O9 0.02556 0.00458 0.05595
O10 0.00050 0.00183 0.00967
O11 -0.00366 -0.00018 0.00840
O12 -0.00033 -0.00007 0.00261
O13 0.00024 0.00010 -0.00250
O14 -0.00047 -0.00054 -0.00193
O15 -0.00014 -0.00268 -0.00501
O16 0.00028 -0.00025 -0.00295
O17 0.00165 0.00131 -0.00252
O18 -0.00161 0.00165 -0.00308
K1 -0.00015 -0.00021 0.00191
K2 0.00089 0.00034 0.00270
K3 -0.00057 -0.00005 0.00216
K4 0.00063 0.00220 -0.00246
K5 0.00013 -0.00226 -0.00090
K6 -0.00015 0.00199 0.00237
K7 0.00012 -0.00017 0.00248
K8 -0.00110 -0.00378 0.00787
K9 -0.00004 -0.00029 0.00187
Se1 -0.01125 -0.01431 0.01660
Se2 0.00246 -0.00012 0.00186
Se3 0.01679 0.01269 0.00003
Se4 0.00232 0.00489 -0.01390
Se5 -0.00005 0.00305 0.00456
Se6 0.00025 -0.00166 0.00479
Ag1 0.00119 0.00394 0.00318
Ag2 -0.00011 -0.00235 -0.00345
Ag3 -0.03906 -0.01112 -0.12979

Ag3 moved by -0.00215 -0.00019 -0.01484; energy -79773.877348
O1 -0.01728 -0.00413 -0.05356
O2 -0.00564 -0.00143 -0.00055
O3 -0.00085 0.00026 0.00465
O4 -0.00281 0.00243 0.00199
O5 0.00031 0.00100 0.00183
O6 0.00054 -0.00030 0.00364
O7 0.00203 0.00334 0.00302
O8 0.01232 -0.00086 -0.00468
O9 -0.02180 -0.00389 -0.05274
O10 -0.00040 -0.00267 -0.00671
O11 0.00491 -0.00055 -0.00985
O12 -0.00133 0.00125 -0.00532
O13 -0.00166 -0.00118 0.00329
O14 0.00161 -0.00154 0.00384
O15 -0.00035 0.00082 0.00392
O16 0.00012 0.00249 0.00469
O17 -0.00028 -0.00022 0.00193
O18 0.00021 0.00046 0.00125
K1 0.00003 0.00009 -0.00322
K2 0.00016 0.00022 -0.00237
K3 -0.00042 -0.00028 -0.00331
K4 -0.00088 -0.00317 0.00259
K5 -0.00075 0.00133 0.00111
K6 0.00019 -0.00173 -0.00144
K7 0.00009 0.00009 -0.00240
K8 0.00204 0.00346 -0.00721
K9 0.00010 -0.00008 -0.00215
Se1 0.01247 0.01508 -0.01572
Se2 0.00013 -0.00251 -0.00314
Se3 -0.01921 -0.01033 0.00161
Se4 -0.00109 -0.00415 0.01305
Se5 -0.00012 0.00195 -0.00568
Se6 0.00032 -0.00333 -0.00396
Ag1 0.00212 -0.00567 -0.00147
Ag2 0.00074 0.00183 0.00376
Ag3 0.03444 0.01187 0.12931
```

The force constants are Φ(iα, jβ) = −ΔF(jβ)/Δu(iα), with the forces at rest taken off. In the first cell the force on O1 changes by -0.12413 eV/Å along its shift, so its spring that way is 0.12413/0.015 = 8.275 eV/Å² from this one sense. The two senses are averaged, and symmetry supplies the other atoms.

An exact Φ is symmetric, and each row sums to zero over the atoms, since moving the whole crystal costs nothing. The raw one is asymmetric by 0.0015 eV/Å² in root mean square and 0.027 at most, and its sums miss zero by up to 0.0011. Both faults were taken out. That repair, weighted by the masses and applied to a mode's eigenvector, measures the mode's noise, which is taken as no less than the root-mean-square asymmetry divided by the mode's mean mass, weighted by the squared displacements. For the lowest mode its size is 0.000144 eV/Å²/amu, which is worth 521.47 × √0.000144 = 6.3 cm⁻¹. A mode whose frequency is under its own noise can't be told from zero.

Each site's own block of Φ gives the springs that hold it when all other atoms stand still, and the frequencies at which it would rattle alone:

| Site | Atoms | Principal springs (eV/Å²) | Lone frequencies (cm⁻¹) |
| --- | --- | --- | --- |
| O1 | 1 | 3.11 6.90 25.76 | 230 342 662 |
| O2 | 1 | 3.58 9.31 25.69 | 247 398 661 |
| O3 | 1 | 3.72 4.71 34.90 | 252 283 770 |
| O4 | 1 | 4.30 5.68 28.39 | 270 311 695 |
| O5 | 1 | 3.30 7.61 26.13 | 237 360 666 |
| O6 | 1 | 3.13 3.87 31.93 | 231 256 737 |
| O7 | 1 | 3.13 3.87 31.94 | 230 256 737 |
| O8 | 1 | 4.30 5.68 28.40 | 270 311 695 |
| O9 | 1 | 3.30 7.62 26.12 | 237 360 666 |
| O10 | 1 | 3.72 4.70 34.90 | 252 283 770 |
| O11 | 1 | 3.11 6.89 25.74 | 230 342 661 |
| O12 | 1 | 3.58 9.31 25.71 | 247 398 661 |
| O13 | 1 | 4.00 4.72 30.83 | 261 283 724 |
| O14 | 1 | 3.90 4.50 31.70 | 257 277 734 |
| O15 | 1 | 4.12 4.99 29.75 | 265 291 711 |
| O16 | 1 | 4.12 4.99 29.75 | 265 291 711 |
| O17 | 1 | 4.00 4.71 30.83 | 261 283 724 |
| O18 | 1 | 3.90 4.50 31.70 | 257 276 734 |
| K1 | 1 | 2.10 2.96 4.71 | 121 143 181 |
| K2 | 1 | 1.52 2.58 2.88 | 103 134 141 |
| K3 | 1 | 2.44 3.12 4.93 | 130 147 185 |
| K4 | 1 | 1.80 2.91 4.50 | 112 142 177 |
| K5 | 1 | 1.52 2.57 2.87 | 103 134 141 |
| K6 | 1 | 2.10 2.96 4.71 | 121 143 181 |
| K7 | 1 | 1.84 2.34 2.65 | 113 128 136 |
| K8 | 1 | 2.44 3.13 4.93 | 130 147 185 |
| K9 | 1 | 1.84 2.34 2.65 | 113 128 136 |
| Se1 | 1 | 29.91 31.42 41.10 | 321 329 376 |
| Se2 | 1 | 32.13 34.29 39.50 | 333 344 369 |
| Se3 | 1 | 32.12 34.30 39.50 | 333 344 369 |
| Se4 | 1 | 29.93 31.41 41.09 | 321 329 376 |
| Se5 | 1 | 34.96 37.52 38.98 | 347 359 366 |
| Se6 | 1 | 34.96 37.52 38.98 | 347 359 366 |
| Ag1 | 1 | 1.18 2.51 9.18 | 54 80 152 |
| Ag2 | 1 | 1.19 1.66 17.35 | 55 65 209 |
| Ag3 | 1 | 1.16 2.51 9.19 | 54 80 152 |

### The modes

Dividing Φ by the square roots of the two masses gives the dynamical matrix, whose eigenvalues are the squared frequencies. Three are the crystal's rigid translations, which leaves 105 optical modes. The matrix was first split by the point group's representations, so that each mode has a label however close two frequencies lie. By symmetry the optical modes are 105A, allowed in both Raman and infrared spectra.

For the highest mode the eigenvalue is 2.6605 eV/Å²/amu, and 521.47 × √2.6605 = 850.6 cm⁻¹. These are transverse frequencies, without the field of a long polar wave. The number of atoms that take part is the inverse of the sum of the squares of their shares of the kinetic energy.

| Mode | cm⁻¹ | THz | Symmetry | Allowed in | Atoms taking part | Kinetic energy and motion |
| --- | --- | --- | --- | --- | --- | --- |
| 1 | 20.3 | 0.61 | A | Raman and infrared | 4.7 | Ag 71%, O 16% |
| 2 | 33.8 | 1.01 | A | Raman and infrared | 11.5 | Ag 45%, Se 20%, K 20% |
| 3 | 35.9 | 1.08 | A | Raman and infrared | 5.5 | Ag 58%, K 16% |
| 4 | 44.0 | 1.32 | A | Raman and infrared | 8.6 | Ag 43%, Se 22%, O 18% |
| 5 | 44.3 | 1.33 | A | Raman and infrared | 5.6 | Ag 47%, Se 22%, K 16% |
| 6 | 47.5 | 1.42 | A | Raman and infrared | 6.5 | Ag 61%, K 20% |
| 7 | 50.7 | 1.52 | A | Raman and infrared | 16.3 | O 34%, Se 29%, K 21% |
| 8 | 52.2 | 1.57 | A | Raman and infrared | 14.3 | K 28%, Ag 28%, O 23% |
| 9 | 60.0 | 1.80 | A | Raman and infrared | 6.5 | Ag 41%, O 25%, Se 21% |
| 10 | 65.4 | 1.96 | A | Raman and infrared | 19.9 | K 28%, O 27%, Se 23% |
| 11 | 66.3 | 1.99 | A | Raman and infrared | 11.8 | Ag 35%, O 31%, Se 19% |
| 12 | 68.5 | 2.05 | A | Raman and infrared | 12.3 | Ag 40%, O 27%, K 18% |
| 13 | 69.3 | 2.08 | A | Raman and infrared | 14.9 | O 40%, Se 23%, Ag 22% |
| 14 | 74.7 | 2.24 | A | Raman and infrared | 17.5 | Se 36%, O 31%, K 19%; shifts SeO₃ groups |
| 15 | 74.8 | 2.24 | A | Raman and infrared | 12.6 | O 48%, Se 27%, K 17% |
| 16 | 79.9 | 2.40 | A | Raman and infrared | 22.9 | O 38%, K 32%, Se 20% |
| 17 | 84.0 | 2.52 | A | Raman and infrared | 17.8 | O 41%, Se 27%, K 20% |
| 18 | 84.5 | 2.53 | A | Raman and infrared | 15.5 | Se 40%, O 29%, K 26% |
| 19 | 88.3 | 2.65 | A | Raman and infrared | 15.7 | Se 41%, O 24%, Ag 18% |
| 20 | 89.6 | 2.68 | A | Raman and infrared | 18.4 | Se 37%, O 32%, K 18% |
| 21 | 91.6 | 2.75 | A | Raman and infrared | 15.7 | Se 41%, O 28%, K 26% |
| 22 | 94.8 | 2.84 | A | Raman and infrared | 15.5 | Se 38%, K 33%, O 28% |
| 23 | 95.6 | 2.87 | A | Raman and infrared | 18.9 | O 32%, Se 31%, K 27% |
| 24 | 98.1 | 2.94 | A | Raman and infrared | 11.7 | K 57%, O 28%, Se 16% |
| 25 | 99.6 | 2.99 | A | Raman and infrared | 19.9 | K 47%, O 34% |
| 26 | 101.7 | 3.05 | A | Raman and infrared | 13.2 | K 43%, O 36% |
| 27 | 103.8 | 3.11 | A | Raman and infrared | 11.4 | K 54%, O 21% |
| 28 | 105.2 | 3.15 | A | Raman and infrared | 19.0 | K 36%, Se 33%, O 24% |
| 29 | 108.2 | 3.24 | A | Raman and infrared | 18.3 | O 45%, K 35%, Se 19% |
| 30 | 111.4 | 3.34 | A | Raman and infrared | 8.7 | K 55%, O 21%, Ag 16% |
| 31 | 114.3 | 3.43 | A | Raman and infrared | 17.5 | K 64%, O 28% |
| 32 | 115.0 | 3.45 | A | Raman and infrared | 16.6 | O 39%, Se 37%, K 22% |
| 33 | 115.6 | 3.47 | A | Raman and infrared | 19.4 | K 48%, O 31%, Se 21% |
| 34 | 118.6 | 3.56 | A | Raman and infrared | 14.1 | O 58%, K 32%; turns SeO₃ groups |
| 35 | 121.2 | 3.63 | A | Raman and infrared | 16.6 | K 48%, O 39% |
| 36 | 122.4 | 3.67 | A | Raman and infrared | 12.7 | K 52%, O 26%, Se 22% |
| 37 | 122.5 | 3.67 | A | Raman and infrared | 5.9 | K 64%, Se 19%, O 16% |
| 38 | 125.9 | 3.77 | A | Raman and infrared | 13.6 | K 61%, O 16%, Se 15% |
| 39 | 131.8 | 3.95 | A | Raman and infrared | 14.2 | K 54%, O 25%, Se 19% |
| 40 | 132.3 | 3.97 | A | Raman and infrared | 16.2 | K 48%, O 28%, Se 22% |
| 41 | 136.2 | 4.08 | A | Raman and infrared | 20.7 | K 45%, O 31%, Se 19% |
| 42 | 137.6 | 4.13 | A | Raman and infrared | 17.8 | K 37%, Se 33%, O 29% |
| 43 | 138.6 | 4.16 | A | Raman and infrared | 9.3 | K 63%, Se 20% |
| 44 | 143.1 | 4.29 | A | Raman and infrared | 12.9 | K 66%, O 16% |
| 45 | 143.3 | 4.30 | A | Raman and infrared | 10.9 | K 65%, O 20% |
| 46 | 144.2 | 4.32 | A | Raman and infrared | 14.2 | K 51%, O 39% |
| 47 | 147.3 | 4.42 | A | Raman and infrared | 20.6 | K 48%, O 33% |
| 48 | 150.2 | 4.50 | A | Raman and infrared | 14.5 | K 54%, O 34% |
| 49 | 152.2 | 4.56 | A | Raman and infrared | 15.8 | K 57%, O 27% |
| 50 | 153.2 | 4.59 | A | Raman and infrared | 14.8 | O 44%, K 34%, Se 21% |
| 51 | 155.8 | 4.67 | A | Raman and infrared | 12.8 | K 59%, O 30% |
| 52 | 155.8 | 4.67 | A | Raman and infrared | 10.0 | K 61%, O 28% |
| 53 | 160.5 | 4.81 | A | Raman and infrared | 10.9 | K 61%, O 28% |
| 54 | 162.9 | 4.88 | A | Raman and infrared | 8.6 | K 75%, O 17% |
| 55 | 171.3 | 5.14 | A | Raman and infrared | 18.5 | K 54%, O 34% |
| 56 | 171.6 | 5.15 | A | Raman and infrared | 8.4 | K 73%, O 23% |
| 57 | 179.0 | 5.37 | A | Raman and infrared | 9.5 | K 45%, O 44% |
| 58 | 179.2 | 5.37 | A | Raman and infrared | 12.5 | O 50%, K 43% |
| 59 | 188.8 | 5.66 | A | Raman and infrared | 16.9 | O 58%, K 38%; turns SeO₃ groups |
| 60 | 192.0 | 5.76 | A | Raman and infrared | 6.1 | K 58%, O 32% |
| 61 | 203.4 | 6.10 | A | Raman and infrared | 11.3 | K 56%, O 31% |
| 62 | 203.8 | 6.11 | A | Raman and infrared | 3.0 | K 59%, O 24% |
| 63 | 212.1 | 6.36 | A | Raman and infrared | 12.0 | O 62%, K 32% |
| 64 | 213.4 | 6.40 | A | Raman and infrared | 15.5 | O 61%, K 28% |
| 65 | 225.6 | 6.76 | A | Raman and infrared | 16.1 | O 63%, K 27%; turns SeO₃ groups |
| 66 | 226.8 | 6.80 | A | Raman and infrared | 12.4 | O 59%, K 20% |
| 67 | 230.0 | 6.89 | A | Raman and infrared | 11.5 | O 65%, Ag 16% |
| 68 | 245.7 | 7.37 | A | Raman and infrared | 9.7 | O 74%; turns SeO₃ groups, stretching Ag–O |
| 69 | 275.3 | 8.25 | A | Raman and infrared | 7.9 | O 66%, Ag 18% |
| 70 | 328.3 | 9.84 | A | Raman and infrared | 6.1 | O 93%; bends SeO₃ groups |
| 71 | 330.7 | 9.92 | A | Raman and infrared | 6.2 | O 90%; bends SeO₃ groups |
| 72 | 355.8 | 10.67 | A | Raman and infrared | 6.6 | O 89%; bends SeO₃ groups |
| 73 | 358.7 | 10.75 | A | Raman and infrared | 5.5 | O 89%; bends SeO₃ groups |
| 74 | 359.4 | 10.77 | A | Raman and infrared | 5.2 | O 89%; bends SeO₃ groups |
| 75 | 361.6 | 10.84 | A | Raman and infrared | 6.1 | O 90%; bends SeO₃ groups |
| 76 | 373.2 | 11.19 | A | Raman and infrared | 6.2 | O 90%; bends SeO₃ groups |
| 77 | 378.5 | 11.35 | A | Raman and infrared | 9.1 | O 89%; bends SeO₃ groups |
| 78 | 384.4 | 11.52 | A | Raman and infrared | 9.9 | O 90%; bends SeO₃ groups |
| 79 | 385.0 | 11.54 | A | Raman and infrared | 6.1 | O 90%; bends SeO₃ groups |
| 80 | 412.0 | 12.35 | A | Raman and infrared | 6.6 | O 88%; bends SeO₃ groups |
| 81 | 421.5 | 12.64 | A | Raman and infrared | 5.0 | O 87%; bends SeO₃ groups |
| 82 | 427.9 | 12.83 | A | Raman and infrared | 9.1 | O 75%, Se 24%; bends SeO₃ groups |
| 83 | 440.2 | 13.20 | A | Raman and infrared | 7.6 | O 80%, Se 18%; bends SeO₃ groups |
| 84 | 441.3 | 13.23 | A | Raman and infrared | 14.4 | O 79%, Se 19%; bends SeO₃ groups |
| 85 | 448.9 | 13.46 | A | Raman and infrared | 15.6 | O 80%, Se 19%; bends SeO₃ groups |
| 86 | 464.3 | 13.92 | A | Raman and infrared | 5.4 | O 84%, Se 16%; bends SeO₃ groups |
| 87 | 484.7 | 14.53 | A | Raman and infrared | 4.4 | O 78%; bends SeO₃ groups |
| 88 | 670.7 | 20.11 | A | Raman and infrared | 6.0 | O 82%, Se 18%; stretches Se–O out of phase |
| 89 | 686.8 | 20.59 | A | Raman and infrared | 4.9 | O 83%, Se 17%; stretches Se–O out of phase |
| 90 | 699.8 | 20.98 | A | Raman and infrared | 5.1 | O 81%, Se 19%; stretches Se–O out of phase |
| 91 | 701.9 | 21.04 | A | Raman and infrared | 4.8 | O 82%, Se 18%; stretches Se–O out of phase |
| 92 | 730.3 | 21.89 | A | Raman and infrared | 7.3 | O 85%; stretches Se–O |
| 93 | 737.9 | 22.12 | A | Raman and infrared | 7.2 | O 85%; stretches Se–O |
| 94 | 746.2 | 22.37 | A | Raman and infrared | 4.5 | O 81%, Se 19%; stretches Se–O out of phase |
| 95 | 759.7 | 22.77 | A | Raman and infrared | 9.9 | O 82%, Se 18%; stretches Se–O out of phase |
| 96 | 760.5 | 22.80 | A | Raman and infrared | 11.5 | O 82%, Se 18%; stretches Se–O out of phase |
| 97 | 761.9 | 22.84 | A | Raman and infrared | 6.1 | O 81%, Se 19%; stretches Se–O out of phase |
| 98 | 772.2 | 23.15 | A | Raman and infrared | 5.5 | O 84%, Se 16%; stretches Se–O |
| 99 | 781.0 | 23.41 | A | Raman and infrared | 5.9 | O 85%, Se 15%; stretches Se–O |
| 100 | 807.7 | 24.21 | A | Raman and infrared | 5.0 | O 86%; stretches Se–O |
| 101 | 810.2 | 24.29 | A | Raman and infrared | 5.9 | O 87%; stretches Se–O |
| 102 | 819.3 | 24.56 | A | Raman and infrared | 8.0 | O 89%; stretches Se–O symmetrically |
| 103 | 830.5 | 24.90 | A | Raman and infrared | 7.8 | O 89%; stretches Se–O symmetrically |
| 104 | 843.0 | 25.27 | A | Raman and infrared | 4.5 | O 85%; stretches Se–O |
| 105 | 850.6 | 25.50 | A | Raman and infrared | 3.6 | O 85%; stretches Se–O |

The eigenvectors of the lowest and highest modes follow, weighted by mass and of unit length, with one partner of any degenerate set:

| Atom | 20 cm⁻¹ (A) | 34 cm⁻¹ (A) | 36 cm⁻¹ (A) | 843 cm⁻¹ (A) | 851 cm⁻¹ (A) |
| --- | --- | --- | --- | --- | --- |
| O1 | 0.141 -0.180 0.014 | 0.003 -0.074 -0.037 | 0.029 -0.038 -0.076 | 0.031 0.054 -0.031 | 0.032 0.059 -0.033 |
| O2 | 0.010 0.113 -0.061 | 0.022 -0.090 0.029 | 0.040 -0.011 -0.018 | -0.077 0.011 -0.011 | -0.075 0.016 -0.007 |
| O3 | -0.065 0.021 0.016 | 0.023 0.078 0.006 | 0.076 -0.006 -0.048 | 0.044 0.163 0.541 | 0.045 0.174 0.577 |
| O4 | 0.032 0.026 -0.011 | -0.032 -0.006 -0.009 | 0.039 -0.103 0.052 | 0.003 -0.008 0.008 | -0.003 -0.002 0.018 |
| O5 | 0.032 -0.028 0.022 | -0.025 0.051 -0.024 | 0.055 -0.053 0.047 | -0.020 -0.012 0.017 | -0.025 -0.015 0.031 |
| O6 | 0.018 0.020 -0.006 | -0.009 0.081 -0.071 | 0.060 0.056 -0.070 | 0.024 0.012 0.056 | 0.074 0.041 0.198 |
| O7 | 0.018 0.021 -0.006 | -0.008 0.083 -0.073 | -0.060 -0.055 0.069 | 0.025 0.013 0.056 | -0.074 -0.041 -0.198 |
| O8 | 0.031 0.026 -0.011 | -0.031 -0.008 -0.008 | -0.040 0.103 -0.053 | 0.003 -0.008 0.008 | 0.003 0.002 -0.018 |
| O9 | 0.032 -0.027 0.022 | -0.024 0.050 -0.023 | -0.056 0.054 -0.048 | -0.020 -0.012 0.017 | 0.025 0.015 -0.031 |
| O10 | -0.064 0.022 0.015 | 0.025 0.079 0.005 | -0.076 0.008 0.048 | 0.043 0.164 0.543 | -0.044 -0.175 -0.575 |
| O11 | 0.140 -0.181 0.014 | 0.003 -0.075 -0.039 | -0.029 0.035 0.075 | 0.031 0.054 -0.031 | -0.032 -0.059 0.033 |
| O12 | 0.011 0.114 -0.061 | 0.023 -0.091 0.028 | -0.040 0.009 0.018 | -0.077 0.011 -0.011 | 0.075 -0.017 0.007 |
| O13 | -0.011 0.018 0.000 | -0.012 0.096 0.011 | 0.042 -0.034 0.037 | 0.128 0.072 -0.096 | -0.012 -0.010 0.011 |
| O14 | -0.010 0.018 0.002 | -0.013 0.100 0.003 | 0.039 -0.014 0.015 | -0.169 0.072 -0.119 | 0.006 -0.006 0.006 |
| O15 | -0.009 0.013 0.003 | -0.022 0.122 0.005 | 0.017 -0.001 0.020 | 0.001 -0.041 -0.085 | 0.001 -0.008 -0.010 |
| O16 | -0.009 0.012 0.003 | -0.021 0.122 0.005 | -0.017 0.004 -0.020 | 0.001 -0.041 -0.085 | -0.001 0.008 0.010 |
| O17 | -0.011 0.018 0.000 | -0.011 0.095 0.012 | -0.042 0.036 -0.037 | 0.128 0.073 -0.096 | 0.012 0.011 -0.011 |
| O18 | -0.010 0.018 0.002 | -0.012 0.100 0.003 | -0.039 0.016 -0.015 | -0.169 0.072 -0.119 | -0.007 0.006 -0.006 |
| K1 | -0.002 0.021 0.019 | -0.016 0.139 0.003 | 0.093 -0.021 -0.053 | 0.001 0.004 -0.002 | 0.000 0.003 -0.013 |
| K2 | -0.036 0.054 -0.053 | 0.030 0.002 0.038 | 0.122 -0.185 0.047 | -0.001 0.000 -0.006 | -0.002 0.002 -0.013 |
| K3 | -0.020 0.027 0.022 | -0.023 0.149 0.013 | 0.066 -0.071 0.035 | 0.000 -0.005 0.003 | 0.002 -0.001 -0.012 |
| K4 | 0.039 0.188 -0.069 | 0.006 -0.176 -0.015 | 0.000 -0.002 0.000 | -0.001 -0.005 -0.003 | 0.000 0.000 0.000 |
| K5 | -0.036 0.054 -0.053 | 0.033 -0.001 0.039 | -0.122 0.185 -0.047 | -0.001 0.000 -0.006 | 0.002 -0.002 0.013 |
| K6 | -0.002 0.022 0.018 | -0.014 0.139 0.001 | -0.093 0.024 0.053 | 0.001 0.004 -0.002 | 0.000 -0.003 0.013 |
| K7 | -0.017 0.020 -0.002 | -0.023 0.193 -0.009 | 0.013 0.011 0.061 | 0.000 0.001 0.012 | 0.000 0.000 0.002 |
| K8 | -0.020 0.028 0.022 | -0.022 0.148 0.014 | -0.066 0.074 -0.034 | 0.000 -0.005 0.002 | -0.002 0.001 0.012 |
| K9 | -0.017 0.021 -0.001 | -0.023 0.193 -0.007 | -0.014 -0.006 -0.061 | 0.000 0.001 0.012 | 0.000 0.000 -0.002 |
| Se1 | -0.099 -0.112 0.080 | 0.062 -0.088 0.095 | 0.089 -0.052 -0.094 | -0.002 -0.103 -0.215 | -0.004 -0.113 -0.229 |
| Se2 | 0.029 0.017 0.001 | -0.047 0.043 -0.122 | 0.094 -0.161 -0.074 | -0.002 0.001 -0.030 | -0.019 -0.012 -0.094 |
| Se3 | 0.028 0.017 0.000 | -0.044 0.041 -0.124 | -0.094 0.162 0.072 | -0.002 0.001 -0.030 | 0.019 0.012 0.094 |
| Se4 | -0.100 -0.111 0.080 | 0.063 -0.089 0.094 | -0.088 0.049 0.096 | -0.002 -0.104 -0.216 | 0.004 0.113 0.229 |
| Se5 | -0.022 0.036 -0.001 | -0.039 0.245 0.034 | 0.063 -0.037 0.068 | 0.018 -0.045 0.116 | 0.002 0.008 -0.003 |
| Se6 | -0.022 0.036 0.000 | -0.037 0.245 0.035 | -0.063 0.043 -0.067 | 0.018 -0.045 0.116 | -0.002 -0.008 0.003 |
| Ag1 | 0.176 -0.362 0.059 | -0.042 -0.345 -0.044 | 0.121 -0.500 0.176 | 0.000 -0.001 -0.002 | -0.001 0.000 -0.008 |
| Ag2 | -0.233 0.545 -0.181 | 0.194 -0.387 0.095 | 0.001 -0.005 0.002 | 0.005 0.007 0.004 | 0.000 0.000 0.000 |
| Ag3 | 0.175 -0.362 0.060 | -0.039 -0.356 -0.040 | -0.120 0.494 -0.177 | 0.000 -0.001 -0.002 | 0.001 0.000 0.008 |

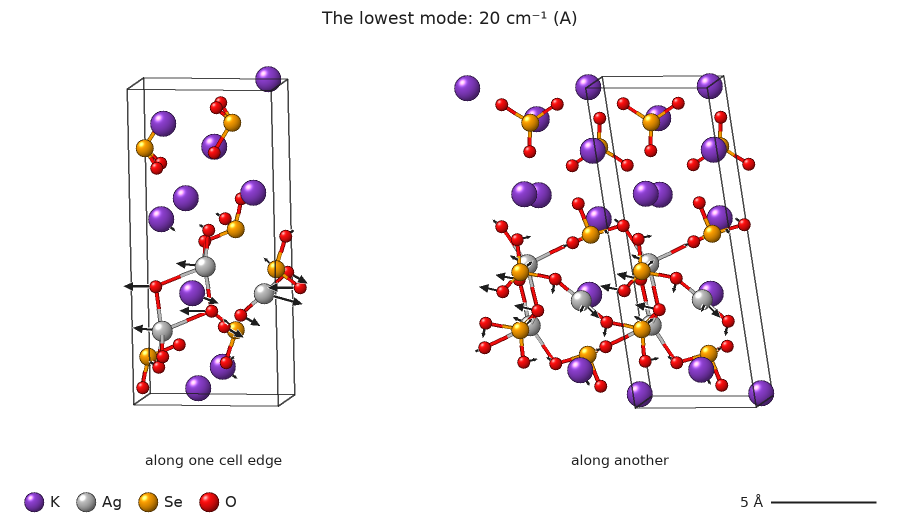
The lowest mode of polymorph F2 of K3AgSe2O6, at 20 cm⁻¹ (A). Its kinetic energy and motion: Ag 71%, O 16%. The arrows give the atoms' displacements, much enlarged and seen along two edges of the cell. Those under 15% of the largest are left out.

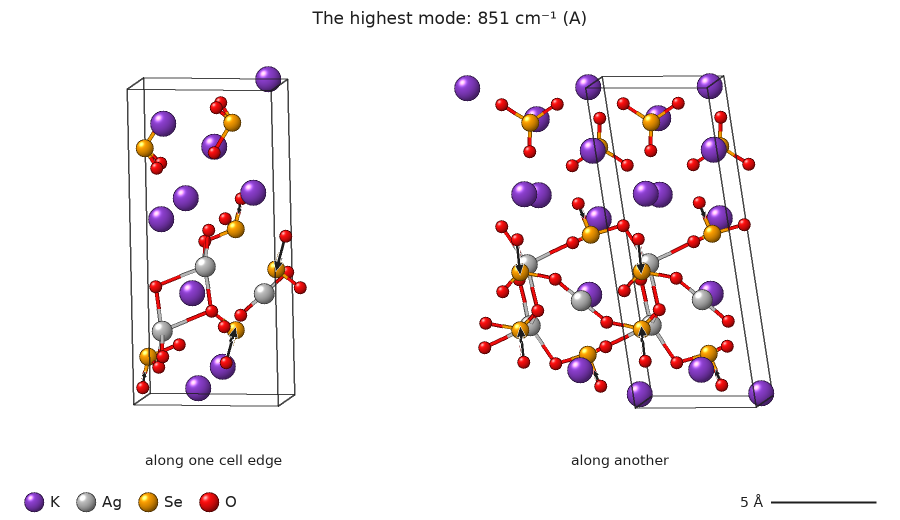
The highest mode of polymorph F2 of K3AgSe2O6, at 851 cm⁻¹ (A). Its kinetic energy and motion: O 85%; stretches Se–O. The arrows give the atoms' displacements, much enlarged and seen along two edges of the cell. Those under 15% of the largest are left out.

### Convergence and error bars

To test the settings, a mode was frozen in, by 0.03 Å for the atom that moves most, in both senses. The table has its normal coordinate Q in Å √amu, and the returned forces projected on it, in eV/(Å √amu). The frequency is 521.47 times the root of (F₋ − F₊)/2Q.

| Mode | k-mesh | Cutoff (eV) | Q | F₊ | F₋ | cm⁻¹ |
| --- | --- | --- | --- | --- | --- | --- |
| 20 cm⁻¹ (A) | 4×4×2 | 500 | 0.50294 | -0.000897 | 0.000711 | 20.85 |
| 20 cm⁻¹ (A) | 6×5×3 | 500 | 0.50294 | -0.000897 | 0.000711 | 20.85 |
| 20 cm⁻¹ (A) | 4×4×2 | 650 | 0.50294 | -0.000914 | 0.000726 | 21.06 |
| 851 cm⁻¹ (A) | 4×4×2 | 500 | 0.19857 | -0.579733 | 0.481812 | 852.56 |
| 851 cm⁻¹ (A) | 6×5×3 | 500 | 0.19857 | -0.579732 | 0.481813 | 852.56 |
| 851 cm⁻¹ (A) | 4×4×2 | 650 | 0.19857 | -0.578931 | 0.482886 | 852.67 |

So the mode at 20 cm⁻¹ (A) moves by 0.00 for the finer mesh, 0.21 for the higher cutoff, 0.60 for freezing the mode in place of single atoms and 0.94 for the noise in the force constants, which add in quadrature to ±1.2 cm⁻¹.

So the mode at 851 cm⁻¹ (A) moves by 0.00 for the finer mesh, 0.11 for the higher cutoff, 1.98 for freezing the mode in place of single atoms and 0.10 for the noise in the force constants, which add in quadrature to ±2.0 cm⁻¹.

The error bars are numerical, and rounded up. They leave out the functional's own error, which is usually the larger, and all effects of temperature.

### Against the learned potential

The search for structures calculated the same modes in its learned interatomic potential, which is neither PET-MAD nor PET-OMat, and returned the frequencies in the last column.

| Place | DFT (cm⁻¹) | Potential (cm⁻¹) |
| --- | --- | --- |
| 1 | 20 | 20 |
| 2 | 34 | 32 |
| 3 | 36 | 33 |
| 4 | 44 | 43 |
| 5 | 44 | 44 |
| 6 | 48 | 45 |
| 7 | 51 | 47 |
| 8 | 52 | 51 |
| 9 | 60 | 54 |
| 10 | 65 | 61 |
| 11 | 66 | 65 |
| 12 | 68 | 67 |
| 13 | 69 | 70 |
| 14 | 75 | 72 |
| 15 | 75 | 75 |
| 16 | 80 | 82 |
| 17 | 84 | 85 |
| 18 | 84 | 86 |
| 19 | 88 | 88 |
| 20 | 90 | 89 |
| 21 | 92 | 91 |
| 22 | 95 | 94 |
| 23 | 96 | 94 |
| 24 | 98 | 97 |
| 25 | 100 | 97 |
| 26 | 102 | 101 |
| 27 | 104 | 104 |
| 28 | 105 | 106 |
| 29 | 108 | 107 |
| 30 | 111 | 109 |
| 31 | 114 | 111 |
| 32 | 115 | 113 |
| 33 | 116 | 113 |
| 34 | 119 | 116 |
| 35 | 121 | 118 |
| 36 | 122 | 121 |
| 37 | 122 | 122 |
| 38 | 126 | 124 |
| 39 | 132 | 129 |
| 40 | 132 | 131 |
| 41 | 136 | 133 |
| 42 | 138 | 136 |
| 43 | 139 | 136 |
| 44 | 143 | 140 |
| 45 | 143 | 141 |
| 46 | 144 | 141 |
| 47 | 147 | 143 |
| 48 | 150 | 147 |
| 49 | 152 | 149 |
| 50 | 153 | 150 |
| 51 | 156 | 157 |
| 52 | 156 | 157 |
| 53 | 160 | 158 |
| 54 | 163 | 161 |
| 55 | 171 | 170 |
| 56 | 172 | 171 |
| 57 | 179 | 175 |
| 58 | 179 | 177 |
| 59 | 189 | 183 |
| 60 | 192 | 191 |
| 61 | 203 | 200 |
| 62 | 204 | 201 |
| 63 | 212 | 206 |
| 64 | 213 | 208 |
| 65 | 226 | 222 |
| 66 | 227 | 226 |
| 67 | 230 | 226 |
| 68 | 246 | 245 |
| 69 | 275 | 280 |
| 70 | 328 | 341 |
| 71 | 331 | 343 |
| 72 | 356 | 363 |
| 73 | 359 | 368 |
| 74 | 359 | 368 |
| 75 | 362 | 369 |
| 76 | 373 | 381 |
| 77 | 379 | 386 |
| 78 | 384 | 397 |
| 79 | 385 | 398 |
| 80 | 412 | 418 |
| 81 | 422 | 430 |
| 82 | 428 | 437 |
| 83 | 440 | 451 |
| 84 | 441 | 452 |
| 85 | 449 | 460 |
| 86 | 464 | 479 |
| 87 | 485 | 496 |
| 88 | 671 | 709 |
| 89 | 687 | 724 |
| 90 | 700 | 735 |
| 91 | 702 | 736 |
| 92 | 730 | 765 |
| 93 | 738 | 771 |
| 94 | 746 | 775 |
| 95 | 760 | 786 |
| 96 | 760 | 788 |
| 97 | 762 | 788 |
| 98 | 772 | 800 |
| 99 | 781 | 807 |
| 100 | 808 | 831 |
| 101 | 810 | 832 |
| 102 | 819 | 836 |
| 103 | 830 | 846 |
| 104 | 843 | 859 |
| 105 | 851 | 867 |

Paired in order of frequency, the learned potential's 105 optical modes differ from DFT's by 12 cm⁻¹ in root mean square, and by 38 at most. Above 100 cm⁻¹ the potential is 0.3% higher at the median. Its lowest is 20 cm⁻¹ and its highest 867. Each method is on its own relaxed cell.

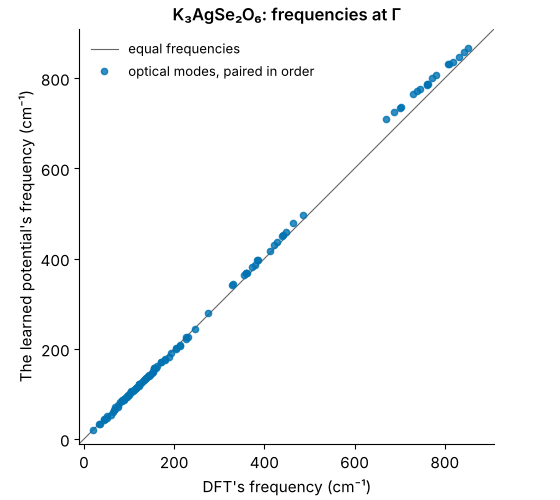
The optical frequencies at Γ of polymorph F2 of K3AgSe2O6, in the learned potential against DFT, paired in order of frequency and not by symmetry. An imaginary frequency is drawn as negative.


```
Our DFT code, r²SCAN+rVV10, a relaxation of the cell and the atoms: 36 atoms (P1 at rest), 4×4×2 k-points, 500 eV, 16 s on one NVIDIA GB200 GPU
Our DFT code, r²SCAN+rVV10, the forces and stress at rest: 36 atoms (P1 at rest), 4×4×2 k-points, 500 eV, 4 s on one NVIDIA GB200 GPU
Our DFT code, r²SCAN+rVV10, the forces of a displaced cell: 36 atoms (P1 at rest), 4×4×2 k-points, 500 eV, 4 s (median of 216 runs) on one NVIDIA GB200 GPU
Our DFT code, r²SCAN+rVV10, the forces of a frozen mode: 36 atoms (P1 at rest), 4×4×2 k-points, 500 eV, 4 s (median of 4 runs) on one NVIDIA GB200 GPU
Our DFT code, r²SCAN+rVV10, the forces of a frozen mode: 36 atoms (P1 at rest), 6×5×3 k-points, 500 eV, 6 s (median of 4 runs) on one NVIDIA GB200 GPU
Our DFT code, r²SCAN+rVV10, the forces of a frozen mode: 36 atoms (P1 at rest), 4×4×2 k-points, 650 eV, 5 s (median of 4 runs) on one NVIDIA GB200 GPU
```

### Limits

Only Γ was calculated, so these modes say nothing of distortions that enlarge the cell. They are harmonic, at 0 K.

## Permittivity and Born charges: polymorph F2 of K3AgSe2O6

The state of this polymorph that was run is F2-1.

### The electrons' response

A steady field polarises the electrons while the nuclei stay where they are. Density-functional perturbation theory gives that response, local fields included, here in r²SCAN in our DFT code, starting from a mesh of 4×3×2 k-points. The cell is the one that was relaxed for the vibrations, in r²SCAN+rVV10, and the axes are its Cartesian ones. The gap in this run is 3.34 eV.

It printed the following, with the sites numbered from 0 in the order O1, O2, O3, O4, O5, O6, O7, O8, O9, O10, O11, O12, O13, O14, O15, O16, O17, O18, K1, K2, K3, K4, K5, K6, K7, K8, K9, Se1, Se2, Se3, Se4, Se5, Se6, Ag1, Ag2, Ag3.

```
  ε∞ (high-frequency dielectric tensor):
        3.056240     0.057890     0.033535
        0.057890     2.854891     0.031195
        0.033535     0.031195     2.956739
  Born effective charges Z* (e; rows j = field, columns β = displacement):
    site 0:
        -1.40625   -0.62471    0.42056
        -0.29425   -2.13216    0.28791
         0.28490    0.61731   -1.37533
    site 1:
        -2.68504    0.33165   -0.33371
        -0.45098   -1.00644   -0.18800
        -0.43600   -0.00722   -0.93135
    site 2:
        -1.08204   -0.05671   -0.28629
         0.01280   -1.11586   -0.05345
        -0.03827   -0.48324   -2.27429
    site 3:
        -1.82574    0.83131    0.34629
         0.35973   -1.63921   -0.10307
         0.42427   -0.49027   -1.14799
    site 4:
        -2.50307   -0.77581    0.24201
        -0.33656   -1.15587    0.10774
        -0.10326    0.01009   -1.16796
    site 5:
        -1.20938   -0.05618   -0.47775
        -0.22280   -1.08776   -0.58760
        -0.53822   -0.12503   -2.31099
    site 6:
        -1.20988   -0.05586   -0.47793
        -0.22310   -1.08770   -0.58825
        -0.53825   -0.12459   -2.30930
    site 7:
        -1.82679    0.83289    0.34548
         0.36021   -1.63785   -0.10369
         0.42447   -0.49137   -1.14831
    site 8:
        -2.50147   -0.77694    0.24246
        -0.33812   -1.15749    0.10829
        -0.10270    0.00973   -1.16845
    site 9:
        -1.08262   -0.05736   -0.28451
         0.01265   -1.11646   -0.05434
        -0.03819   -0.48557   -2.27343
    site 10:
        -1.41320   -0.62401    0.42308
        -0.29279   -2.12542    0.28408
         0.28814    0.61509   -1.37590
    site 11:
        -2.68497    0.33517   -0.33726
        -0.44622   -1.00515   -0.18788
        -0.43758   -0.00593   -0.93227
    site 12:
        -1.83921   -0.62408    0.55439
        -0.16404   -1.22045    0.10874
         0.49556    0.35480   -1.54046
    site 13:
        -1.91758    0.51579   -0.58114
         0.05541   -1.08688    0.02565
        -0.53379    0.27161   -1.54169
    site 14:
        -1.04513    0.00727    0.00769
        -0.00109   -1.32312   -0.28765
         0.03243   -0.83045   -2.31993
    site 15:
        -1.04530    0.00695    0.00720
        -0.00113   -1.32230   -0.28771
         0.03202   -0.83021   -2.32040
    site 16:
        -1.83937   -0.62419    0.55376
        -0.16361   -1.21967    0.10947
         0.49548    0.35469   -1.54028
    site 17:
        -1.91788    0.51546   -0.58130
         0.05521   -1.08728    0.02576
        -0.53429    0.27126   -1.54102
    site 18:
         1.22199    0.01216   -0.06276
         0.03193    1.10368    0.00770
        -0.03176    0.00053    1.40242
    site 19:
         1.11222    0.03097   -0.06004
         0.04519    1.23307   -0.05493
        -0.00314    0.01841    1.26093
    site 20:
         1.23803    0.02735   -0.02949
         0.01841    1.24795   -0.10901
         0.00028   -0.06634    1.50837
    site 21:
         1.27507   -0.08595    0.06629
         0.08244    1.34116    0.06368
         0.02328   -0.02118    1.01759
    site 22:
         1.11223    0.03095   -0.05955
         0.04481    1.23335   -0.05526
        -0.00337    0.01809    1.26051
    site 23:
         1.22224    0.01234   -0.06232
         0.03217    1.10391    0.00758
        -0.03138    0.00006    1.40220
    site 24:
         1.18141    0.01257   -0.01756
         0.01540    1.18107    0.00378
        -0.05068   -0.04158    1.18148
    site 25:
         1.23836    0.02731   -0.02952
         0.01860    1.24784   -0.10852
         0.00037   -0.06643    1.50855
    site 26:
         1.18112    0.01239   -0.01746
         0.01522    1.18125    0.00339
        -0.05057   -0.04191    1.18116
    site 27:
         2.96522    0.19001    0.04596
         0.63584    1.67914   -0.24940
         0.04908   -0.29795    2.34517
    site 28:
         2.94209   -0.17241   -0.15525
         0.10573    1.80684    0.59545
         0.28343    0.63380    2.03090
    site 29:
         2.93997   -0.17201   -0.15536
         0.10745    1.80705    0.59524
         0.28366    0.63397    2.03077
    site 30:
         2.96998    0.18833    0.04474
         0.63206    1.67263   -0.24591
         0.04744   -0.29529    2.34664
    site 31:
         2.40227    0.03815    0.04418
         0.04278    1.32247    0.25759
         0.00511    0.29291    2.74352
    site 32:
         2.40257    0.03791    0.04428
         0.04246    1.32204    0.25712
         0.00468    0.29215    2.74336
    site 33:
         1.17167    0.18806    0.12448
        -0.01620    1.04272    0.09223
         0.04381    0.02040    1.21718
    site 34:
         1.28659    0.33381    0.37184
         0.24013    0.95713    0.23067
         0.20964    0.26748    0.82116
    site 35:
         1.17186    0.18743    0.12454
        -0.01572    1.04381    0.09261
         0.04342    0.02217    1.21744
  Z* charge neutrality: 2.059e-2 e pre-enforcement
  solved inside a basis spanned on kpoints, on 4×4×2 k-points, taken by the longest dipole's decay: ε∞ is read to err by 2.0e-2, Z* by 1.3e-1 e
```

From the change between its meshes, our DFT code puts the error of ε∞ at 0.02 and that of the charges at 0.13 e.

The principal values of the electronic permittivity ε∞ are 2.835, 2.948 and 3.085, with a mean of 2.956. Their square roots, 1.684, 1.717 and 1.756, are the refractive indices well below the gap and above the vibrations.

The log of the vibrations tells of the occupations.

### Born charges

A Born charge Z*(αβ) is the dipole along α that appears for each Å that the atom moves along β, which is also the force along β in a field along α. The charges have to sum to zero over the cell. Our DFT code's raw ones missed that by 0.021 e, which it took off itself. The printed tensors come to the following in e, for one atom of each site:

| Site | Atoms | Mean | Principal values of the symmetric part |
| --- | --- | --- | --- |
| O1 | 1 | -1.638 | -2.61 -1.26 -1.04 |
| O2 | 1 | -1.541 | -2.77 -1.04 -0.81 |
| O3 | 1 | -1.491 | -2.35 -1.07 -1.05 |
| O4 | 1 | -1.538 | -2.51 -1.13 -0.97 |
| O5 | 1 | -1.609 | -2.71 -1.17 -0.95 |
| O6 | 1 | -1.536 | -2.61 -1.01 -0.99 |
| O7 | 1 | -1.536 | -2.60 -1.01 -0.99 |
| O8 | 1 | -1.538 | -2.51 -1.13 -0.97 |
| O9 | 1 | -1.609 | -2.71 -1.17 -0.95 |
| O10 | 1 | -1.491 | -2.35 -1.07 -1.05 |
| O11 | 1 | -1.638 | -2.61 -1.27 -1.04 |
| O12 | 1 | -1.541 | -2.77 -1.04 -0.81 |
| O13 | 1 | -1.533 | -2.41 -1.16 -1.03 |
| O14 | 1 | -1.515 | -2.40 -1.15 -1.00 |
| O15 | 1 | -1.563 | -2.57 -1.07 -1.04 |
| O16 | 1 | -1.563 | -2.57 -1.07 -1.04 |
| O17 | 1 | -1.533 | -2.41 -1.16 -1.03 |
| O18 | 1 | -1.515 | -2.40 -1.15 -1.00 |
| K1 | 1 | 1.243 | 1.10 1.21 1.41 |
| K2 | 1 | 1.202 | 1.10 1.23 1.28 |
| K3 | 1 | 1.331 | 1.21 1.25 1.54 |
| K4 | 1 | 1.211 | 1.01 1.28 1.34 |
| K5 | 1 | 1.202 | 1.10 1.23 1.28 |
| K6 | 1 | 1.243 | 1.10 1.22 1.41 |
| K7 | 1 | 1.181 | 1.15 1.17 1.23 |
| K8 | 1 | 1.332 | 1.21 1.25 1.54 |
| K9 | 1 | 1.181 | 1.15 1.17 1.23 |
| Se1 | 1 | 2.330 | 1.47 2.43 3.09 |
| Se2 | 1 | 2.260 | 1.29 2.54 2.95 |
| Se3 | 1 | 2.259 | 1.29 2.54 2.94 |
| Se4 | 1 | 2.330 | 1.47 2.43 3.09 |
| Se5 | 1 | 2.156 | 1.27 2.40 2.80 |
| Se6 | 1 | 2.156 | 1.27 2.40 2.80 |
| Ag1 | 1 | 1.144 | 1.00 1.12 1.32 |
| Ag2 | 1 | 1.022 | 0.62 0.81 1.63 |
| Ag3 | 1 | 1.144 | 1.00 1.12 1.32 |

The mean Born charges are -1.55 on O (nominally -2), +1.24 on K (nominally +1), +2.25 on Se (nominally +4) and +1.10 on Ag (nominally +1). A Born charge differs from the ion's own charge because electrons shift along the bonds as their lengths change. The nominal charges are only those assumed for the formula, and needn't be the ions' own.

### The lattice's part

In a slow field the ions move too, along the modes that were calculated for the vibrations at Γ. A mode with the mass-weighted eigenvector e has the dipole p(α) = Σ Z*(αβ) e(β)/√m, summed over the atoms, and adds 4π(e²/4πε₀) p(α) p(β)/(V ω²) to the permittivity, where e²/4πε₀ = 14.400 eV Å.

For the mode that adds most, at 20 cm⁻¹ (A), |p|² is 0.01612 e²/amu, ω² is 0.00151 eV/Å²/amu and V is 624.85 Å³. So it adds 4π × 14.400 × 0.01612/(624.85 × 0.00151) = 3.095 to the trace, or 1.032 to the mean. All the real modes that carry a dipole follow.

| cm⁻¹ | Symmetry | Dipole p (e/√amu) | Δε xx | yy | zz | yz | xz | xy | Mean |
| --- | --- | --- | --- | --- | --- | --- | --- | --- | --- |
| 20.3 | A | -0.1008 0.0771 -0.0038 | 1.951 | 1.141 | 0.003 | -0.057 | 0.074 | -1.492 | 1.032 |
| 33.8 | A | 0.0113 -0.0874 0.0627 | 0.009 | 0.527 | 0.271 | -0.378 | 0.049 | -0.068 | 0.269 |
| 35.9 | A | 0.0002 -0.0005 0.0006 | 0.000 | 0.000 | 0.000 | 0.000 | 0.000 | 0.000 | 0.000 |
| 44.0 | A | 0.0015 -0.0017 0.0034 | 0.000 | 0.000 | 0.000 | 0.000 | 0.000 | 0.000 | 0.000 |
| 44.3 | A | -0.0345 0.0381 -0.0716 | 0.048 | 0.058 | 0.205 | -0.109 | 0.099 | -0.053 | 0.104 |
| 47.5 | A | -0.0138 0.1163 -0.0330 | 0.007 | 0.472 | 0.038 | -0.134 | 0.016 | -0.056 | 0.172 |
| 50.7 | A | 0.0002 0.0006 0.0001 | 0.000 | 0.000 | 0.000 | 0.000 | 0.000 | 0.000 | 0.000 |
| 52.2 | A | -0.0005 0.0002 0.0006 | 0.000 | 0.000 | 0.000 | 0.000 | 0.000 | 0.000 | 0.000 |
| 60.0 | A | 0.0703 0.1201 -0.0191 | 0.108 | 0.316 | 0.008 | -0.050 | -0.029 | 0.185 | 0.144 |
| 65.4 | A | -0.0952 0.0401 0.0188 | 0.167 | 0.030 | 0.007 | 0.014 | -0.033 | -0.070 | 0.068 |
| 66.3 | A | -0.0002 0.0003 -0.0001 | 0.000 | 0.000 | 0.000 | 0.000 | 0.000 | 0.000 | 0.000 |
| 68.5 | A | -0.1038 -0.0679 -0.0041 | 0.181 | 0.077 | 0.000 | 0.005 | 0.007 | 0.118 | 0.086 |
| 69.3 | A | 0.0007 -0.0005 -0.0001 | 0.000 | 0.000 | 0.000 | 0.000 | 0.000 | 0.000 | 0.000 |
| 74.7 | A | -0.0268 0.0437 0.0096 | 0.010 | 0.027 | 0.001 | 0.006 | -0.004 | -0.017 | 0.013 |
| 74.8 | A | -0.1276 0.2077 0.0467 | 0.229 | 0.608 | 0.031 | 0.137 | -0.084 | -0.373 | 0.289 |
| 79.9 | A | -0.0387 0.1489 -0.0311 | 0.018 | 0.273 | 0.012 | -0.057 | 0.015 | -0.071 | 0.101 |
| 84.0 | A | -0.1179 0.1604 0.0267 | 0.155 | 0.287 | 0.008 | 0.048 | -0.035 | -0.211 | 0.150 |
| 84.5 | A | 0.0073 -0.0101 -0.0013 | 0.001 | 0.001 | 0.000 | 0.000 | 0.000 | -0.001 | 0.001 |
| 88.3 | A | 0.0151 0.1201 0.0291 | 0.002 | 0.146 | 0.009 | 0.035 | 0.004 | 0.018 | 0.052 |
| 89.6 | A | 0.0002 0.0019 0.0006 | 0.000 | 0.000 | 0.000 | 0.000 | 0.000 | 0.000 | 0.000 |
| 91.6 | A | -0.0016 0.0020 0.0005 | 0.000 | 0.000 | 0.000 | 0.000 | 0.000 | 0.000 | 0.000 |
| 94.8 | A | 0.0019 -0.0012 0.0005 | 0.000 | 0.000 | 0.000 | 0.000 | 0.000 | 0.000 | 0.000 |
| 95.6 | A | -0.1198 0.0647 -0.0031 | 0.124 | 0.036 | 0.000 | -0.002 | 0.003 | -0.067 | 0.053 |
| 98.1 | A | 0.0002 0.0016 -0.0006 | 0.000 | 0.000 | 0.000 | 0.000 | 0.000 | 0.000 | 0.000 |
| 99.6 | A | 0.0743 -0.1066 0.0362 | 0.044 | 0.090 | 0.010 | -0.031 | 0.021 | -0.063 | 0.048 |
| 101.7 | A | 0.2089 -0.1278 -0.0266 | 0.333 | 0.125 | 0.005 | 0.026 | -0.042 | -0.203 | 0.154 |
| 103.8 | A | 0.0014 -0.0023 0.0033 | 0.000 | 0.000 | 0.000 | 0.000 | 0.000 | 0.000 | 0.000 |
| 105.2 | A | 0.0808 0.0185 -0.1788 | 0.046 | 0.002 | 0.227 | -0.024 | -0.103 | 0.011 | 0.092 |
| 108.2 | A | -0.0015 0.0001 0.0013 | 0.000 | 0.000 | 0.000 | 0.000 | 0.000 | 0.000 | 0.000 |
| 111.4 | A | -0.0140 -0.0647 0.0256 | 0.001 | 0.027 | 0.004 | -0.011 | -0.002 | 0.006 | 0.011 |
| 114.3 | A | 0.0770 0.0302 -0.0157 | 0.036 | 0.006 | 0.001 | -0.003 | -0.007 | 0.014 | 0.014 |
| 115.0 | A | -0.0018 -0.0006 0.0001 | 0.000 | 0.000 | 0.000 | 0.000 | 0.000 | 0.000 | 0.000 |
| 115.6 | A | -0.0002 0.0009 0.0006 | 0.000 | 0.000 | 0.000 | 0.000 | 0.000 | 0.000 | 0.000 |
| 118.6 | A | 0.0016 -0.0014 0.0007 | 0.000 | 0.000 | 0.000 | 0.000 | 0.000 | 0.000 | 0.000 |
| 121.2 | A | 0.1019 -0.0596 0.0632 | 0.056 | 0.019 | 0.021 | -0.020 | 0.035 | -0.033 | 0.032 |
| 122.4 | A | -0.0157 0.0019 -0.0135 | 0.001 | 0.000 | 0.001 | 0.000 | 0.001 | 0.000 | 0.001 |
| 122.5 | A | 0.1789 -0.0272 0.1727 | 0.168 | 0.004 | 0.157 | -0.025 | 0.162 | -0.026 | 0.110 |
| 125.9 | A | 0.3354 -0.0827 -0.1695 | 0.559 | 0.034 | 0.143 | 0.070 | -0.283 | -0.138 | 0.245 |
| 131.8 | A | 0.0076 -0.0017 -0.0012 | 0.000 | 0.000 | 0.000 | 0.000 | 0.000 | 0.000 | 0.000 |
| 132.3 | A | 0.2395 -0.0530 -0.0423 | 0.258 | 0.013 | 0.008 | 0.010 | -0.046 | -0.057 | 0.093 |
| 136.2 | A | -0.0018 0.0020 0.0015 | 0.000 | 0.000 | 0.000 | 0.000 | 0.000 | 0.000 | 0.000 |
| 137.6 | A | 0.0000 -0.0022 0.0009 | 0.000 | 0.000 | 0.000 | 0.000 | 0.000 | 0.000 | 0.000 |
| 138.6 | A | 0.0570 0.0943 -0.1210 | 0.013 | 0.036 | 0.060 | -0.047 | -0.028 | 0.022 | 0.037 |
| 143.1 | A | -0.0012 0.0490 0.0267 | 0.000 | 0.009 | 0.003 | 0.005 | 0.000 | 0.000 | 0.004 |
| 143.3 | A | -0.0076 0.3396 0.1827 | 0.000 | 0.442 | 0.128 | 0.238 | -0.005 | -0.010 | 0.190 |
| 144.2 | A | 0.0009 0.0022 0.0003 | 0.000 | 0.000 | 0.000 | 0.000 | 0.000 | 0.000 | 0.000 |
| 147.3 | A | 0.0477 -0.0844 -0.0239 | 0.008 | 0.026 | 0.002 | 0.007 | -0.004 | -0.015 | 0.012 |
| 150.2 | A | -0.1380 0.2477 0.2757 | 0.066 | 0.214 | 0.265 | 0.238 | -0.133 | -0.119 | 0.182 |
| 152.2 | A | 0.1084 -0.2417 -0.0138 | 0.040 | 0.199 | 0.001 | 0.011 | -0.005 | -0.089 | 0.080 |
| 153.2 | A | 0.0004 0.0006 0.0000 | 0.000 | 0.000 | 0.000 | 0.000 | 0.000 | 0.000 | 0.000 |
| 155.8 | A | -0.0148 -0.0168 0.0292 | 0.001 | 0.001 | 0.003 | -0.002 | -0.001 | 0.001 | 0.001 |
| 155.8 | A | 0.0122 0.0182 -0.0308 | 0.000 | 0.001 | 0.003 | -0.002 | -0.001 | 0.001 | 0.002 |
| 160.5 | A | -0.4437 -0.1716 -0.2680 | 0.602 | 0.090 | 0.220 | 0.141 | 0.364 | 0.233 | 0.304 |
| 162.9 | A | -0.0025 -0.0019 -0.0018 | 0.000 | 0.000 | 0.000 | 0.000 | 0.000 | 0.000 | 0.000 |
| 171.3 | A | 0.0013 0.0007 -0.0012 | 0.000 | 0.000 | 0.000 | 0.000 | 0.000 | 0.000 | 0.000 |
| 171.6 | A | 0.1219 -0.0282 -0.0010 | 0.040 | 0.002 | 0.000 | 0.000 | 0.000 | -0.009 | 0.014 |
| 179.0 | A | 0.2403 0.1490 -0.2738 | 0.142 | 0.055 | 0.184 | -0.100 | -0.162 | 0.088 | 0.127 |
| 179.2 | A | 0.0627 0.0388 -0.0709 | 0.010 | 0.004 | 0.012 | -0.007 | -0.011 | 0.006 | 0.009 |
| 188.8 | A | 0.0031 0.0030 -0.0006 | 0.000 | 0.000 | 0.000 | 0.000 | 0.000 | 0.000 | 0.000 |
| 192.0 | A | 0.2756 0.2712 -0.1227 | 0.162 | 0.157 | 0.032 | -0.071 | -0.072 | 0.160 | 0.117 |
| 203.4 | A | 0.0002 -0.0004 0.0012 | 0.000 | 0.000 | 0.000 | 0.000 | 0.000 | 0.000 | 0.000 |
| 203.8 | A | 0.1193 -0.1256 0.1915 | 0.027 | 0.030 | 0.070 | -0.046 | 0.043 | -0.028 | 0.042 |
| 212.1 | A | -0.0352 0.1010 -0.5153 | 0.002 | 0.018 | 0.465 | -0.091 | 0.032 | -0.006 | 0.162 |
| 213.4 | A | -0.0006 0.0023 -0.0149 | 0.000 | 0.000 | 0.000 | 0.000 | 0.000 | 0.000 | 0.000 |
| 225.6 | A | 0.1474 -0.0068 -0.0807 | 0.034 | 0.000 | 0.010 | 0.001 | -0.018 | -0.002 | 0.015 |
| 226.8 | A | -0.0003 -0.0002 0.0039 | 0.000 | 0.000 | 0.000 | 0.000 | 0.000 | 0.000 | 0.000 |
| 230.0 | A | 0.0700 0.0072 -0.2105 | 0.007 | 0.000 | 0.066 | -0.002 | -0.022 | 0.001 | 0.024 |
| 245.7 | A | 0.0002 0.0004 -0.0003 | 0.000 | 0.000 | 0.000 | 0.000 | 0.000 | 0.000 | 0.000 |
| 275.3 | A | 0.3690 -0.0470 0.1641 | 0.141 | 0.002 | 0.028 | -0.008 | 0.063 | -0.018 | 0.057 |
| 328.3 | A | -0.0002 -0.0023 0.0025 | 0.000 | 0.000 | 0.000 | 0.000 | 0.000 | 0.000 | 0.000 |
| 330.7 | A | 0.0366 0.2302 -0.2756 | 0.001 | 0.038 | 0.055 | -0.046 | -0.007 | 0.006 | 0.031 |
| 355.8 | A | -0.3590 0.0112 0.0262 | 0.080 | 0.000 | 0.000 | 0.000 | -0.006 | -0.003 | 0.027 |
| 358.7 | A | 0.2687 0.0469 0.1042 | 0.044 | 0.001 | 0.007 | 0.003 | 0.017 | 0.008 | 0.017 |
| 359.4 | A | 0.0002 0.0000 -0.0001 | 0.000 | 0.000 | 0.000 | 0.000 | 0.000 | 0.000 | 0.000 |
| 361.6 | A | -0.0008 0.0000 0.0003 | 0.000 | 0.000 | 0.000 | 0.000 | 0.000 | 0.000 | 0.000 |
| 373.2 | A | 0.0389 0.0376 0.3748 | 0.001 | 0.001 | 0.079 | 0.008 | 0.008 | 0.001 | 0.027 |
| 378.5 | A | -0.0005 -0.0012 0.0010 | 0.000 | 0.000 | 0.000 | 0.000 | 0.000 | 0.000 | 0.000 |
| 384.4 | A | 0.0087 0.0242 0.0104 | 0.000 | 0.000 | 0.000 | 0.000 | 0.000 | 0.000 | 0.000 |
| 385.0 | A | 0.1286 0.3634 0.1444 | 0.009 | 0.070 | 0.011 | 0.028 | 0.010 | 0.025 | 0.030 |
| 412.0 | A | -0.0022 -0.0020 -0.0011 | 0.000 | 0.000 | 0.000 | 0.000 | 0.000 | 0.000 | 0.000 |
| 421.5 | A | 0.1850 0.2465 0.1127 | 0.015 | 0.027 | 0.006 | 0.012 | 0.009 | 0.020 | 0.016 |
| 427.9 | A | -0.0244 -0.6290 0.1224 | 0.000 | 0.170 | 0.006 | -0.033 | -0.001 | 0.007 | 0.059 |
| 440.2 | A | -0.0076 -0.1999 0.4174 | 0.000 | 0.016 | 0.071 | -0.034 | -0.001 | 0.001 | 0.029 |
| 441.3 | A | 0.0004 0.0017 -0.0025 | 0.000 | 0.000 | 0.000 | 0.000 | 0.000 | 0.000 | 0.000 |
| 448.9 | A | -0.0003 0.0000 0.0003 | 0.000 | 0.000 | 0.000 | 0.000 | 0.000 | 0.000 | 0.000 |
| 464.3 | A | 0.0004 0.0012 -0.0002 | 0.000 | 0.000 | 0.000 | 0.000 | 0.000 | 0.000 | 0.000 |
| 484.7 | A | 0.2623 -0.4800 -0.1859 | 0.023 | 0.077 | 0.012 | 0.030 | -0.016 | -0.042 | 0.037 |
| 670.7 | A | -1.2991 -0.5533 0.2960 | 0.295 | 0.054 | 0.015 | -0.029 | -0.067 | 0.126 | 0.121 |
| 686.8 | A | -0.0011 -0.0013 -0.0027 | 0.000 | 0.000 | 0.000 | 0.000 | 0.000 | 0.000 | 0.000 |
| 699.8 | A | 0.0234 -0.0012 -0.0037 | 0.000 | 0.000 | 0.000 | 0.000 | 0.000 | 0.000 | 0.000 |
| 701.9 | A | -0.9069 0.1064 0.1491 | 0.131 | 0.002 | 0.004 | 0.003 | -0.022 | -0.015 | 0.046 |
| 730.3 | A | -0.4602 0.1233 -1.1577 | 0.031 | 0.002 | 0.198 | -0.021 | 0.079 | -0.008 | 0.077 |
| 737.9 | A | -0.0025 -0.0018 -0.0043 | 0.000 | 0.000 | 0.000 | 0.000 | 0.000 | 0.000 | 0.000 |
| 746.2 | A | -0.0004 -0.0006 0.0000 | 0.000 | 0.000 | 0.000 | 0.000 | 0.000 | 0.000 | 0.000 |
| 759.7 | A | 0.8948 -0.4125 -0.4954 | 0.109 | 0.023 | 0.033 | 0.028 | -0.060 | -0.050 | 0.055 |
| 760.5 | A | 0.5369 0.7728 0.5706 | 0.039 | 0.081 | 0.044 | 0.060 | 0.042 | 0.056 | 0.055 |
| 761.9 | A | 0.0136 0.0041 0.0014 | 0.000 | 0.000 | 0.000 | 0.000 | 0.000 | 0.000 | 0.000 |
| 772.2 | A | -0.0002 0.0036 0.0033 | 0.000 | 0.000 | 0.000 | 0.000 | 0.000 | 0.000 | 0.000 |
| 781.0 | A | 0.1546 0.1542 0.7774 | 0.003 | 0.003 | 0.078 | 0.015 | 0.016 | 0.003 | 0.028 |
| 807.7 | A | 0.2027 -0.0763 0.2002 | 0.005 | 0.001 | 0.005 | -0.002 | 0.005 | -0.002 | 0.004 |
| 810.2 | A | -0.0035 0.0009 -0.0025 | 0.000 | 0.000 | 0.000 | 0.000 | 0.000 | 0.000 | 0.000 |
| 819.3 | A | -0.1630 0.2295 -0.6809 | 0.003 | 0.006 | 0.054 | -0.018 | 0.013 | -0.004 | 0.021 |
| 830.5 | A | -0.0003 -0.0001 -0.0014 | 0.000 | 0.000 | 0.000 | 0.000 | 0.000 | 0.000 | 0.000 |
| 843.0 | A | 0.0049 -0.2719 -0.3458 | 0.000 | 0.008 | 0.013 | 0.010 | 0.000 | 0.000 | 0.007 |
| 850.6 | A | -0.0002 0.0000 -0.0007 | 0.000 | 0.000 | 0.000 | 0.000 | 0.000 | 0.000 | 0.000 |

With ε∞, the static permittivity is:

```
 9.657  -2.248  -0.093
-2.248   9.042  -0.237
-0.093  -0.237   6.372
```

Its principal values are 6.30, 7.15 and 11.62, with a mean of 8.36, of which the lattice gives 65%. It is the value at fixed cell shape, harmonic and at 0 K.

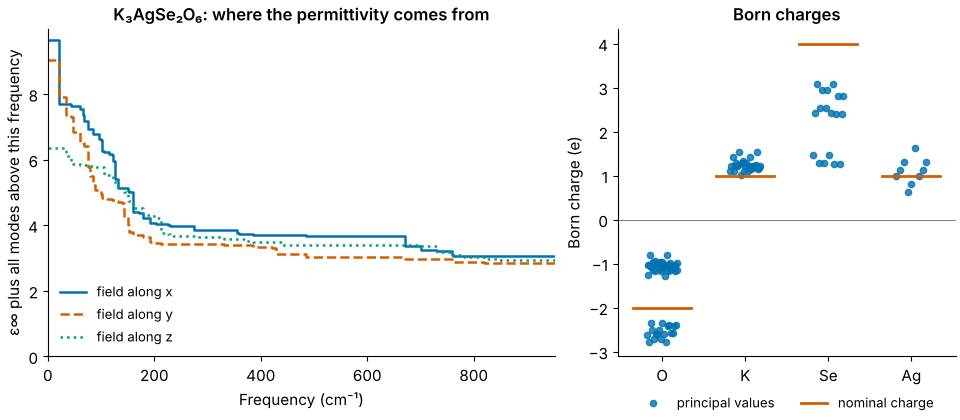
Left: the diagonal entries of the permittivity of polymorph F2 of K3AgSe2O6, as ε∞ plus what each real polar mode adds, summed from the highest mode down, so that they reach the static values at zero frequency. Right: the three principal values of the Born charge of each site, by element.

### Longitudinal modes

A long longitudinal wave of polarisation carries its own field, which stiffens it. For a wave along the unit vector q, the dynamical matrix gains 4π(e²/4πε₀) (q·p)(q·p)′/(V q·ε∞·q) between any two polar modes. The table has the polar modes' frequencies in cm⁻¹, in order, without that field and for waves along each axis. A row needn't be one mode throughout, since the field mixes them.

| No field | q along x | q along y | q along z |
| --- | --- | --- | --- |
| 20.3 | 22.6 | 21.6 | 20.3 |
| 33.8 | 33.8 | 34.9 | 34.5 |
| 35.9 | 35.9 | 35.9 | 35.9 |
| 44.0 | 44.0 | 44.0 | 44.0 |
| 44.3 | 44.5 | 44.4 | 45.1 |
| 47.5 | 47.5 | 48.9 | 47.7 |
| 50.7 | 50.7 | 50.7 | 50.7 |
| 52.2 | 52.2 | 52.2 | 52.2 |
| 60.0 | 60.3 | 61.1 | 60.0 |
| 65.4 | 65.9 | 65.5 | 65.4 |
| 66.3 | 66.3 | 66.3 | 66.3 |
| 68.5 | 69.2 | 68.7 | 68.5 |
| 69.3 | 69.3 | 69.3 | 69.3 |
| 74.7 | 74.7 | 74.7 | 74.7 |
| 74.8 | 75.9 | 76.9 | 75.0 |
| 79.9 | 80.0 | 81.4 | 80.0 |
| 84.0 | 84.5 | 84.5 | 84.0 |
| 84.5 | 84.8 | 86.2 | 84.5 |
| 88.3 | 88.3 | 89.6 | 88.3 |
| 89.6 | 89.6 | 90.8 | 89.6 |
| 91.6 | 91.6 | 91.6 | 91.6 |
| 94.8 | 94.8 | 94.8 | 94.8 |
| 95.6 | 96.1 | 96.0 | 95.6 |
| 98.1 | 98.1 | 98.1 | 98.1 |
| 99.6 | 99.7 | 100.2 | 99.6 |
| 101.7 | 103.6 | 103.8 | 101.7 |
| 103.8 | 103.8 | 103.9 | 103.8 |
| 105.2 | 105.8 | 105.3 | 106.9 |
| 108.2 | 108.2 | 108.2 | 108.2 |
| 111.4 | 111.4 | 111.8 | 111.5 |
| 114.3 | 114.5 | 114.3 | 114.3 |
| 115.0 | 115.0 | 115.0 | 115.0 |
| 115.6 | 115.6 | 115.6 | 115.6 |
| 118.6 | 118.6 | 118.6 | 118.6 |
| 121.2 | 121.3 | 121.4 | 121.3 |
| 122.4 | 122.4 | 122.4 | 122.4 |
| 122.5 | 123.1 | 122.5 | 123.5 |
| 125.9 | 129.4 | 126.3 | 127.6 |
| 131.8 | 131.8 | 131.8 | 131.8 |
| 132.3 | 136.2 | 132.4 | 132.4 |
| 136.2 | 137.1 | 136.2 | 136.2 |
| 137.6 | 137.6 | 137.6 | 137.6 |
| 138.6 | 139.2 | 138.8 | 139.1 |
| 143.1 | 143.1 | 143.1 | 143.1 |
| 143.3 | 143.3 | 144.2 | 144.2 |
| 144.2 | 144.2 | 146.1 | 144.4 |
| 147.3 | 147.4 | 147.6 | 147.3 |
| 150.2 | 150.8 | 151.2 | 152.1 |
| 152.2 | 152.6 | 153.2 | 153.2 |
| 153.2 | 153.2 | 155.8 | 153.3 |
| 155.8 | 155.8 | 155.8 | 155.8 |
| 155.8 | 155.8 | 158.3 | 155.9 |
| 160.5 | 162.9 | 162.9 | 162.9 |
| 162.9 | 169.1 | 168.0 | 164.7 |
| 171.3 | 171.3 | 171.3 | 171.3 |
| 171.6 | 173.4 | 171.8 | 171.6 |
| 179.0 | 179.2 | 179.2 | 179.2 |
| 179.2 | 184.0 | 181.2 | 182.9 |
| 188.8 | 188.8 | 188.8 | 188.8 |
| 192.0 | 199.5 | 198.6 | 192.7 |
| 203.4 | 203.4 | 203.4 | 203.4 |
| 203.8 | 206.5 | 206.4 | 204.6 |
| 212.1 | 212.3 | 213.4 | 213.4 |
| 213.4 | 213.4 | 213.8 | 223.7 |
| 225.6 | 226.8 | 225.6 | 226.5 |
| 226.8 | 227.1 | 226.8 | 226.8 |
| 230.0 | 230.5 | 230.0 | 238.1 |
| 245.7 | 245.7 | 245.7 | 245.7 |
| 275.3 | 281.5 | 275.4 | 276.8 |
| 328.3 | 328.3 | 328.3 | 328.3 |
| 330.7 | 330.8 | 332.5 | 333.4 |
| 355.8 | 357.4 | 355.8 | 355.8 |
| 358.7 | 359.4 | 358.8 | 359.0 |
| 359.4 | 361.6 | 359.4 | 359.4 |
| 361.6 | 363.7 | 361.6 | 361.6 |
| 373.2 | 373.3 | 373.2 | 377.6 |
| 378.5 | 378.5 | 378.5 | 378.5 |
| 384.4 | 384.4 | 384.4 | 384.4 |
| 385.0 | 385.6 | 388.3 | 386.0 |
| 412.0 | 412.0 | 412.0 | 412.0 |
| 421.5 | 422.5 | 422.1 | 421.8 |
| 427.9 | 427.9 | 437.3 | 428.2 |
| 440.2 | 440.2 | 441.3 | 441.3 |
| 441.3 | 441.3 | 444.9 | 445.5 |
| 448.9 | 448.9 | 448.9 | 448.9 |
| 464.3 | 464.3 | 464.3 | 464.3 |
| 484.7 | 486.2 | 493.2 | 485.6 |
| 670.7 | 685.3 | 676.5 | 671.7 |
| 686.8 | 686.8 | 686.8 | 686.8 |
| 699.8 | 699.8 | 699.8 | 699.8 |
| 701.9 | 717.0 | 702.1 | 702.1 |
| 730.3 | 735.1 | 730.5 | 737.9 |
| 737.9 | 737.9 | 737.9 | 743.1 |
| 746.2 | 746.2 | 746.2 | 746.2 |
| 759.7 | 760.3 | 759.9 | 760.0 |
| 760.5 | 761.9 | 761.9 | 761.9 |
| 761.9 | 772.2 | 772.2 | 768.0 |
| 772.2 | 780.1 | 774.8 | 772.2 |
| 781.0 | 794.1 | 782.5 | 795.5 |
| 807.7 | 810.1 | 807.8 | 808.5 |
| 810.2 | 810.4 | 810.2 | 810.2 |
| 819.3 | 821.0 | 820.6 | 830.5 |
| 830.5 | 830.5 | 830.5 | 832.9 |
| 843.0 | 843.0 | 844.8 | 850.6 |
| 850.6 | 850.6 | 850.6 | 850.6 |

The Lyddane–Sachs–Teller relation checks the bookkeeping: the product of the squared frequencies with the field, over that without it, has to equal ε(0)/ε∞ along q. Along x the product is 3.160, and 9.657/3.056 = 3.160. Along y the product is 3.167, and 9.042/2.855 = 3.167. Along z the product is 2.155, and 6.372/2.957 = 2.155.

Over all directions the highest polar vibration reaches 852 cm⁻¹, against 851 without the field.

### Error bars

The response was calculated again on the same structure in HSE06, from a mesh of 3×2×1, to see how much rests on the functional. That run printed:

```
  ε∞ (high-frequency dielectric tensor):
        2.917910     0.052629     0.029414
        0.052629     2.718481     0.031477
        0.029414     0.031477     2.846520
  Born effective charges Z* (e; rows j = field, columns β = displacement):
    site 0:
        -1.39056   -0.60732    0.40141
        -0.26933   -2.12975    0.25972
         0.27380    0.60531   -1.42043
    site 1:
        -2.64903    0.30915   -0.33852
        -0.42223   -1.04152   -0.18679
        -0.43505   -0.00882   -0.95009
    site 2:
        -1.09019   -0.05834   -0.28008
         0.01902   -1.13590   -0.04971
        -0.03800   -0.49170   -2.24928
    site 3:
        -1.82676    0.79029    0.33534
         0.34966   -1.64822   -0.09375
         0.42849   -0.47782   -1.15746
    site 4:
        -2.46072   -0.75487    0.21515
        -0.32171   -1.17018    0.10226
        -0.11228    0.00939   -1.19016
    site 5:
        -1.20580   -0.04893   -0.47090
        -0.21238   -1.10343   -0.57053
        -0.50694   -0.10811   -2.27209
    site 6:
        -1.20605   -0.04913   -0.47159
        -0.21261   -1.10325   -0.57106
        -0.50782   -0.10913   -2.26852
    site 7:
        -1.82688    0.79035    0.33784
         0.35027   -1.64721   -0.09533
         0.42933   -0.47756   -1.15793
    site 8:
        -2.45886   -0.75477    0.21654
        -0.32168   -1.17068    0.10297
        -0.10993    0.00816   -1.18927
    site 9:
        -1.08964   -0.05805   -0.27788
         0.01890   -1.13636   -0.05057
        -0.03695   -0.49536   -2.24930
    site 10:
        -1.39765   -0.60845    0.40472
        -0.26682   -2.12495    0.25520
         0.27618    0.60201   -1.42211
    site 11:
        -2.64945    0.31278   -0.34445
        -0.41626   -1.04032   -0.18494
        -0.43770   -0.00696   -0.95723
    site 12:
        -1.82675   -0.60899    0.53588
        -0.15695   -1.23816    0.10257
         0.47603    0.34452   -1.52323
    site 13:
        -1.90507    0.50086   -0.56247
         0.05126   -1.10355    0.01849
        -0.51823    0.26355   -1.51788
    site 14:
        -1.06506    0.00782    0.00940
        -0.00064   -1.33819   -0.27066
         0.03094   -0.80269   -2.26853
    site 15:
        -1.06256    0.00715    0.01030
        -0.00114   -1.33865   -0.26864
         0.03101   -0.80207   -2.27098
    site 16:
        -1.82742   -0.60882    0.53679
        -0.15583   -1.23826    0.10281
         0.47737    0.34518   -1.52191
    site 17:
        -1.90402    0.49970   -0.56120
         0.05126   -1.10461    0.01916
        -0.51949    0.26475   -1.52020
    site 18:
         1.23781    0.01115   -0.06179
         0.03244    1.12472    0.00469
        -0.03056   -0.00298    1.40746
    site 19:
         1.13349    0.03017   -0.06047
         0.04688    1.24780   -0.05436
        -0.00281    0.01685    1.27983
    site 20:
         1.25598    0.02661   -0.02821
         0.01692    1.25932   -0.10569
         0.00205   -0.06234    1.50847
    site 21:
         1.29363   -0.09007    0.06849
         0.08342    1.34489    0.05923
         0.02543   -0.02561    1.07114
    site 22:
         1.13372    0.02995   -0.05995
         0.04593    1.24777   -0.05454
        -0.00185    0.01562    1.28071
    site 23:
         1.23841    0.01073   -0.06178
         0.03245    1.12498    0.00457
        -0.03019   -0.00332    1.40775
    site 24:
         1.20407    0.01303   -0.01696
         0.01573    1.20205    0.00290
        -0.05103   -0.03898    1.19268
    site 25:
         1.25509    0.02621   -0.02717
         0.01684    1.25911   -0.10712
         0.00167   -0.06171    1.50723
    site 26:
         1.20375    0.01307   -0.01789
         0.01667    1.20221    0.00315
        -0.05021   -0.03914    1.19418
    site 27:
         2.91468    0.18734    0.05336
         0.57575    1.73191   -0.23753
         0.05881   -0.28158    2.36164
    site 28:
         2.89281   -0.15671   -0.13292
         0.08774    1.83767    0.56887
         0.25103    0.60648    2.02274
    site 29:
         2.89107   -0.15514   -0.13287
         0.09029    1.83746    0.56821
         0.25140    0.60731    2.02294
    site 30:
         2.91991    0.18626    0.05342
         0.57302    1.72647   -0.23331
         0.05689   -0.27797    2.36239
    site 31:
         2.40096    0.03182    0.03623
         0.03937    1.37688    0.24664
         0.00365    0.27444    2.69643
    site 32:
         2.40063    0.03321    0.03717
         0.03828    1.37669    0.24720
         0.00336    0.27569    2.69690
    site 33:
         1.12500    0.18727    0.14091
        -0.02477    1.00625    0.10775
         0.05144    0.02856    1.16456
    site 34:
         1.21852    0.36717    0.38054
         0.25412    0.89952    0.24508
         0.21016    0.27318    0.75698
    site 35:
         1.12292    0.18749    0.13363
        -0.02389    1.00749    0.11304
         0.04998    0.03282    1.17256
  Z* charge neutrality: 3.164e-1 e pre-enforcement
  solved inside a basis spanned on kpoints, on 6×4×2 k-points, taken by the longest dipole's decay: ε∞ is read to err by 2.2e-2, Z* by 2.1e-1 e
```

Its mean ε∞ is 2.8276, and its Born charges differ from the first run's by at most 0.069 e. Our DFT code puts this run's own error in ε∞ at 0.022.

The mean of ε∞ is 2.96 ± 0.02. Worked out again, it changes by 0.020 with ε∞ raised by the program's estimate of its error. With the field's response in HSE06 instead it is 2.83, which the error bar leaves out.

The mean static permittivity is 8.36 ± 0.65. Worked out again, it changes by 0.421 with every frequency raised by 3.12%, as the tests moved the first frozen mode, with its noise added in quadrature; by 0.483 with the Born charges raised by the program's estimate of their error; by 0.020 with ε∞ raised by the program's estimate of its error. In quadrature those give 0.641. With the field's response in HSE06 instead it is 8.24, which the error bar leaves out.

The error bars are numerical, and rounded up. They leave out the functional's own error, which is usually the larger, and all effects of temperature.


```
Our DFT code, r²SCAN, ε∞ and the Born charges: 36 atoms (P1 at rest), 4×3×2 k-points, 500 eV, 68 s on one NVIDIA GB200 GPU
Our DFT code, HSE06, ε∞ and the Born charges: 36 atoms (P1 at rest), 3×2×1 k-points, 500 eV, 9.7 min on one NVIDIA GB200 GPU
```

### Limits

The static value is harmonic, at 0 K and fixed cell shape, and leaves out any conduction by ions or electrons.

## The vibrations under pressure: polymorph F2 of K3AgSe2O6

The state of this polymorph that was run is F2-1.

The modes are from r²SCAN+rVV10, in our DFT code. The log of the vibrations tells of the occupations.

Pressure shortens bonds and usually raises their frequencies, and a mode that falls instead may point to a coming distortion. The elastic constants and the atoms' shifts under strain, from strained cells, gave the cell and the atoms for a small pressure of each sign. Each of those cells then had its force constants calculated as the relaxed one had, by displacements of 0.015 Å in r²SCAN+rVV10, in our DFT code.

### The squeezed cell

Its vectors, as rows in Å, are:

```
 5.7675   0.0111  -0.0010
 0.6701   6.9949  -0.0015
 2.2103   0.2023  15.3057
```

It returned this stress in GPa, positive in tension:

```
-0.3931   0.0019  -0.0014
 0.0019  -0.3951  -0.0011
-0.0014  -0.0011  -0.3927
```

So its pressure is +0.3905 GPa from the relaxed cell's 0.0031, at a volume -1.20% from it. The largest force left on an atom is 2.8 meV/Å. Its displaced cells returned these forces in eV/Å, with the shifts in Å:

```
at rest
O1 -0.00104 0.00011 0.00068
O2 -0.00054 0.00019 0.00067
O3 0.00034 0.00038 -0.00003
O4 -0.00151 0.00108 0.00103
O5 -0.00276 -0.00029 0.00033
O6 0.00008 0.00031 0.00114
O7 -0.00024 -0.00033 -0.00129
O8 0.00130 -0.00109 -0.00069
O9 0.00272 0.00058 -0.00042
O10 -0.00008 -0.00061 -0.00014
O11 0.00024 -0.00013 -0.00043
O12 -0.00032 0.00027 -0.00113
O13 -0.00035 -0.00060 -0.00010
O14 0.00030 -0.00115 0.00053
O15 -0.00045 -0.00111 0.00039
O16 0.00040 0.00129 -0.00006
O17 0.00033 0.00060 0.00019
O18 -0.00044 0.00116 -0.00049
K1 -0.00002 -0.00012 -0.00069
K2 0.00016 -0.00059 0.00014
K3 -0.00033 -0.00021 -0.00041
K4 -0.00009 -0.00047 0.00005
K5 0.00004 0.00045 0.00013
K6 -0.00003 0.00020 0.00050
K7 -0.00008 -0.00013 0.00001
K8 0.00033 -0.00008 0.00008
K9 0.00022 -0.00010 -0.00011
Se1 0.00153 -0.00112 -0.00004
Se2 0.00170 0.00075 -0.00182
Se3 -0.00174 -0.00092 0.00204
Se4 -0.00035 0.00180 0.00022
Se5 0.00005 0.00162 -0.00029
Se6 0.00015 -0.00161 0.00015
Ag1 0.00125 -0.00047 0.00099
Ag2 0.00032 -0.00028 0.00013
Ag3 -0.00104 0.00063 -0.00127

O1 moved by 0.01500 0.00003 0.00000
O1 -0.12589 -0.11760 0.06630
O2 0.03768 0.02418 -0.00277
O3 -0.00499 -0.00039 -0.01059
O4 -0.00026 0.00132 0.00177
O5 -0.00142 0.00138 0.00165
O6 0.00037 0.00083 0.00105
O7 -0.00021 -0.00062 -0.00258
O8 0.00415 -0.00254 -0.00336
O9 0.00434 0.00087 0.00194
O10 -0.00037 -0.00038 -0.00072
O11 -0.00107 -0.00125 0.00079
O12 -0.00283 -0.00087 -0.00248
O13 -0.00001 -0.00054 -0.00061
O14 -0.00020 -0.00106 -0.00027
O15 -0.00048 -0.00144 -0.00062
O16 0.00043 0.00102 -0.00112
O17 0.00055 0.00078 -0.00048
O18 -0.00066 0.00127 -0.00113
K1 -0.00015 -0.00062 0.00005
K2 -0.00161 0.00045 -0.00235
K3 -0.00029 0.00037 0.00006
K4 0.00186 0.00260 -0.00233
K5 -0.00010 0.00035 0.00087
K6 0.00001 0.00019 0.00107
K7 -0.00013 -0.00014 0.00051
K8 0.00048 -0.00011 0.00077
K9 0.00020 -0.00009 0.00024
Se1 0.08891 0.09490 -0.05663
Se2 0.00145 -0.00121 -0.00240
Se3 -0.00431 0.00099 0.00415
Se4 0.00200 0.00083 0.00060
Se5 0.00023 0.00163 0.00081
Se6 0.00014 -0.00148 0.00137
Ag1 0.00262 -0.00409 -0.00356
Ag2 -0.00436 0.00023 -0.00385
Ag3 0.00398 0.00026 0.01382

O1 moved by -0.01500 -0.00003 0.00000
O1 0.12261 0.11285 -0.06168
O2 -0.03787 -0.02280 0.00367
O3 0.00557 0.00121 0.01058
O4 -0.00279 0.00083 0.00025
O5 -0.00404 -0.00193 -0.00099
O6 -0.00020 -0.00021 0.00122
O7 -0.00026 -0.00004 0.00001
O8 -0.00154 0.00037 0.00202
O9 0.00113 0.00031 -0.00275
O10 0.00022 -0.00086 0.00043
O11 0.00153 0.00103 -0.00171
O12 0.00227 0.00143 0.00026
O13 -0.00070 -0.00066 0.00041
O14 0.00082 -0.00124 0.00134
O15 -0.00041 -0.00076 0.00141
O16 0.00037 0.00157 0.00101
O17 0.00012 0.00043 0.00087
O18 -0.00021 0.00105 0.00017
K1 0.00011 0.00039 -0.00144
K2 0.00191 -0.00164 0.00268
K3 -0.00037 -0.00079 -0.00090
K4 -0.00246 -0.00375 0.00255
K5 0.00018 0.00055 -0.00061
K6 -0.00006 0.00020 -0.00007
K7 -0.00003 -0.00013 -0.00049
K8 0.00019 -0.00006 -0.00063
K9 0.00023 -0.00010 -0.00046
Se1 -0.08464 -0.09293 0.05364
Se2 0.00189 0.00271 -0.00119
Se3 0.00084 -0.00284 -0.00009
Se4 -0.00279 0.00278 -0.00017
Se5 -0.00014 0.00161 -0.00141
Se6 0.00017 -0.00174 -0.00109
Ag1 -0.00021 0.00314 0.00558
Ag2 0.00508 -0.00093 0.00402
Ag3 -0.00648 0.00094 -0.01645

O1 moved by 0.00143 0.01493 0.00000
O1 -0.13227 -0.23863 0.12774
O2 0.02628 -0.01700 0.00918
O3 -0.00244 -0.02424 -0.01756
O4 -0.00429 0.00431 0.00413
O5 -0.00098 0.00561 0.00354
O6 0.00128 0.00207 0.00157
O7 -0.00058 -0.00115 -0.00346
O8 0.00535 -0.00325 -0.00477
O9 0.00561 -0.00012 -0.00011
O10 0.00084 0.00044 -0.00196
O11 -0.00102 0.01879 -0.00826
O12 0.00393 0.00210 0.00094
O13 0.00035 -0.00030 -0.00180
O14 -0.00063 -0.00081 -0.00143
O15 -0.00045 -0.00191 -0.00205
O16 0.00046 0.00065 -0.00223
O17 0.00082 0.00097 -0.00121
O18 -0.00093 0.00142 -0.00185
K1 -0.00026 -0.00174 0.00161
K2 -0.00105 0.00172 -0.00039
K3 -0.00024 0.00148 0.00009
K4 0.00297 0.00095 -0.00226
K5 0.00016 -0.00001 0.00114
K6 -0.00003 0.00035 0.00179
K7 -0.00013 -0.00013 0.00120
K8 0.00039 -0.00032 0.00168
K9 0.00019 0.00000 0.00064
Se1 0.11078 0.25899 -0.11765
Se2 0.00098 -0.00592 -0.00216
Se3 -0.00249 0.00363 0.00493
Se4 -0.00733 -0.00192 0.00203
Se5 0.00026 0.00146 0.00253
Se6 0.00013 -0.00138 0.00268
Ag1 0.00203 -0.00168 0.00073
Ag2 -0.00422 -0.00252 -0.00402
Ag3 -0.00341 -0.00191 0.00499

O1 moved by -0.00143 -0.01493 0.00000
O1 0.12010 0.22734 -0.11499
O2 -0.02699 0.01696 -0.00760
O3 0.00298 0.02439 0.01728
O4 0.00128 -0.00216 -0.00209
O5 -0.00461 -0.00622 -0.00298
O6 -0.00112 -0.00146 0.00069
O7 0.00009 0.00047 0.00084
O8 -0.00272 0.00108 0.00336
O9 -0.00019 0.00132 -0.00078
O10 -0.00101 -0.00166 0.00172
O11 0.00161 -0.01932 0.00765
O12 -0.00458 -0.00158 -0.00320
O13 -0.00104 -0.00089 0.00158
O14 0.00122 -0.00148 0.00248
O15 -0.00044 -0.00031 0.00280
O16 0.00034 0.00191 0.00207
O17 -0.00014 0.00025 0.00157
O18 0.00006 0.00090 0.00085
K1 0.00021 0.00150 -0.00294
K2 0.00134 -0.00292 0.00064
K3 -0.00042 -0.00189 -0.00090
K4 -0.00335 -0.00202 0.00240
K5 -0.00008 0.00090 -0.00087
K6 -0.00002 0.00005 -0.00077
K7 -0.00002 -0.00013 -0.00115
K8 0.00028 0.00014 -0.00150
K9 0.00025 -0.00019 -0.00084
Se1 -0.09756 -0.24718 0.10666
Se2 0.00245 0.00742 -0.00146
Se3 -0.00097 -0.00540 -0.00081
Se4 0.00667 0.00555 -0.00166
Se5 -0.00016 0.00178 -0.00308
Se6 0.00018 -0.00183 -0.00235
Ag1 0.00056 -0.00018 0.00091
Ag2 0.00471 0.00204 0.00429
Ag3 0.00115 0.00285 -0.00782

O1 moved by 0.00214 0.00020 0.01484
O1 0.04074 0.09380 -0.17913
O2 -0.01298 0.00724 -0.01357
O3 -0.01725 -0.02881 0.03070
O4 -0.00103 0.00169 -0.00084
O5 0.00022 0.00184 0.00109
O6 0.00022 -0.00009 0.00181
O7 0.00074 0.00090 0.00302
O8 -0.00506 0.00030 0.00530
O9 -0.00098 -0.00103 0.00213
O10 -0.00036 0.00031 0.00107
O11 0.00134 -0.00813 -0.00520
O12 -0.00283 0.00147 -0.00289
O13 -0.00159 -0.00118 0.00329
O14 0.00170 -0.00164 0.00390
O15 -0.00051 0.00055 0.00514
O16 0.00024 0.00258 0.00438
O17 -0.00063 -0.00013 0.00302
O18 0.00057 0.00061 0.00228
K1 0.00029 0.00102 -0.00335
K2 -0.00176 -0.00113 -0.00248
K3 -0.00008 -0.00195 -0.00337
K4 -0.00149 -0.00070 0.00621
K5 -0.00002 0.00108 -0.00142
K6 0.00002 -0.00024 -0.00211
K7 0.00000 -0.00009 -0.00241
K8 0.00037 0.00057 -0.00297
K9 0.00024 -0.00014 -0.00199
Se1 -0.02460 -0.07050 0.09542
Se2 -0.00110 0.00110 -0.00023
Se3 -0.00287 -0.00788 -0.00323
Se4 0.00316 -0.00079 0.00060
Se5 -0.00002 0.00155 -0.00593
Se6 0.00017 -0.00221 -0.00508
Ag1 -0.00056 0.00206 0.00993
Ag2 0.00236 0.00132 0.00425
Ag3 0.02337 0.00665 0.05262

O1 moved by -0.00214 -0.00020 -0.01484
O1 -0.04691 -0.09648 0.17792
O2 0.01178 -0.00691 0.01497
O3 0.01873 0.03051 -0.03230
O4 -0.00200 0.00048 0.00290
O5 -0.00574 -0.00241 -0.00042
O6 -0.00004 0.00071 0.00052
O7 -0.00122 -0.00157 -0.00561
O8 0.00759 -0.00251 -0.00660
O9 0.00633 0.00211 -0.00291
O10 0.00019 -0.00150 -0.00134
O11 -0.00081 0.00784 0.00423
O12 0.00216 -0.00092 0.00060
O13 0.00089 -0.00001 -0.00349
O14 -0.00110 -0.00066 -0.00284
O15 -0.00038 -0.00276 -0.00436
O16 0.00056 0.00001 -0.00451
O17 0.00130 0.00133 -0.00264
O18 -0.00144 0.00171 -0.00325
K1 -0.00033 -0.00127 0.00197
K2 0.00210 -0.00004 0.00274
K3 -0.00058 0.00156 0.00254
K4 0.00136 -0.00023 -0.00609
K5 0.00010 -0.00018 0.00169
K6 -0.00008 0.00063 0.00311
K7 -0.00015 -0.00018 0.00243
K8 0.00030 -0.00074 0.00314
K9 0.00020 -0.00005 0.00176
Se1 0.02968 0.07094 -0.09605
Se2 0.00447 0.00038 -0.00343
Se3 -0.00064 0.00602 0.00728
Se4 -0.00385 0.00431 -0.00012
Se5 0.00011 0.00168 0.00535
Se6 0.00014 -0.00101 0.00537
Ag1 0.00310 -0.00318 -0.00786
Ag2 -0.00167 -0.00190 -0.00396
Ag3 -0.02408 -0.00572 -0.05075

O2 moved by 0.01500 0.00003 0.00000
O1 0.03616 0.02301 -0.01738
O2 -0.34592 0.02530 -0.08563
O3 0.01142 0.00981 0.03019
O4 -0.00323 0.00121 -0.00050
O5 0.00299 0.00345 -0.00061
O6 -0.00070 0.00107 -0.00154
O7 0.00035 -0.00114 0.00160
O8 0.00267 -0.00188 -0.00030
O9 0.00152 -0.00097 0.00011
O10 0.00054 -0.00047 -0.00036
O11 -0.00233 0.00441 -0.00261
O12 -0.00228 -0.00272 -0.00300
O13 -0.00120 -0.00064 0.00054
O14 0.00174 -0.00129 0.00185
O15 -0.00033 -0.00062 0.00204
O16 0.00030 0.00170 0.00159
O17 0.00002 0.00038 0.00109
O18 -0.00011 0.00101 0.00039
K1 0.00086 0.00178 -0.00306
K2 0.00010 -0.00159 -0.00121
K3 0.00018 -0.00208 -0.00218
K4 0.00036 -0.00584 0.00327
K5 0.00018 0.00019 -0.00069
K6 -0.00005 0.00009 -0.00020
K7 0.00000 -0.00008 -0.00081
K8 0.00021 0.00005 -0.00053
K9 0.00017 -0.00016 -0.00047
Se1 0.26870 -0.08276 0.04417
Se2 -0.00027 -0.00175 0.00065
Se3 -0.00086 0.00233 0.00041
Se4 -0.00419 0.00136 0.00049
Se5 -0.00046 0.00177 -0.00180
Se6 0.00017 -0.00184 -0.00163
Ag1 0.00190 -0.00472 0.00144
Ag2 0.03267 0.03221 0.03044
Ag3 -0.00125 -0.00055 0.00428

O2 moved by -0.01500 -0.00003 0.00000
O1 -0.03939 -0.02320 0.01913
O2 0.37366 -0.03201 0.09241
O3 -0.01113 -0.00908 -0.03112
O4 0.00016 0.00106 0.00259
O5 -0.00854 -0.00403 0.00126
O6 0.00086 -0.00045 0.00383
O7 -0.00084 0.00047 -0.00421
O8 -0.00010 -0.00030 -0.00105
O9 0.00389 0.00213 -0.00098
O10 -0.00070 -0.00077 0.00006
O11 0.00286 -0.00469 0.00175
O12 0.00168 0.00346 0.00093
O13 0.00050 -0.00055 -0.00075
O14 -0.00115 -0.00100 -0.00081
O15 -0.00057 -0.00160 -0.00128
O16 0.00050 0.00088 -0.00174
O17 0.00065 0.00083 -0.00071
O18 -0.00077 0.00131 -0.00137
K1 -0.00093 -0.00203 0.00168
K2 0.00033 0.00035 0.00132
K3 -0.00085 0.00169 0.00136
K4 -0.00054 0.00479 -0.00310
K5 -0.00010 0.00071 0.00097
K6 -0.00001 0.00030 0.00122
K7 -0.00016 -0.00018 0.00085
K8 0.00045 -0.00021 0.00070
K9 0.00026 -0.00002 0.00026
Se1 -0.29422 0.08661 -0.05041
Se2 0.00369 0.00322 -0.00431
Se3 -0.00261 -0.00419 0.00367
Se4 0.00339 0.00224 -0.00007
Se5 0.00057 0.00146 0.00124
Se6 0.00014 -0.00137 0.00195
Ag1 0.00056 0.00377 0.00054
Ag2 -0.03067 -0.03141 -0.02891
Ag3 -0.00087 0.00183 -0.00689

O2 moved by 0.00143 0.01493 0.00000
O1 0.02582 -0.01690 0.00299
O2 -0.00832 -0.11688 -0.03898
O3 0.01812 -0.01450 0.00366
O4 -0.00351 0.00901 0.00294
O5 -0.00234 0.00204 -0.00107
O6 -0.00070 0.00166 -0.00026
O7 -0.00020 -0.00101 -0.00098
O8 0.00175 -0.00233 -0.00191
O9 0.00199 -0.00024 -0.00080
O10 -0.00005 0.00023 0.00094
O11 -0.00123 0.00228 0.00073
O12 -0.00360 -0.00263 -0.00380
O13 -0.00023 -0.00067 0.00031
O14 0.00037 -0.00131 0.00125
O15 -0.00040 -0.00102 0.00071
O16 0.00037 0.00129 -0.00005
O17 0.00031 0.00059 0.00027
O18 -0.00039 0.00113 -0.00039
K1 0.00020 0.00035 -0.00042
K2 0.00027 0.00092 -0.00003
K3 -0.00046 -0.00092 -0.00087
K4 -0.00577 0.01149 -0.00583
K5 -0.00006 0.00005 0.00010
K6 -0.00001 0.00037 0.00032
K7 -0.00006 -0.00017 -0.00006
K8 0.00032 -0.00029 0.00010
K9 0.00020 -0.00022 -0.00006
Se1 -0.06844 0.07517 -0.00630
Se2 0.00533 -0.00410 -0.00185
Se3 -0.00186 0.00167 0.00273
Se4 0.00038 0.00091 -0.00047
Se5 -0.00016 0.00188 -0.00087
Se6 0.00013 -0.00151 0.00007
Ag1 -0.00034 -0.00361 0.00064
Ag2 0.04366 0.05714 0.04667
Ag3 -0.00105 0.00013 0.00055

O2 moved by -0.00143 -0.01493 0.00000
O1 -0.02820 0.01713 -0.00151
O2 0.00293 0.11758 0.03692
O3 -0.01727 0.01543 -0.00371
O4 0.00051 -0.00694 -0.00095
O5 -0.00315 -0.00261 0.00171
O6 0.00086 -0.00106 0.00252
O7 -0.00028 0.00034 -0.00159
O8 0.00084 0.00016 0.00055
O9 0.00344 0.00140 -0.00004
O10 -0.00011 -0.00145 -0.00119
O11 0.00169 -0.00253 -0.00160
O12 0.00307 0.00312 0.00159
O13 -0.00048 -0.00052 -0.00049
O14 0.00025 -0.00099 -0.00017
O15 -0.00049 -0.00119 0.00009
O16 0.00043 0.00130 -0.00006
O17 0.00036 0.00061 0.00012
O18 -0.00048 0.00118 -0.00058
K1 -0.00024 -0.00057 -0.00098
K2 0.00004 -0.00209 0.00034
K3 -0.00020 0.00048 0.00004
K4 0.00602 -0.01319 0.00642
K5 0.00014 0.00085 0.00016
K6 -0.00004 0.00002 0.00067
K7 -0.00010 -0.00009 0.00008
K8 0.00034 0.00012 0.00004
K9 0.00024 0.00002 -0.00017
Se1 0.07308 -0.07871 0.00661
Se2 -0.00197 0.00563 -0.00176
Se3 -0.00162 -0.00352 0.00132
Se4 -0.00111 0.00272 0.00092
Se5 0.00025 0.00136 0.00026
Se6 0.00018 -0.00171 0.00020
Ag1 0.00285 0.00268 0.00136
Ag2 -0.04071 -0.05607 -0.04407
Ag3 -0.00103 0.00112 -0.00309

O2 moved by 0.00214 0.00020 0.01484
O1 0.00159 0.01187 -0.01587
O2 -0.13950 -0.02755 -0.11431
O3 0.03901 -0.00694 0.01246
O4 -0.00116 0.00328 -0.00103
O5 -0.00251 0.00046 -0.00097
O6 -0.00098 -0.00047 -0.00029
O7 0.00086 -0.00061 0.00305
O8 0.00143 -0.00139 0.00033
O9 0.00278 -0.00008 0.00175
O10 -0.00017 0.00024 0.00083
O11 -0.00154 0.00278 -0.00230
O12 -0.00258 -0.00263 -0.00552
O13 -0.00094 -0.00109 0.00272
O14 0.00137 -0.00180 0.00405
O15 -0.00038 0.00017 0.00414
O16 0.00030 0.00230 0.00294
O17 -0.00032 0.00011 0.00222
O18 0.00026 0.00079 0.00152
K1 0.00012 0.00169 -0.00351
K2 -0.00303 0.00077 0.00756
K3 -0.00019 -0.00223 -0.00248
K4 0.00356 -0.00966 0.00699
K5 0.00004 0.00037 -0.00139
K6 0.00000 0.00003 -0.00138
K7 0.00003 -0.00011 -0.00180
K8 0.00029 0.00021 -0.00196
K9 0.00022 -0.00026 -0.00140
Se1 0.06379 -0.01647 0.06361
Se2 0.00179 0.00231 -0.00069
Se3 -0.00235 0.00014 -0.00037
Se4 -0.00176 -0.00002 -0.00012
Se5 -0.00044 0.00185 -0.00504
Se6 0.00015 -0.00196 -0.00351
Ag1 0.00150 -0.00206 0.00508
Ag2 0.04005 0.04651 0.04369
Ag3 -0.00126 -0.00053 0.00099

O2 moved by -0.00214 -0.00020 -0.01484
O1 -0.00340 -0.01153 0.01709
O2 0.13839 0.02603 0.11530
O3 -0.03968 0.00771 -0.01324
O4 -0.00188 -0.00109 0.00309
O5 -0.00297 -0.00102 0.00164
O6 0.00115 0.00110 0.00259
O7 -0.00133 -0.00006 -0.00563
O8 0.00118 -0.00081 -0.00171
O9 0.00266 0.00124 -0.00258
O10 0.00000 -0.00145 -0.00111
O11 0.00202 -0.00298 0.00138
O12 0.00200 0.00323 0.00323
O13 0.00023 -0.00011 -0.00291
O14 -0.00077 -0.00049 -0.00298
O15 -0.00051 -0.00238 -0.00335
O16 0.00050 0.00029 -0.00305
O17 0.00098 0.00110 -0.00183
O18 -0.00113 0.00153 -0.00249
K1 -0.00017 -0.00193 0.00213
K2 0.00364 -0.00210 -0.00769
K3 -0.00048 0.00183 0.00165
K4 -0.00364 0.00844 -0.00685
K5 0.00003 0.00053 0.00166
K6 -0.00005 0.00036 0.00238
K7 -0.00018 -0.00015 0.00182
K8 0.00038 -0.00037 0.00211
K9 0.00021 0.00008 0.00117
Se1 -0.06199 0.01425 -0.06313
Se2 0.00158 -0.00084 -0.00297
Se3 -0.00115 -0.00197 0.00444
Se4 0.00104 0.00359 0.00060
Se5 0.00054 0.00139 0.00445
Se6 0.00016 -0.00126 0.00379
Ag1 0.00100 0.00107 -0.00309
Ag2 -0.03749 -0.04497 -0.04244
Ag3 -0.00081 0.00177 -0.00349

O3 moved by 0.01500 0.00003 0.00000
O1 -0.00620 -0.00208 -0.01676
O2 0.01090 0.01694 0.03906
O3 -0.06432 -0.01709 -0.03586
O4 0.00074 -0.00217 0.00097
O5 -0.00148 0.00115 0.00066
O6 0.00146 0.00065 0.00127
O7 -0.00015 -0.00055 -0.00090
O8 0.00178 -0.00133 -0.00088
O9 0.00268 0.00035 -0.00038
O10 0.00007 -0.00063 -0.00014
O11 -0.00006 0.00084 -0.00068
O12 0.00031 0.00025 -0.00130
O13 0.00080 -0.00052 -0.00074
O14 0.00095 -0.00150 0.00239
O15 -0.00011 -0.00096 0.00065
O16 0.00047 0.00143 -0.00033
O17 0.00038 0.00061 0.00020
O18 -0.00047 0.00117 -0.00047
K1 0.00093 0.00140 -0.00274
K2 0.00589 0.00199 0.00287
K3 0.00073 -0.00069 -0.00090
K4 -0.00068 0.00004 -0.00005
K5 0.00007 0.00036 0.00004
K6 -0.00003 0.00021 0.00045
K7 -0.00001 -0.00015 -0.00006
K8 0.00031 -0.00010 0.00006
K9 0.00018 -0.00015 -0.00024
Se1 0.05178 0.00089 0.01367
Se2 -0.00110 0.00145 -0.00284
Se3 -0.00157 0.00001 0.00189
Se4 -0.00135 0.00207 0.00046
Se5 -0.00172 0.00158 -0.00090
Se6 0.00015 -0.00156 0.00026
Ag1 0.00212 -0.00078 0.00135
Ag2 -0.00198 -0.00303 0.00008
Ag3 -0.00139 -0.00009 -0.00013

O3 moved by -0.01500 -0.00003 0.00000
O1 0.00437 0.00244 0.01812
O2 -0.01163 -0.01640 -0.03672
O3 0.06595 0.01904 0.03805
O4 -0.00381 0.00436 0.00113
O5 -0.00399 -0.00172 0.00004
O6 -0.00126 0.00001 0.00104
O7 -0.00033 -0.00012 -0.00173
O8 0.00083 -0.00087 -0.00052
O9 0.00275 0.00081 -0.00048
O10 -0.00023 -0.00061 -0.00018
O11 0.00054 -0.00109 -0.00020
O12 -0.00093 0.00029 -0.00097
O13 -0.00150 -0.00066 0.00049
O14 -0.00035 -0.00079 -0.00138
O15 -0.00078 -0.00127 0.00008
O16 0.00033 0.00113 0.00017
O17 0.00030 0.00060 0.00016
O18 -0.00041 0.00115 -0.00054
K1 -0.00102 -0.00172 0.00147
K2 -0.00638 -0.00336 -0.00279
K3 -0.00140 0.00035 0.00011
K4 0.00050 -0.00099 0.00013
K5 0.00001 0.00054 0.00025
K6 -0.00002 0.00018 0.00058
K7 -0.00014 -0.00012 0.00011
K8 0.00036 -0.00007 0.00013
K9 0.00026 -0.00004 0.00004
Se1 -0.04940 -0.00430 -0.01689
Se2 0.00443 -0.00004 -0.00081
Se3 -0.00191 -0.00182 0.00223
Se4 0.00065 0.00155 0.00002
Se5 0.00181 0.00165 0.00038
Se6 0.00016 -0.00166 0.00008
Ag1 0.00038 -0.00022 0.00058
Ag2 0.00261 0.00246 0.00017
Ag3 -0.00069 0.00132 -0.00237

O3 moved by 0.00143 0.01493 0.00000
O1 -0.00238 -0.02440 -0.03041
O2 0.00987 -0.01414 -0.00436
O3 -0.02362 -0.10013 -0.12202
O4 -0.00418 0.00698 -0.00069
O5 -0.00224 0.00509 -0.00124
O6 0.00057 0.00142 0.00031
O7 0.00010 -0.00043 0.00020
O8 0.00163 -0.00094 -0.00055
O9 0.00307 0.00060 0.00039
O10 -0.00008 0.00065 0.00201
O11 0.00045 0.00100 0.00041
O12 -0.00010 0.00111 -0.00032
O13 -0.00110 -0.00210 0.00196
O14 0.00132 -0.00278 0.00302
O15 -0.00041 -0.00042 0.00261
O16 0.00061 0.00318 0.00125
O17 0.00005 0.00037 0.00115
O18 -0.00008 0.00096 0.00054
K1 0.00191 0.01018 -0.01326
K2 0.00350 0.00233 0.00176
K3 -0.00125 0.00323 0.00198
K4 -0.00013 -0.00042 0.00090
K5 0.00004 0.00031 -0.00078
K6 0.00002 0.00037 -0.00059
K7 -0.00004 -0.00012 -0.00101
K8 0.00034 -0.00021 -0.00098
K9 0.00038 -0.00062 -0.00068
Se1 0.01325 0.11851 0.16193
Se2 0.00243 -0.00291 -0.00120
Se3 -0.00211 -0.00057 0.00090
Se4 -0.00059 -0.00058 -0.00125
Se5 -0.00023 0.00216 -0.00252
Se6 0.00016 -0.00148 -0.00111
Ag1 0.00032 -0.00483 0.00343
Ag2 -0.00046 -0.00129 -0.00054
Ag3 -0.00097 -0.00005 -0.00125

O3 moved by -0.00143 -0.01493 0.00000
O1 0.00014 0.02451 0.03172
O2 -0.01113 0.01442 0.00546
O3 0.02441 0.10238 0.12073
O4 0.00119 -0.00485 0.00277
O5 -0.00336 -0.00571 0.00190
O6 -0.00040 -0.00083 0.00197
O7 -0.00059 -0.00024 -0.00283
O8 0.00098 -0.00125 -0.00084
O9 0.00237 0.00056 -0.00125
O10 -0.00009 -0.00187 -0.00230
O11 0.00004 -0.00125 -0.00128
O12 -0.00054 -0.00056 -0.00193
O13 0.00042 0.00092 -0.00217
O14 -0.00074 0.00051 -0.00198
O15 -0.00049 -0.00180 -0.00186
O16 0.00019 -0.00062 -0.00141
O17 0.00063 0.00084 -0.00079
O18 -0.00080 0.00136 -0.00153
K1 -0.00190 -0.01022 0.01137
K2 -0.00322 -0.00353 -0.00153
K3 0.00065 -0.00394 -0.00313
K4 -0.00006 -0.00055 -0.00081
K5 0.00004 0.00058 0.00106
K6 -0.00007 0.00003 0.00161
K7 -0.00012 -0.00015 0.00106
K8 0.00033 0.00004 0.00116
K9 0.00005 0.00043 0.00047
Se1 -0.01010 -0.12194 -0.15950
Se2 0.00102 0.00445 -0.00245
Se3 -0.00137 -0.00125 0.00321
Se4 -0.00010 0.00416 0.00168
Se5 0.00033 0.00108 0.00196
Se6 0.00015 -0.00174 0.00145
Ag1 0.00217 0.00395 -0.00152
Ag2 0.00115 0.00079 0.00081
Ag3 -0.00112 0.00130 -0.00126

O3 moved by 0.00214 0.00020 0.01484
O1 -0.01245 -0.01696 0.03167
O2 0.03193 0.00330 0.01474
O3 -0.04741 -0.12816 -0.51092
O4 0.00151 -0.00108 -0.00637
O5 -0.00249 -0.00066 -0.00817
O6 -0.00368 -0.00240 -0.00740
O7 0.00166 0.00021 0.00661
O8 -0.00138 0.00043 0.00359
O9 0.00253 0.00045 0.00334
O10 -0.00005 0.00156 0.00610
O11 -0.00036 -0.00175 0.00085
O12 -0.00045 0.00137 -0.00015
O13 -0.00337 -0.00125 0.00532
O14 0.00511 -0.00213 0.00841
O15 -0.00021 0.00163 0.00914
O16 0.00002 0.00292 0.00835
O17 -0.00150 -0.00070 0.00517
O18 0.00153 0.00013 0.00444
K1 -0.00147 -0.00829 0.01285
K2 0.00361 -0.00137 0.00910
K3 -0.00100 0.00144 0.00404
K4 0.00034 0.00213 0.00177
K5 0.00004 0.00051 -0.00369
K6 0.00008 0.00014 -0.00412
K7 0.00014 -0.00019 -0.00410
K8 0.00032 0.00023 -0.00496
K9 0.00016 -0.00060 -0.00203
Se1 0.03112 0.14697 0.43468
Se2 0.00110 0.00615 0.00918
Se3 -0.00268 -0.00382 -0.00502
Se4 -0.00006 -0.00104 -0.00478
Se5 -0.00146 0.00278 -0.00988
Se6 0.00018 -0.00234 -0.00918
Ag1 0.00135 0.00330 0.00931
Ag2 -0.00149 -0.00547 -0.00046
Ag3 -0.00114 0.00257 -0.00742

O3 moved by -0.00214 -0.00020 -0.01484
O1 0.00996 0.01693 -0.02904
O2 -0.03221 -0.00258 -0.01278
O3 0.04460 0.11462 0.47241
O4 -0.00453 0.00327 0.00842
O5 -0.00300 0.00007 0.00883
O6 0.00384 0.00299 0.00975
O7 -0.00213 -0.00088 -0.00917
O8 0.00395 -0.00261 -0.00494
O9 0.00290 0.00072 -0.00417
O10 -0.00012 -0.00276 -0.00635
O11 0.00086 0.00150 -0.00175
O12 -0.00020 -0.00080 -0.00211
O13 0.00267 0.00004 -0.00548
O14 -0.00451 -0.00018 -0.00737
O15 -0.00068 -0.00383 -0.00834
O16 0.00078 -0.00032 -0.00846
O17 0.00217 0.00191 -0.00477
O18 -0.00240 0.00218 -0.00540
K1 0.00162 0.00879 -0.01508
K2 -0.00334 0.00014 -0.00883
K3 0.00039 -0.00220 -0.00514
K4 -0.00050 -0.00305 -0.00162
K5 0.00004 0.00039 0.00395
K6 -0.00013 0.00025 0.00511
K7 -0.00029 -0.00007 0.00411
K8 0.00035 -0.00040 0.00509
K9 0.00028 0.00041 0.00179
Se1 -0.02511 -0.13520 -0.39703
Se2 0.00226 -0.00466 -0.01285
Se3 -0.00081 0.00196 0.00906
Se4 -0.00063 0.00457 0.00521
Se5 0.00156 0.00046 0.00924
Se6 0.00013 -0.00089 0.00945
Ag1 0.00113 -0.00430 -0.00721
Ag2 0.00214 0.00482 0.00069
Ag3 -0.00097 -0.00131 0.00480

O4 moved by 0.01500 0.00003 0.00000
O1 0.00021 -0.00279 0.00104
O2 -0.00221 -0.00165 0.00131
O3 0.00260 -0.00250 0.00272
O4 -0.18649 0.14878 0.06679
O5 0.04967 -0.01614 -0.00755
O6 -0.01178 0.00855 -0.00681
O7 -0.00052 -0.00040 -0.00247
O8 0.00156 -0.00134 -0.00108
O9 0.00247 0.00045 -0.00108
O10 0.00039 -0.00034 -0.00289
O11 0.00305 0.00364 -0.00722
O12 0.00105 0.00059 -0.00122
O13 -0.00068 -0.00111 -0.00069
O14 0.00071 -0.00171 -0.00003
O15 -0.00043 -0.00158 -0.00088
O16 0.00043 0.00128 -0.00130
O17 0.00059 0.00078 -0.00084
O18 -0.00071 0.00128 -0.00151
K1 -0.00043 0.00078 -0.00051
K2 0.00450 0.00677 -0.00313
K3 0.00081 -0.00183 0.00168
K4 0.00188 0.00079 0.00281
K5 0.00011 0.00049 0.00093
K6 -0.00006 0.00015 0.00140
K7 -0.00010 -0.00013 0.00053
K8 0.00032 -0.00005 0.00105
K9 0.00027 -0.00047 0.00101
Se1 0.00155 0.00059 -0.00271
Se2 0.12645 -0.14357 -0.03571
Se3 -0.00140 -0.00058 0.00298
Se4 -0.00281 -0.00141 0.00237
Se5 0.00003 0.00205 0.00147
Se6 0.00019 -0.00124 0.00199
Ag1 0.00932 0.00132 -0.01078
Ag2 0.00060 -0.00068 -0.00097
Ag3 -0.00112 0.00124 -0.00072

O4 moved by -0.01500 -0.00003 0.00000
O1 -0.00233 0.00304 0.00035
O2 0.00117 0.00204 0.00004
O3 -0.00194 0.00331 -0.00280
O4 0.18130 -0.13832 -0.06219
O5 -0.05393 0.01461 0.00753
O6 0.01182 -0.00775 0.00914
O7 0.00004 -0.00027 -0.00012
O8 0.00102 -0.00085 -0.00030
O9 0.00296 0.00071 0.00023
O10 -0.00057 -0.00089 0.00264
O11 -0.00260 -0.00393 0.00645
O12 -0.00171 -0.00004 -0.00106
O13 -0.00001 -0.00009 0.00050
O14 -0.00012 -0.00057 0.00110
O15 -0.00046 -0.00062 0.00168
O16 0.00037 0.00129 0.00116
O17 0.00008 0.00043 0.00123
O18 -0.00016 0.00104 0.00054
K1 0.00037 -0.00101 -0.00085
K2 -0.00419 -0.00781 0.00336
K3 -0.00160 0.00147 -0.00268
K4 -0.00211 -0.00172 -0.00271
K5 -0.00004 0.00041 -0.00066
K6 0.00001 0.00024 -0.00041
K7 -0.00006 -0.00013 -0.00050
K8 0.00035 -0.00012 -0.00090
K9 0.00017 0.00029 -0.00125
Se1 0.00150 -0.00286 0.00262
Se2 -0.12023 0.13755 0.02938
Se3 -0.00210 -0.00125 0.00109
Se4 0.00216 0.00502 -0.00194
Se5 0.00007 0.00118 -0.00207
Se6 0.00012 -0.00198 -0.00169
Ag1 -0.00839 -0.00257 0.01366
Ag2 0.00004 0.00012 0.00124
Ag3 -0.00095 0.00003 -0.00183

O4 moved by 0.00143 0.01493 0.00000
O1 -0.00070 0.00303 0.00127
O2 -0.00062 0.00802 0.00285
O3 -0.00269 0.00635 -0.00154
O4 0.11794 -0.27366 -0.07246
O5 -0.01420 -0.03244 0.00405
O6 0.00157 0.00277 0.02648
O7 0.00006 0.00002 0.00017
O8 0.00107 -0.00005 0.00091
O9 0.00281 0.00074 0.00036
O10 -0.00026 -0.00040 0.00113
O11 -0.00091 -0.00176 0.00050
O12 -0.00097 -0.00085 -0.00131
O13 0.00004 0.00123 -0.00199
O14 0.00033 0.00045 -0.00043
O15 -0.00041 -0.00034 0.00119
O16 0.00053 0.00127 0.00151
O17 0.00007 0.00041 0.00133
O18 -0.00017 0.00107 0.00067
K1 -0.00013 -0.00262 -0.00119
K2 0.00312 0.00467 -0.00111
K3 0.00096 0.00222 0.00225
K4 -0.00050 0.00142 -0.00050
K5 0.00006 0.00060 -0.00076
K6 -0.00001 0.00009 -0.00038
K7 -0.00004 0.00000 -0.00043
K8 0.00032 0.00007 -0.00094
K9 0.00043 0.00137 -0.00151
Se1 0.00366 -0.00702 0.00065
Se2 -0.12625 0.28274 0.04626
Se3 -0.00160 -0.00227 0.00063
Se4 0.00037 0.00213 -0.00105
Se5 -0.00048 -0.00115 -0.00044
Se6 0.00017 -0.00225 -0.00210
Ag1 0.01833 0.00449 -0.00337
Ag2 -0.00073 -0.00089 0.00148
Ag3 -0.00113 0.00054 -0.00218

O4 moved by -0.00143 -0.01493 0.00000
O1 -0.00140 -0.00283 0.00014
O2 -0.00042 -0.00756 -0.00144
O3 0.00340 -0.00554 0.00153
O4 -0.13402 0.28919 0.08158
O5 0.00883 0.03251 -0.00335
O6 -0.00136 -0.00223 -0.02464
O7 -0.00054 -0.00069 -0.00278
O8 0.00152 -0.00214 -0.00229
O9 0.00262 0.00042 -0.00122
O10 0.00010 -0.00082 -0.00144
O11 0.00142 0.00153 -0.00145
O12 0.00033 0.00142 -0.00096
O13 -0.00075 -0.00243 0.00178
O14 0.00028 -0.00275 0.00147
O15 -0.00048 -0.00188 -0.00043
O16 0.00027 0.00131 -0.00165
O17 0.00060 0.00080 -0.00096
O18 -0.00071 0.00125 -0.00166
K1 0.00006 0.00236 -0.00018
K2 -0.00235 -0.00506 0.00104
K3 -0.00163 -0.00258 -0.00311
K4 0.00033 -0.00232 0.00069
K5 0.00002 0.00030 0.00104
K6 -0.00004 0.00030 0.00140
K7 -0.00012 -0.00026 0.00047
K8 0.00035 -0.00024 0.00111
K9 0.00001 -0.00157 0.00129
Se1 -0.00064 0.00476 -0.00085
Se2 0.14214 -0.29635 -0.05619
Se3 -0.00189 0.00044 0.00346
Se4 -0.00108 0.00140 0.00153
Se5 0.00058 0.00440 -0.00011
Se6 0.00014 -0.00097 0.00241
Ag1 -0.01594 -0.00517 0.00537
Ag2 0.00139 0.00028 -0.00124
Ag3 -0.00095 0.00074 -0.00037

O4 moved by 0.00214 0.00020 0.01484
O1 -0.00011 0.00278 -0.00130
O2 -0.00232 0.00214 -0.00109
O3 0.00054 -0.00166 -0.00705
O4 0.03814 -0.06511 -0.09103
O5 -0.01543 0.00665 -0.00860
O6 -0.01893 0.03912 0.00531
O7 0.00053 0.00007 0.00239
O8 0.00094 0.00052 0.00208
O9 0.00282 0.00068 0.00136
O10 -0.00020 -0.00040 0.00379
O11 -0.00204 -0.00341 0.00500
O12 0.00026 -0.00096 -0.00016
O13 -0.00108 -0.00150 0.00178
O14 0.00082 -0.00146 0.00190
O15 -0.00060 0.00062 0.00395
O16 0.00037 0.00302 0.00333
O17 -0.00038 0.00004 0.00261
O18 0.00035 0.00073 0.00194
K1 -0.00094 -0.00119 -0.00004
K2 -0.00090 -0.00295 0.00607
K3 0.00245 -0.00025 0.00609
K4 0.00240 0.00222 0.00985
K5 0.00005 0.00054 -0.00200
K6 0.00003 0.00021 -0.00175
K7 -0.00002 -0.00002 -0.00191
K8 0.00031 0.00000 -0.00235
K9 0.00061 0.00006 -0.00259
Se1 0.00264 -0.00185 0.00690
Se2 -0.00516 0.02239 0.06617
Se3 -0.00165 -0.00265 -0.00135
Se4 0.00038 0.00440 -0.00323
Se5 0.00060 -0.00040 -0.00421
Se6 0.00015 -0.00194 -0.00399
Ag1 -0.00355 -0.00076 0.00410
Ag2 0.00024 0.00038 0.00024
Ag3 -0.00126 -0.00005 -0.00220

O4 moved by -0.00214 -0.00020 -0.01484
O1 -0.00196 -0.00251 0.00262
O2 0.00122 -0.00169 0.00241
O3 0.00013 0.00244 0.00693
O4 -0.04082 0.06673 0.09220
O5 0.00971 -0.00734 0.00948
O6 0.01940 -0.03951 -0.00352
O7 -0.00101 -0.00074 -0.00495
O8 0.00165 -0.00269 -0.00342
O9 0.00261 0.00048 -0.00220
O10 0.00004 -0.00083 -0.00405
O11 0.00249 0.00313 -0.00584
O12 -0.00088 0.00149 -0.00210
O13 0.00038 0.00032 -0.00197
O14 -0.00022 -0.00082 -0.00082
O15 -0.00029 -0.00283 -0.00315
O16 0.00043 -0.00044 -0.00343
O17 0.00105 0.00116 -0.00221
O18 -0.00122 0.00159 -0.00290
K1 0.00090 0.00094 -0.00136
K2 0.00120 0.00173 -0.00574
K3 -0.00345 0.00000 -0.00735
K4 -0.00234 -0.00287 -0.00893
K5 0.00002 0.00037 0.00226
K6 -0.00008 0.00018 0.00274
K7 -0.00014 -0.00024 0.00194
K8 0.00036 -0.00017 0.00249
K9 -0.00018 -0.00024 0.00236
Se1 0.00045 -0.00046 -0.00691
Se2 0.00814 -0.01977 -0.06900
Se3 -0.00182 0.00079 0.00540
Se4 -0.00109 -0.00079 0.00367
Se5 -0.00051 0.00364 0.00361
Se6 0.00016 -0.00128 0.00425
Ag1 0.00613 -0.00013 -0.00225
Ag2 0.00039 -0.00091 0.00006
Ag3 -0.00082 0.00130 -0.00033

O5 moved by 0.01500 0.00003 0.00000
O1 0.00025 0.00182 0.00350
O2 0.00523 0.00005 0.00008
O3 0.00159 0.00085 0.00004
O4 0.04958 -0.01547 -0.01857
O5 -0.31787 -0.12168 0.04566
O6 0.02488 0.01383 0.02038
O7 -0.00018 -0.00024 -0.00113
O8 0.00105 -0.00097 -0.00055
O9 0.00290 0.00074 -0.00017
O10 -0.00011 -0.00027 -0.00033
O11 0.00180 0.00264 -0.00442
O12 -0.00152 -0.00035 -0.00090
O13 0.00169 0.00056 -0.00041
O14 -0.00128 0.00003 0.00013
O15 -0.00056 -0.00063 0.00067
O16 0.00091 0.00060 -0.00127
O17 0.00069 0.00071 0.00019
O18 -0.00077 0.00129 -0.00035
K1 -0.00030 -0.00093 -0.00048
K2 0.00278 -0.00338 0.00030
K3 0.00836 0.00882 -0.00855
K4 0.00145 -0.00043 0.00119
K5 0.00003 0.00049 -0.00001
K6 -0.00002 0.00021 0.00023
K7 -0.00010 -0.00016 0.00016
K8 0.00033 -0.00007 -0.00024
K9 0.00095 0.00081 -0.00144
Se1 -0.00490 0.00086 0.00019
Se2 0.22736 0.11604 -0.05849
Se3 -0.00191 -0.00140 0.00188
Se4 -0.00041 0.00161 -0.00172
Se5 0.00064 -0.00014 -0.00126
Se6 0.00019 -0.00163 0.00049
Ag1 -0.00188 -0.00427 0.02639
Ag2 0.00028 -0.00083 0.00102
Ag3 -0.00110 0.00090 -0.00221

O5 moved by -0.01500 -0.00003 0.00000
O1 -0.00237 -0.00160 -0.00211
O2 -0.00632 0.00033 0.00128
O3 -0.00093 -0.00004 -0.00009
O4 -0.05403 0.01772 0.02134
O5 0.33482 0.13261 -0.05153
O6 -0.02556 -0.01394 -0.01850
O7 -0.00030 -0.00043 -0.00147
O8 0.00154 -0.00121 -0.00083
O9 0.00253 0.00043 -0.00068
O10 -0.00005 -0.00097 0.00004
O11 -0.00138 -0.00287 0.00352
O12 0.00088 0.00090 -0.00138
O13 -0.00236 -0.00175 0.00020
O14 0.00188 -0.00235 0.00095
O15 -0.00033 -0.00159 0.00010
O16 -0.00014 0.00197 0.00113
O17 -0.00001 0.00050 0.00019
O18 -0.00011 0.00103 -0.00064
K1 0.00030 0.00062 -0.00096
K2 -0.00251 0.00226 -0.00003
K3 -0.00851 -0.00877 0.00726
K4 -0.00165 -0.00049 -0.00107
K5 0.00005 0.00041 0.00029
K6 -0.00003 0.00018 0.00078
K7 -0.00005 -0.00011 -0.00012
K8 0.00034 -0.00009 0.00040
K9 -0.00055 -0.00100 0.00120
Se1 0.00798 -0.00309 -0.00031
Se2 -0.24520 -0.12619 0.06067
Se3 -0.00157 -0.00044 0.00221
Se4 -0.00029 0.00198 0.00218
Se5 -0.00057 0.00341 0.00068
Se6 0.00011 -0.00159 -0.00018
Ag1 0.00506 0.00354 -0.02340
Ag2 0.00037 0.00029 -0.00079
Ag3 -0.00098 0.00037 -0.00032

O5 moved by 0.00143 0.01493 0.00000
O1 0.00071 0.00601 0.00279
O2 0.00372 0.00214 0.00081
O3 0.00190 0.00570 -0.00063
O4 -0.01172 -0.03136 0.00872
O5 -0.15674 -0.12049 0.02541
O6 0.01352 -0.00197 0.01747
O7 -0.00029 -0.00019 -0.00149
O8 0.00114 -0.00091 -0.00056
O9 0.00288 0.00076 -0.00038
O10 -0.00031 -0.00054 -0.00027
O11 0.00065 -0.00063 -0.00244
O12 -0.00198 -0.00046 -0.00154
O13 -0.00003 0.00193 -0.00127
O14 0.00004 0.00185 -0.00098
O15 -0.00052 -0.00098 0.00006
O16 0.00061 -0.00001 -0.00014
O17 0.00038 0.00060 0.00021
O18 -0.00049 0.00120 -0.00041
K1 -0.00207 0.00320 0.00153
K2 0.00267 -0.00735 -0.00001
K3 0.00681 0.00638 -0.00536
K4 0.00094 -0.00067 -0.00110
K5 0.00002 0.00052 0.00014
K6 -0.00003 0.00015 0.00051
K7 -0.00012 -0.00018 0.00035
K8 0.00034 -0.00004 0.00005
K9 0.00084 0.00136 0.00037
Se1 -0.00315 -0.00245 0.00185
Se2 0.14269 0.13912 -0.05184
Se3 -0.00181 -0.00147 0.00217
Se4 0.00059 0.00205 -0.00094
Se5 0.00069 0.00017 0.00002
Se6 0.00021 -0.00182 -0.00026
Ag1 -0.00100 -0.00154 0.00762
Ag2 0.00001 -0.00081 0.00153
Ag3 -0.00108 0.00076 -0.00201

O5 moved by -0.00143 -0.01493 0.00000
O1 -0.00280 -0.00583 -0.00140
O2 -0.00481 -0.00177 0.00057
O3 -0.00119 -0.00491 0.00063
O4 0.00888 0.03381 -0.00676
O5 0.15781 0.12091 -0.02550
O6 -0.01365 0.00262 -0.01529
O7 -0.00020 -0.00047 -0.00111
O8 0.00145 -0.00128 -0.00082
O9 0.00254 0.00040 -0.00047
O10 0.00014 -0.00069 -0.00002
O11 -0.00019 0.00034 0.00154
O12 0.00135 0.00101 -0.00073
O13 -0.00067 -0.00310 0.00105
O14 0.00056 -0.00412 0.00202
O15 -0.00037 -0.00124 0.00071
O16 0.00018 0.00259 0.00001
O17 0.00029 0.00061 0.00017
O18 -0.00038 0.00112 -0.00057
K1 0.00214 -0.00362 -0.00308
K2 -0.00240 0.00630 0.00029
K3 -0.00708 -0.00660 0.00423
K4 -0.00111 -0.00025 0.00121
K5 0.00006 0.00038 0.00014
K6 -0.00003 0.00024 0.00050
K7 -0.00004 -0.00009 -0.00032
K8 0.00033 -0.00013 0.00011
K9 -0.00042 -0.00154 -0.00060
Se1 0.00623 0.00019 -0.00201
Se2 -0.14618 -0.13903 0.04990
Se3 -0.00168 -0.00036 0.00191
Se4 -0.00129 0.00151 0.00141
Se5 -0.00059 0.00307 -0.00058
Se6 0.00010 -0.00140 0.00056
Ag1 0.00341 0.00058 -0.00584
Ag2 0.00064 0.00026 -0.00132
Ag3 -0.00100 0.00050 -0.00053

O5 moved by 0.00214 0.00020 0.01484
O1 0.00048 0.00355 0.00164
O2 -0.00057 -0.00110 -0.00057
O3 0.00085 -0.00107 -0.00856
O4 -0.00170 0.00266 -0.00977
O5 -0.00506 0.00025 -0.11757
O6 0.03097 0.02368 -0.01951
O7 0.00067 -0.00005 0.00258
O8 0.00061 -0.00023 0.00119
O9 0.00299 0.00063 0.00159
O10 -0.00004 0.00025 0.00355
O11 0.00284 0.00039 0.00117
O12 0.00002 -0.00027 0.00099
O13 -0.00134 -0.00095 0.00108
O14 0.00113 -0.00216 0.00180
O15 -0.00049 -0.00024 0.00353
O16 -0.00054 0.00331 0.00517
O17 -0.00075 -0.00001 0.00333
O18 0.00068 0.00065 0.00238
K1 -0.00042 -0.00011 0.00377
K2 -0.00013 0.00128 0.00596
K3 -0.00576 -0.00330 0.00698
K4 0.00073 -0.00121 -0.00140
K5 0.00001 0.00043 -0.00215
K6 0.00003 0.00009 -0.00185
K7 0.00003 0.00012 -0.00191
K8 0.00036 0.00012 -0.00250
K9 -0.00125 0.00005 -0.00418
Se1 -0.00012 -0.00026 0.00839
Se2 -0.04513 -0.02966 0.07736
Se3 -0.00231 -0.00204 -0.00139
Se4 -0.00030 0.00349 -0.00535
Se5 -0.00015 0.00117 -0.00387
Se6 -0.00001 -0.00272 -0.00564
Ag1 0.02434 0.00269 0.05797
Ag2 0.00054 0.00017 -0.00097
Ag3 -0.00116 0.00040 -0.00327

O5 moved by -0.00214 -0.00020 -0.01484
O1 -0.00255 -0.00332 -0.00026
O2 -0.00046 0.00148 0.00191
O3 -0.00016 0.00184 0.00849
O4 -0.00118 -0.00058 0.01172
O5 -0.00442 -0.00200 0.11617
O6 -0.03144 -0.02343 0.02163
O7 -0.00115 -0.00062 -0.00519
O8 0.00198 -0.00196 -0.00258
O9 0.00244 0.00054 -0.00245
O10 -0.00013 -0.00148 -0.00386
O11 -0.00225 -0.00062 -0.00197
O12 -0.00068 0.00080 -0.00326
O13 0.00064 -0.00024 -0.00127
O14 -0.00053 -0.00011 -0.00073
O15 -0.00041 -0.00197 -0.00276
O16 0.00136 -0.00074 -0.00533
O17 0.00143 0.00122 -0.00297
O18 -0.00156 0.00167 -0.00337
K1 0.00044 -0.00027 -0.00525
K2 0.00045 -0.00249 -0.00571
K3 0.00522 0.00299 -0.00784
K4 -0.00089 0.00027 0.00153
K5 0.00006 0.00048 0.00243
K6 -0.00008 0.00030 0.00286
K7 -0.00018 -0.00038 0.00195
K8 0.00031 -0.00029 0.00266
K9 0.00172 -0.00023 0.00399
Se1 0.00315 -0.00199 -0.00843
Se2 0.05023 0.03212 -0.08205
Se3 -0.00118 0.00020 0.00548
Se4 -0.00037 0.00011 0.00578
Se5 0.00025 0.00206 0.00328
Se6 0.00032 -0.00049 0.00597
Ag1 -0.01952 -0.00300 -0.05256
Ag2 0.00011 -0.00073 0.00124
Ag3 -0.00092 0.00086 0.00074

O6 moved by 0.01500 0.00003 0.00000
O1 -0.00076 0.00128 0.00076
O2 -0.00130 -0.00051 -0.00027
O3 0.00170 0.00074 -0.00399
O4 -0.01325 0.00366 -0.01668
O5 0.02278 0.01120 0.02865
O6 -0.11200 -0.03909 -0.13709
O7 0.00019 -0.00025 0.00052
O8 0.00102 -0.00077 0.00012
O9 0.00278 0.00053 0.00048
O10 0.00000 -0.00028 0.00174
O11 0.00027 -0.00046 0.00054
O12 0.00026 0.00025 -0.00012
O13 -0.00140 0.00038 0.00133
O14 0.00085 -0.00066 -0.00041
O15 -0.00068 0.00010 0.00201
O16 0.00224 0.00173 0.00348
O17 -0.00037 0.00012 0.00143
O18 0.00044 0.00090 0.00115
K1 0.00305 0.00294 0.00250
K2 0.00232 -0.00240 0.00216
K3 -0.00260 0.00119 0.00157
K4 0.00009 -0.00082 -0.00057
K5 0.00005 0.00042 -0.00089
K6 0.00000 0.00017 -0.00059
K7 -0.00013 -0.00006 -0.00082
K8 0.00033 -0.00002 -0.00103
K9 0.00226 0.00089 -0.00169
Se1 0.00097 -0.00090 0.00395
Se2 0.09298 0.02168 0.12086
Se3 -0.00199 -0.00125 0.00045
Se4 -0.00060 0.00245 -0.00196
Se5 0.00260 -0.00006 -0.00190
Se6 0.00025 -0.00224 -0.00332
Ag1 -0.00168 -0.00123 -0.00049
Ag2 0.00049 -0.00013 0.00016
Ag3 -0.00109 0.00050 -0.00204

O6 moved by -0.01500 -0.00003 0.00000
O1 -0.00133 -0.00107 0.00062
O2 0.00026 0.00090 0.00164
O3 -0.00102 0.00002 0.00402
O4 0.01033 -0.00154 0.01856
O5 -0.02767 -0.01127 -0.02694
O6 0.11308 0.03870 0.13630
O7 -0.00068 -0.00043 -0.00315
O8 0.00158 -0.00142 -0.00151
O9 0.00265 0.00063 -0.00135
O10 -0.00018 -0.00095 -0.00205
O11 0.00023 0.00021 -0.00143
O12 -0.00093 0.00029 -0.00216
O13 0.00071 -0.00162 -0.00154
O14 -0.00027 -0.00166 0.00148
O15 -0.00022 -0.00234 -0.00126
O16 -0.00145 0.00086 -0.00367
O17 0.00106 0.00110 -0.00108
O18 -0.00133 0.00143 -0.00215
K1 -0.00376 -0.00344 -0.00406
K2 -0.00200 0.00123 -0.00192
K3 0.00186 -0.00153 -0.00243
K4 -0.00026 -0.00011 0.00070
K5 0.00003 0.00049 0.00118
K6 -0.00005 0.00022 0.00161
K7 -0.00003 -0.00020 0.00087
K8 0.00034 -0.00015 0.00121
K9 -0.00184 -0.00109 0.00146
Se1 0.00208 -0.00135 -0.00411
Se2 -0.09038 -0.01940 -0.12199
Se3 -0.00150 -0.00058 0.00365
Se4 -0.00008 0.00114 0.00242
Se5 -0.00252 0.00333 0.00134
Se6 0.00006 -0.00097 0.00368
Ag1 0.00411 0.00027 0.00242
Ag2 0.00016 -0.00043 0.00011
Ag3 -0.00099 0.00077 -0.00048

O6 moved by 0.00143 0.01493 0.00000
O1 -0.00050 0.00193 0.00019
O2 0.00015 0.00142 -0.00031
O3 0.00079 0.00151 -0.00314
O4 0.00542 0.00309 0.03811
O5 0.01359 -0.00294 0.02491
O6 -0.04912 -0.07476 -0.10313
O7 -0.00011 -0.00029 -0.00071
O8 0.00121 -0.00071 -0.00021
O9 0.00282 0.00071 -0.00008
O10 -0.00029 -0.00066 0.00060
O11 -0.00004 -0.00094 0.00094
O12 -0.00108 -0.00033 -0.00120
O13 0.00041 0.00389 0.00129
O14 -0.00015 0.00224 0.00235
O15 -0.00044 0.00129 0.00242
O16 0.00038 -0.00022 -0.00080
O17 0.00017 0.00034 0.00007
O18 -0.00020 0.00079 -0.00069
K1 0.00462 0.00419 -0.00020
K2 -0.00015 -0.00792 0.00250
K3 0.00047 -0.00246 0.00161
K4 -0.00037 -0.00065 -0.00083
K5 0.00001 0.00047 -0.00015
K6 0.00001 0.00046 -0.00006
K7 0.00004 -0.00065 -0.00030
K8 0.00031 -0.00032 -0.00030
K9 0.00048 0.00184 -0.00069
Se1 0.00027 -0.00152 0.00399
Se2 0.02272 0.07115 0.03995
Se3 -0.00174 -0.00144 0.00154
Se4 0.00054 0.00284 -0.00098
Se5 -0.00054 -0.00049 -0.00454
Se6 -0.00004 -0.00062 0.00017
Ag1 0.00125 -0.00164 -0.00203
Ag2 0.00024 -0.00003 0.00124
Ag3 -0.00108 0.00040 -0.00156

O6 moved by -0.00143 -0.01493 0.00000
O1 -0.00159 -0.00173 0.00118
O2 -0.00120 -0.00102 0.00169
O3 -0.00010 -0.00074 0.00317
O4 -0.00856 -0.00085 -0.03522
O5 -0.01886 0.00216 -0.02388
O6 0.04944 0.07653 0.10483
O7 -0.00037 -0.00038 -0.00192
O8 0.00139 -0.00148 -0.00118
O9 0.00262 0.00046 -0.00079
O10 0.00012 -0.00058 -0.00091
O11 0.00053 0.00068 -0.00182
O12 0.00041 0.00087 -0.00109
O13 -0.00113 -0.00511 -0.00154
O14 0.00078 -0.00456 -0.00132
O15 -0.00045 -0.00354 -0.00169
O16 0.00042 0.00280 0.00066
O17 0.00050 0.00087 0.00029
O18 -0.00068 0.00153 -0.00031
K1 -0.00479 -0.00447 -0.00124
K2 0.00046 0.00663 -0.00226
K3 -0.00118 0.00217 -0.00248
K4 0.00020 -0.00028 0.00095
K5 0.00006 0.00043 0.00044
K6 -0.00006 -0.00007 0.00108
K7 -0.00019 0.00038 0.00035
K8 0.00036 0.00015 0.00048
K9 -0.00004 -0.00202 0.00038
Se1 0.00279 -0.00076 -0.00416
Se2 -0.01949 -0.07060 -0.04399
Se3 -0.00174 -0.00039 0.00257
Se4 -0.00122 0.00075 0.00146
Se5 0.00063 0.00374 0.00401
Se6 0.00035 -0.00260 0.00016
Ag1 0.00126 0.00069 0.00402
Ag2 0.00040 -0.00053 -0.00097
Ag3 -0.00100 0.00086 -0.00096

O6 moved by 0.00214 0.00020 0.01484
O1 -0.00108 0.00076 0.00132
O2 -0.00331 -0.00103 -0.00055
O3 0.00065 -0.00038 -0.00929
O4 -0.01119 0.02796 0.00429
O5 0.02042 0.01581 -0.01920
O6 -0.15917 -0.10199 -0.43298
O7 0.00165 0.00011 0.00664
O8 0.00009 0.00054 0.00326
O9 0.00289 0.00037 0.00357
O10 0.00034 0.00091 0.00797
O11 -0.00106 -0.00219 0.00425
O12 0.00266 0.00028 0.00296
O13 0.00115 0.00285 -0.00225
O14 -0.00133 0.00329 -0.00183
O15 -0.00083 0.00276 0.00621
O16 0.00223 0.00279 0.00668
O17 -0.00068 -0.00032 0.00565
O18 0.00073 0.00077 0.00546
K1 0.00286 -0.00052 0.00792
K2 0.00021 -0.00438 0.01055
K3 -0.00341 0.00163 0.00997
K4 -0.00057 -0.00136 -0.00390
K5 0.00008 0.00034 -0.00436
K6 0.00009 0.00003 -0.00447
K7 -0.00002 0.00044 -0.00299
K8 0.00030 0.00031 -0.00532
K9 0.00080 0.00032 0.00153
Se1 0.00364 0.00149 0.00620
Se2 0.14250 0.05918 0.42797
Se3 -0.00257 -0.00264 -0.00504
Se4 -0.00165 0.00361 -0.00793
Se5 0.00120 -0.00718 -0.00228
Se6 0.00034 -0.00379 -0.00974
Ag1 0.00320 -0.00091 -0.00298
Ag2 0.00009 -0.00002 -0.00261
Ag3 -0.00123 0.00019 -0.00467

O6 moved by -0.00214 -0.00020 -0.01484
O1 -0.00100 -0.00053 0.00001
O2 0.00221 0.00140 0.00183
O3 0.00003 0.00116 0.00908
O4 0.00786 -0.02516 -0.00209
O5 -0.02556 -0.01619 0.01936
O6 0.14480 0.09235 0.40183
O7 -0.00212 -0.00077 -0.00920
O8 0.00250 -0.00272 -0.00462
O9 0.00254 0.00079 -0.00442
O10 -0.00050 -0.00214 -0.00822
O11 0.00153 0.00193 -0.00512
O12 -0.00327 0.00027 -0.00520
O13 -0.00187 -0.00406 0.00211
O14 0.00197 -0.00557 0.00299
O15 -0.00006 -0.00500 -0.00542
O16 -0.00147 -0.00020 -0.00680
O17 0.00134 0.00152 -0.00526
O18 -0.00159 0.00154 -0.00643
K1 -0.00299 0.00021 -0.00937
K2 0.00011 0.00306 -0.01019
K3 0.00270 -0.00198 -0.01082
K4 0.00039 0.00039 0.00398
K5 0.00000 0.00056 0.00462
K6 -0.00014 0.00036 0.00546
K7 -0.00013 -0.00072 0.00300
K8 0.00037 -0.00048 0.00547
K9 -0.00025 -0.00026 -0.00218
Se1 -0.00059 -0.00369 -0.00610
Se2 -0.12466 -0.04847 -0.39723
Se3 -0.00092 0.00081 0.00909
Se4 0.00093 -0.00001 0.00835
Se5 -0.00115 0.01050 0.00157
Se6 -0.00003 0.00058 0.01002
Ag1 -0.00066 -0.00002 0.00495
Ag2 0.00058 -0.00048 0.00279
Ag3 -0.00085 0.00107 0.00213

O7 moved by 0.01500 0.00003 0.00000
O1 -0.00102 -0.00023 0.00168
O2 0.00007 0.00018 0.00170
O3 0.00044 0.00072 0.00188
O4 -0.00180 0.00142 0.00185
O5 -0.00270 -0.00034 0.00125
O6 0.00052 0.00040 0.00300
O7 -0.11336 -0.03880 -0.13657
O8 -0.01056 0.00153 -0.01823
O9 0.02764 0.01160 0.02682
O10 0.00129 -0.00024 -0.00419
O11 0.00053 0.00105 -0.00038
O12 -0.00112 -0.00043 -0.00210
O13 -0.00107 -0.00109 0.00117
O14 0.00119 -0.00142 0.00220
O15 0.00140 -0.00067 0.00400
O16 0.00017 0.00252 0.00159
O17 -0.00073 0.00162 0.00163
O18 0.00015 0.00168 -0.00144
K1 0.00000 -0.00014 -0.00180
K2 0.00017 -0.00063 -0.00090
K3 -0.00034 -0.00014 -0.00154
K4 0.00008 -0.00082 -0.00060
K5 0.00219 -0.00138 0.00219
K6 0.00374 0.00352 0.00388
K7 0.00198 0.00086 -0.00155
K8 -0.00185 0.00124 0.00209
K9 0.00017 -0.00003 -0.00097
Se1 0.00127 -0.00046 -0.00224
Se2 0.00145 0.00041 -0.00343
Se3 0.09041 0.01925 0.12235
Se4 -0.00090 0.00203 0.00429
Se5 0.00014 0.00098 -0.00383
Se6 0.00272 -0.00332 -0.00149
Ag1 0.00120 -0.00061 0.00021
Ag2 0.00049 -0.00013 0.00016
Ag3 -0.00391 -0.00011 -0.00270

O7 moved by -0.01500 -0.00003 0.00000
O1 -0.00107 0.00044 -0.00030
O2 -0.00112 0.00021 -0.00034
O3 0.00026 0.00005 -0.00191
O4 -0.00124 0.00076 0.00022
O5 -0.00282 -0.00024 -0.00058
O6 -0.00034 0.00022 -0.00068
O7 0.11196 0.03913 0.13706
O8 0.01305 -0.00367 0.01704
O9 -0.02283 -0.01095 -0.02873
O10 -0.00144 -0.00098 0.00383
O11 -0.00004 -0.00131 -0.00051
O12 0.00044 0.00098 -0.00020
O13 0.00036 -0.00011 -0.00134
O14 -0.00057 -0.00088 -0.00110
O15 -0.00229 -0.00154 -0.00315
O16 0.00063 0.00008 -0.00168
O17 0.00138 -0.00037 -0.00124
O18 -0.00099 0.00067 0.00046
K1 -0.00005 -0.00010 0.00040
K2 0.00015 -0.00056 0.00117
K3 -0.00033 -0.00027 0.00070
K4 -0.00026 -0.00012 0.00068
K5 -0.00212 0.00226 -0.00189
K6 -0.00313 -0.00287 -0.00270
K7 -0.00212 -0.00111 0.00159
K8 0.00260 -0.00147 -0.00191
K9 0.00027 -0.00017 0.00073
Se1 0.00178 -0.00178 0.00213
Se2 0.00194 0.00108 -0.00023
Se3 -0.09312 -0.02187 -0.12079
Se4 0.00022 0.00157 -0.00377
Se5 -0.00005 0.00225 0.00318
Se6 -0.00239 0.00007 0.00176
Ag1 0.00129 -0.00034 0.00177
Ag2 0.00016 -0.00042 0.00011
Ag3 0.00189 0.00138 0.00021

O7 moved by 0.00143 0.01493 0.00000
O1 -0.00133 -0.00070 0.00208
O2 -0.00127 -0.00041 0.00063
O3 0.00014 0.00034 0.00075
O4 -0.00161 0.00148 0.00152
O5 -0.00266 -0.00016 0.00069
O6 0.00022 0.00035 0.00177
O7 -0.04968 -0.07661 -0.10505
O8 0.00835 0.00084 0.03553
O9 0.01884 -0.00184 0.02380
O10 0.00037 0.00051 -0.00333
O11 0.00079 0.00170 -0.00093
O12 0.00034 0.00148 -0.00215
O13 -0.00052 -0.00087 -0.00019
O14 0.00055 -0.00152 0.00036
O15 -0.00046 -0.00262 -0.00033
O16 0.00040 0.00372 0.00202
O17 0.00111 0.00512 0.00163
O18 -0.00091 0.00457 0.00136
K1 0.00001 0.00015 -0.00127
K2 0.00013 -0.00057 -0.00016
K3 -0.00036 -0.00044 -0.00082
K4 -0.00038 -0.00066 -0.00085
K5 -0.00027 -0.00678 0.00254
K6 0.00475 0.00454 0.00106
K7 0.00018 0.00179 -0.00047
K8 0.00118 -0.00244 0.00214
K9 0.00033 -0.00061 -0.00045
Se1 0.00240 -0.00006 -0.00128
Se2 0.00169 0.00022 -0.00235
Se3 0.01946 0.07046 0.04427
Se4 -0.00161 0.00144 0.00434
Se5 -0.00015 0.00261 -0.00031
Se6 -0.00042 -0.00373 -0.00416
Ag1 0.00120 -0.00071 0.00068
Ag2 0.00025 -0.00003 0.00123
Ag3 -0.00105 -0.00055 -0.00429

O7 moved by -0.00143 -0.01493 0.00000
O1 -0.00076 0.00092 -0.00070
O2 0.00022 0.00080 0.00074
O3 0.00055 0.00043 -0.00077
O4 -0.00143 0.00070 0.00055
O5 -0.00286 -0.00042 -0.00002
O6 -0.00004 0.00026 0.00056
O7 0.04905 0.07477 0.10306
O8 -0.00565 -0.00309 -0.03774
O9 -0.01367 0.00320 -0.02503
O10 -0.00053 -0.00175 0.00297
O11 -0.00030 -0.00195 0.00006
O12 -0.00101 -0.00096 -0.00015
O13 -0.00019 -0.00033 0.00002
O14 0.00006 -0.00078 0.00073
O15 -0.00043 0.00041 0.00113
O16 0.00039 -0.00110 -0.00209
O17 -0.00043 -0.00389 -0.00120
O18 0.00002 -0.00222 -0.00230
K1 -0.00006 -0.00039 -0.00013
K2 0.00018 -0.00062 0.00042
K3 -0.00031 0.00003 -0.00003
K4 0.00020 -0.00029 0.00093
K5 0.00034 0.00778 -0.00223
K6 -0.00469 -0.00412 0.00001
K7 -0.00034 -0.00207 0.00058
K8 -0.00046 0.00216 -0.00194
K9 0.00010 0.00042 0.00020
Se1 0.00064 -0.00217 0.00116
Se2 0.00170 0.00127 -0.00132
Se3 -0.02279 -0.07135 -0.03980
Se4 0.00092 0.00218 -0.00382
Se5 0.00024 0.00064 -0.00031
Se6 0.00073 0.00050 0.00439
Ag1 0.00129 -0.00025 0.00129
Ag2 0.00040 -0.00052 -0.00097
Ag3 -0.00104 0.00180 0.00175

O7 moved by 0.00214 0.00020 0.01484
O1 -0.00232 -0.00196 0.00537
O2 0.00239 0.00021 0.00473
O3 0.00076 0.00190 0.00804
O4 -0.00272 0.00271 0.00496
O5 -0.00258 -0.00050 0.00431
O6 0.00196 0.00075 0.00905
O7 -0.14509 -0.09245 -0.40197
O8 -0.00808 0.02515 0.00244
O9 0.02548 0.01650 -0.01947
O10 0.00023 -0.00139 -0.00924
O11 0.00021 0.00050 0.00023
O12 -0.00305 -0.00092 -0.00228
O13 -0.00136 -0.00151 0.00535
O14 0.00146 -0.00153 0.00648
O15 0.00143 0.00038 0.00713
O16 0.00001 0.00519 0.00575
O17 0.00185 0.00407 -0.00202
O18 -0.00210 0.00558 -0.00294
K1 0.00009 -0.00029 -0.00565
K2 0.00020 -0.00070 -0.00434
K3 -0.00037 0.00019 -0.00580
K4 -0.00056 -0.00133 -0.00388
K5 0.00009 -0.00320 0.01046
K6 0.00295 -0.00013 0.00917
K7 0.00039 0.00005 0.00207
K8 -0.00270 0.00170 0.01048
K9 0.00027 0.00049 -0.00310
Se1 0.00025 0.00070 -0.00816
Se2 0.00088 -0.00098 -0.00887
Se3 0.12474 0.04834 0.39746
Se4 0.00176 0.00437 0.00628
Se5 0.00023 -0.00057 -0.01016
Se6 0.00135 -0.01049 -0.00171
Ag1 0.00106 -0.00091 -0.00241
Ag2 0.00006 -0.00008 -0.00252
Ag3 0.00087 0.00017 -0.00523

O7 moved by -0.00214 -0.00020 -0.01484
O1 0.00025 0.00218 -0.00401
O2 -0.00350 0.00017 -0.00341
O3 -0.00008 -0.00114 -0.00813
O4 -0.00031 -0.00054 -0.00291
O5 -0.00294 -0.00008 -0.00367
O6 -0.00180 -0.00013 -0.00679
O7 0.15915 0.10204 0.43281
O8 0.01097 -0.02796 -0.00396
O9 -0.02044 -0.01554 0.01911
O10 -0.00039 0.00015 0.00912
O11 0.00027 -0.00078 -0.00107
O12 0.00243 0.00149 0.00008
O13 0.00067 0.00032 -0.00555
O14 -0.00086 -0.00076 -0.00541
O15 -0.00228 -0.00261 -0.00635
O16 0.00078 -0.00258 -0.00588
O17 -0.00116 -0.00284 0.00234
O18 0.00120 -0.00327 0.00188
K1 -0.00014 0.00005 0.00428
K2 0.00011 -0.00049 0.00463
K3 -0.00029 -0.00060 0.00498
K4 0.00039 0.00042 0.00401
K5 -0.00002 0.00424 -0.01026
K6 -0.00292 0.00060 -0.00810
K7 -0.00067 -0.00055 -0.00161
K8 0.00341 -0.00192 -0.01030
K9 0.00016 -0.00067 0.00289
Se1 0.00283 -0.00294 0.00809
Se2 0.00252 0.00247 0.00526
Se3 -0.14269 -0.05939 -0.42775
Se4 -0.00244 -0.00082 -0.00602
Se5 -0.00014 0.00381 0.00959
Se6 -0.00101 0.00718 0.00213
Ag1 0.00143 -0.00004 0.00439
Ag2 0.00055 -0.00053 0.00288
Ag3 -0.00300 0.00107 0.00270

O8 moved by 0.01500 0.00003 0.00000
O1 0.00181 0.00390 -0.00622
O2 0.00085 0.00051 0.00060
O3 0.00082 0.00066 -0.00281
O4 -0.00124 0.00084 0.00064
O5 -0.00301 -0.00042 -0.00033
O6 -0.00020 0.00024 -0.00004
O7 -0.01199 0.00773 -0.00929
O8 -0.18174 0.13840 0.06268
O9 0.05389 -0.01427 -0.00766
O10 0.00219 -0.00355 0.00263
O11 0.00152 -0.00303 -0.00010
O12 -0.00203 -0.00158 -0.00051
O13 -0.00009 -0.00042 -0.00114
O14 0.00003 -0.00103 -0.00049
O15 -0.00042 -0.00111 -0.00083
O16 0.00042 0.00081 -0.00135
O17 -0.00001 0.00009 -0.00041
O18 -0.00001 0.00058 -0.00105
K1 -0.00006 -0.00017 0.00022
K2 0.00023 -0.00055 0.00094
K3 -0.00035 -0.00017 0.00056
K4 0.00194 0.00078 0.00282
K5 0.00438 0.00766 -0.00309
K6 -0.00042 0.00109 0.00066
K7 -0.00003 -0.00051 0.00115
K8 0.00159 -0.00176 0.00233
K9 0.00020 -0.00010 0.00041
Se1 -0.00096 -0.00437 0.00212
Se2 0.00205 0.00109 -0.00087
Se3 0.12036 -0.13783 -0.02926
Se4 -0.00031 0.00352 -0.00243
Se5 0.00008 0.00199 0.00155
Se6 0.00013 -0.00116 0.00193
Ag1 0.00116 0.00013 0.00155
Ag2 0.00061 -0.00067 -0.00097
Ag3 0.00865 0.00268 -0.01394

O8 moved by -0.01500 -0.00003 0.00000
O1 -0.00385 -0.00366 0.00748
O2 -0.00191 -0.00013 0.00075
O3 -0.00013 0.00010 0.00272
O4 -0.00178 0.00133 0.00142
O5 -0.00252 -0.00016 0.00098
O6 0.00036 0.00037 0.00232
O7 0.01164 -0.00859 0.00667
O8 0.18650 -0.14889 -0.06661
O9 -0.04973 0.01639 0.00748
O10 -0.00234 0.00228 -0.00288
O11 -0.00100 0.00273 -0.00081
O12 0.00135 0.00212 -0.00177
O13 -0.00061 -0.00077 0.00094
O14 0.00058 -0.00126 0.00156
O15 -0.00047 -0.00110 0.00163
O16 0.00038 0.00177 0.00121
O17 0.00066 0.00111 0.00079
O18 -0.00085 0.00172 0.00008
K1 0.00001 -0.00007 -0.00159
K2 0.00009 -0.00063 -0.00065
K3 -0.00031 -0.00024 -0.00138
K4 -0.00206 -0.00172 -0.00271
K5 -0.00431 -0.00691 0.00341
K6 0.00038 -0.00071 0.00032
K7 -0.00013 0.00024 -0.00111
K8 -0.00080 0.00154 -0.00201
K9 0.00024 -0.00009 -0.00063
Se1 0.00399 0.00211 -0.00220
Se2 0.00135 0.00041 -0.00276
Se3 -0.12669 0.14352 0.03604
Se4 -0.00037 0.00009 0.00288
Se5 0.00001 0.00125 -0.00213
Se6 0.00017 -0.00204 -0.00161
Ag1 0.00133 -0.00108 0.00045
Ag2 0.00005 0.00011 0.00124
Ag3 -0.00917 -0.00113 0.01051

O8 moved by 0.00143 0.01493 0.00000
O1 -0.00223 -0.00157 0.00172
O2 -0.00120 -0.00095 0.00050
O3 0.00016 0.00058 0.00129
O4 -0.00174 0.00214 0.00263
O5 -0.00267 -0.00013 0.00112
O6 0.00038 0.00066 0.00263
O7 0.00121 0.00220 0.02448
O8 0.13387 -0.28891 -0.08135
O9 -0.00886 -0.03224 0.00324
O10 -0.00314 0.00531 -0.00170
O11 0.00060 0.00279 0.00010
O12 -0.00046 0.00804 0.00098
O13 -0.00061 -0.00079 0.00105
O14 0.00058 -0.00123 0.00170
O15 -0.00031 -0.00112 0.00198
O16 0.00043 0.00207 0.00077
O17 0.00073 0.00243 -0.00168
O18 -0.00042 0.00276 -0.00142
K1 0.00000 -0.00022 -0.00159
K2 0.00018 -0.00044 -0.00076
K3 -0.00035 -0.00005 -0.00145
K4 -0.00051 0.00138 -0.00059
K5 0.00255 0.00490 -0.00075
K6 -0.00011 -0.00228 0.00000
K7 0.00013 0.00134 -0.00139
K8 0.00164 0.00229 0.00278
K9 0.00026 0.00003 -0.00057
Se1 0.00227 -0.00071 -0.00136
Se2 0.00184 -0.00061 -0.00324
Se3 -0.14224 0.29598 0.05649
Se4 0.00183 -0.00407 0.00103
Se5 0.00006 0.00098 -0.00256
Se6 -0.00038 -0.00439 -0.00004
Ag1 0.00116 -0.00059 0.00009
Ag2 -0.00074 -0.00085 0.00150
Ag3 0.01613 0.00529 -0.00563

O8 moved by -0.00143 -0.01493 0.00000
O1 0.00011 0.00175 -0.00027
O2 0.00011 0.00132 0.00085
O3 0.00052 0.00017 -0.00131
O4 -0.00129 0.00004 -0.00056
O5 -0.00286 -0.00045 -0.00046
O6 -0.00021 -0.00005 -0.00032
O7 -0.00172 -0.00280 -0.02662
O8 -0.11823 0.27338 0.07291
O9 0.01414 0.03275 -0.00413
O10 0.00295 -0.00659 0.00137
O11 -0.00010 -0.00304 -0.00102
O12 -0.00023 -0.00756 -0.00332
O13 -0.00009 -0.00040 -0.00124
O14 0.00003 -0.00106 -0.00063
O15 -0.00058 -0.00109 -0.00118
O16 0.00037 0.00053 -0.00087
O17 -0.00006 -0.00122 0.00208
O18 -0.00046 -0.00043 0.00047
K1 -0.00004 -0.00002 0.00019
K2 0.00014 -0.00075 0.00103
K3 -0.00032 -0.00036 0.00061
K4 0.00032 -0.00235 0.00061
K5 -0.00292 -0.00480 0.00137
K6 0.00008 0.00270 0.00100
K7 -0.00029 -0.00160 0.00142
K8 -0.00096 -0.00250 -0.00259
K9 0.00018 -0.00023 0.00033
Se1 0.00082 -0.00148 0.00124
Se2 0.00155 0.00210 -0.00041
Se3 0.12626 -0.28274 -0.04613
Se4 -0.00248 0.00767 -0.00047
Se5 0.00003 0.00226 0.00196
Se6 0.00068 0.00116 0.00030
Ag1 0.00133 -0.00038 0.00190
Ag2 0.00137 0.00034 -0.00120
Ag3 -0.01811 -0.00429 0.00308

O8 moved by 0.00214 0.00020 0.01484
O1 -0.00329 -0.00315 0.00609
O2 0.00001 -0.00102 0.00164
O3 0.00023 0.00059 0.00388
O4 -0.00187 0.00268 0.00376
O5 -0.00266 -0.00019 0.00210
O6 0.00085 0.00071 0.00480
O7 -0.01958 0.03946 0.00338
O8 0.04073 -0.06685 -0.09191
O9 -0.00978 0.00763 -0.00956
O10 0.00013 -0.00267 -0.00709
O11 0.00117 0.00247 -0.00238
O12 -0.00209 0.00217 -0.00287
O13 -0.00106 -0.00116 0.00230
O14 0.00108 -0.00158 0.00294
O15 -0.00047 0.00062 0.00376
O16 0.00024 0.00302 0.00348
O17 -0.00040 -0.00031 0.00206
O18 0.00009 0.00083 0.00087
K1 0.00003 -0.00010 -0.00292
K2 0.00017 -0.00051 -0.00198
K3 -0.00036 -0.00012 -0.00282
K4 0.00217 0.00192 0.00904
K5 -0.00100 -0.00186 0.00601
K6 -0.00095 -0.00086 0.00117
K7 0.00032 0.00002 -0.00246
K8 0.00344 -0.00029 0.00701
K9 0.00028 0.00002 -0.00203
Se1 0.00226 0.00149 -0.00349
Se2 0.00178 -0.00096 -0.00518
Se3 -0.00827 0.01971 0.06925
Se4 0.00073 0.00115 0.00709
Se5 0.00004 0.00130 -0.00440
Se6 0.00071 -0.00363 -0.00375
Ag1 0.00103 -0.00115 0.00006
Ag2 0.00026 0.00036 0.00021
Ag3 -0.00592 0.00031 0.00197

O8 moved by -0.00214 -0.00020 -0.01484
O1 0.00124 0.00339 -0.00476
O2 -0.00111 0.00143 -0.00030
O3 0.00046 0.00018 -0.00395
O4 -0.00116 -0.00053 -0.00174
O5 -0.00286 -0.00039 -0.00146
O6 -0.00069 -0.00010 -0.00254
O7 0.01879 -0.03913 -0.00548
O8 -0.03848 0.06521 0.09144
O9 0.01541 -0.00636 0.00848
O10 -0.00028 0.00143 0.00688
O11 -0.00070 -0.00278 0.00155
O12 0.00147 -0.00169 0.00062
O13 0.00037 -0.00004 -0.00252
O14 -0.00048 -0.00071 -0.00189
O15 -0.00042 -0.00284 -0.00300
O16 0.00056 -0.00044 -0.00362
O17 0.00107 0.00151 -0.00168
O18 -0.00096 0.00148 -0.00185
K1 -0.00008 -0.00013 0.00156
K2 0.00014 -0.00068 0.00228
K3 -0.00030 -0.00029 0.00201
K4 -0.00257 -0.00314 -0.00975
K5 0.00109 0.00280 -0.00579
K6 0.00089 0.00127 -0.00015
K7 -0.00047 -0.00029 0.00249
K8 -0.00244 -0.00004 -0.00643
K9 0.00016 -0.00021 0.00182
Se1 0.00081 -0.00375 0.00342
Se2 0.00161 0.00248 0.00157
Se3 0.00520 -0.02266 -0.06599
Se4 -0.00145 0.00251 -0.00672
Se5 0.00005 0.00195 0.00384
Se6 -0.00039 0.00041 0.00406
Ag1 0.00147 0.00021 0.00192
Ag2 0.00040 -0.00093 0.00003
Ag3 0.00375 0.00090 -0.00437

O9 moved by 0.01500 0.00003 0.00000
O1 0.00059 0.00285 -0.00327
O2 -0.00173 -0.00043 0.00091
O3 0.00031 0.00074 -0.00021
O4 -0.00176 0.00120 0.00117
O5 -0.00258 -0.00014 0.00058
O6 0.00015 0.00040 0.00132
O7 0.02541 0.01394 0.01832
O8 0.05381 -0.01772 -0.02102
O9 -0.33454 -0.13242 0.05151
O10 0.00120 -0.00018 -0.00007
O11 0.00154 0.00158 0.00235
O12 0.00544 0.00012 -0.00173
O13 0.00000 -0.00050 -0.00009
O14 -0.00002 -0.00102 0.00068
O15 0.00009 -0.00179 -0.00080
O16 0.00029 0.00178 0.00023
O17 0.00234 0.00176 -0.00010
O18 -0.00201 0.00237 -0.00091
K1 -0.00002 -0.00010 -0.00097
K2 0.00015 -0.00055 -0.00001
K3 -0.00033 -0.00020 -0.00074
K4 0.00147 -0.00044 0.00118
K5 0.00272 -0.00241 0.00031
K6 -0.00036 -0.00053 0.00078
K7 0.00069 0.00077 -0.00129
K8 0.00852 0.00847 -0.00759
K9 0.00019 -0.00012 0.00002
Se1 0.00148 -0.00131 -0.00200
Se2 0.00152 0.00027 -0.00199
Se3 0.24480 0.12605 -0.06047
Se4 -0.00677 0.00377 0.00047
Se5 0.00009 0.00161 0.00004
Se6 0.00078 -0.00340 -0.00083
Ag1 0.00119 -0.00021 0.00005
Ag2 0.00029 -0.00085 0.00106
Ag3 -0.00488 -0.00333 0.02313

O9 moved by -0.01500 -0.00003 0.00000
O1 -0.00261 -0.00267 0.00467
O2 0.00065 0.00081 0.00044
O3 0.00038 0.00003 0.00017
O4 -0.00127 0.00097 0.00089
O5 -0.00294 -0.00044 0.00008
O6 0.00002 0.00021 0.00098
O7 -0.02504 -0.01388 -0.02050
O8 -0.04980 0.01545 0.01893
O9 0.31751 0.12207 -0.04583
O10 -0.00134 -0.00110 -0.00021
O11 -0.00102 -0.00184 -0.00325
O12 -0.00607 0.00043 -0.00055
O13 -0.00070 -0.00070 -0.00010
O14 0.00064 -0.00128 0.00039
O15 -0.00096 -0.00042 0.00160
O16 0.00051 0.00082 -0.00034
O17 -0.00170 -0.00056 0.00050
O18 0.00115 -0.00002 -0.00008
K1 -0.00003 -0.00014 -0.00042
K2 0.00017 -0.00063 0.00028
K3 -0.00033 -0.00022 -0.00010
K4 -0.00163 -0.00051 -0.00108
K5 -0.00260 0.00325 -0.00003
K6 0.00025 0.00099 0.00028
K7 -0.00081 -0.00103 0.00134
K8 -0.00836 -0.00910 0.00822
K9 0.00024 -0.00007 -0.00026
Se1 0.00158 -0.00093 0.00190
Se2 0.00187 0.00123 -0.00166
Se3 -0.22710 -0.11624 0.05872
Se4 0.00605 -0.00018 0.00000
Se5 0.00001 0.00164 -0.00064
Se6 -0.00044 0.00015 0.00111
Ag1 0.00130 -0.00074 0.00193
Ag2 0.00036 0.00028 -0.00074
Ag3 0.00212 0.00438 -0.02667

O9 moved by 0.00143 0.01493 0.00000
O1 -0.00060 -0.00036 -0.00129
O2 -0.00220 -0.00054 0.00026
O3 0.00011 0.00046 -0.00015
O4 -0.00167 0.00127 0.00116
O5 -0.00259 -0.00011 0.00037
O6 0.00004 0.00045 0.00096
O7 0.01353 -0.00262 0.01515
O8 -0.00905 -0.03385 0.00709
O9 -0.15794 -0.12079 0.02544
O10 0.00145 0.00467 -0.00080
O11 0.00199 0.00580 0.00165
O12 0.00394 0.00223 -0.00102
O13 -0.00031 -0.00060 -0.00008
O14 0.00025 -0.00111 0.00062
O15 -0.00023 -0.00240 0.00032
O16 0.00032 0.00142 -0.00038
O17 0.00065 0.00311 -0.00096
O18 -0.00069 0.00414 -0.00198
K1 -0.00002 -0.00016 -0.00069
K2 0.00014 -0.00052 0.00014
K3 -0.00032 -0.00016 -0.00045
K4 0.00093 -0.00068 -0.00110
K5 0.00259 -0.00643 -0.00002
K6 -0.00218 0.00368 0.00287
K7 0.00056 0.00131 0.00050
K8 0.00707 0.00630 -0.00456
K9 0.00018 -0.00014 0.00022
Se1 0.00248 -0.00083 -0.00124
Se2 0.00163 0.00019 -0.00169
Se3 0.14613 0.13905 -0.04977
Se4 -0.00503 0.00048 0.00218
Se5 0.00011 0.00141 -0.00071
Se6 0.00080 -0.00306 0.00044
Ag1 0.00121 -0.00035 0.00026
Ag2 0.00001 -0.00082 0.00158
Ag3 -0.00321 -0.00041 0.00564

O9 moved by -0.00143 -0.01493 0.00000
O1 -0.00146 0.00061 0.00268
O2 0.00111 0.00092 0.00108
O3 0.00057 0.00031 0.00010
O4 -0.00136 0.00090 0.00090
O5 -0.00293 -0.00046 0.00028
O6 0.00013 0.00017 0.00134
O7 -0.01372 0.00192 -0.01764
O8 0.01145 0.03138 -0.00838
O9 0.15676 0.12096 -0.02553
O10 -0.00164 -0.00593 0.00046
O11 -0.00150 -0.00603 -0.00255
O12 -0.00457 -0.00167 -0.00128
O13 -0.00039 -0.00059 -0.00012
O14 0.00036 -0.00119 0.00045
O15 -0.00066 0.00019 0.00047
O16 0.00048 0.00117 0.00026
O17 0.00001 -0.00192 0.00136
O18 -0.00018 -0.00184 0.00103
K1 -0.00002 -0.00008 -0.00070
K2 0.00018 -0.00066 0.00014
K3 -0.00034 -0.00025 -0.00038
K4 -0.00111 -0.00027 0.00120
K5 -0.00246 0.00718 0.00028
K6 0.00201 -0.00310 -0.00170
K7 -0.00070 -0.00159 -0.00046
K8 -0.00680 -0.00665 0.00501
K9 0.00026 -0.00005 -0.00045
Se1 0.00059 -0.00139 0.00113
Se2 0.00176 0.00130 -0.00195
Se3 -0.14272 -0.13946 0.05214
Se4 0.00433 0.00313 -0.00166
Se5 -0.00001 0.00183 0.00012
Se6 -0.00049 -0.00015 -0.00016
Ag1 0.00129 -0.00061 0.00173
Ag2 0.00063 0.00026 -0.00125
Ag3 0.00121 0.00169 -0.00797

O9 moved by 0.00214 0.00020 0.01484
O1 0.00146 0.00059 0.00224
O2 -0.00018 -0.00033 0.00279
O3 0.00039 0.00124 0.00369
O4 -0.00220 0.00195 0.00292
O5 -0.00248 -0.00025 0.00235
O6 0.00100 0.00059 0.00504
O7 0.03126 0.02342 -0.02179
O8 0.00093 0.00056 -0.01136
O9 0.00448 0.00229 -0.11632
O10 0.00042 -0.00207 -0.00865
O11 0.00174 0.00328 0.00050
O12 -0.00040 -0.00101 -0.00237
O13 -0.00144 -0.00121 0.00306
O14 0.00142 -0.00166 0.00342
O15 -0.00140 0.00093 0.00566
O16 0.00036 0.00215 0.00309
O17 -0.00065 0.00025 0.00137
O18 0.00040 0.00012 0.00078
K1 0.00003 -0.00023 -0.00305
K2 0.00013 -0.00062 -0.00216
K3 -0.00031 0.00000 -0.00300
K4 0.00071 -0.00120 -0.00142
K5 -0.00026 0.00234 0.00599
K6 -0.00047 0.00032 0.00505
K7 -0.00158 0.00001 -0.00409
K8 -0.00521 -0.00327 0.00750
K9 0.00032 0.00016 -0.00205
Se1 0.00157 0.00058 -0.00560
Se2 0.00113 -0.00037 -0.00526
Se3 -0.05034 -0.03238 0.08232
Se4 -0.00197 0.00267 0.00859
Se5 -0.00012 0.00050 -0.00612
Se6 -0.00005 -0.00205 -0.00343
Ag1 0.00112 -0.00070 -0.00102
Ag2 0.00054 0.00017 -0.00097
Ag3 0.01971 0.00324 0.05230

O9 moved by -0.00214 -0.00020 -0.01484
O1 -0.00365 -0.00040 -0.00095
O2 -0.00088 0.00073 -0.00145
O3 0.00031 -0.00048 -0.00372
O4 -0.00083 0.00022 -0.00085
O5 -0.00304 -0.00033 -0.00169
O6 -0.00083 0.00002 -0.00273
O7 -0.03111 -0.02373 0.01937
O8 0.00151 -0.00266 0.01010
O9 0.00490 0.00004 0.11753
O10 -0.00059 0.00084 0.00838
O11 -0.00127 -0.00356 -0.00139
O12 -0.00029 0.00156 0.00010
O13 0.00073 0.00001 -0.00324
O14 -0.00081 -0.00064 -0.00234
O15 0.00049 -0.00312 -0.00484
O16 0.00044 0.00043 -0.00321
O17 0.00132 0.00096 -0.00098
O18 -0.00126 0.00218 -0.00175
K1 -0.00008 -0.00001 0.00166
K2 0.00018 -0.00057 0.00243
K3 -0.00035 -0.00041 0.00216
K4 -0.00091 0.00027 0.00151
K5 0.00032 -0.00142 -0.00569
K6 0.00036 0.00020 -0.00394
K7 0.00139 -0.00028 0.00409
K8 0.00576 0.00300 -0.00731
K9 0.00011 -0.00034 0.00182
Se1 0.00147 -0.00284 0.00553
Se2 0.00226 0.00187 0.00161
Se3 0.04516 0.02958 -0.07718
Se4 0.00130 0.00093 -0.00819
Se5 0.00021 0.00273 0.00550
Se6 0.00035 -0.00116 0.00372
Ag1 0.00137 -0.00024 0.00299
Ag2 0.00011 -0.00072 0.00124
Ag3 -0.02411 -0.00263 -0.05826

O10 moved by 0.01500 0.00003 0.00000
O1 -0.00133 0.00106 0.00045
O2 0.00007 0.00017 0.00051
O3 0.00049 0.00038 0.00001
O4 -0.00104 0.00086 0.00085
O5 -0.00279 -0.00052 0.00039
O6 0.00018 0.00009 0.00158
O7 0.00111 -0.00003 -0.00119
O8 0.00358 -0.00436 -0.00079
O9 0.00395 0.00202 -0.00014
O10 -0.06564 -0.01921 -0.03794
O11 -0.00512 -0.00252 -0.01805
O12 0.01076 0.01684 0.03622
O13 -0.00031 -0.00060 -0.00007
O14 0.00027 -0.00114 0.00058
O15 -0.00038 -0.00095 0.00016
O16 0.00073 0.00145 0.00025
O17 0.00148 0.00067 -0.00040
O18 0.00022 0.00080 0.00142
K1 -0.00003 -0.00010 -0.00077
K2 0.00019 -0.00068 0.00003
K3 -0.00035 -0.00022 -0.00046
K4 -0.00068 0.00005 -0.00003
K5 0.00649 0.00321 0.00305
K6 0.00097 0.00179 -0.00164
K7 -0.00012 -0.00019 -0.00013
K8 0.00140 -0.00064 -0.00045
K9 0.00028 -0.00011 -0.00021
Se1 0.00054 -0.00088 0.00017
Se2 0.00186 0.00165 -0.00200
Se3 -0.00448 -0.00014 0.00103
Se4 0.05054 0.00501 0.01700
Se5 0.00004 0.00167 -0.00022
Se6 -0.00162 -0.00164 -0.00052
Ag1 0.00090 -0.00117 0.00209
Ag2 -0.00199 -0.00298 0.00010
Ag3 -0.00017 0.00037 -0.00086

O10 moved by -0.01500 -0.00003 0.00000
O1 -0.00075 -0.00086 0.00093
O2 -0.00117 0.00022 0.00084
O3 0.00019 0.00040 -0.00003
O4 -0.00201 0.00132 0.00123
O5 -0.00273 -0.00006 0.00028
O6 0.00000 0.00052 0.00075
O7 -0.00162 -0.00068 -0.00142
O8 -0.00095 0.00216 -0.00063
O9 0.00142 -0.00087 -0.00075
O10 0.06451 0.01679 0.03540
O11 0.00535 0.00212 0.01718
O12 -0.01176 -0.01645 -0.03949
O13 -0.00040 -0.00061 -0.00011
O14 0.00034 -0.00116 0.00051
O15 -0.00052 -0.00125 0.00066
O16 0.00007 0.00115 -0.00032
O17 -0.00082 0.00053 0.00085
O18 -0.00108 0.00151 -0.00234
K1 -0.00002 -0.00014 -0.00064
K2 0.00013 -0.00050 0.00023
K3 -0.00031 -0.00019 -0.00039
K4 0.00050 -0.00098 0.00016
K5 -0.00564 -0.00212 -0.00257
K6 -0.00098 -0.00131 0.00254
K7 -0.00004 -0.00008 0.00014
K8 -0.00072 0.00040 0.00057
K9 0.00015 -0.00008 -0.00004
Se1 0.00254 -0.00138 -0.00028
Se2 0.00152 -0.00018 -0.00167
Se3 0.00106 -0.00160 0.00306
Se4 -0.05056 -0.00024 -0.01342
Se5 0.00005 0.00157 -0.00041
Se6 0.00193 -0.00157 0.00075
Ag1 0.00159 0.00025 -0.00015
Ag2 0.00266 0.00243 0.00019
Ag3 -0.00191 0.00094 -0.00162

O10 moved by 0.00143 0.01493 0.00000
O1 -0.00084 0.00122 0.00152
O2 -0.00033 0.00101 0.00146
O3 0.00035 0.00164 0.00213
O4 -0.00120 0.00125 0.00119
O5 -0.00242 -0.00027 0.00116
O6 0.00043 0.00021 0.00269
O7 0.00026 0.00080 -0.00212
O8 -0.00142 0.00484 -0.00243
O9 0.00332 0.00599 -0.00200
O10 -0.02408 -0.10290 -0.12135
O11 -0.00097 -0.02462 -0.03135
O12 0.01027 -0.01404 -0.00597
O13 -0.00065 -0.00084 0.00088
O14 0.00067 -0.00135 0.00158
O15 -0.00024 0.00081 0.00175
O16 0.00044 0.00199 0.00219
O17 -0.00044 -0.00091 0.00227
O18 0.00061 -0.00050 0.00203
K1 0.00002 0.00005 -0.00180
K2 0.00016 -0.00073 -0.00079
K3 -0.00033 -0.00033 -0.00150
K4 -0.00012 -0.00038 0.00092
K5 0.00341 0.00338 0.00181
K6 0.00184 0.01031 -0.01158
K7 0.00009 -0.00066 -0.00057
K8 -0.00064 0.00366 0.00280
K9 0.00026 -0.00008 -0.00116
Se1 0.00130 -0.00350 -0.00149
Se2 0.00132 0.00108 -0.00300
Se3 -0.00109 -0.00462 0.00266
Se4 0.01127 0.12306 0.16007
Se5 0.00006 0.00175 -0.00160
Se6 -0.00013 -0.00107 -0.00211
Ag1 0.00133 -0.00113 0.00096
Ag2 -0.00051 -0.00133 -0.00054
Ag3 -0.00197 -0.00380 0.00126

O10 moved by -0.00143 -0.01493 0.00000
O1 -0.00125 -0.00102 -0.00016
O2 -0.00075 -0.00063 -0.00013
O3 0.00034 -0.00088 -0.00218
O4 -0.00184 0.00093 0.00089
O5 -0.00311 -0.00031 -0.00049
O6 -0.00026 0.00040 -0.00036
O7 -0.00073 -0.00145 -0.00047
O8 0.00397 -0.00699 0.00103
O9 0.00218 -0.00479 0.00113
O10 0.02380 0.10019 0.12234
O11 0.00160 0.02447 0.03054
O12 -0.01073 0.01470 0.00395
O13 -0.00006 -0.00036 -0.00106
O14 -0.00006 -0.00094 -0.00050
O15 -0.00065 -0.00300 -0.00093
O16 0.00036 0.00060 -0.00229
O17 0.00109 0.00211 -0.00187
O18 -0.00146 0.00280 -0.00298
K1 -0.00007 -0.00029 0.00041
K2 0.00016 -0.00046 0.00106
K3 -0.00033 -0.00008 0.00065
K4 -0.00005 -0.00053 -0.00080
K5 -0.00329 -0.00247 -0.00149
K6 -0.00195 -0.01012 0.01310
K7 -0.00024 0.00040 0.00059
K8 0.00125 -0.00352 -0.00232
K9 0.00018 -0.00011 0.00092
Se1 0.00176 0.00127 0.00142
Se2 0.00207 0.00041 -0.00067
Se3 -0.00246 0.00274 0.00143
Se4 -0.01206 -0.11830 -0.16219
Se5 0.00004 0.00149 0.00098
Se6 0.00043 -0.00215 0.00238
Ag1 0.00117 0.00020 0.00099
Ag2 0.00112 0.00073 0.00081
Ag3 -0.00011 0.00500 -0.00372

O10 moved by 0.00214 0.00020 0.01484
O1 -0.00165 -0.00152 0.00198
O2 -0.00065 0.00126 0.00164
O3 0.00038 0.00253 0.00618
O4 -0.00417 0.00259 0.00528
O5 -0.00294 -0.00043 0.00407
O6 0.00197 0.00084 0.00902
O7 -0.00400 -0.00302 -0.00989
O8 0.00431 -0.00328 -0.00807
O9 0.00295 0.00022 -0.00892
O10 -0.04407 -0.11532 -0.47230
O11 -0.01085 -0.01684 0.02930
O12 0.03131 0.00303 0.01244
O13 -0.00219 -0.00190 0.00487
O14 0.00227 -0.00217 0.00544
O15 -0.00083 0.00050 0.00879
O16 0.00064 0.00402 0.00867
O17 -0.00269 -0.00004 0.00558
O18 0.00438 0.00019 0.00741
K1 0.00008 -0.00018 -0.00530
K2 0.00016 -0.00054 -0.00367
K3 -0.00034 0.00011 -0.00543
K4 0.00032 0.00212 0.00172
K5 0.00350 -0.00029 0.00911
K6 -0.00166 -0.00873 0.01492
K7 -0.00014 -0.00064 -0.00188
K8 -0.00039 0.00192 0.00481
K9 0.00043 -0.00015 -0.00421
Se1 0.00181 -0.00390 -0.00502
Se2 0.00077 -0.00212 -0.00884
Se3 -0.00230 0.00448 0.01307
Se4 0.02617 0.13627 0.39676
Se5 0.00007 0.00089 -0.00960
Se6 -0.00135 -0.00045 -0.00938
Ag1 0.00117 0.00147 -0.00507
Ag2 -0.00150 -0.00536 -0.00043
Ag3 -0.00093 0.00446 0.00693

O10 moved by -0.00214 -0.00020 -0.01484
O1 -0.00044 0.00173 -0.00059
O2 -0.00042 -0.00090 -0.00031
O3 0.00031 -0.00179 -0.00627
O4 0.00116 -0.00043 -0.00325
O5 -0.00258 -0.00015 -0.00343
O6 -0.00181 -0.00024 -0.00676
O7 0.00353 0.00237 0.00724
O8 -0.00172 0.00107 0.00671
O9 0.00244 0.00095 0.00807
O10 0.04736 0.12844 0.51040
O11 0.01174 0.01682 -0.03143
O12 -0.03275 -0.00282 -0.01533
O13 0.00148 0.00071 -0.00508
O14 -0.00166 -0.00012 -0.00439
O15 -0.00006 -0.00273 -0.00802
O16 0.00017 -0.00144 -0.00881
O17 0.00336 0.00125 -0.00522
O18 -0.00524 0.00214 -0.00836
K1 -0.00013 -0.00006 0.00394
K2 0.00016 -0.00065 0.00397
K3 -0.00032 -0.00052 0.00462
K4 -0.00052 -0.00307 -0.00166
K5 -0.00339 0.00124 -0.00883
K6 0.00141 0.00838 -0.01306
K7 -0.00002 0.00037 0.00193
K8 0.00100 -0.00174 -0.00438
K9 0.00000 -0.00004 0.00400
Se1 0.00125 0.00172 0.00495
Se2 0.00263 0.00364 0.00524
Se3 -0.00116 -0.00631 -0.00895
Se4 -0.02980 -0.14673 -0.43398
Se5 0.00002 0.00235 0.00904
Se6 0.00166 -0.00277 0.00973
Ag1 0.00135 -0.00242 0.00713
Ag2 0.00214 0.00491 0.00074
Ag3 -0.00114 -0.00314 -0.00958

O11 moved by 0.01500 0.00003 0.00000
O1 -0.00233 -0.00107 0.00198
O2 -0.00316 -0.00103 -0.00076
O3 0.00004 0.00063 -0.00060
O4 0.00131 -0.00037 -0.00168
O5 -0.00119 -0.00003 0.00264
O6 0.00010 0.00002 -0.00018
O7 0.00005 0.00018 -0.00137
O8 0.00256 -0.00084 0.00010
O9 0.00396 0.00221 0.00089
O10 -0.00527 -0.00148 -0.01084
O11 -0.12427 -0.11309 0.06235
O12 0.03732 0.02307 -0.00403
O13 -0.00013 -0.00042 -0.00078
O14 0.00008 -0.00103 -0.00013
O15 -0.00041 -0.00138 -0.00069
O16 0.00036 0.00095 -0.00109
O17 0.00069 0.00066 -0.00032
O18 -0.00096 0.00125 -0.00130
K1 0.00001 -0.00013 -0.00011
K2 0.00002 -0.00069 0.00089
K3 -0.00018 -0.00023 0.00030
K4 0.00223 0.00280 -0.00244
K5 -0.00172 0.00149 -0.00241
K6 -0.00016 -0.00032 0.00126
K7 -0.00009 -0.00013 0.00037
K8 0.00037 0.00050 0.00058
K9 0.00017 -0.00010 0.00040
Se1 0.00402 -0.00209 0.00035
Se2 -0.00089 0.00266 0.00032
Se3 -0.00192 -0.00287 0.00139
Se4 0.08645 0.09406 -0.05388
Se5 0.00003 0.00176 0.00095
Se6 0.00034 -0.00160 0.00128
Ag1 0.00673 -0.00079 0.01619
Ag2 -0.00452 0.00044 -0.00376
Ag3 0.00043 -0.00296 -0.00587

O11 moved by -0.01500 -0.00003 0.00000
O1 0.00027 0.00125 -0.00057
O2 0.00201 0.00140 0.00205
O3 0.00063 0.00015 0.00055
O4 -0.00436 0.00253 0.00370
O5 -0.00438 -0.00057 -0.00203
O6 0.00006 0.00059 0.00244
O7 -0.00053 -0.00086 -0.00121
O8 0.00005 -0.00133 -0.00144
O9 0.00140 -0.00107 -0.00175
O10 0.00521 0.00019 0.01052
O11 0.12602 0.11787 -0.06653
O12 -0.03886 -0.02352 0.00220
O13 -0.00057 -0.00077 0.00058
O14 0.00053 -0.00126 0.00119
O15 -0.00048 -0.00083 0.00146
O16 0.00044 0.00163 0.00096
O17 -0.00001 0.00054 0.00071
O18 0.00008 0.00107 0.00032
K1 -0.00006 -0.00011 -0.00127
K2 0.00029 -0.00050 -0.00060
K3 -0.00048 -0.00018 -0.00112
K4 -0.00199 -0.00352 0.00242
K5 0.00180 -0.00059 0.00264
K6 0.00010 0.00070 -0.00024
K7 -0.00006 -0.00014 -0.00034
K8 0.00029 -0.00066 -0.00041
K9 0.00027 -0.00009 -0.00061
Se1 -0.00086 -0.00017 -0.00042
Se2 0.00426 -0.00116 -0.00394
Se3 -0.00151 0.00104 0.00264
Se4 -0.08841 -0.09476 0.05729
Se5 0.00007 0.00149 -0.00152
Se6 -0.00003 -0.00161 -0.00097
Ag1 -0.00382 -0.00009 -0.01412
Ag2 0.00510 -0.00085 0.00413
Ag3 -0.00242 0.00422 0.00329

O11 moved by 0.00143 0.01493 0.00000
O1 -0.00240 0.01930 -0.00744
O2 0.00374 0.00206 0.00275
O3 0.00127 0.00144 -0.00189
O4 0.00251 -0.00107 -0.00302
O5 0.00014 -0.00103 0.00069
O6 -0.00024 -0.00049 -0.00098
O7 0.00096 0.00143 -0.00084
O8 -0.00147 0.00213 0.00241
O9 0.00456 0.00650 0.00287
O10 -0.00277 -0.02470 -0.01733
O11 -0.12125 -0.22619 0.11505
O12 0.02595 -0.01668 0.00722
O13 0.00012 -0.00024 -0.00148
O14 -0.00019 -0.00089 -0.00080
O15 -0.00039 -0.00173 -0.00173
O16 0.00039 0.00050 -0.00246
O17 0.00103 0.00089 -0.00148
O18 -0.00135 0.00149 -0.00242
K1 -0.00003 0.00003 0.00057
K2 0.00028 -0.00104 0.00114
K3 -0.00027 -0.00043 0.00116
K4 0.00313 0.00106 -0.00227
K5 -0.00116 0.00277 -0.00038
K6 -0.00026 -0.00142 0.00275
K7 -0.00010 -0.00004 0.00074
K8 0.00043 0.00160 0.00056
K9 0.00016 -0.00009 0.00105
Se1 -0.00550 -0.00490 0.00186
Se2 0.00091 0.00523 0.00102
Se3 -0.00251 -0.00756 0.00169
Se4 0.09938 0.24701 -0.10641
Se5 0.00002 0.00184 0.00220
Se6 0.00036 -0.00177 0.00293
Ag1 -0.00093 -0.00269 0.00749
Ag2 -0.00414 -0.00249 -0.00398
Ag3 -0.00034 0.00018 -0.00124

O11 moved by -0.00143 -0.01493 0.00000
O1 0.00020 -0.01882 0.00854
O2 -0.00481 -0.00165 -0.00141
O3 -0.00058 -0.00067 0.00179
O4 -0.00557 0.00322 0.00511
O5 -0.00566 0.00041 0.00001
O6 0.00042 0.00112 0.00330
O7 -0.00144 -0.00209 -0.00172
O8 0.00404 -0.00430 -0.00377
O9 0.00094 -0.00532 -0.00363
O10 0.00275 0.02410 0.01727
O11 0.13181 0.23726 -0.12725
O12 -0.02695 0.01765 -0.00972
O13 -0.00083 -0.00096 0.00130
O14 0.00080 -0.00141 0.00189
O15 -0.00051 -0.00047 0.00255
O16 0.00041 0.00209 0.00237
O17 -0.00037 0.00031 0.00188
O18 0.00049 0.00082 0.00147
K1 -0.00002 -0.00027 -0.00197
K2 0.00004 -0.00014 -0.00086
K3 -0.00039 0.00003 -0.00201
K4 -0.00310 -0.00186 0.00235
K5 0.00126 -0.00186 0.00068
K6 0.00021 0.00182 -0.00180
K7 -0.00005 -0.00023 -0.00073
K8 0.00025 -0.00176 -0.00043
K9 0.00027 -0.00010 -0.00129
Se1 0.00853 0.00263 -0.00188
Se2 0.00245 -0.00380 -0.00470
Se3 -0.00101 0.00572 0.00237
Se4 -0.11024 -0.25733 0.11771
Se5 0.00007 0.00139 -0.00282
Se6 -0.00005 -0.00145 -0.00267
Ag1 0.00361 0.00207 -0.00522
Ag2 0.00494 0.00187 0.00425
Ag3 -0.00184 0.00198 -0.00096

O11 moved by 0.00214 0.00020 0.01484
O1 -0.00001 -0.00783 -0.00398
O2 -0.00300 0.00141 -0.00103
O3 0.00007 0.00128 0.00118
O4 -0.00780 0.00249 0.00693
O5 -0.00638 -0.00182 0.00278
O6 0.00106 0.00154 0.00546
O7 -0.00012 -0.00074 -0.00067
O8 0.00179 -0.00049 -0.00257
O9 0.00569 0.00270 0.00031
O10 -0.01864 -0.03061 0.03215
O11 0.04643 0.09617 -0.17744
O12 -0.01261 0.00746 -0.01549
O13 -0.00132 -0.00133 0.00273
O14 0.00131 -0.00170 0.00330
O15 -0.00060 0.00018 0.00484
O16 0.00034 0.00294 0.00469
O17 -0.00090 0.00002 0.00359
O18 0.00096 0.00067 0.00288
K1 0.00003 -0.00055 -0.00330
K2 0.00010 0.00003 -0.00142
K3 -0.00030 0.00045 -0.00347
K4 -0.00153 -0.00071 0.00619
K5 -0.00190 -0.00011 -0.00247
K6 0.00028 0.00134 -0.00216
K7 -0.00006 -0.00018 -0.00186
K8 0.00059 -0.00185 -0.00287
K9 0.00029 -0.00005 -0.00253
Se1 0.00503 -0.00366 0.00026
Se2 0.00060 -0.00617 -0.00706
Se3 -0.00451 -0.00055 0.00365
Se4 -0.02875 -0.07005 0.09623
Se5 0.00007 0.00102 -0.00552
Se6 0.00010 -0.00167 -0.00550
Ag1 0.02430 0.00582 0.05034
Ag2 0.00233 0.00131 0.00422
Ag3 -0.00288 0.00325 0.00757

O11 moved by -0.00214 -0.00020 -0.01484
O1 -0.00212 0.00807 0.00545
O2 0.00194 -0.00103 0.00240
O3 0.00062 -0.00055 -0.00125
O4 0.00482 -0.00029 -0.00495
O5 0.00094 0.00132 -0.00221
O6 -0.00089 -0.00092 -0.00317
O7 -0.00037 0.00006 -0.00195
O8 0.00081 -0.00170 0.00118
O9 -0.00027 -0.00155 -0.00119
O10 0.01767 0.02845 -0.03089
O11 -0.04184 -0.09357 0.17911
O12 0.01208 -0.00686 0.01316
O13 0.00062 0.00013 -0.00293
O14 -0.00070 -0.00059 -0.00223
O15 -0.00029 -0.00240 -0.00405
O16 0.00046 -0.00036 -0.00481
O17 0.00157 0.00119 -0.00320
O18 -0.00183 0.00165 -0.00386
K1 -0.00007 0.00032 0.00192
K2 0.00022 -0.00122 0.00170
K3 -0.00036 -0.00086 0.00263
K4 0.00130 -0.00023 -0.00609
K5 0.00196 0.00100 0.00275
K6 -0.00033 -0.00094 0.00317
K7 -0.00010 -0.00009 0.00189
K8 0.00008 0.00166 0.00303
K9 0.00014 -0.00014 0.00231
Se1 -0.00197 0.00149 -0.00038
Se2 0.00281 0.00769 0.00345
Se3 0.00105 -0.00127 0.00045
Se4 0.02602 0.07097 -0.09524
Se5 0.00003 0.00222 0.00493
Se6 0.00022 -0.00155 0.00579
Ag1 -0.02318 -0.00643 -0.05275
Ag2 -0.00173 -0.00184 -0.00397
Ag3 0.00075 -0.00182 -0.01019

O12 moved by 0.01500 0.00003 0.00000
O1 -0.00362 0.00464 -0.00153
O2 -0.00254 -0.00307 -0.00141
O3 0.00096 0.00055 -0.00024
O4 -0.00012 0.00029 0.00140
O5 -0.00395 -0.00184 0.00088
O6 0.00068 -0.00050 0.00407
O7 -0.00102 0.00041 -0.00396
O8 -0.00037 -0.00108 -0.00225
O9 0.00847 0.00431 -0.00136
O10 0.01139 0.00885 0.03091
O11 0.03890 0.02296 -0.01889
O12 -0.37436 0.03331 -0.09353
O13 -0.00067 -0.00083 0.00081
O14 0.00064 -0.00130 0.00142
O15 -0.00055 -0.00069 0.00208
O16 0.00052 0.00179 0.00161
O17 -0.00052 0.00055 0.00085
O18 0.00102 0.00101 0.00086
K1 -0.00004 -0.00022 -0.00141
K2 0.00030 -0.00085 -0.00070
K3 -0.00045 -0.00007 -0.00104
K4 0.00036 -0.00574 0.00322
K5 -0.00014 -0.00049 -0.00103
K6 0.00087 0.00210 -0.00188
K7 -0.00012 -0.00020 -0.00036
K8 0.00085 -0.00198 -0.00170
K9 0.00030 -0.00005 -0.00095
Se1 -0.00221 -0.00160 0.00028
Se2 0.00256 0.00402 -0.00345
Se3 -0.00374 -0.00337 0.00453
Se4 0.29496 -0.08666 0.05120
Se5 0.00006 0.00138 -0.00210
Se6 -0.00036 -0.00145 -0.00139
Ag1 0.00108 -0.00166 0.00659
Ag2 0.03127 0.03112 0.02926
Ag3 -0.00036 -0.00360 -0.00080

O12 moved by -0.01500 -0.00003 0.00000
O1 0.00150 -0.00440 0.00289
O2 0.00142 0.00327 0.00257
O3 -0.00028 0.00023 0.00019
O4 -0.00289 0.00187 0.00063
O5 -0.00156 0.00127 -0.00021
O6 -0.00051 0.00111 -0.00176
O7 0.00055 -0.00109 0.00137
O8 0.00301 -0.00120 0.00085
O9 -0.00302 -0.00314 0.00051
O10 -0.01116 -0.01005 -0.03032
O11 -0.03727 -0.02282 0.01764
O12 0.34496 -0.02557 0.08579
O13 -0.00004 -0.00037 -0.00100
O14 -0.00003 -0.00100 -0.00035
O15 -0.00035 -0.00151 -0.00127
O16 0.00028 0.00080 -0.00171
O17 0.00118 0.00065 -0.00045
O18 -0.00187 0.00130 -0.00181
K1 0.00000 -0.00002 0.00002
K2 0.00001 -0.00033 0.00097
K3 -0.00021 -0.00034 0.00020
K4 -0.00053 0.00492 -0.00317
K5 0.00010 0.00144 0.00147
K6 -0.00091 -0.00170 0.00288
K7 -0.00003 -0.00006 0.00038
K8 -0.00017 0.00179 0.00185
K9 0.00014 -0.00014 0.00071
Se1 0.00537 -0.00064 -0.00034
Se2 0.00081 -0.00250 -0.00019
Se3 0.00022 0.00157 -0.00043
Se4 -0.26714 0.08408 -0.04455
Se5 0.00003 0.00186 0.00149
Se6 0.00066 -0.00176 0.00166
Ag1 0.00145 0.00069 -0.00453
Ag2 -0.03199 -0.03303 -0.03026
Ag3 -0.00168 0.00486 -0.00173

O12 moved by 0.00143 0.01493 0.00000
O1 -0.00242 0.00248 0.00181
O2 -0.00385 -0.00266 -0.00201
O3 0.00037 0.00123 0.00102
O4 -0.00107 -0.00016 -0.00021
O5 -0.00350 -0.00111 -0.00007
O6 0.00012 -0.00037 0.00143
O7 -0.00102 0.00103 -0.00266
O8 -0.00074 0.00694 0.00130
O9 0.00309 0.00289 -0.00181
O10 0.01750 -0.01575 0.00352
O11 0.02723 -0.01734 0.00187
O12 -0.00301 -0.11722 -0.03710
O13 -0.00037 -0.00061 -0.00003
O14 0.00035 -0.00117 0.00062
O15 -0.00047 -0.00112 0.00039
O16 0.00044 0.00137 0.00023
O17 0.00047 0.00053 0.00058
O18 -0.00038 0.00100 0.00021
K1 -0.00001 0.00005 -0.00086
K2 0.00006 -0.00099 0.00012
K3 -0.00034 -0.00041 -0.00037
K4 -0.00619 0.01224 -0.00631
K5 0.00017 0.00195 -0.00008
K6 0.00018 0.00064 0.00080
K7 -0.00010 -0.00025 0.00007
K8 0.00020 -0.00076 -0.00037
K9 0.00024 -0.00013 -0.00017
Se1 0.00226 -0.00209 -0.00071
Se2 0.00158 0.00334 -0.00110
Se3 0.00192 -0.00580 0.00198
Se4 -0.07250 0.07987 -0.00674
Se5 0.00002 0.00172 -0.00035
Se6 -0.00005 -0.00135 -0.00040
Ag1 0.00123 -0.00095 0.00279
Ag2 0.04127 0.05550 0.04423
Ag3 -0.00264 -0.00252 -0.00164

O12 moved by -0.00143 -0.01493 0.00000
O1 0.00036 -0.00228 -0.00045
O2 0.00266 0.00310 0.00330
O3 0.00030 -0.00047 -0.00110
O4 -0.00197 0.00232 0.00224
O5 -0.00203 0.00053 0.00071
O6 0.00004 0.00098 0.00084
O7 0.00054 -0.00169 0.00010
O8 0.00330 -0.00902 -0.00261
O9 0.00231 -0.00174 0.00097
O10 -0.01783 0.01436 -0.00381
O11 -0.02646 0.01707 -0.00286
O12 0.00666 0.11743 0.03823
O13 -0.00033 -0.00059 -0.00018
O14 0.00026 -0.00112 0.00043
O15 -0.00042 -0.00110 0.00038
O16 0.00035 0.00120 -0.00038
O17 0.00021 0.00068 -0.00021
O18 -0.00050 0.00132 -0.00120
K1 -0.00004 -0.00029 -0.00051
K2 0.00025 -0.00020 0.00018
K3 -0.00032 0.00000 -0.00044
K4 0.00558 -0.01241 0.00592
K5 -0.00008 -0.00106 0.00032
K6 -0.00024 -0.00027 0.00023
K7 -0.00006 -0.00001 -0.00004
K8 0.00046 0.00062 0.00053
K9 0.00020 -0.00006 -0.00004
Se1 0.00084 -0.00019 0.00061
Se2 0.00180 -0.00184 -0.00251
Se3 -0.00538 0.00393 0.00206
Se4 0.07025 -0.07496 0.00679
Se5 0.00007 0.00152 -0.00022
Se6 0.00037 -0.00187 0.00071
Ag1 0.00126 0.00001 -0.00081
Ag2 -0.04292 -0.05766 -0.04628
Ag3 0.00055 0.00377 -0.00091

O12 moved by 0.00214 0.00020 0.01484
O1 -0.00278 0.00294 -0.00117
O2 -0.00283 -0.00281 -0.00369
O3 0.00027 0.00122 0.00094
O4 -0.00140 0.00079 0.00205
O5 -0.00271 -0.00095 0.00249
O6 0.00118 0.00003 0.00549
O7 -0.00130 -0.00112 -0.00273
O8 0.00166 0.00109 -0.00275
O9 0.00293 0.00131 -0.00174
O10 0.03990 -0.00800 0.01319
O11 0.00274 0.01155 -0.01691
O12 -0.13987 -0.02511 -0.11600
O13 -0.00100 -0.00109 0.00193
O14 0.00099 -0.00152 0.00254
O15 -0.00055 -0.00010 0.00339
O16 0.00047 0.00257 0.00368
O17 -0.00025 0.00012 0.00300
O18 0.00064 0.00050 0.00303
K1 0.00000 -0.00029 -0.00257
K2 0.00016 -0.00067 -0.00139
K3 -0.00037 0.00009 -0.00245
K4 0.00346 -0.00937 0.00695
K5 -0.00343 0.00194 0.00795
K6 0.00012 0.00201 -0.00232
K7 -0.00007 -0.00030 -0.00127
K8 0.00048 -0.00212 -0.00199
K9 0.00033 -0.00007 -0.00192
Se1 0.00013 -0.00295 -0.00039
Se2 0.00109 0.00180 -0.00422
Se3 -0.00164 0.00067 0.00318
Se4 0.06366 -0.01397 0.06352
Se5 0.00005 0.00126 -0.00395
Se6 -0.00034 -0.00138 -0.00460
Ag1 0.00102 -0.00162 0.00321
Ag2 0.03809 0.04447 0.04267
Ag3 -0.00080 -0.00091 0.00282

O12 moved by -0.00214 -0.00020 -0.01484
O1 0.00070 -0.00278 0.00258
O2 0.00169 0.00314 0.00506
O3 0.00042 -0.00048 -0.00100
O4 -0.00165 0.00138 0.00001
O5 -0.00283 0.00037 -0.00185
O6 -0.00102 0.00058 -0.00322
O7 0.00082 0.00044 0.00013
O8 0.00094 -0.00329 0.00136
O9 0.00246 -0.00017 0.00087
O10 -0.03871 0.00676 -0.01275
O11 -0.00254 -0.01192 0.01619
O12 0.13923 0.02756 0.11408
O13 0.00030 -0.00010 -0.00213
O14 -0.00039 -0.00077 -0.00148
O15 -0.00034 -0.00211 -0.00261
O16 0.00033 0.00001 -0.00382
O17 0.00092 0.00109 -0.00263
O18 -0.00151 0.00182 -0.00400
K1 -0.00005 0.00005 0.00120
K2 0.00015 -0.00051 0.00167
K3 -0.00029 -0.00050 0.00163
K4 -0.00373 0.00872 -0.00688
K5 0.00321 -0.00089 -0.00726
K6 -0.00018 -0.00161 0.00332
K7 -0.00008 0.00004 0.00130
K8 0.00019 0.00194 0.00215
K9 0.00011 -0.00012 0.00170
Se1 0.00296 0.00073 0.00027
Se2 0.00231 -0.00031 0.00058
Se3 -0.00184 -0.00248 0.00091
Se4 -0.06305 0.01752 -0.06364
Se5 0.00005 0.00198 0.00337
Se6 0.00064 -0.00184 0.00490
Ag1 0.00146 0.00068 -0.00128
Ag2 -0.03936 -0.04712 -0.04339
Ag3 -0.00128 0.00222 -0.00536

O13 moved by 0.01500 0.00003 0.00000
O1 -0.00070 0.00078 -0.00063
O2 -0.00138 0.00040 0.00020
O3 0.00149 -0.00049 -0.00323
O4 -0.00184 0.00152 0.00032
O5 -0.00076 -0.00016 -0.00096
O6 -0.00098 0.00117 0.00278
O7 -0.00096 -0.00043 -0.00223
O8 0.00156 -0.00138 -0.00145
O9 0.00306 0.00059 -0.00158
O10 -0.00004 -0.00091 -0.00200
O11 0.00046 0.00033 -0.00146
O12 -0.00064 0.00028 -0.00175
O13 -0.30664 -0.13285 0.15722
O14 0.05900 0.00561 -0.00009
O15 0.00167 -0.00834 -0.02138
O16 0.00176 0.00370 0.00386
O17 -0.00139 0.00037 0.00108
O18 0.00163 0.00045 0.00036
K1 0.00110 -0.00392 -0.00312
K2 0.00451 -0.00015 0.00214
K3 0.00551 0.00940 -0.00824
K4 -0.00007 -0.00047 0.00068
K5 0.00005 0.00048 0.00064
K6 -0.00023 -0.00099 0.00243
K7 -0.00181 0.00028 -0.00046
K8 0.00078 0.00101 0.00180
K9 0.00346 -0.00246 -0.00235
Se1 0.00214 -0.00143 0.00268
Se2 0.00095 0.00011 -0.00219
Se3 -0.00200 -0.00060 0.00325
Se4 -0.00030 0.00163 0.00202
Se5 0.22995 0.12845 -0.12698
Se6 -0.00003 -0.00196 -0.00368
Ag1 0.00125 -0.00054 0.00198
Ag2 0.00047 -0.00007 0.00067
Ag3 -0.00099 0.00064 -0.00032

O13 moved by -0.01500 -0.00003 0.00000
O1 -0.00138 -0.00056 0.00199
O2 0.00032 -0.00002 0.00114
O3 -0.00081 0.00126 0.00319
O4 -0.00117 0.00065 0.00172
O5 -0.00482 -0.00042 0.00162
O6 0.00113 -0.00060 -0.00056
O7 0.00048 -0.00024 -0.00038
O8 0.00104 -0.00081 0.00007
O9 0.00236 0.00057 0.00072
O10 -0.00013 -0.00032 0.00172
O11 0.00002 -0.00059 0.00058
O12 0.00000 0.00026 -0.00052
O13 0.29092 0.12139 -0.14593
O14 -0.05658 -0.00740 0.00089
O15 -0.00266 0.00613 0.02189
O16 -0.00096 -0.00114 -0.00400
O17 0.00208 0.00085 -0.00070
O18 -0.00253 0.00188 -0.00133
K1 -0.00130 0.00392 0.00186
K2 -0.00417 -0.00103 -0.00175
K3 -0.00651 -0.01025 0.00776
K4 -0.00011 -0.00046 -0.00056
K5 0.00003 0.00042 -0.00036
K6 0.00018 0.00138 -0.00143
K7 0.00151 -0.00058 0.00034
K8 -0.00011 -0.00118 -0.00165
K9 -0.00301 0.00222 0.00209
Se1 0.00091 -0.00081 -0.00276
Se2 0.00248 0.00139 -0.00140
Se3 -0.00148 -0.00123 0.00084
Se4 -0.00039 0.00196 -0.00157
Se5 -0.21592 -0.11512 0.11510
Se6 0.00034 -0.00129 0.00399
Ag1 0.00125 -0.00041 0.00001
Ag2 0.00018 -0.00048 -0.00039
Ag3 -0.00109 0.00063 -0.00221

O13 moved by 0.00143 0.01493 0.00000
O1 -0.00095 0.00046 -0.00005
O2 -0.00067 0.00014 0.00014
O3 0.00053 -0.00122 -0.00099
O4 -0.00206 0.00301 0.00010
O5 -0.00143 0.00212 -0.00034
O6 0.00097 0.00478 0.00460
O7 -0.00079 -0.00057 -0.00223
O8 0.00149 -0.00133 -0.00134
O9 0.00285 0.00057 -0.00116
O10 -0.00007 -0.00088 -0.00162
O11 0.00043 0.00025 -0.00129
O12 -0.00058 0.00028 -0.00166
O13 -0.15804 -0.14238 0.09475
O14 0.00764 -0.03094 0.01596
O15 -0.01453 -0.03270 0.00200
O16 0.00197 0.00739 0.00376
O17 -0.00007 0.00256 0.00069
O18 0.00029 0.00274 0.00000
K1 -0.00615 0.00663 0.00017
K2 0.00193 0.00222 0.00169
K3 0.00557 0.00742 -0.00632
K4 -0.00007 -0.00051 0.00070
K5 0.00003 0.00045 0.00073
K6 -0.00012 -0.00037 0.00361
K7 -0.00222 0.00249 -0.00160
K8 0.00054 0.00020 0.00084
K9 0.00211 -0.00391 -0.00317
Se1 0.00172 -0.00139 0.00100
Se2 0.00115 -0.00160 -0.00412
Se3 -0.00174 -0.00062 0.00307
Se4 -0.00032 0.00163 0.00170
Se5 0.15995 0.17898 -0.10851
Se6 0.00008 -0.00587 -0.00303
Ag1 0.00115 -0.00055 0.00187
Ag2 0.00046 -0.00009 0.00061
Ag3 -0.00102 0.00064 -0.00053

O13 moved by -0.00143 -0.01493 0.00000
O1 -0.00113 -0.00024 0.00141
O2 -0.00041 0.00024 0.00119
O3 0.00017 0.00198 0.00090
O4 -0.00097 -0.00083 0.00197
O5 -0.00410 -0.00271 0.00101
O6 -0.00080 -0.00420 -0.00227
O7 0.00032 -0.00011 -0.00035
O8 0.00110 -0.00085 -0.00003
O9 0.00258 0.00060 0.00032
O10 -0.00009 -0.00035 0.00135
O11 0.00005 -0.00052 0.00043
O12 -0.00006 0.00026 -0.00061
O13 0.15130 0.14014 -0.09079
O14 -0.00730 0.02836 -0.01462
O15 0.01324 0.03017 -0.00108
O16 -0.00118 -0.00486 -0.00392
O17 0.00074 -0.00134 -0.00034
O18 -0.00114 -0.00041 -0.00101
K1 0.00579 -0.00651 -0.00135
K2 -0.00163 -0.00344 -0.00140
K3 -0.00670 -0.00822 0.00589
K4 -0.00011 -0.00043 -0.00059
K5 0.00004 0.00045 -0.00046
K6 0.00008 0.00079 -0.00258
K7 0.00204 -0.00280 0.00159
K8 0.00013 -0.00039 -0.00070
K9 -0.00156 0.00338 0.00286
Se1 0.00134 -0.00085 -0.00106
Se2 0.00224 0.00312 0.00046
Se3 -0.00174 -0.00122 0.00100
Se4 -0.00037 0.00197 -0.00127
Se5 -0.15245 -0.17364 0.10291
Se6 0.00021 0.00269 0.00337
Ag1 0.00134 -0.00040 0.00011
Ag2 0.00019 -0.00046 -0.00034
Ag3 -0.00106 0.00062 -0.00200

O13 moved by 0.00214 0.00020 0.01484
O1 -0.00149 -0.00143 0.00398
O2 -0.00003 0.00057 0.00333
O3 -0.00010 0.00236 0.00497
O4 -0.00216 -0.00066 0.00290
O5 -0.00275 -0.00137 0.00136
O6 0.00137 0.00178 -0.00100
O7 0.00090 -0.00057 0.00385
O8 0.00030 0.00010 0.00175
O9 0.00277 0.00060 0.00256
O10 -0.00006 0.00031 0.00456
O11 -0.00040 -0.00138 0.00236
O12 0.00053 0.00026 0.00068
O13 0.10329 0.05679 -0.14568
O14 0.00775 0.01452 -0.02553
O15 -0.02703 -0.01013 0.02439
O16 0.00066 0.00058 -0.00603
O17 0.00097 0.00102 0.00044
O18 -0.00102 0.00116 -0.00040
K1 0.00029 0.00079 0.00499
K2 0.00160 -0.00026 0.00433
K3 -0.00491 -0.00481 0.00743
K4 -0.00011 -0.00020 -0.00221
K5 0.00001 0.00030 -0.00201
K6 0.00001 0.00179 -0.00250
K7 0.00183 -0.00040 0.00511
K8 0.00001 -0.00157 -0.00378
K9 -0.00039 0.00079 0.00611
Se1 0.00139 -0.00094 -0.00599
Se2 0.00127 0.00190 -0.00304
Se3 -0.00202 -0.00238 -0.00255
Se4 -0.00043 0.00230 -0.00460
Se5 -0.08184 -0.06137 0.12334
Se6 -0.00008 0.00024 0.00371
Ag1 0.00130 -0.00020 -0.00113
Ag2 -0.00022 -0.00107 -0.00167
Ag3 -0.00116 0.00060 -0.00402

O13 moved by -0.00214 -0.00020 -0.01484
O1 -0.00059 0.00163 -0.00260
O2 -0.00106 -0.00017 -0.00196
O3 0.00079 -0.00158 -0.00502
O4 -0.00087 0.00280 -0.00084
O5 -0.00276 0.00078 -0.00072
O6 -0.00119 -0.00113 0.00324
O7 -0.00137 -0.00009 -0.00641
O8 0.00228 -0.00229 -0.00310
O9 0.00266 0.00056 -0.00340
O10 -0.00011 -0.00153 -0.00480
O11 0.00087 0.00111 -0.00322
O12 -0.00117 0.00028 -0.00294
O13 -0.10747 -0.05924 0.14588
O14 -0.00729 -0.01696 0.02651
O15 0.02714 0.00812 -0.02437
O16 0.00014 0.00201 0.00592
O17 -0.00029 0.00018 -0.00003
O18 0.00014 0.00114 -0.00055
K1 -0.00035 -0.00099 -0.00632
K2 -0.00097 -0.00091 -0.00340
K3 0.00410 0.00424 -0.00817
K4 -0.00007 -0.00074 0.00230
K5 0.00007 0.00060 0.00226
K6 -0.00006 -0.00140 0.00346
K7 -0.00224 0.00004 -0.00548
K8 0.00066 0.00142 0.00391
K9 0.00083 -0.00098 -0.00631
Se1 0.00167 -0.00130 0.00588
Se2 0.00211 -0.00038 -0.00057
Se3 -0.00147 0.00053 0.00659
Se4 -0.00026 0.00129 0.00501
Se5 0.08464 0.06598 -0.12380
Se6 0.00038 -0.00344 -0.00345
Ag1 0.00119 -0.00074 0.00310
Ag2 0.00087 0.00051 0.00193
Ag3 -0.00092 0.00066 0.00147

O14 moved by 0.01500 0.00003 0.00000
O1 -0.00155 -0.00077 0.00218
O2 0.00091 0.00011 0.00154
O3 0.00098 0.00136 0.00473
O4 -0.00109 0.00107 0.00149
O5 -0.00436 -0.00039 0.00139
O6 0.00067 -0.00024 -0.00062
O7 0.00064 -0.00017 -0.00026
O8 0.00102 -0.00080 0.00014
O9 0.00238 0.00056 0.00075
O10 -0.00012 -0.00025 0.00184
O11 0.00002 -0.00061 0.00061
O12 0.00001 0.00028 -0.00049
O13 0.05655 0.00142 -0.00097
O14 -0.32122 0.10124 -0.16077
O15 -0.00167 0.00951 0.02055
O16 0.00146 -0.00171 -0.00479
O17 0.00242 0.00113 -0.00070
O18 -0.00236 0.00142 -0.00093
K1 0.00295 0.00667 0.00377
K2 0.00381 -0.00052 -0.00065
K3 0.00198 -0.00655 0.00448
K4 -0.00010 -0.00043 -0.00055
K5 0.00004 0.00042 -0.00043
K6 0.00046 0.00140 -0.00156
K7 -0.00106 -0.00042 0.00017
K8 -0.00005 -0.00114 -0.00179
K9 0.00207 -0.00100 0.00140
Se1 0.00125 -0.00091 -0.00320
Se2 0.00311 0.00083 -0.00182
Se3 -0.00152 -0.00128 0.00075
Se4 -0.00039 0.00193 -0.00169
Se5 0.25183 -0.11045 0.13336
Se6 0.00072 -0.00144 0.00471
Ag1 0.00116 -0.00036 0.00008
Ag2 0.00017 -0.00057 -0.00041
Ag3 -0.00109 0.00065 -0.00230

O14 moved by -0.01500 -0.00003 0.00000
O1 -0.00053 0.00099 -0.00082
O2 -0.00198 0.00027 -0.00021
O3 -0.00031 -0.00059 -0.00477
O4 -0.00192 0.00109 0.00056
O5 -0.00120 -0.00018 -0.00074
O6 -0.00046 0.00079 0.00285
O7 -0.00112 -0.00049 -0.00234
O8 0.00157 -0.00139 -0.00152
O9 0.00304 0.00061 -0.00160
O10 -0.00005 -0.00098 -0.00213
O11 0.00046 0.00034 -0.00149
O12 -0.00066 0.00026 -0.00179
O13 -0.05905 -0.00240 0.00050
O14 0.34079 -0.11305 0.17563
O15 0.00094 -0.01176 -0.01998
O16 -0.00069 0.00430 0.00466
O17 -0.00174 0.00009 0.00109
O18 0.00147 0.00091 -0.00005
K1 -0.00275 -0.00655 -0.00496
K2 -0.00355 -0.00068 0.00105
K3 -0.00241 0.00584 -0.00509
K4 -0.00008 -0.00051 0.00067
K5 0.00003 0.00048 0.00070
K6 -0.00051 -0.00101 0.00256
K7 0.00103 0.00010 -0.00031
K8 0.00072 0.00097 0.00194
K9 -0.00169 0.00078 -0.00166
Se1 0.00180 -0.00132 0.00313
Se2 0.00030 0.00069 -0.00176
Se3 -0.00196 -0.00055 0.00334
Se4 -0.00030 0.00166 0.00214
Se5 -0.26959 0.12309 -0.14754
Se6 -0.00040 -0.00182 -0.00441
Ag1 0.00134 -0.00059 0.00191
Ag2 0.00048 0.00002 0.00069
Ag3 -0.00099 0.00061 -0.00023

O14 moved by 0.00143 0.01493 0.00000
O1 -0.00100 0.00035 0.00032
O2 -0.00054 0.00004 0.00012
O3 0.00005 -0.00114 -0.00049
O4 -0.00205 0.00274 0.00082
O5 -0.00173 0.00256 -0.00080
O6 0.00063 0.00360 0.00533
O7 -0.00042 -0.00067 -0.00153
O8 0.00138 -0.00116 -0.00105
O9 0.00281 0.00061 -0.00084
O10 -0.00008 -0.00078 -0.00097
O11 0.00033 0.00007 -0.00090
O12 -0.00044 0.00026 -0.00142
O13 0.01181 -0.03068 0.01522
O14 0.07544 -0.09255 0.04717
O15 0.01627 -0.02823 0.00854
O16 -0.00154 0.00890 0.00358
O17 -0.00018 0.00231 0.00018
O18 -0.00038 0.00263 -0.00053
K1 0.00878 0.01013 0.00277
K2 -0.00071 0.00192 0.00177
K3 -0.00259 0.00294 -0.00216
K4 -0.00010 -0.00054 0.00041
K5 0.00003 0.00043 0.00059
K6 -0.00027 0.00021 0.00257
K7 0.00121 0.00223 -0.00142
K8 0.00046 -0.00026 0.00046
K9 -0.00336 -0.00697 -0.00312
Se1 0.00147 -0.00135 0.00028
Se2 -0.00014 -0.00192 -0.00507
Se3 -0.00176 -0.00087 0.00256
Se4 -0.00035 0.00175 0.00107
Se5 -0.10427 0.12902 -0.07235
Se6 0.00054 -0.00556 -0.00207
Ag1 0.00135 -0.00053 0.00148
Ag2 0.00042 -0.00012 0.00038
Ag3 -0.00103 0.00062 -0.00087

O14 moved by -0.00143 -0.01493 0.00000
O1 -0.00108 -0.00013 0.00105
O2 -0.00053 0.00034 0.00123
O3 0.00063 0.00190 0.00042
O4 -0.00098 -0.00056 0.00125
O5 -0.00379 -0.00316 0.00148
O6 -0.00047 -0.00299 -0.00301
O7 -0.00005 -0.00001 -0.00103
O8 0.00120 -0.00102 -0.00031
O9 0.00262 0.00055 0.00000
O10 -0.00009 -0.00044 0.00071
O11 0.00015 -0.00034 0.00005
O12 -0.00020 0.00028 -0.00084
O13 -0.01228 0.02950 -0.01523
O14 -0.07493 0.09122 -0.04626
O15 -0.01689 0.02597 -0.00770
O16 0.00238 -0.00638 -0.00378
O17 0.00086 -0.00107 0.00017
O18 -0.00051 -0.00029 -0.00048
K1 -0.00833 -0.00989 -0.00382
K2 0.00104 -0.00313 -0.00147
K3 0.00212 -0.00353 0.00152
K4 -0.00008 -0.00040 -0.00031
K5 0.00004 0.00047 -0.00032
K6 0.00022 0.00021 -0.00158
K7 -0.00136 -0.00252 0.00144
K8 0.00021 0.00006 -0.00032
K9 0.00382 0.00673 0.00294
Se1 0.00159 -0.00088 -0.00036
Se2 0.00354 0.00342 0.00140
Se3 -0.00173 -0.00097 0.00150
Se4 -0.00034 0.00185 -0.00065
Se5 0.10320 -0.12690 0.07116
Se6 -0.00021 0.00233 0.00246
Ag1 0.00114 -0.00042 0.00048
Ag2 0.00022 -0.00043 -0.00011
Ag3 -0.00105 0.00064 -0.00168

O14 moved by 0.00214 0.00020 0.01484
O1 -0.00191 -0.00188 0.00441
O2 0.00099 0.00077 0.00412
O3 0.00231 0.00282 0.00827
O4 -0.00202 0.00021 0.00254
O5 -0.00338 -0.00173 0.00180
O6 -0.00078 0.00219 -0.00137
O7 0.00152 -0.00065 0.00458
O8 0.00024 0.00021 0.00198
O9 0.00282 0.00065 0.00260
O10 -0.00006 0.00047 0.00504
O11 -0.00044 -0.00147 0.00259
O12 0.00060 0.00028 0.00084
O13 0.00760 0.01446 -0.02608
O14 -0.20639 0.07285 -0.19125
O15 0.02564 -0.00376 0.02843
O16 0.00078 0.00000 -0.00715
O17 0.00145 0.00111 0.00003
O18 -0.00114 0.00123 -0.00044
K1 0.00146 0.00395 0.00679
K2 0.00184 0.00008 0.00060
K3 0.00247 -0.00440 0.00693
K4 -0.00012 -0.00018 -0.00226
K5 -0.00001 0.00030 -0.00215
K6 0.00041 0.00217 -0.00301
K7 -0.00254 0.00014 0.00643
K8 0.00027 -0.00178 -0.00408
K9 0.00084 -0.00088 0.00572
Se1 0.00178 -0.00096 -0.00726
Se2 0.00268 0.00054 -0.00339
Se3 -0.00221 -0.00266 -0.00291
Se4 -0.00044 0.00230 -0.00507
Se5 0.16643 -0.08644 0.16560
Se6 -0.00038 0.00083 0.00452
Ag1 0.00114 -0.00015 -0.00132
Ag2 -0.00027 -0.00120 -0.00179
Ag3 -0.00114 0.00063 -0.00429

O14 moved by -0.00214 -0.00020 -0.01484
O1 -0.00018 0.00209 -0.00303
O2 -0.00206 -0.00037 -0.00275
O3 -0.00159 -0.00203 -0.00826
O4 -0.00101 0.00194 -0.00049
O5 -0.00215 0.00113 -0.00116
O6 0.00093 -0.00157 0.00361
O7 -0.00200 -0.00001 -0.00713
O8 0.00235 -0.00239 -0.00334
O9 0.00262 0.00052 -0.00344
O10 -0.00011 -0.00169 -0.00529
O11 0.00092 0.00120 -0.00345
O12 -0.00124 0.00026 -0.00310
O13 -0.00804 -0.01579 0.02602
O14 0.21846 -0.07991 0.19719
O15 -0.02772 0.00167 -0.02880
O16 0.00000 0.00262 0.00704
O17 -0.00080 0.00007 0.00039
O18 0.00028 0.00108 -0.00050
K1 -0.00136 -0.00399 -0.00809
K2 -0.00170 -0.00128 0.00003
K3 -0.00292 0.00373 -0.00760
K4 -0.00006 -0.00075 0.00236
K5 0.00008 0.00060 0.00240
K6 -0.00047 -0.00179 0.00397
K7 0.00262 -0.00051 -0.00674
K8 0.00040 0.00163 0.00421
K9 -0.00043 0.00068 -0.00595
Se1 0.00128 -0.00128 0.00716
Se2 0.00072 0.00097 -0.00021
Se3 -0.00128 0.00082 0.00696
Se4 -0.00025 0.00129 0.00548
Se5 -0.17728 0.09461 -0.17033
Se6 0.00070 -0.00402 -0.00428
Ag1 0.00135 -0.00079 0.00329
Ag2 0.00091 0.00064 0.00205
Ag3 -0.00094 0.00064 0.00174

O15 moved by 0.01500 0.00003 0.00000
O1 -0.00108 0.00011 0.00061
O2 -0.00043 0.00023 0.00071
O3 0.00068 0.00038 0.00014
O4 -0.00149 0.00111 0.00085
O5 -0.00288 -0.00036 0.00029
O6 -0.00015 0.00033 0.00076
O7 0.00160 -0.00052 0.00027
O8 0.00133 -0.00097 -0.00073
O9 0.00324 0.00074 -0.00147
O10 -0.00002 -0.00041 -0.00055
O11 0.00027 -0.00007 -0.00061
O12 -0.00042 0.00026 -0.00123
O13 0.00190 -0.01475 -0.02733
O14 -0.00108 0.01565 0.02771
O15 -0.06334 0.00293 0.00890
O16 0.00124 0.00020 0.00024
O17 0.00169 0.00205 0.00025
O18 0.00063 -0.00090 -0.00021
K1 -0.00102 -0.00010 -0.00072
K2 0.00111 -0.00051 0.00017
K3 -0.00208 -0.00026 -0.00039
K4 -0.00009 -0.00048 0.00012
K5 -0.00007 0.00046 0.00029
K6 0.00127 0.00113 -0.00046
K7 0.00269 -0.00111 0.00038
K8 0.00200 0.00076 0.00135
K9 0.00236 0.00047 -0.00079
Se1 0.00157 -0.00116 0.00001
Se2 0.00195 0.00069 -0.00164
Se3 -0.00259 -0.00171 0.00239
Se4 -0.00028 0.00184 0.00058
Se5 0.05293 -0.00540 -0.00976
Se6 -0.00206 -0.00056 -0.00024
Ag1 0.00123 -0.00047 0.00109
Ag2 0.00034 -0.00026 0.00017
Ag3 -0.00090 0.00067 -0.00117

O15 moved by -0.01500 -0.00003 0.00000
O1 -0.00100 0.00012 0.00072
O2 -0.00066 0.00016 0.00061
O3 0.00001 0.00037 -0.00025
O4 -0.00153 0.00104 0.00117
O5 -0.00266 -0.00022 0.00034
O6 0.00030 0.00027 0.00146
O7 -0.00209 -0.00013 -0.00295
O8 0.00127 -0.00123 -0.00067
O9 0.00219 0.00042 0.00060
O10 -0.00015 -0.00083 0.00024
O11 0.00021 -0.00018 -0.00029
O12 -0.00023 0.00029 -0.00106
O13 -0.00246 0.01370 0.02770
O14 0.00155 -0.01782 -0.02610
O15 0.06183 -0.00348 -0.00675
O16 -0.00044 0.00239 -0.00027
O17 -0.00103 -0.00088 0.00016
O18 -0.00151 0.00321 -0.00074
K1 0.00097 -0.00012 -0.00066
K2 -0.00079 -0.00067 0.00015
K3 0.00142 -0.00017 -0.00043
K4 -0.00008 -0.00046 0.00001
K5 0.00015 0.00044 0.00000
K6 -0.00134 -0.00081 0.00152
K7 -0.00242 0.00074 -0.00040
K8 -0.00132 -0.00091 -0.00117
K9 -0.00191 -0.00059 0.00050
Se1 0.00149 -0.00109 -0.00004
Se2 0.00146 0.00082 -0.00194
Se3 -0.00089 -0.00010 0.00174
Se4 -0.00042 0.00175 -0.00010
Se5 -0.05263 0.00686 0.00674
Se6 0.00236 -0.00268 0.00045
Ag1 0.00126 -0.00048 0.00092
Ag2 0.00031 -0.00029 0.00012
Ag3 -0.00118 0.00059 -0.00134

O15 moved by 0.00143 0.01493 0.00000
O1 -0.00138 -0.00065 0.00239
O2 -0.00004 0.00024 0.00189
O3 0.00053 0.00105 0.00269
O4 -0.00200 0.00192 0.00281
O5 -0.00229 -0.00021 0.00112
O6 0.00127 0.00261 0.00485
O7 0.00038 -0.00191 0.00035
O8 0.00129 -0.00109 0.00105
O9 0.00209 -0.00063 0.00163
O10 0.00007 0.00129 0.00139
O11 -0.00003 -0.00073 0.00089
O12 0.00008 0.00022 -0.00019
O13 -0.00734 -0.03290 -0.01066
O14 0.01086 -0.02784 -0.00097
O15 -0.00261 -0.16797 -0.16128
O16 -0.00062 0.00294 -0.00471
O17 0.00285 0.00661 -0.00095
O18 -0.00333 0.00886 -0.00146
K1 0.00010 -0.00208 -0.00175
K2 0.00035 -0.00032 -0.00195
K3 -0.00053 0.00113 0.00010
K4 -0.00013 -0.00047 -0.00122
K5 0.00002 -0.00030 -0.00104
K6 0.00135 0.01129 -0.00932
K7 -0.00086 0.00407 0.00324
K8 0.00104 0.00260 0.00188
K9 -0.00025 -0.00069 0.00266
Se1 0.00154 -0.00076 -0.00294
Se2 0.00036 0.00006 -0.00452
Se3 -0.00174 -0.00076 0.00064
Se4 -0.00038 0.00253 -0.00171
Se5 -0.00216 0.19878 0.17360
Se6 0.00126 -0.00639 0.00574
Ag1 0.00129 -0.00047 -0.00038
Ag2 0.00008 -0.00057 -0.00087
Ag3 -0.00107 0.00057 -0.00301

O15 moved by -0.00143 -0.01493 0.00000
O1 -0.00070 0.00088 -0.00104
O2 -0.00104 0.00015 -0.00055
O3 0.00016 -0.00030 -0.00277
O4 -0.00104 0.00028 -0.00075
O5 -0.00322 -0.00036 -0.00047
O6 -0.00111 -0.00199 -0.00248
O7 -0.00084 0.00124 -0.00288
O8 0.00129 -0.00108 -0.00242
O9 0.00335 0.00180 -0.00247
O10 -0.00023 -0.00252 -0.00169
O11 0.00051 0.00046 -0.00176
O12 -0.00072 0.00032 -0.00208
O13 0.00652 0.03131 0.01008
O14 -0.01015 0.02520 0.00170
O15 0.00235 0.16368 0.15435
O16 0.00142 -0.00036 0.00458
O17 -0.00220 -0.00545 0.00132
O18 0.00248 -0.00660 0.00046
K1 -0.00014 0.00188 0.00036
K2 -0.00003 -0.00086 0.00225
K3 -0.00013 -0.00159 -0.00092
K4 -0.00004 -0.00047 0.00133
K5 0.00006 0.00121 0.00132
K6 -0.00134 -0.01051 0.00974
K7 0.00065 -0.00439 -0.00323
K8 -0.00042 -0.00295 -0.00206
K9 0.00062 -0.00004 -0.00257
Se1 0.00152 -0.00148 0.00288
Se2 0.00302 0.00142 0.00086
Se3 -0.00175 -0.00111 0.00341
Se4 -0.00030 0.00106 0.00215
Se5 0.00172 -0.19225 -0.16521
Se6 -0.00095 0.00322 -0.00541
Ag1 0.00120 -0.00048 0.00236
Ag2 0.00057 0.00001 0.00114
Ag3 -0.00101 0.00069 0.00047

O15 moved by 0.00214 0.00020 0.01484
O1 -0.00205 -0.00222 0.00562
O2 0.00113 0.00035 0.00420
O3 0.00067 0.00259 0.00870
O4 -0.00278 0.00203 0.00475
O5 -0.00249 -0.00064 0.00344
O6 0.00168 0.00224 0.00668
O7 0.00356 -0.00144 0.00522
O8 0.00008 0.00062 0.00286
O9 0.00160 0.00063 0.00487
O10 -0.00032 0.00079 0.00825
O11 -0.00082 -0.00216 0.00418
O12 0.00132 0.00011 0.00163
O13 -0.02183 0.00072 0.02362
O14 0.02063 0.00734 0.03054
O15 -0.00067 -0.16850 -0.36644
O16 0.00076 -0.00346 -0.01183
O17 0.00443 0.00433 -0.00637
O18 -0.00501 0.00507 -0.00691
K1 -0.00039 -0.00426 -0.00159
K2 0.00040 -0.00033 -0.00572
K3 -0.00023 0.00411 -0.00273
K4 -0.00017 -0.00037 -0.00330
K5 -0.00014 0.00002 -0.00129
K6 -0.00033 -0.00488 0.00995
K7 -0.00003 -0.00019 0.01171
K8 0.00161 0.00322 0.00866
K9 -0.00024 -0.00465 0.00957
Se1 0.00136 -0.00028 -0.00879
Se2 0.00057 -0.00072 -0.00776
Se3 -0.00082 -0.00300 -0.00412
Se4 -0.00073 0.00283 -0.00769
Se5 -0.00095 0.16215 0.27605
Se6 0.00074 -0.00092 0.01520
Ag1 0.00118 -0.00038 -0.00285
Ag2 -0.00038 -0.00124 -0.00263
Ag3 -0.00128 0.00051 -0.00571

O15 moved by -0.00214 -0.00020 -0.01484
O1 -0.00003 0.00243 -0.00426
O2 -0.00220 0.00004 -0.00285
O3 0.00001 -0.00182 -0.00876
O4 -0.00024 0.00013 -0.00270
O5 -0.00304 0.00006 -0.00280
O6 -0.00152 -0.00161 -0.00443
O7 -0.00406 0.00079 -0.00777
O8 0.00251 -0.00280 -0.00423
O9 0.00385 0.00053 -0.00573
O10 0.00015 -0.00203 -0.00853
O11 0.00130 0.00189 -0.00506
O12 -0.00197 0.00043 -0.00390
O13 0.02056 -0.00161 -0.02317
O14 -0.01938 -0.00904 -0.02832
O15 0.00108 0.15070 0.34620
O16 0.00003 0.00609 0.01169
O17 -0.00378 -0.00313 0.00681
O18 0.00414 -0.00276 0.00598
K1 0.00034 0.00400 0.00024
K2 -0.00008 -0.00084 0.00598
K3 -0.00044 -0.00449 0.00194
K4 -0.00001 -0.00057 0.00341
K5 0.00022 0.00089 0.00154
K6 0.00037 0.00582 -0.00940
K7 -0.00017 -0.00009 -0.01170
K8 -0.00106 -0.00393 -0.00928
K9 0.00065 0.00430 -0.00974
Se1 0.00170 -0.00196 0.00871
Se2 0.00284 0.00223 0.00415
Se3 -0.00269 0.00115 0.00815
Se4 0.00004 0.00076 0.00812
Se5 -0.00019 -0.14411 -0.25630
Se6 -0.00041 -0.00231 -0.01492
Ag1 0.00131 -0.00056 0.00484
Ag2 0.00103 0.00068 0.00290
Ag3 -0.00080 0.00075 0.00318

O16 moved by 0.01500 0.00003 0.00000
O1 -0.00101 0.00016 0.00053
O2 -0.00064 0.00018 0.00059
O3 0.00041 0.00059 -0.00041
O4 -0.00149 0.00122 0.00101
O5 -0.00223 -0.00013 -0.00069
O6 0.00194 0.00010 0.00280
O7 -0.00046 -0.00029 -0.00161
O8 0.00131 -0.00105 -0.00083
O9 0.00261 0.00052 -0.00044
O10 0.00025 -0.00060 0.00008
O11 0.00020 -0.00014 -0.00047
O12 -0.00020 0.00031 -0.00107
O13 0.00101 0.00089 -0.00006
O14 0.00138 -0.00320 0.00079
O15 0.00040 -0.00221 0.00060
O16 -0.06188 0.00366 0.00707
O17 0.00244 -0.01370 -0.02760
O18 -0.00168 0.01783 0.02615
K1 0.00129 0.00088 -0.00171
K2 0.00005 -0.00059 0.00028
K3 0.00132 0.00061 0.00083
K4 -0.00010 -0.00048 0.00009
K5 0.00099 0.00053 0.00012
K6 -0.00102 0.00019 0.00047
K7 0.00205 0.00037 -0.00060
K8 -0.00142 -0.00011 0.00010
K9 0.00255 -0.00096 0.00030
Se1 0.00160 -0.00107 0.00028
Se2 0.00085 -0.00006 -0.00152
Se3 -0.00151 -0.00099 0.00216
Se4 -0.00031 0.00177 0.00022
Se5 -0.00216 0.00269 -0.00060
Se6 0.05284 -0.00684 -0.00687
Ag1 0.00139 -0.00043 0.00106
Ag2 0.00034 -0.00026 0.00015
Ag3 -0.00106 0.00063 -0.00120

O16 moved by -0.01500 -0.00003 0.00000
O1 -0.00107 0.00005 0.00085
O2 -0.00044 0.00021 0.00077
O3 0.00028 0.00018 0.00038
O4 -0.00155 0.00096 0.00107
O5 -0.00328 -0.00045 0.00137
O6 -0.00176 0.00050 -0.00042
O7 -0.00001 -0.00036 -0.00091
O8 0.00127 -0.00112 -0.00051
O9 0.00283 0.00065 -0.00039
O10 -0.00042 -0.00062 -0.00031
O11 0.00028 -0.00013 -0.00037
O12 -0.00044 0.00024 -0.00117
O13 -0.00171 -0.00204 -0.00016
O14 -0.00077 0.00091 0.00026
O15 -0.00129 -0.00001 0.00009
O16 0.06328 -0.00274 -0.00857
O17 -0.00191 0.01475 0.02742
O18 0.00094 -0.01563 -0.02766
K1 -0.00132 -0.00105 0.00027
K2 0.00026 -0.00060 -0.00001
K3 -0.00200 -0.00105 -0.00168
K4 -0.00008 -0.00046 -0.00001
K5 -0.00091 0.00037 0.00011
K6 0.00097 0.00017 0.00053
K7 -0.00222 -0.00070 0.00070
K8 0.00209 -0.00003 0.00005
K9 -0.00254 0.00088 -0.00048
Se1 0.00146 -0.00116 -0.00040
Se2 0.00254 0.00154 -0.00217
Se3 -0.00200 -0.00086 0.00186
Se4 -0.00039 0.00183 0.00017
Se5 0.00226 0.00057 0.00010
Se6 -0.05273 0.00540 0.00960
Ag1 0.00110 -0.00052 0.00090
Ag2 0.00031 -0.00030 0.00010
Ag3 -0.00102 0.00063 -0.00136

O16 moved by 0.00143 0.01493 0.00000
O1 -0.00131 -0.00049 0.00201
O2 -0.00014 0.00015 0.00162
O3 0.00049 0.00229 0.00152
O4 -0.00151 0.00107 0.00276
O5 -0.00340 -0.00151 0.00237
O6 0.00069 -0.00126 0.00273
O7 0.00095 0.00196 0.00233
O8 0.00082 -0.00029 0.00109
O9 0.00317 0.00065 0.00037
O10 0.00010 0.00007 0.00260
O11 -0.00010 -0.00090 0.00128
O12 0.00018 0.00032 0.00009
O13 0.00219 0.00545 -0.00123
O14 -0.00261 0.00662 -0.00042
O15 -0.00146 0.00055 -0.00425
O16 -0.00240 -0.16341 -0.15397
O17 -0.00654 -0.03130 -0.00999
O18 0.01002 -0.02519 -0.00166
K1 0.00128 0.01058 -0.00992
K2 0.00014 -0.00135 -0.00104
K3 0.00042 0.00265 0.00171
K4 -0.00013 -0.00047 -0.00122
K5 0.00023 0.00072 -0.00198
K6 0.00009 -0.00180 -0.00054
K7 -0.00048 -0.00019 0.00248
K8 0.00014 0.00130 0.00059
K9 -0.00051 0.00417 0.00313
Se1 0.00149 -0.00039 -0.00197
Se2 0.00170 0.00094 -0.00319
Se3 -0.00307 -0.00159 -0.00064
Se4 -0.00033 0.00215 -0.00270
Se5 0.00115 -0.00321 0.00527
Se6 -0.00150 0.19222 0.16504
Ag1 0.00122 -0.00053 -0.00075
Ag2 0.00008 -0.00057 -0.00087
Ag3 -0.00099 0.00064 -0.00264

O16 moved by -0.00143 -0.01493 0.00000
O1 -0.00077 0.00071 -0.00064
O2 -0.00093 0.00024 -0.00027
O3 0.00019 -0.00152 -0.00156
O4 -0.00151 0.00108 -0.00071
O5 -0.00214 0.00092 -0.00173
O6 -0.00054 0.00188 -0.00050
O7 -0.00143 -0.00263 -0.00500
O8 0.00178 -0.00192 -0.00247
O9 0.00224 0.00050 -0.00122
O10 -0.00026 -0.00129 -0.00285
O11 0.00058 0.00063 -0.00215
O12 -0.00082 0.00023 -0.00235
O13 -0.00286 -0.00661 0.00105
O14 0.00319 -0.00884 0.00151
O15 0.00057 -0.00275 0.00503
O16 0.00256 0.16809 0.16156
O17 0.00732 0.03290 0.01075
O18 -0.01099 0.02785 0.00102
K1 -0.00139 -0.01120 0.00912
K2 0.00018 0.00016 0.00132
K3 -0.00104 -0.00288 -0.00220
K4 -0.00004 -0.00046 0.00133
K5 -0.00015 0.00018 0.00223
K6 -0.00015 0.00215 0.00156
K7 0.00039 0.00047 -0.00276
K8 0.00053 -0.00142 -0.00044
K9 0.00100 -0.00430 -0.00334
Se1 0.00157 -0.00186 0.00189
Se2 0.00170 0.00059 -0.00042
Se3 -0.00040 -0.00023 0.00474
Se4 -0.00036 0.00144 0.00312
Se5 -0.00106 0.00640 -0.00588
Se6 0.00235 -0.19872 -0.17371
Ag1 0.00128 -0.00041 0.00273
Ag2 0.00057 0.00001 0.00114
Ag3 -0.00109 0.00063 0.00011

O16 moved by 0.00214 0.00020 0.01484
O1 -0.00209 -0.00193 0.00530
O2 0.00110 0.00004 0.00343
O3 0.00011 0.00179 0.00836
O4 -0.00273 0.00279 0.00457
O5 -0.00389 -0.00025 0.00563
O6 0.00390 -0.00082 0.00762
O7 0.00136 0.00159 0.00428
O8 0.00002 -0.00014 0.00304
O9 0.00299 0.00023 0.00270
O10 0.00024 0.00160 0.00859
O11 -0.00078 -0.00245 0.00451
O12 0.00135 0.00042 0.00240
O13 0.00376 0.00313 -0.00671
O14 -0.00427 0.00277 -0.00594
O15 -0.00008 -0.00590 -0.01136
O16 -0.00114 -0.15046 -0.34584
O17 -0.02057 0.00161 0.02326
O18 0.01925 0.00905 0.02836
K1 -0.00041 -0.00573 0.00921
K2 -0.00002 -0.00103 -0.00126
K3 0.00106 0.00362 0.00891
K4 -0.00017 -0.00037 -0.00330
K5 0.00028 0.00070 -0.00571
K6 -0.00039 -0.00393 -0.00043
K7 -0.00051 -0.00453 0.00964
K8 0.00044 0.00421 -0.00227
K9 0.00031 -0.00014 0.01161
Se1 0.00114 -0.00008 -0.00794
Se2 0.00264 -0.00132 -0.00794
Se3 -0.00288 -0.00240 -0.00393
Se4 -0.00051 0.00262 -0.00854
Se5 0.00061 0.00232 0.01478
Se6 0.00040 0.14410 0.25616
Ag1 0.00101 -0.00059 -0.00345
Ag2 -0.00038 -0.00124 -0.00263
Ag3 -0.00110 0.00072 -0.00511

O16 moved by -0.00214 -0.00020 -0.01484
O1 0.00001 0.00214 -0.00394
O2 -0.00218 0.00035 -0.00209
O3 0.00058 -0.00102 -0.00842
O4 -0.00030 -0.00063 -0.00252
O5 -0.00164 -0.00034 -0.00497
O6 -0.00372 0.00141 -0.00537
O7 -0.00184 -0.00226 -0.00683
O8 0.00256 -0.00204 -0.00441
O9 0.00245 0.00094 -0.00354
O10 -0.00041 -0.00283 -0.00887
O11 0.00126 0.00218 -0.00538
O12 -0.00199 0.00012 -0.00467
O13 -0.00445 -0.00433 0.00647
O14 0.00487 -0.00506 0.00695
O15 -0.00081 0.00365 0.01216
O16 0.00063 0.16863 0.36673
O17 0.02182 -0.00071 -0.02352
O18 -0.02076 -0.00731 -0.03049
K1 0.00028 0.00495 -0.01013
K2 0.00033 -0.00016 0.00156
K3 -0.00160 -0.00348 -0.00896
K4 -0.00001 -0.00057 0.00340
K5 -0.00021 0.00019 0.00599
K6 0.00035 0.00434 0.00140
K7 0.00038 0.00442 -0.00967
K8 0.00024 -0.00440 0.00239
K9 0.00017 -0.00004 -0.01181
Se1 0.00192 -0.00216 0.00786
Se2 0.00077 0.00283 0.00434
Se3 -0.00061 0.00055 0.00798
Se4 -0.00018 0.00097 0.00897
Se5 -0.00054 0.00093 -0.01535
Se6 0.00114 -0.16212 -0.27620
Ag1 0.00148 -0.00036 0.00543
Ag2 0.00103 0.00068 0.00290
Ag3 -0.00098 0.00054 0.00257

O17 moved by 0.01500 0.00003 0.00000
O1 -0.00083 0.00057 -0.00033
O2 -0.00086 0.00020 0.00006
O3 0.00039 0.00008 -0.00189
O4 -0.00125 0.00080 0.00027
O5 -0.00241 -0.00028 -0.00082
O6 -0.00063 0.00021 0.00023
O7 -0.00129 0.00057 0.00041
O8 0.00095 -0.00066 -0.00138
O9 0.00477 0.00071 -0.00172
O10 0.00107 -0.00150 -0.00336
O11 0.00059 0.00053 -0.00175
O12 -0.00118 0.00048 -0.00160
O13 -0.00210 -0.00084 0.00079
O14 0.00239 -0.00187 0.00138
O15 0.00091 0.00132 0.00433
O16 0.00261 -0.00594 -0.02156
O17 -0.29096 -0.12141 0.14608
O18 0.05646 0.00741 -0.00085
K1 -0.00023 -0.00130 0.00124
K2 0.00017 -0.00057 0.00064
K3 0.00012 0.00089 0.00131
K4 -0.00007 -0.00047 0.00067
K5 0.00435 0.00089 0.00200
K6 0.00125 -0.00385 -0.00204
K7 0.00315 -0.00245 -0.00219
K8 0.00652 0.00998 -0.00810
K9 -0.00137 0.00035 -0.00043
Se1 0.00158 -0.00129 0.00175
Se2 0.00144 0.00106 -0.00062
Se3 -0.00252 -0.00156 0.00162
Se4 0.00028 0.00149 0.00294
Se5 -0.00014 0.00130 -0.00414
Se6 0.21616 0.11515 -0.11526
Ag1 0.00130 -0.00047 0.00193
Ag2 0.00047 -0.00007 0.00066
Ag3 -0.00104 0.00056 -0.00029

O17 moved by -0.01500 -0.00003 0.00000
O1 -0.00126 -0.00035 0.00170
O2 -0.00022 0.00019 0.00129
O3 0.00030 0.00068 0.00183
O4 -0.00178 0.00137 0.00179
O5 -0.00311 -0.00030 0.00148
O6 0.00080 0.00040 0.00208
O7 0.00082 -0.00120 -0.00293
O8 0.00162 -0.00153 0.00002
O9 0.00072 0.00045 0.00086
O10 -0.00123 0.00027 0.00306
O11 -0.00010 -0.00080 0.00088
O12 0.00052 0.00006 -0.00066
O13 0.00137 -0.00037 -0.00099
O14 -0.00177 -0.00044 -0.00031
O15 -0.00180 -0.00352 -0.00353
O16 -0.00171 0.00852 0.02170
O17 0.30668 0.13289 -0.15717
O18 -0.05915 -0.00560 0.00014
K1 0.00018 0.00107 -0.00262
K2 0.00015 -0.00062 -0.00036
K3 -0.00078 -0.00130 -0.00213
K4 -0.00011 -0.00046 -0.00057
K5 -0.00430 0.00001 -0.00184
K6 -0.00115 0.00399 0.00294
K7 -0.00332 0.00224 0.00226
K8 -0.00552 -0.00970 0.00791
K9 0.00195 -0.00051 0.00037
Se1 0.00148 -0.00095 -0.00184
Se2 0.00195 0.00043 -0.00303
Se3 -0.00100 -0.00028 0.00241
Se4 -0.00096 0.00210 -0.00250
Se5 0.00023 0.00197 0.00354
Se6 -0.22979 -0.12846 0.12685
Ag1 0.00119 -0.00048 0.00004
Ag2 0.00018 -0.00049 -0.00040
Ag3 -0.00104 0.00070 -0.00225

O17 moved by 0.00143 0.01493 0.00000
O1 -0.00085 0.00050 -0.00018
O2 -0.00080 0.00021 0.00015
O3 0.00035 0.00011 -0.00152
O4 -0.00132 0.00084 0.00037
O5 -0.00263 -0.00030 -0.00042
O6 -0.00047 0.00008 0.00020
O7 0.00064 0.00418 0.00213
O8 0.00075 0.00082 -0.00163
O9 0.00406 0.00301 -0.00111
O10 0.00010 -0.00222 -0.00107
O11 0.00033 0.00021 -0.00116
O12 -0.00045 0.00022 -0.00166
O13 -0.00075 0.00135 0.00043
O14 0.00101 0.00042 0.00106
O15 0.00114 0.00504 0.00425
O16 -0.01329 -0.02999 0.00140
O17 -0.15135 -0.14016 0.09091
O18 0.00717 -0.02835 0.01466
K1 -0.00013 -0.00071 0.00239
K2 0.00015 -0.00059 0.00073
K3 -0.00012 0.00010 0.00036
K4 -0.00007 -0.00050 0.00070
K5 0.00182 0.00330 0.00167
K6 -0.00583 0.00658 0.00116
K7 0.00170 -0.00361 -0.00295
K8 0.00671 0.00794 -0.00623
K9 -0.00190 0.00257 -0.00169
Se1 0.00155 -0.00130 0.00145
Se2 0.00170 0.00105 -0.00078
Se3 -0.00229 -0.00329 -0.00024
Se4 -0.00015 0.00153 0.00124
Se5 -0.00001 -0.00268 -0.00352
Se6 0.15268 0.17366 -0.10305
Ag1 0.00127 -0.00047 0.00173
Ag2 0.00046 -0.00010 0.00061
Ag3 -0.00113 0.00056 -0.00038

O17 moved by -0.00143 -0.01493 0.00000
O1 -0.00123 -0.00028 0.00154
O2 -0.00028 0.00018 0.00120
O3 0.00033 0.00065 0.00146
O4 -0.00171 0.00132 0.00168
O5 -0.00290 -0.00028 0.00106
O6 0.00064 0.00054 0.00208
O7 -0.00113 -0.00481 -0.00475
O8 0.00184 -0.00301 0.00024
O9 0.00138 -0.00183 0.00024
O10 -0.00027 0.00099 0.00082
O11 0.00015 -0.00048 0.00030
O12 -0.00019 0.00032 -0.00060
O13 0.00006 -0.00255 -0.00060
O14 -0.00042 -0.00272 0.00005
O15 -0.00202 -0.00720 -0.00343
O16 0.01448 0.03288 -0.00167
O17 0.15805 0.14240 -0.09468
O18 -0.00777 0.03096 -0.01591
K1 0.00007 0.00045 -0.00379
K2 0.00016 -0.00059 -0.00046
K3 -0.00053 -0.00048 -0.00118
K4 -0.00011 -0.00043 -0.00059
K5 -0.00173 -0.00236 -0.00142
K6 0.00610 -0.00655 -0.00035
K7 -0.00197 0.00368 0.00307
K8 -0.00558 -0.00772 0.00600
K9 0.00236 -0.00272 0.00151
Se1 0.00151 -0.00095 -0.00152
Se2 0.00169 0.00045 -0.00285
Se3 -0.00119 0.00143 0.00434
Se4 -0.00054 0.00206 -0.00082
Se5 0.00012 0.00588 0.00289
Se6 -0.15977 -0.17898 0.10837
Ag1 0.00123 -0.00048 0.00026
Ag2 0.00019 -0.00046 -0.00034
Ag3 -0.00095 0.00071 -0.00214

O17 moved by 0.00214 0.00020 0.01484
O1 -0.00167 -0.00114 0.00346
O2 0.00030 0.00018 0.00247
O3 0.00037 0.00129 0.00463
O4 -0.00250 0.00227 0.00344
O5 -0.00271 -0.00027 0.00330
O6 0.00121 0.00006 0.00626
O7 0.00104 0.00110 -0.00339
O8 0.00066 -0.00281 0.00118
O9 0.00272 -0.00049 0.00062
O10 -0.00054 0.00135 0.00485
O11 -0.00022 -0.00165 0.00285
O12 0.00020 0.00063 0.00150
O13 0.00027 -0.00017 0.00012
O14 -0.00028 -0.00113 0.00059
O15 -0.00019 -0.00183 -0.00559
O16 -0.02719 -0.00794 0.02470
O17 0.10750 0.05927 -0.14574
O18 0.00716 0.01697 -0.02646
K1 0.00001 0.00148 -0.00365
K2 0.00013 -0.00074 -0.00199
K3 -0.00066 -0.00170 -0.00425
K4 -0.00011 -0.00020 -0.00219
K5 0.00114 0.00077 0.00362
K6 0.00030 0.00106 0.00613
K7 -0.00069 0.00075 0.00621
K8 -0.00410 -0.00454 0.00783
K9 0.00238 -0.00027 0.00538
Se1 0.00144 -0.00061 -0.00482
Se2 0.00142 -0.00070 -0.00638
Se3 -0.00216 0.00021 0.00079
Se4 -0.00049 0.00197 -0.00570
Se5 -0.00017 0.00345 0.00331
Se6 -0.08446 -0.06597 0.12366
Ag1 0.00113 -0.00050 -0.00174
Ag2 -0.00022 -0.00106 -0.00166
Ag3 -0.00098 0.00090 -0.00338

O17 moved by -0.00214 -0.00020 -0.01484
O1 -0.00041 0.00136 -0.00212
O2 -0.00139 0.00020 -0.00114
O3 0.00032 -0.00054 -0.00472
O4 -0.00052 -0.00011 -0.00141
O5 -0.00282 -0.00031 -0.00266
O6 -0.00106 0.00054 -0.00401
O7 -0.00152 -0.00181 0.00085
O8 0.00194 0.00065 -0.00256
O9 0.00271 0.00166 -0.00146
O10 0.00037 -0.00260 -0.00514
O11 0.00070 0.00140 -0.00374
O12 -0.00084 -0.00010 -0.00379
O13 -0.00098 -0.00101 -0.00035
O14 0.00088 -0.00115 0.00045
O15 -0.00071 -0.00040 0.00636
O16 0.02698 0.01032 -0.02405
O17 -0.10335 -0.05680 0.14573
O18 -0.00789 -0.01451 0.02557
K1 -0.00006 -0.00171 0.00231
K2 0.00019 -0.00044 0.00229
K3 -0.00001 0.00129 0.00345
K4 -0.00007 -0.00074 0.00231
K5 -0.00137 0.00012 -0.00400
K6 -0.00035 -0.00071 -0.00518
K7 0.00053 -0.00101 -0.00621
K8 0.00492 0.00453 -0.00777
K9 -0.00169 0.00017 -0.00520
Se1 0.00162 -0.00163 0.00478
Se2 0.00198 0.00221 0.00277
Se3 -0.00132 -0.00207 0.00326
Se4 -0.00020 0.00163 0.00617
Se5 0.00028 -0.00023 -0.00385
Se6 0.08206 0.06139 -0.12349
Ag1 0.00136 -0.00045 0.00374
Ag2 0.00087 0.00051 0.00194
Ag3 -0.00110 0.00036 0.00085

O18 moved by 0.01500 0.00003 0.00000
O1 -0.00126 -0.00037 0.00174
O2 -0.00021 0.00021 0.00133
O3 0.00031 0.00075 0.00196
O4 -0.00179 0.00138 0.00186
O5 -0.00309 -0.00032 0.00150
O6 0.00096 0.00046 0.00219
O7 0.00031 -0.00082 -0.00300
O8 0.00170 -0.00110 -0.00022
O9 0.00116 0.00048 0.00064
O10 0.00058 0.00036 0.00460
O11 -0.00027 -0.00101 0.00106
O12 0.00112 0.00020 -0.00025
O13 0.00172 -0.00008 -0.00099
O14 -0.00161 -0.00090 0.00009
O15 0.00064 -0.00411 -0.00433
O16 -0.00099 0.01194 0.02031
O17 0.05905 0.00240 -0.00040
O18 -0.34096 0.11309 -0.17559
K1 0.00046 0.00109 -0.00275
K2 0.00016 -0.00062 -0.00043
K3 -0.00071 -0.00126 -0.00228
K4 -0.00010 -0.00043 -0.00056
K5 0.00374 0.00054 -0.00077
K6 0.00271 0.00663 0.00478
K7 0.00183 -0.00101 0.00156
K8 0.00242 -0.00613 0.00476
K9 -0.00089 -0.00033 0.00022
Se1 0.00148 -0.00098 -0.00196
Se2 0.00191 0.00039 -0.00312
Se3 -0.00035 -0.00086 0.00198
Se4 -0.00061 0.00200 -0.00296
Se5 0.00060 0.00183 0.00427
Se6 0.26979 -0.12311 0.14738
Ag1 0.00119 -0.00046 -0.00005
Ag2 0.00016 -0.00057 -0.00042
Ag3 -0.00113 0.00074 -0.00218

O18 moved by -0.01500 -0.00003 0.00000
O1 -0.00082 0.00058 -0.00037
O2 -0.00087 0.00018 0.00003
O3 0.00038 0.00002 -0.00201
O4 -0.00124 0.00079 0.00020
O5 -0.00243 -0.00026 -0.00085
O6 -0.00080 0.00014 0.00011
O7 -0.00083 0.00021 0.00047
O8 0.00087 -0.00107 -0.00115
O9 0.00431 0.00068 -0.00149
O10 -0.00073 -0.00159 -0.00490
O11 0.00075 0.00074 -0.00193
O12 -0.00177 0.00035 -0.00201
O13 -0.00244 -0.00112 0.00080
O14 0.00223 -0.00141 0.00098
O15 -0.00151 0.00190 0.00512
O16 0.00162 -0.00932 -0.02022
O17 -0.05658 -0.00142 0.00106
O18 0.32108 -0.10125 0.16082
K1 -0.00051 -0.00133 0.00137
K2 0.00015 -0.00056 0.00070
K3 0.00005 0.00085 0.00146
K4 -0.00008 -0.00051 0.00066
K5 -0.00360 0.00038 0.00092
K6 -0.00300 -0.00661 -0.00396
K7 -0.00193 0.00077 -0.00150
K8 -0.00198 0.00627 -0.00482
K9 0.00120 0.00019 -0.00027
Se1 0.00158 -0.00126 0.00187
Se2 0.00148 0.00111 -0.00053
Se3 -0.00316 -0.00100 0.00204
Se4 -0.00007 0.00159 0.00338
Se5 -0.00052 0.00145 -0.00485
Se6 -0.25163 0.11048 -0.13350
Ag1 0.00130 -0.00049 0.00203
Ag2 0.00048 0.00001 0.00068
Ag3 -0.00095 0.00052 -0.00036

O18 moved by 0.00143 0.01493 0.00000
O1 -0.00095 0.00032 0.00020
O2 -0.00066 0.00019 0.00038
O3 0.00035 0.00021 -0.00088
O4 -0.00142 0.00101 0.00065
O5 -0.00267 -0.00026 -0.00010
O6 -0.00010 -0.00002 0.00088
O7 0.00032 0.00296 0.00286
O8 0.00076 0.00055 -0.00091
O9 0.00375 0.00345 -0.00159
O10 -0.00037 -0.00213 -0.00059
O11 0.00028 0.00011 -0.00080
O12 -0.00033 0.00012 -0.00169
O13 -0.00088 0.00108 -0.00007
O14 0.00038 0.00031 0.00052
O15 -0.00242 0.00657 0.00411
O16 0.01684 -0.02579 0.00802
O17 0.01226 -0.02950 0.01532
O18 0.07483 -0.09125 0.04632
K1 -0.00027 -0.00013 0.00139
K2 0.00016 -0.00061 0.00060
K3 -0.00020 -0.00035 -0.00001
K4 -0.00009 -0.00054 0.00041
K5 -0.00084 0.00298 0.00175
K6 0.00829 0.00998 0.00364
K7 -0.00368 -0.00696 -0.00303
K8 -0.00212 0.00325 -0.00185
K9 0.00150 0.00229 -0.00154
Se1 0.00152 -0.00118 0.00083
Se2 0.00168 0.00080 -0.00128
Se3 -0.00359 -0.00359 -0.00118
Se4 -0.00041 0.00156 0.00054
Se5 0.00042 -0.00232 -0.00260
Se6 -0.10303 0.12693 -0.07132
Ag1 0.00126 -0.00048 0.00140
Ag2 0.00042 -0.00012 0.00038
Ag3 -0.00093 0.00058 -0.00076

O18 moved by -0.00143 -0.01493 0.00000
O1 -0.00113 -0.00009 0.00115
O2 -0.00042 0.00020 0.00096
O3 0.00034 0.00055 0.00080
O4 -0.00160 0.00115 0.00139
O5 -0.00286 -0.00032 0.00074
O6 0.00026 0.00064 0.00138
O7 -0.00078 -0.00363 -0.00548
O8 0.00183 -0.00275 -0.00048
O9 0.00168 -0.00228 0.00070
O10 0.00021 0.00091 0.00032
O11 0.00020 -0.00037 -0.00007
O12 -0.00032 0.00042 -0.00058
O13 0.00016 -0.00230 -0.00009
O14 0.00025 -0.00261 0.00057
O15 0.00150 -0.00872 -0.00325
O16 -0.01632 0.02841 -0.00820
O17 -0.01182 0.03069 -0.01512
O18 -0.07560 0.09258 -0.04715
K1 0.00022 -0.00013 -0.00276
K2 0.00016 -0.00057 -0.00031
K3 -0.00046 -0.00003 -0.00079
K4 -0.00008 -0.00040 -0.00030
K5 0.00091 -0.00206 -0.00150
K6 -0.00884 -0.01007 -0.00297
K7 0.00350 0.00674 0.00303
K8 0.00259 -0.00323 0.00183
K9 -0.00107 -0.00246 0.00133
Se1 0.00154 -0.00107 -0.00089
Se2 0.00171 0.00070 -0.00234
Se3 0.00010 0.00175 0.00529
Se4 -0.00028 0.00202 -0.00010
Se5 -0.00034 0.00557 0.00193
Se6 0.10450 -0.12903 0.07222
Ag1 0.00123 -0.00046 0.00059
Ag2 0.00022 -0.00043 -0.00011
Ag3 -0.00115 0.00069 -0.00176

O18 moved by 0.00214 0.00020 0.01484
O1 -0.00171 -0.00123 0.00369
O2 0.00038 0.00021 0.00263
O3 0.00037 0.00146 0.00512
O4 -0.00256 0.00238 0.00368
O5 -0.00266 -0.00023 0.00334
O6 0.00184 -0.00002 0.00699
O7 -0.00109 0.00153 -0.00376
O8 0.00079 -0.00195 0.00083
O9 0.00210 -0.00085 0.00106
O10 0.00185 0.00181 0.00808
O11 -0.00063 -0.00210 0.00327
O12 0.00120 0.00083 0.00229
O13 0.00078 -0.00007 -0.00030
O14 -0.00041 -0.00107 0.00054
O15 -0.00005 -0.00243 -0.00671
O16 0.02767 -0.00149 0.02912
O17 0.00802 0.01580 -0.02593
O18 -0.21861 0.07995 -0.19711
K1 0.00042 0.00187 -0.00416
K2 0.00011 -0.00074 -0.00212
K3 -0.00039 -0.00191 -0.00455
K4 -0.00012 -0.00019 -0.00225
K5 0.00191 0.00114 0.00022
K6 0.00131 0.00407 0.00790
K7 0.00057 -0.00091 0.00585
K8 0.00292 -0.00402 0.00726
K9 -0.00248 0.00028 0.00664
Se1 0.00143 -0.00061 -0.00530
Se2 0.00123 -0.00099 -0.00674
Se3 -0.00077 -0.00114 0.00043
Se4 -0.00009 0.00195 -0.00698
Se5 -0.00050 0.00404 0.00413
Se6 0.17747 -0.09462 0.17017
Ag1 0.00114 -0.00048 -0.00202
Ag2 -0.00027 -0.00119 -0.00178
Ag3 -0.00114 0.00094 -0.00357

O18 moved by -0.00214 -0.00020 -0.01484
O1 -0.00037 0.00146 -0.00234
O2 -0.00146 0.00018 -0.00130
O3 0.00032 -0.00070 -0.00521
O4 -0.00046 -0.00021 -0.00164
O5 -0.00286 -0.00035 -0.00270
O6 -0.00167 0.00062 -0.00473
O7 0.00062 -0.00222 0.00122
O8 0.00180 -0.00022 -0.00220
O9 0.00333 0.00202 -0.00190
O10 -0.00205 -0.00306 -0.00843
O11 0.00111 0.00185 -0.00416
O12 -0.00185 -0.00029 -0.00459
O13 -0.00147 -0.00110 0.00006
O14 0.00101 -0.00121 0.00049
O15 -0.00083 0.00019 0.00748
O16 -0.02568 0.00395 -0.02809
O17 -0.00761 -0.01446 0.02617
O18 0.20626 -0.07287 0.19125
K1 -0.00046 -0.00209 0.00282
K2 0.00020 -0.00044 0.00243
K3 -0.00027 0.00149 0.00374
K4 -0.00006 -0.00075 0.00237
K5 -0.00166 -0.00023 -0.00030
K6 -0.00151 -0.00388 -0.00698
K7 -0.00070 0.00066 -0.00582
K8 -0.00247 0.00412 -0.00727
K9 0.00268 -0.00037 -0.00653
Se1 0.00163 -0.00163 0.00525
Se2 0.00217 0.00249 0.00313
Se3 -0.00273 -0.00071 0.00361
Se4 -0.00061 0.00165 0.00744
Se5 0.00058 -0.00082 -0.00467
Se6 -0.16622 0.08646 -0.16573
Ag1 0.00135 -0.00047 0.00402
Ag2 0.00092 0.00065 0.00206
Ag3 -0.00094 0.00031 0.00104

K1 moved by 0.01500 0.00003 0.00000
O1 -0.00117 -0.00012 0.00102
O2 0.00037 0.00033 0.00069
O3 0.00134 0.00225 -0.00181
O4 -0.00191 0.00101 0.00014
O5 -0.00309 -0.00234 0.00001
O6 0.00386 0.00487 0.00364
O7 -0.00021 -0.00030 -0.00118
O8 0.00126 -0.00107 -0.00063
O9 0.00272 0.00058 -0.00037
O10 -0.00009 -0.00057 -0.00003
O11 0.00027 -0.00014 -0.00039
O12 -0.00034 0.00029 -0.00111
O13 0.00094 -0.00681 0.00007
O14 0.00301 0.00702 0.00135
O15 -0.00145 -0.00086 0.00015
O16 0.00170 0.00249 -0.00060
O17 0.00014 0.00053 0.00026
O18 0.00004 0.00087 -0.00011
K1 -0.03507 -0.00654 0.00234
K2 0.00460 -0.00117 0.00055
K3 -0.00287 0.00196 -0.00018
K4 -0.00006 -0.00045 0.00006
K5 0.00004 0.00046 0.00006
K6 -0.00001 0.00016 0.00047
K7 -0.00055 0.00002 0.00013
K8 0.00033 -0.00005 0.00004
K9 0.00281 -0.00109 0.00075
Se1 0.00020 -0.00114 -0.00132
Se2 0.01187 -0.00002 -0.00385
Se3 -0.00177 -0.00096 0.00194
Se4 -0.00032 0.00175 0.00009
Se5 0.01418 0.00064 -0.00057
Se6 -0.00081 -0.00139 -0.00133
Ag1 0.00077 -0.00050 0.00088
Ag2 0.00036 -0.00034 0.00018
Ag3 -0.00104 0.00065 -0.00137

K1 moved by -0.01500 -0.00003 0.00000
O1 -0.00091 0.00033 0.00035
O2 -0.00142 0.00006 0.00065
O3 -0.00061 -0.00143 0.00168
O4 -0.00111 0.00113 0.00189
O5 -0.00250 0.00182 0.00074
O6 -0.00295 -0.00396 -0.00116
O7 -0.00026 -0.00037 -0.00141
O8 0.00133 -0.00112 -0.00075
O9 0.00271 0.00058 -0.00048
O10 -0.00008 -0.00066 -0.00025
O11 0.00021 -0.00012 -0.00048
O12 -0.00030 0.00025 -0.00117
O13 -0.00148 0.00539 -0.00039
O14 -0.00268 -0.00966 -0.00048
O15 0.00055 -0.00129 0.00063
O16 -0.00091 0.00001 0.00052
O17 0.00055 0.00070 0.00011
O18 -0.00093 0.00146 -0.00088
K1 0.03431 0.00663 -0.00370
K2 -0.00429 -0.00007 -0.00022
K3 0.00218 -0.00238 -0.00066
K4 -0.00012 -0.00048 0.00005
K5 0.00003 0.00044 0.00021
K6 -0.00004 0.00023 0.00052
K7 0.00040 -0.00028 -0.00009
K8 0.00034 -0.00012 0.00012
K9 -0.00235 0.00094 -0.00101
Se1 0.00285 -0.00109 0.00118
Se2 -0.00838 0.00168 0.00037
Se3 -0.00172 -0.00088 0.00214
Se4 -0.00037 0.00184 0.00035
Se5 -0.01406 0.00235 -0.00012
Se6 0.00111 -0.00185 0.00171
Ag1 0.00171 -0.00045 0.00110
Ag2 0.00029 -0.00021 0.00009
Ag3 -0.00104 0.00061 -0.00117

K1 moved by 0.00143 0.01493 0.00000
O1 -0.00155 -0.00149 0.00197
O2 0.00144 0.00049 0.00222
O3 0.00193 0.01048 -0.00885
O4 -0.00067 -0.00148 -0.00023
O5 -0.00363 0.00312 0.00054
O6 0.00364 0.00478 0.00052
O7 -0.00026 -0.00006 -0.00145
O8 0.00124 -0.00119 -0.00065
O9 0.00273 0.00054 -0.00053
O10 -0.00007 -0.00044 -0.00019
O11 0.00023 0.00001 -0.00087
O12 -0.00042 0.00046 -0.00129
O13 -0.00399 0.00558 0.00119
O14 0.00687 0.00877 0.00338
O15 -0.00053 -0.00306 -0.00376
O16 0.00150 0.01242 -0.00605
O17 -0.00086 0.00013 0.00198
O18 0.00081 0.00101 0.00137
K1 -0.00966 -0.06071 0.01323
K2 0.00008 0.00163 -0.00276
K3 0.00163 0.01705 -0.00073
K4 -0.00007 -0.00001 0.00037
K5 0.00006 0.00051 -0.00007
K6 -0.00006 -0.00046 0.00090
K7 -0.00009 0.00175 0.00199
K8 0.00038 0.00050 0.00028
K9 -0.00063 0.00243 -0.00239
Se1 0.00088 -0.00124 -0.00646
Se2 -0.00084 0.00110 0.00345
Se3 -0.00185 -0.00088 0.00210
Se4 -0.00036 0.00115 0.00042
Se5 0.00081 0.00032 0.00749
Se6 0.00057 -0.00383 -0.00866
Ag1 0.00168 0.00068 0.00275
Ag2 0.00012 -0.00085 0.00019
Ag3 -0.00101 0.00082 -0.00144

K1 moved by -0.00143 -0.01493 0.00000
O1 -0.00053 0.00170 -0.00058
O2 -0.00252 -0.00010 -0.00087
O3 -0.00132 -0.00998 0.00937
O4 -0.00239 0.00368 0.00227
O5 -0.00202 -0.00346 0.00032
O6 -0.00333 -0.00411 0.00183
O7 -0.00022 -0.00061 -0.00114
O8 0.00134 -0.00100 -0.00071
O9 0.00270 0.00062 -0.00032
O10 -0.00010 -0.00078 -0.00008
O11 0.00025 -0.00028 0.00000
O12 -0.00022 0.00009 -0.00098
O13 0.00361 -0.00714 -0.00159
O14 -0.00680 -0.01159 -0.00263
O15 -0.00036 0.00086 0.00454
O16 -0.00063 -0.00941 0.00536
O17 0.00154 0.00108 -0.00159
O18 -0.00169 0.00130 -0.00234
K1 0.00983 0.06091 -0.01432
K2 0.00022 -0.00278 0.00307
K3 -0.00224 -0.01738 -0.00004
K4 -0.00010 -0.00092 -0.00027
K5 0.00002 0.00039 0.00034
K6 0.00000 0.00085 0.00010
K7 -0.00006 -0.00201 -0.00199
K8 0.00029 -0.00067 -0.00013
K9 0.00106 -0.00263 0.00214
Se1 0.00218 -0.00103 0.00635
Se2 0.00427 0.00032 -0.00715
Se3 -0.00164 -0.00096 0.00196
Se4 -0.00034 0.00244 0.00001
Se5 -0.00075 0.00289 -0.00808
Se6 -0.00026 0.00061 0.00895
Ag1 0.00081 -0.00163 -0.00077
Ag2 0.00052 0.00030 0.00008
Ag3 -0.00107 0.00044 -0.00110

K1 moved by 0.00214 0.00020 0.01484
O1 -0.00034 0.00225 -0.00203
O2 -0.00274 0.00073 -0.00180
O3 -0.00165 -0.01164 0.01446
O4 -0.00140 0.00053 0.00154
O5 -0.00262 0.00181 0.00479
O6 0.00390 0.00122 0.00967
O7 -0.00132 -0.00079 -0.00608
O8 0.00219 -0.00206 -0.00303
O9 0.00245 0.00061 -0.00274
O10 -0.00015 -0.00170 -0.00472
O11 0.00082 0.00108 -0.00314
O12 -0.00103 0.00017 -0.00291
O13 -0.00267 -0.00040 0.00594
O14 0.00503 0.00294 0.00746
O15 -0.00061 -0.00215 -0.00062
O16 -0.00032 -0.00752 0.00947
O17 0.00219 0.00346 -0.00307
O18 -0.00239 0.00336 -0.00364
K1 -0.00196 0.01171 -0.05884
K2 0.00133 -0.00283 -0.00250
K3 -0.00057 0.00101 -0.00773
K4 -0.00006 -0.00068 0.00172
K5 0.00004 0.00046 0.00279
K6 -0.00005 0.00058 0.00315
K7 -0.00017 0.00113 0.00238
K8 0.00029 -0.00051 0.00276
K9 0.00154 -0.00183 -0.00155
Se1 0.00124 -0.00508 0.01128
Se2 -0.00165 0.00271 -0.00192
Se3 -0.00102 0.00035 0.00619
Se4 -0.00039 0.00146 0.00491
Se5 0.00124 0.00663 0.00002
Se6 -0.00044 -0.00789 0.01188
Ag1 0.00146 -0.00027 0.00288
Ag2 0.00089 0.00056 0.00172
Ag3 -0.00099 0.00062 0.00128

K1 moved by -0.00214 -0.00020 -0.01484
O1 -0.00175 -0.00202 0.00343
O2 0.00166 -0.00032 0.00313
O3 0.00215 0.01166 -0.01366
O4 -0.00165 0.00165 0.00054
O5 -0.00299 -0.00223 -0.00400
O6 -0.00364 -0.00056 -0.00733
O7 0.00085 0.00012 0.00349
O8 0.00040 -0.00012 0.00166
O9 0.00298 0.00055 0.00189
O10 -0.00002 0.00047 0.00444
O11 -0.00033 -0.00134 0.00227
O12 0.00039 0.00037 0.00065
O13 0.00201 -0.00081 -0.00616
O14 -0.00459 -0.00541 -0.00644
O15 -0.00028 -0.00007 0.00135
O16 0.00121 0.01059 -0.01008
O17 -0.00153 -0.00229 0.00344
O18 0.00152 -0.00107 0.00265
K1 0.00220 -0.01168 0.05711
K2 -0.00099 0.00163 0.00273
K3 -0.00010 -0.00143 0.00687
K4 -0.00012 -0.00025 -0.00162
K5 0.00004 0.00044 -0.00252
K6 0.00000 -0.00019 -0.00214
K7 0.00001 -0.00142 -0.00235
K8 0.00038 0.00035 -0.00261
K9 -0.00112 0.00165 0.00136
Se1 0.00179 0.00271 -0.01128
Se2 0.00504 -0.00120 -0.00184
Se3 -0.00247 -0.00219 -0.00212
Se4 -0.00030 0.00213 -0.00447
Se5 -0.00117 -0.00346 -0.00050
Se6 0.00079 0.00490 -0.01173
Ag1 0.00103 -0.00067 -0.00091
Ag2 -0.00024 -0.00111 -0.00145
Ag3 -0.00109 0.00065 -0.00382

K2 moved by 0.01500 0.00003 0.00000
O1 -0.00278 -0.00091 -0.00103
O2 -0.00071 0.00035 -0.00259
O3 0.00690 0.00330 0.00266
O4 0.00281 0.00333 -0.00065
O5 -0.00009 0.00197 -0.00037
O6 0.00224 -0.00020 0.00089
O7 -0.00023 -0.00036 -0.00126
O8 0.00137 -0.00108 -0.00068
O9 0.00271 0.00056 -0.00045
O10 -0.00005 -0.00062 -0.00015
O11 0.00010 0.00000 -0.00048
O12 -0.00018 0.00016 -0.00115
O13 0.00396 0.00079 0.00046
O14 0.00403 -0.00237 0.00176
O15 0.00051 -0.00101 0.00049
O16 0.00029 0.00128 -0.00022
O17 0.00034 0.00060 0.00016
O18 -0.00043 0.00116 -0.00053
K1 0.00443 -0.00058 -0.00018
K2 -0.03682 -0.01085 0.00168
K3 0.00933 0.00038 0.00022
K4 -0.00078 -0.00018 -0.00076
K5 0.00004 0.00044 0.00013
K6 -0.00002 0.00021 0.00050
K7 0.00011 -0.00017 0.00000
K8 0.00033 -0.00010 0.00009
K9 -0.00017 -0.00005 0.00005
Se1 0.01454 0.00022 0.00067
Se2 -0.00420 0.00384 -0.00122
Se3 -0.00170 -0.00083 0.00202
Se4 -0.00052 0.00180 0.00030
Se5 -0.00672 0.00153 -0.00080
Se6 0.00012 -0.00153 0.00023
Ag1 0.00271 -0.00113 0.00125
Ag2 -0.00038 -0.00041 -0.00017
Ag3 -0.00106 0.00046 -0.00089

K2 moved by -0.01500 -0.00003 0.00000
O1 0.00073 0.00115 0.00234
O2 -0.00047 0.00009 0.00411
O3 -0.00537 -0.00231 -0.00252
O4 -0.00589 -0.00135 0.00280
O5 -0.00537 -0.00259 0.00103
O6 -0.00207 0.00085 0.00141
O7 -0.00025 -0.00031 -0.00134
O8 0.00122 -0.00111 -0.00069
O9 0.00272 0.00060 -0.00040
O10 -0.00011 -0.00061 -0.00014
O11 0.00038 -0.00026 -0.00039
O12 -0.00046 0.00038 -0.00112
O13 -0.00471 -0.00197 -0.00084
O14 -0.00334 0.00009 -0.00080
O15 -0.00139 -0.00121 0.00028
O16 0.00051 0.00131 0.00011
O17 0.00032 0.00061 0.00022
O18 -0.00044 0.00116 -0.00044
K1 -0.00446 0.00040 -0.00125
K2 0.03621 0.00956 -0.00164
K3 -0.00999 -0.00092 -0.00116
K4 0.00061 -0.00075 0.00084
K5 0.00003 0.00046 0.00014
K6 -0.00003 0.00018 0.00050
K7 -0.00027 -0.00010 0.00003
K8 0.00034 -0.00007 0.00007
K9 0.00061 -0.00013 -0.00026
Se1 -0.01138 -0.00237 -0.00053
Se2 0.00755 -0.00234 -0.00244
Se3 -0.00179 -0.00100 0.00206
Se4 -0.00017 0.00180 0.00014
Se5 0.00678 0.00168 0.00032
Se6 0.00019 -0.00169 0.00006
Ag1 -0.00022 0.00015 0.00073
Ag2 0.00103 -0.00015 0.00043
Ag3 -0.00102 0.00079 -0.00164

K2 moved by 0.00143 0.01493 0.00000
O1 -0.00017 0.00222 -0.00019
O2 -0.00151 0.00180 0.00192
O3 0.00360 0.00333 -0.00093
O4 0.00593 0.00509 -0.00242
O5 -0.00528 -0.00669 0.00264
O6 -0.00151 -0.00677 -0.00227
O7 -0.00027 -0.00031 -0.00139
O8 0.00134 -0.00094 -0.00061
O9 0.00275 0.00065 -0.00046
O10 -0.00017 -0.00074 -0.00007
O11 0.00013 -0.00056 0.00020
O12 -0.00057 -0.00011 -0.00118
O13 0.00050 0.00233 0.00018
O14 0.00073 0.00126 0.00128
O15 -0.00028 -0.00084 0.00063
O16 0.00040 0.00054 -0.00050
O17 0.00036 0.00060 0.00004
O18 -0.00047 0.00114 -0.00064
K1 -0.00015 0.00207 -0.00284
K2 -0.01324 -0.03363 -0.00005
K3 0.00137 0.00029 0.00272
K4 0.00001 -0.00051 -0.00233
K5 0.00003 0.00047 0.00016
K6 -0.00002 0.00025 0.00051
K7 -0.00004 -0.00026 0.00011
K8 0.00033 -0.00014 0.00011
K9 0.00025 0.00072 0.00135
Se1 0.00173 -0.00161 0.00532
Se2 0.00651 0.02927 0.00130
Se3 -0.00168 -0.00109 0.00212
Se4 0.00005 0.00245 -0.00004
Se5 -0.00109 0.00067 -0.00424
Se6 0.00015 -0.00146 0.00035
Ag1 0.00097 -0.00040 -0.00072
Ag2 0.00043 0.00043 0.00111
Ag3 -0.00107 0.00048 -0.00117

K2 moved by -0.00143 -0.01493 0.00000
O1 -0.00190 -0.00202 0.00158
O2 0.00045 -0.00142 -0.00056
O3 -0.00288 -0.00255 0.00093
O4 -0.00940 -0.00370 0.00483
O5 -0.00020 0.00599 -0.00200
O6 0.00167 0.00753 0.00455
O7 -0.00021 -0.00036 -0.00120
O8 0.00125 -0.00124 -0.00077
O9 0.00268 0.00052 -0.00039
O10 0.00000 -0.00049 -0.00021
O11 0.00035 0.00030 -0.00108
O12 -0.00008 0.00066 -0.00110
O13 -0.00119 -0.00351 -0.00039
O14 -0.00012 -0.00354 -0.00025
O15 -0.00062 -0.00138 0.00013
O16 0.00040 0.00205 0.00039
O17 0.00031 0.00061 0.00035
O18 -0.00040 0.00118 -0.00034
K1 0.00011 -0.00235 0.00144
K2 0.01391 0.03314 -0.00015
K3 -0.00207 -0.00063 -0.00357
K4 -0.00018 -0.00041 0.00245
K5 0.00004 0.00043 0.00012
K6 -0.00003 0.00013 0.00050
K7 -0.00012 0.00000 -0.00008
K8 0.00034 -0.00002 0.00005
K9 0.00019 -0.00090 -0.00160
Se1 0.00134 -0.00071 -0.00547
Se2 -0.00312 -0.02763 -0.00482
Se3 -0.00181 -0.00074 0.00196
Se4 -0.00073 0.00114 0.00049
Se5 0.00118 0.00250 0.00373
Se6 0.00016 -0.00177 -0.00006
Ag1 0.00153 -0.00053 0.00274
Ag2 0.00021 -0.00100 -0.00084
Ag3 -0.00100 0.00078 -0.00137

K2 moved by 0.00214 0.00020 0.01484
O1 -0.00379 -0.00030 -0.00180
O2 -0.00197 0.00025 0.00826
O3 0.00409 0.00221 0.00889
O4 -0.00403 0.00070 0.00710
O5 -0.00225 -0.00023 0.00607
O6 0.00238 0.00233 0.01108
O7 -0.00126 -0.00053 -0.00562
O8 0.00209 -0.00206 -0.00291
O9 0.00257 0.00059 -0.00270
O10 -0.00018 -0.00152 -0.00392
O11 0.00096 0.00080 -0.00210
O12 -0.00113 0.00030 -0.00254
O13 0.00206 0.00100 0.00324
O14 0.00004 0.00041 0.00095
O15 -0.00030 -0.00318 -0.00540
O16 0.00053 0.00009 -0.00152
O17 0.00083 0.00115 -0.00203
O18 -0.00100 0.00166 -0.00269
K1 0.00098 -0.00309 -0.00325
K2 -0.00334 -0.00272 -0.03922
K3 0.00159 0.00345 -0.00425
K4 -0.00061 -0.00298 0.00459
K5 0.00003 0.00047 0.00233
K6 -0.00010 0.00000 0.00317
K7 -0.00017 0.00016 0.00236
K8 0.00036 -0.00003 0.00290
K9 0.00031 0.00171 0.00116
Se1 0.00172 0.00302 -0.00193
Se2 0.00021 -0.00115 -0.01435
Se3 -0.00128 0.00040 0.00589
Se4 -0.00007 0.00185 0.00393
Se5 -0.00078 -0.00246 0.01749
Se6 0.00021 -0.00202 0.00308
Ag1 0.00145 -0.00234 0.00003
Ag2 0.00092 0.00163 0.00237
Ag3 -0.00103 0.00044 0.00132

K2 moved by -0.00214 -0.00020 -0.01484
O1 0.00167 0.00048 0.00320
O2 0.00059 0.00029 -0.00643
O3 -0.00332 -0.00140 -0.00891
O4 0.00097 0.00143 -0.00507
O5 -0.00326 -0.00038 -0.00542
O6 -0.00222 -0.00170 -0.00886
O7 0.00079 -0.00014 0.00305
O8 0.00050 -0.00013 0.00155
O9 0.00286 0.00057 0.00185
O10 0.00001 0.00030 0.00366
O11 -0.00047 -0.00107 0.00125
O12 0.00049 0.00024 0.00028
O13 -0.00303 -0.00217 -0.00409
O14 0.00068 -0.00268 -0.00019
O15 -0.00059 0.00097 0.00621
O16 0.00027 0.00249 0.00138
O17 -0.00016 0.00006 0.00242
O18 0.00013 0.00065 0.00172
K1 -0.00104 0.00286 0.00192
K2 0.00407 0.00127 0.04028
K3 -0.00229 -0.00387 0.00352
K4 0.00043 0.00200 -0.00444
K5 0.00004 0.00043 -0.00207
K6 0.00004 0.00039 -0.00217
K7 0.00002 -0.00043 -0.00234
K8 0.00031 -0.00013 -0.00275
K9 0.00013 -0.00192 -0.00139
Se1 0.00141 -0.00520 0.00173
Se2 0.00318 0.00266 0.01074
Se3 -0.00221 -0.00224 -0.00183
Se4 -0.00062 0.00175 -0.00351
Se5 0.00089 0.00579 -0.01845
Se6 0.00010 -0.00119 -0.00278
Ag1 0.00105 0.00138 0.00192
Ag2 -0.00028 -0.00217 -0.00209
Ag3 -0.00105 0.00082 -0.00386

K3 moved by 0.01500 0.00003 0.00000
O1 -0.00100 0.00020 0.00093
O2 -0.00002 0.00001 0.00074
O3 0.00141 -0.00068 -0.00088
O4 -0.00024 0.00225 0.00391
O5 0.00541 0.00565 -0.00629
O6 -0.00210 0.00132 -0.00165
O7 -0.00024 -0.00036 -0.00133
O8 0.00128 -0.00111 -0.00071
O9 0.00271 0.00059 -0.00040
O10 -0.00011 -0.00061 -0.00015
O11 0.00039 -0.00009 -0.00042
O12 -0.00044 0.00027 -0.00116
O13 0.00584 0.00522 -0.00578
O14 0.00237 -0.00357 0.00285
O15 -0.00220 -0.00115 0.00076
O16 0.00207 0.00187 0.00105
O17 0.00079 0.00077 -0.00021
O18 -0.00083 0.00133 -0.00050
K1 -0.00254 0.00210 -0.00059
K2 0.00983 0.00027 0.00076
K3 -0.05084 -0.01395 0.00911
K4 0.00005 -0.00048 0.00021
K5 0.00004 0.00044 0.00016
K6 -0.00003 0.00024 0.00045
K7 -0.00123 -0.00020 0.00005
K8 0.00033 -0.00013 -0.00001
K9 0.00593 -0.00098 -0.00213
Se1 0.00105 -0.00107 -0.00030
Se2 0.01424 -0.00011 0.00057
Se3 -0.00174 -0.00093 0.00206
Se4 -0.00025 0.00181 0.00011
Se5 0.01105 0.00257 -0.00109
Se6 0.00043 -0.00138 0.00134
Ag1 -0.00067 -0.00047 -0.00036
Ag2 0.00036 -0.00032 0.00023
Ag3 -0.00104 0.00064 -0.00134

K3 moved by -0.01500 -0.00003 0.00000
O1 -0.00108 0.00002 0.00044
O2 -0.00104 0.00037 0.00060
O3 -0.00072 0.00142 0.00080
O4 -0.00264 -0.00013 -0.00166
O5 -0.01147 -0.00671 0.00743
O6 0.00236 -0.00076 0.00391
O7 -0.00024 -0.00031 -0.00126
O8 0.00131 -0.00108 -0.00066
O9 0.00272 0.00057 -0.00045
O10 -0.00006 -0.00062 -0.00013
O11 0.00009 -0.00018 -0.00045
O12 -0.00020 0.00027 -0.00111
O13 -0.00619 -0.00598 0.00523
O14 -0.00201 0.00156 -0.00201
O15 0.00130 -0.00109 0.00003
O16 -0.00126 0.00072 -0.00115
O17 -0.00010 0.00044 0.00059
O18 -0.00006 0.00100 -0.00048
K1 0.00251 -0.00233 -0.00079
K2 -0.00950 -0.00133 -0.00037
K3 0.05030 0.01333 -0.01010
K4 -0.00023 -0.00046 -0.00010
K5 0.00004 0.00046 0.00011
K6 -0.00003 0.00015 0.00055
K7 0.00108 -0.00007 0.00000
K8 0.00034 -0.00004 0.00016
K9 -0.00549 0.00075 0.00180
Se1 0.00200 -0.00118 0.00019
Se2 -0.01086 0.00145 -0.00403
Se3 -0.00175 -0.00091 0.00202
Se4 -0.00044 0.00178 0.00033
Se5 -0.01095 0.00083 0.00039
Se6 -0.00011 -0.00184 -0.00100
Ag1 0.00319 -0.00046 0.00233
Ag2 0.00028 -0.00024 0.00004
Ag3 -0.00104 0.00062 -0.00119

K3 moved by 0.00143 0.01493 0.00000
O1 -0.00046 0.00175 -0.00118
O2 -0.00238 -0.00035 -0.00109
O3 -0.00011 0.00411 0.00194
O4 -0.00305 0.00374 0.00137
O5 0.00658 0.00584 -0.00468
O6 0.00126 -0.00211 0.00251
O7 -0.00017 -0.00058 -0.00091
O8 0.00133 -0.00094 -0.00061
O9 0.00273 0.00063 -0.00022
O10 -0.00010 -0.00074 0.00018
O11 0.00023 -0.00035 0.00023
O12 -0.00020 0.00005 -0.00086
O13 0.01026 0.00702 -0.00689
O14 -0.00579 0.00254 -0.00258
O15 -0.00066 0.00026 0.00475
O16 0.00136 0.00394 0.00329
O17 0.00146 0.00081 -0.00151
O18 -0.00153 0.00111 -0.00205
K1 0.00184 0.01707 -0.00001
K2 0.00174 -0.00015 0.00378
K3 -0.01852 -0.05487 0.00971
K4 -0.00011 -0.00103 -0.00035
K5 0.00002 0.00039 0.00019
K6 0.00000 0.00078 0.00005
K7 -0.00019 -0.00131 -0.00239
K8 0.00029 -0.00062 -0.00025
K9 -0.00006 -0.00196 0.00236
Se1 0.00212 0.00115 0.00661
Se2 0.00196 0.00424 -0.00765
Se3 -0.00168 -0.00101 0.00178
Se4 -0.00030 0.00257 -0.00032
Se5 0.00147 0.00730 -0.00734
Se6 0.00024 0.00179 0.00600
Ag1 0.00102 -0.00182 -0.00276
Ag2 0.00053 0.00035 0.00005
Ag3 -0.00107 0.00039 -0.00116

K3 moved by -0.00143 -0.01493 0.00000
O1 -0.00161 -0.00152 0.00251
O2 0.00128 0.00073 0.00242
O3 0.00074 -0.00296 -0.00162
O4 0.00002 -0.00160 0.00068
O5 -0.01252 -0.00663 0.00564
O6 -0.00103 0.00257 -0.00026
O7 -0.00031 -0.00009 -0.00168
O8 0.00126 -0.00124 -0.00076
O9 0.00271 0.00054 -0.00063
O10 -0.00007 -0.00049 -0.00046
O11 0.00025 0.00009 -0.00110
O12 -0.00044 0.00049 -0.00141
O13 -0.01043 -0.00781 0.00627
O14 0.00613 -0.00462 0.00345
O15 -0.00023 -0.00247 -0.00395
O16 -0.00060 -0.00155 -0.00375
O17 -0.00079 0.00040 0.00189
O18 0.00065 0.00120 0.00107
K1 -0.00193 -0.01738 -0.00142
K2 -0.00139 -0.00110 -0.00349
K3 0.01807 0.05394 -0.01023
K4 -0.00007 0.00009 0.00046
K5 0.00005 0.00051 0.00008
K6 -0.00005 -0.00039 0.00095
K7 0.00003 0.00102 0.00243
K8 0.00038 0.00045 0.00040
K9 0.00048 0.00180 -0.00256
Se1 0.00093 -0.00332 -0.00659
Se2 0.00143 -0.00270 0.00412
Se3 -0.00180 -0.00083 0.00230
Se4 -0.00039 0.00102 0.00075
Se5 -0.00135 -0.00397 0.00665
Se6 0.00007 -0.00501 -0.00574
Ag1 0.00149 0.00089 0.00473
Ag2 0.00012 -0.00091 0.00022
Ag3 -0.00101 0.00087 -0.00137

K3 moved by 0.00214 0.00020 0.01484
O1 -0.00055 0.00057 -0.00233
O2 -0.00224 -0.00013 -0.00115
O3 -0.00004 0.00303 0.00464
O4 0.00097 0.00368 0.00805
O5 -0.00935 -0.00341 0.00792
O6 0.00177 0.00226 0.01086
O7 -0.00135 -0.00063 -0.00652
O8 0.00226 -0.00221 -0.00323
O9 0.00240 0.00058 -0.00295
O10 -0.00012 -0.00168 -0.00514
O11 0.00096 0.00138 -0.00360
O12 -0.00095 0.00036 -0.00308
O13 -0.00718 -0.00494 0.00802
O14 0.00516 -0.00362 0.00737
O15 -0.00067 -0.00061 -0.00186
O16 0.00183 0.00296 0.00846
O17 0.00212 0.00124 -0.00398
O18 -0.00236 0.00175 -0.00440
K1 -0.00011 0.00006 -0.00799
K2 0.00224 0.00259 -0.00379
K3 0.00177 0.00625 -0.05771
K4 0.00004 -0.00045 0.00228
K5 0.00005 0.00048 0.00296
K6 -0.00006 0.00041 0.00318
K7 -0.00024 -0.00227 0.00655
K8 0.00025 -0.00041 0.00322
K9 -0.00063 0.00220 0.00016
Se1 0.00198 0.00024 0.00557
Se2 0.00271 -0.00842 -0.00651
Se3 -0.00101 0.00056 0.00654
Se4 -0.00057 0.00090 0.00558
Se5 0.00097 -0.00191 0.00177
Se6 0.00063 0.00089 0.00932
Ag1 -0.00044 -0.00272 0.00873
Ag2 0.00079 0.00029 0.00161
Ag3 -0.00097 0.00073 0.00146

K3 moved by -0.00214 -0.00020 -0.01484
O1 -0.00154 -0.00039 0.00369
O2 0.00117 0.00050 0.00249
O3 0.00068 -0.00194 -0.00442
O4 -0.00365 -0.00165 -0.00551
O5 0.00364 0.00271 -0.00719
O6 -0.00158 -0.00166 -0.00855
O7 0.00087 -0.00004 0.00394
O8 0.00033 0.00002 0.00186
O9 0.00303 0.00058 0.00211
O10 -0.00005 0.00045 0.00486
O11 -0.00047 -0.00164 0.00273
O12 0.00031 0.00018 0.00082
O13 0.00665 0.00390 -0.00827
O14 -0.00479 0.00158 -0.00646
O15 -0.00021 -0.00165 0.00261
O16 -0.00115 -0.00093 -0.00941
O17 -0.00145 -0.00001 0.00438
O18 0.00148 0.00058 0.00342
K1 0.00008 -0.00028 0.00663
K2 -0.00189 -0.00377 0.00400
K3 -0.00237 -0.00647 0.05706
K4 -0.00022 -0.00048 -0.00217
K5 0.00003 0.00042 -0.00269
K6 0.00001 -0.00003 -0.00217
K7 0.00009 0.00205 -0.00661
K8 0.00042 0.00024 -0.00307
K9 0.00106 -0.00241 -0.00035
Se1 0.00106 -0.00240 -0.00564
Se2 0.00073 0.00985 0.00284
Se3 -0.00248 -0.00240 -0.00247
Se4 -0.00013 0.00269 -0.00514
Se5 -0.00091 0.00523 -0.00231
Se6 -0.00034 -0.00422 -0.00911
Ag1 0.00287 0.00168 -0.00656
Ag2 -0.00015 -0.00085 -0.00135
Ag3 -0.00111 0.00054 -0.00399

K4 moved by 0.01500 0.00003 0.00000
O1 0.00137 0.00321 -0.00118
O2 -0.00008 -0.00568 0.00428
O3 -0.00025 0.00040 0.00049
O4 0.00049 0.00047 0.00313
O5 -0.00120 0.00059 0.00091
O6 0.00026 0.00000 0.00064
O7 -0.00007 -0.00064 -0.00179
O8 0.00329 -0.00169 0.00144
O9 0.00426 0.00145 0.00016
O10 -0.00067 -0.00059 0.00037
O11 0.00210 0.00268 -0.00214
O12 0.00012 -0.00571 0.00252
O13 -0.00033 -0.00058 -0.00012
O14 0.00029 -0.00115 0.00051
O15 -0.00045 -0.00115 0.00032
O16 0.00039 0.00125 -0.00014
O17 0.00036 0.00062 0.00017
O18 -0.00045 0.00115 -0.00051
K1 0.00001 -0.00011 -0.00066
K2 -0.00054 -0.00043 -0.00028
K3 -0.00019 -0.00024 -0.00031
K4 -0.03289 0.00725 -0.00927
K5 -0.00065 0.00062 -0.00031
K6 0.00001 0.00021 0.00053
K7 -0.00009 -0.00014 0.00007
K8 0.00047 -0.00011 0.00019
K9 0.00020 -0.00011 -0.00006
Se1 0.00766 -0.00269 0.00028
Se2 -0.00090 0.00148 -0.00103
Se3 -0.00430 -0.00021 0.00279
Se4 0.00566 0.00014 0.00058
Se5 0.00004 0.00168 -0.00021
Se6 0.00015 -0.00155 0.00023
Ag1 0.01008 -0.00132 0.00031
Ag2 -0.00188 0.00102 -0.00010
Ag3 0.00779 -0.00010 -0.00176

K4 moved by -0.01500 -0.00003 0.00000
O1 -0.00295 -0.00274 0.00241
O2 -0.00098 0.00618 -0.00299
O3 0.00093 0.00036 -0.00053
O4 -0.00351 0.00168 -0.00110
O5 -0.00430 -0.00116 -0.00026
O6 -0.00009 0.00061 0.00164
O7 -0.00041 -0.00003 -0.00079
O8 -0.00071 -0.00047 -0.00279
O9 0.00116 -0.00030 -0.00101
O10 0.00051 -0.00063 -0.00066
O11 -0.00211 -0.00319 0.00140
O12 -0.00078 0.00614 -0.00474
O13 -0.00037 -0.00062 -0.00007
O14 0.00031 -0.00114 0.00056
O15 -0.00044 -0.00106 0.00047
O16 0.00041 0.00134 0.00001
O17 0.00031 0.00059 0.00022
O18 -0.00043 0.00116 -0.00046
K1 -0.00006 -0.00013 -0.00072
K2 0.00085 -0.00076 0.00058
K3 -0.00047 -0.00017 -0.00053
K4 0.03271 -0.00819 0.00938
K5 0.00073 0.00029 0.00056
K6 -0.00006 0.00018 0.00047
K7 -0.00006 -0.00012 -0.00004
K8 0.00019 -0.00005 -0.00003
K9 0.00023 -0.00008 -0.00016
Se1 -0.00450 0.00054 -0.00041
Se2 0.00425 0.00004 -0.00257
Se3 0.00085 -0.00165 0.00125
Se4 -0.00645 0.00337 -0.00009
Se5 0.00006 0.00156 -0.00037
Se6 0.00016 -0.00166 0.00007
Ag1 -0.00755 0.00023 0.00147
Ag2 0.00252 -0.00157 0.00037
Ag3 -0.00991 0.00150 -0.00056

K4 moved by 0.00143 0.01493 0.00000
O1 0.00242 0.00164 -0.00024
O2 -0.00603 0.01291 -0.00775
O3 0.00080 0.00041 0.00255
O4 -0.00008 0.00277 0.00354
O5 -0.00259 -0.00043 -0.00037
O6 -0.00025 0.00011 0.00027
O7 -0.00057 -0.00050 -0.00217
O8 0.00274 0.00060 0.00189
O9 0.00290 0.00046 -0.00111
O10 0.00037 -0.00059 0.00244
O11 0.00348 0.00125 -0.00128
O12 -0.00541 0.01211 -0.00903
O13 -0.00035 -0.00063 0.00017
O14 0.00034 -0.00122 0.00081
O15 -0.00046 -0.00111 0.00049
O16 0.00039 0.00128 0.00003
O17 0.00033 0.00057 0.00046
O18 -0.00040 0.00108 -0.00021
K1 -0.00001 0.00034 -0.00091
K2 0.00038 -0.00066 -0.00245
K3 -0.00032 -0.00077 -0.00038
K4 0.00460 -0.05947 0.00935
K5 0.00026 0.00040 -0.00245
K6 -0.00001 0.00065 0.00028
K7 -0.00009 -0.00023 0.00009
K8 0.00034 -0.00064 0.00011
K9 0.00021 -0.00019 -0.00004
Se1 -0.00215 0.00487 -0.00478
Se2 0.00136 0.00361 0.00252
Se3 -0.00207 0.00184 0.00641
Se4 -0.00395 0.00774 -0.00447
Se5 0.00002 0.00186 -0.00051
Se6 0.00013 -0.00137 -0.00007
Ag1 0.00205 -0.00215 0.00370
Ag2 0.00188 0.01458 0.00166
Ag3 -0.00023 -0.00110 0.00144

K4 moved by -0.00143 -0.01493 0.00000
O1 -0.00430 -0.00130 0.00153
O2 0.00453 -0.01166 0.00857
O3 -0.00011 0.00036 -0.00261
O4 -0.00296 -0.00062 -0.00156
O5 -0.00294 -0.00017 0.00101
O6 0.00042 0.00048 0.00202
O7 0.00009 -0.00014 -0.00042
O8 -0.00014 -0.00277 -0.00319
O9 0.00254 0.00072 0.00027
O10 -0.00054 -0.00064 -0.00273
O11 -0.00320 -0.00163 0.00048
O12 0.00519 -0.01243 0.00728
O13 -0.00035 -0.00056 -0.00037
O14 0.00026 -0.00107 0.00026
O15 -0.00044 -0.00110 0.00030
O16 0.00041 0.00130 -0.00016
O17 0.00034 0.00064 -0.00008
O18 -0.00048 0.00123 -0.00076
K1 -0.00004 -0.00057 -0.00047
K2 -0.00006 -0.00054 0.00273
K3 -0.00034 0.00035 -0.00044
K4 -0.00478 0.05854 -0.00925
K5 -0.00018 0.00052 0.00272
K6 -0.00004 -0.00026 0.00072
K7 -0.00007 -0.00004 -0.00006
K8 0.00033 0.00048 0.00004
K9 0.00023 0.00000 -0.00018
Se1 0.00514 -0.00709 0.00465
Se2 0.00202 -0.00203 -0.00619
Se3 -0.00141 -0.00377 -0.00230
Se4 0.00332 -0.00418 0.00497
Se5 0.00007 0.00138 -0.00007
Se6 0.00018 -0.00185 0.00037
Ag1 0.00043 0.00124 -0.00172
Ag2 -0.00123 -0.01513 -0.00139
Ag3 -0.00184 0.00232 -0.00398

K4 moved by 0.00214 0.00020 0.01484
O1 -0.00310 -0.00153 0.00694
O2 0.00257 -0.00674 0.00760
O3 0.00018 0.00123 0.00174
O4 0.00140 0.00002 0.00992
O5 -0.00143 -0.00141 -0.00121
O6 -0.00052 -0.00058 -0.00278
O7 -0.00085 -0.00119 -0.00521
O8 0.00446 -0.00186 0.00910
O9 0.00407 -0.00055 -0.00196
O10 -0.00026 0.00027 0.00169
O11 -0.00182 -0.00177 0.00582
O12 0.00290 -0.00693 0.00585
O13 0.00026 -0.00002 -0.00244
O14 -0.00030 -0.00074 -0.00169
O15 -0.00039 -0.00239 -0.00296
O16 0.00045 0.00001 -0.00342
O17 0.00095 0.00119 -0.00216
O18 -0.00104 0.00157 -0.00272
K1 -0.00001 0.00021 0.00098
K2 -0.00071 -0.00284 0.00468
K3 -0.00015 -0.00064 0.00181
K4 -0.01395 0.00997 -0.05076
K5 -0.00085 -0.00184 0.00471
K6 -0.00001 0.00052 0.00216
K7 -0.00016 -0.00021 0.00182
K8 0.00051 -0.00051 0.00230
K9 0.00014 -0.00017 0.00170
Se1 0.00553 -0.00251 -0.00254
Se2 -0.00036 0.00822 0.00594
Se3 -0.00378 0.00660 0.00992
Se4 0.00369 0.00040 -0.00237
Se5 -0.00002 0.00213 0.00378
Se6 0.00009 -0.00110 0.00422
Ag1 0.00321 0.00200 -0.00166
Ag2 -0.00162 -0.00190 -0.00484
Ag3 0.00096 0.00311 -0.00397

K4 moved by -0.00214 -0.00020 -0.01484
O1 0.00102 0.00176 -0.00558
O2 -0.00376 0.00740 -0.00632
O3 0.00051 -0.00049 -0.00186
O4 -0.00467 0.00185 -0.00876
O5 -0.00412 0.00085 0.00186
O6 0.00070 0.00116 0.00505
O7 0.00037 0.00055 0.00264
O8 -0.00163 -0.00002 -0.00958
O9 0.00139 0.00170 0.00112
O10 0.00009 -0.00147 -0.00191
O11 0.00230 0.00149 -0.00668
O12 -0.00344 0.00720 -0.00805
O13 -0.00097 -0.00118 0.00225
O14 0.00091 -0.00156 0.00276
O15 -0.00050 0.00018 0.00375
O16 0.00035 0.00257 0.00329
O17 -0.00028 0.00002 0.00254
O18 0.00017 0.00075 0.00174
K1 -0.00004 -0.00045 -0.00235
K2 0.00105 0.00170 -0.00445
K3 -0.00051 0.00022 -0.00264
K4 0.01377 -0.01091 0.05086
K5 0.00091 0.00270 -0.00439
K6 -0.00004 -0.00013 -0.00116
K7 0.00000 -0.00006 -0.00180
K8 0.00016 0.00035 -0.00215
K9 0.00030 -0.00002 -0.00192
Se1 -0.00250 0.00028 0.00255
Se2 0.00372 -0.00677 -0.00968
Se3 0.00031 -0.00838 -0.00574
Se4 -0.00435 0.00317 0.00271
Se5 0.00011 0.00111 -0.00437
Se6 0.00022 -0.00212 -0.00393
Ag1 -0.00076 -0.00296 0.00370
Ag2 0.00226 0.00134 0.00511
Ag3 -0.00300 -0.00183 0.00137

K5 moved by 0.01500 0.00003 0.00000
O1 -0.00118 0.00024 0.00064
O2 -0.00040 0.00008 0.00066
O3 0.00037 0.00038 -0.00003
O4 -0.00144 0.00110 0.00103
O5 -0.00277 -0.00031 0.00030
O6 0.00009 0.00028 0.00119
O7 0.00191 -0.00088 -0.00156
O8 0.00568 0.00134 -0.00245
O9 0.00533 0.00287 -0.00113
O10 0.00555 0.00207 0.00233
O11 -0.00153 -0.00118 -0.00209
O12 -0.00039 0.00039 -0.00456
O13 -0.00034 -0.00060 -0.00013
O14 0.00031 -0.00115 0.00049
O15 -0.00055 -0.00112 0.00022
O16 0.00134 0.00140 0.00005
O17 0.00468 0.00197 0.00091
O18 0.00320 -0.00007 0.00086
K1 -0.00002 -0.00010 -0.00069
K2 0.00016 -0.00060 0.00013
K3 -0.00033 -0.00022 -0.00040
K4 -0.00078 -0.00018 -0.00073
K5 -0.03598 -0.00967 0.00195
K6 0.00440 -0.00032 0.00106
K7 -0.00047 -0.00010 0.00016
K8 0.00999 0.00062 0.00082
K9 0.00041 -0.00013 -0.00012
Se1 0.00136 -0.00112 0.00004
Se2 0.00174 0.00083 -0.00184
Se3 -0.00760 0.00217 0.00266
Se4 0.01258 0.00304 0.00070
Se5 0.00002 0.00170 -0.00020
Se6 -0.00657 -0.00167 -0.00046
Ag1 0.00122 -0.00064 0.00136
Ag2 -0.00039 -0.00040 -0.00016
Ag3 0.00043 0.00000 -0.00100

K5 moved by -0.01500 -0.00003 0.00000
O1 -0.00090 -0.00002 0.00073
O2 -0.00068 0.00031 0.00069
O3 0.00031 0.00039 -0.00002
O4 -0.00159 0.00107 0.00102
O5 -0.00275 -0.00027 0.00035
O6 0.00008 0.00033 0.00111
O7 -0.00239 0.00017 -0.00104
O8 -0.00303 -0.00333 0.00099
O9 0.00003 -0.00167 0.00028
O10 -0.00659 -0.00352 -0.00281
O11 0.00198 0.00090 0.00128
O12 -0.00014 0.00010 0.00212
O13 -0.00036 -0.00059 -0.00007
O14 0.00030 -0.00114 0.00058
O15 -0.00034 -0.00109 0.00055
O16 -0.00055 0.00119 -0.00016
O17 -0.00397 -0.00078 -0.00034
O18 -0.00415 0.00238 -0.00172
K1 -0.00003 -0.00014 -0.00069
K2 0.00015 -0.00058 0.00015
K3 -0.00033 -0.00019 -0.00043
K4 0.00060 -0.00076 0.00087
K5 0.03694 0.01067 -0.00143
K6 -0.00447 0.00065 0.00000
K7 0.00031 -0.00017 -0.00015
K8 -0.00932 -0.00066 -0.00056
K9 0.00003 -0.00006 -0.00010
Se1 0.00171 -0.00113 -0.00013
Se2 0.00165 0.00066 -0.00180
Se3 0.00415 -0.00400 0.00144
Se4 -0.01337 0.00046 -0.00048
Se5 0.00008 0.00154 -0.00038
Se6 0.00692 -0.00152 0.00065
Ag1 0.00127 -0.00031 0.00061
Ag2 0.00104 -0.00015 0.00043
Ag3 -0.00252 0.00129 -0.00153

K5 moved by 0.00143 0.01493 0.00000
O1 -0.00115 -0.00032 0.00133
O2 -0.00078 -0.00019 0.00063
O3 0.00026 0.00025 0.00005
O4 -0.00147 0.00124 0.00111
O5 -0.00272 -0.00022 0.00029
O6 0.00005 0.00033 0.00105
O7 -0.00183 -0.00757 -0.00470
O8 0.00918 0.00367 -0.00448
O9 0.00014 -0.00567 0.00190
O10 0.00311 0.00232 -0.00111
O11 0.00110 0.00200 -0.00135
O12 -0.00130 0.00188 0.00008
O13 -0.00032 -0.00060 -0.00026
O14 0.00027 -0.00116 0.00038
O15 -0.00045 -0.00186 -0.00006
O16 0.00057 0.00156 0.00020
O17 0.00117 0.00351 0.00048
O18 -0.00001 0.00355 0.00029
K1 -0.00002 -0.00006 -0.00069
K2 0.00015 -0.00057 0.00016
K3 -0.00034 -0.00027 -0.00039
K4 0.00001 -0.00053 -0.00234
K5 -0.01367 -0.03329 0.00043
K6 -0.00016 0.00243 -0.00163
K7 -0.00005 0.00067 0.00150
K8 0.00207 0.00033 0.00324
K9 0.00026 -0.00023 -0.00002
Se1 0.00192 -0.00045 -0.00031
Se2 0.00176 0.00057 -0.00174
Se3 0.00307 0.02747 0.00504
Se4 -0.00016 0.00141 0.00566
Se5 0.00004 0.00178 -0.00008
Se6 -0.00098 -0.00249 -0.00387
Ag1 0.00121 -0.00063 0.00109
Ag2 0.00043 0.00044 0.00111
Ag3 -0.00133 0.00069 -0.00302

K5 moved by -0.00143 -0.01493 0.00000
O1 -0.00093 0.00054 0.00004
O2 -0.00029 0.00058 0.00072
O3 0.00043 0.00051 -0.00010
O4 -0.00156 0.00093 0.00095
O5 -0.00280 -0.00036 0.00036
O6 0.00012 0.00028 0.00124
O7 0.00135 0.00675 0.00213
O8 -0.00615 -0.00508 0.00275
O9 0.00524 0.00696 -0.00274
O10 -0.00332 -0.00356 0.00077
O11 -0.00063 -0.00224 0.00045
O12 0.00064 -0.00133 -0.00236
O13 -0.00038 -0.00059 0.00006
O14 0.00033 -0.00113 0.00068
O15 -0.00045 -0.00035 0.00083
O16 0.00023 0.00103 -0.00030
O17 -0.00051 -0.00232 -0.00009
O18 -0.00087 -0.00125 -0.00124
K1 -0.00003 -0.00018 -0.00070
K2 0.00017 -0.00062 0.00012
K3 -0.00033 -0.00015 -0.00044
K4 -0.00019 -0.00043 0.00243
K5 0.01340 0.03349 0.00033
K6 0.00010 -0.00200 0.00265
K7 -0.00011 -0.00095 -0.00145
K8 -0.00136 -0.00057 -0.00305
K9 0.00018 0.00003 -0.00021
Se1 0.00114 -0.00178 0.00022
Se2 0.00163 0.00092 -0.00190
Se3 -0.00655 -0.02945 -0.00108
Se4 -0.00054 0.00226 -0.00515
Se5 0.00005 0.00147 -0.00049
Se6 0.00129 -0.00066 0.00409
Ag1 0.00128 -0.00032 0.00089
Ag2 0.00022 -0.00098 -0.00085
Ag3 -0.00076 0.00056 0.00045

K5 moved by 0.00214 0.00020 0.01484
O1 -0.00033 0.00105 -0.00100
O2 -0.00135 0.00022 -0.00074
O3 0.00025 -0.00053 -0.00383
O4 -0.00071 0.00012 -0.00120
O5 -0.00291 -0.00028 -0.00195
O6 -0.00094 0.00011 -0.00320
O7 0.00207 0.00167 0.00870
O8 -0.00119 -0.00143 0.00541
O9 0.00322 0.00067 0.00533
O10 0.00355 0.00117 0.00875
O11 -0.00248 -0.00052 -0.00295
O12 -0.00144 0.00016 0.00595
O13 0.00014 -0.00005 -0.00232
O14 -0.00026 -0.00064 -0.00168
O15 -0.00031 -0.00231 -0.00105
O16 0.00055 -0.00079 -0.00588
O17 0.00299 0.00218 0.00412
O18 -0.00080 0.00270 0.00022
K1 -0.00009 -0.00031 0.00198
K2 0.00015 -0.00057 0.00235
K3 -0.00030 -0.00016 0.00242
K4 -0.00060 -0.00294 0.00453
K5 -0.00384 -0.00141 -0.03985
K6 0.00099 -0.00279 -0.00210
K7 0.00001 0.00169 0.00130
K8 0.00229 0.00358 -0.00385
K9 0.00012 0.00020 0.00224
Se1 0.00181 -0.00107 0.00369
Se2 0.00217 0.00207 0.00205
Se3 -0.00323 -0.00284 -0.01051
Se4 -0.00022 0.00589 -0.00160
Se5 0.00011 0.00120 0.00264
Se6 -0.00069 -0.00578 0.01827
Ag1 0.00126 -0.00067 0.00359
Ag2 0.00093 0.00162 0.00237
Ag3 -0.00084 -0.00123 -0.00219

K5 moved by -0.00214 -0.00020 -0.01484
O1 -0.00175 -0.00083 0.00234
O2 0.00027 0.00017 0.00208
O3 0.00044 0.00129 0.00376
O4 -0.00231 0.00205 0.00325
O5 -0.00262 -0.00030 0.00260
O6 0.00111 0.00050 0.00547
O7 -0.00254 -0.00236 -0.01122
O8 0.00381 -0.00071 -0.00676
O9 0.00220 0.00052 -0.00617
O10 -0.00380 -0.00245 -0.00906
O11 0.00300 0.00029 0.00204
O12 0.00110 0.00023 -0.00870
O13 -0.00085 -0.00114 0.00212
O14 0.00087 -0.00165 0.00274
O15 -0.00058 0.00009 0.00185
O16 0.00025 0.00336 0.00573
O17 -0.00206 -0.00100 -0.00310
O18 -0.00018 -0.00040 -0.00089
K1 0.00005 0.00007 -0.00335
K2 0.00016 -0.00061 -0.00206
K3 -0.00036 -0.00025 -0.00323
K4 0.00044 0.00204 -0.00446
K5 0.00350 0.00258 0.03935
K6 -0.00102 0.00316 0.00305
K7 -0.00017 -0.00194 -0.00126
K8 -0.00159 -0.00374 0.00391
K9 0.00031 -0.00039 -0.00246
Se1 0.00125 -0.00118 -0.00375
Se2 0.00123 -0.00057 -0.00567
Se3 -0.00026 0.00099 0.01456
Se4 -0.00054 -0.00235 0.00215
Se5 -0.00001 0.00203 -0.00323
Se6 0.00099 0.00247 -0.01761
Ag1 0.00124 -0.00028 -0.00160
Ag2 -0.00027 -0.00219 -0.00212
Ag3 -0.00125 0.00250 -0.00031

K6 moved by 0.01500 0.00003 0.00000
O1 -0.00101 0.00010 0.00073
O2 -0.00056 0.00021 0.00070
O3 0.00034 0.00043 0.00008
O4 -0.00155 0.00111 0.00109
O5 -0.00275 -0.00029 0.00038
O6 0.00011 0.00034 0.00126
O7 0.00282 0.00394 0.00102
O8 0.00089 -0.00114 -0.00155
O9 0.00244 -0.00152 -0.00082
O10 0.00087 0.00119 -0.00184
O11 0.00011 -0.00035 -0.00010
O12 0.00056 0.00040 -0.00111
O13 -0.00057 -0.00069 -0.00002
O14 0.00080 -0.00144 0.00092
O15 0.00086 0.00018 -0.00020
O16 -0.00060 0.00148 -0.00030
O17 0.00146 -0.00538 0.00049
O18 0.00255 0.00968 0.00052
K1 -0.00001 -0.00016 -0.00071
K2 0.00016 -0.00059 0.00007
K3 -0.00033 -0.00017 -0.00045
K4 -0.00006 -0.00045 0.00006
K5 0.00447 -0.00007 0.00049
K6 -0.03438 -0.00659 0.00346
K7 0.00250 -0.00117 0.00091
K8 -0.00217 0.00209 0.00032
K9 -0.00026 0.00005 -0.00001
Se1 0.00155 -0.00116 -0.00017
Se2 0.00167 0.00071 -0.00192
Se3 0.00833 -0.00184 -0.00014
Se4 -0.00166 0.00177 -0.00100
Se5 -0.00091 0.00187 -0.00186
Se6 0.01426 -0.00234 -0.00002
Ag1 0.00124 -0.00045 0.00089
Ag2 0.00036 -0.00034 0.00018
Ag3 -0.00150 0.00061 -0.00138

K6 moved by -0.01500 -0.00003 0.00000
O1 -0.00107 0.00012 0.00064
O2 -0.00052 0.00017 0.00064
O3 0.00035 0.00034 -0.00014
O4 -0.00148 0.00106 0.00097
O5 -0.00277 -0.00029 0.00027
O6 0.00006 0.00027 0.00103
O7 -0.00405 -0.00491 -0.00381
O8 0.00169 -0.00101 0.00020
O9 0.00305 0.00262 -0.00012
O10 -0.00107 -0.00248 0.00163
O11 0.00037 0.00010 -0.00078
O12 -0.00123 0.00014 -0.00116
O13 -0.00015 -0.00052 -0.00016
O14 -0.00017 -0.00086 0.00015
O15 -0.00175 -0.00231 0.00094
O16 0.00140 0.00105 0.00018
O17 -0.00095 0.00681 0.00002
O18 -0.00315 -0.00701 -0.00130
K1 -0.00004 -0.00009 -0.00066
K2 0.00015 -0.00060 0.00021
K3 -0.00033 -0.00023 -0.00037
K4 -0.00012 -0.00048 0.00004
K5 -0.00439 0.00103 -0.00027
K6 0.03503 0.00666 -0.00248
K7 -0.00267 0.00087 -0.00085
K8 0.00287 -0.00225 -0.00016
K9 0.00069 -0.00025 -0.00022
Se1 0.00151 -0.00108 0.00009
Se2 0.00172 0.00079 -0.00172
Se3 -0.01191 -0.00015 0.00407
Se4 0.00099 0.00181 0.00150
Se5 0.00101 0.00139 0.00119
Se6 -0.01398 -0.00063 0.00042
Ag1 0.00125 -0.00050 0.00109
Ag2 0.00029 -0.00021 0.00009
Ag3 -0.00057 0.00066 -0.00116

K6 moved by 0.00143 0.01493 0.00000
O1 -0.00105 0.00026 0.00025
O2 -0.00064 0.00038 0.00052
O3 0.00036 0.00055 -0.00008
O4 -0.00156 0.00099 0.00106
O5 -0.00274 -0.00033 0.00022
O6 0.00006 0.00058 0.00099
O7 0.00319 0.00408 -0.00198
O8 0.00217 -0.00369 -0.00193
O9 0.00198 0.00373 -0.00043
O10 0.00157 0.00976 -0.00956
O11 -0.00027 -0.00172 0.00083
O12 0.00166 0.00056 0.00041
O13 -0.00155 -0.00108 0.00169
O14 0.00155 -0.00129 0.00239
O15 0.00059 0.00961 -0.00504
O16 0.00032 -0.00067 -0.00421
O17 -0.00362 0.00715 0.00168
O18 0.00667 0.01161 0.00268
K1 -0.00005 -0.00077 -0.00029
K2 0.00018 -0.00053 -0.00006
K3 -0.00029 0.00038 -0.00021
K4 -0.00007 -0.00001 0.00038
K5 -0.00002 0.00264 -0.00279
K6 -0.00992 -0.06085 0.01418
K7 -0.00093 0.00241 -0.00224
K8 0.00225 0.01709 -0.00029
K9 0.00020 0.00178 0.00190
Se1 0.00152 -0.00177 0.00017
Se2 0.00159 0.00079 -0.00175
Se3 -0.00431 -0.00049 0.00737
Se4 -0.00099 0.00169 -0.00617
Se5 0.00046 -0.00060 -0.00910
Se6 0.00096 -0.00288 0.00793
Ag1 0.00127 -0.00029 0.00083
Ag2 0.00012 -0.00085 0.00019
Ag3 -0.00060 0.00179 0.00049

K6 moved by -0.00143 -0.01493 0.00000
O1 -0.00103 -0.00004 0.00111
O2 -0.00044 0.00001 0.00082
O3 0.00033 0.00021 0.00002
O4 -0.00146 0.00118 0.00099
O5 -0.00278 -0.00025 0.00043
O6 0.00010 0.00003 0.00129
O7 -0.00380 -0.00481 -0.00068
O8 0.00045 0.00147 0.00057
O9 0.00357 -0.00280 -0.00062
O10 -0.00166 -0.01072 0.00870
O11 0.00076 0.00146 -0.00173
O12 -0.00230 -0.00001 -0.00268
O13 0.00084 -0.00012 -0.00189
O14 -0.00095 -0.00100 -0.00133
O15 -0.00155 -0.01224 0.00639
O16 0.00048 0.00325 0.00409
O17 0.00397 -0.00557 -0.00110
O18 -0.00701 -0.00877 -0.00334
K1 0.00001 0.00054 -0.00109
K2 0.00014 -0.00065 0.00035
K3 -0.00037 -0.00079 -0.00061
K4 -0.00010 -0.00092 -0.00027
K5 0.00011 -0.00177 0.00303
K6 0.00965 0.06080 -0.01347
K7 0.00077 -0.00266 0.00229
K8 -0.00162 -0.01734 0.00039
K9 0.00023 -0.00197 -0.00209
Se1 0.00154 -0.00048 -0.00024
Se2 0.00180 0.00071 -0.00188
Se3 0.00079 -0.00127 -0.00323
Se4 0.00030 0.00192 0.00664
Se5 -0.00037 0.00384 0.00852
Se6 -0.00061 -0.00031 -0.00764
Ag1 0.00122 -0.00066 0.00116
Ag2 0.00052 0.00029 0.00008
Ag3 -0.00147 -0.00053 -0.00303

K6 moved by 0.00214 0.00020 0.01484
O1 -0.00047 0.00132 -0.00202
O2 -0.00125 0.00009 -0.00110
O3 0.00028 -0.00070 -0.00461
O4 -0.00062 0.00012 -0.00132
O5 -0.00303 -0.00026 -0.00199
O6 -0.00100 -0.00015 -0.00365
O7 0.00350 0.00054 0.00718
O8 0.00143 -0.00166 -0.00020
O9 0.00295 0.00250 0.00389
O10 -0.00188 -0.01193 0.01351
O11 0.00096 0.00200 -0.00319
O12 -0.00252 0.00080 -0.00359
O13 0.00151 0.00230 -0.00335
O14 -0.00165 0.00108 -0.00261
O15 -0.00126 -0.01042 0.01042
O16 0.00023 0.00026 -0.00102
O17 -0.00203 0.00082 0.00625
O18 0.00446 0.00543 0.00648
K1 -0.00005 0.00027 0.00195
K2 0.00016 -0.00058 0.00280
K3 -0.00038 -0.00064 0.00227
K4 -0.00006 -0.00068 0.00172
K5 0.00119 -0.00177 -0.00245
K6 -0.00230 0.01180 -0.05733
K7 0.00126 -0.00188 -0.00145
K8 0.00010 0.00114 -0.00721
K9 0.00013 0.00119 0.00226
Se1 0.00149 -0.00146 0.00465
Se2 0.00242 0.00202 0.00234
Se3 -0.00507 0.00104 0.00206
Se4 -0.00060 -0.00204 0.01147
Se5 -0.00059 -0.00489 0.01159
Se6 0.00138 0.00347 0.00036
Ag1 0.00130 -0.00049 0.00354
Ag2 0.00089 0.00056 0.00172
Ag3 -0.00082 0.00082 0.00063

K6 moved by -0.00214 -0.00020 -0.01484
O1 -0.00161 -0.00110 0.00339
O2 0.00016 0.00030 0.00245
O3 0.00041 0.00146 0.00455
O4 -0.00240 0.00205 0.00337
O5 -0.00249 -0.00032 0.00264
O6 0.00117 0.00076 0.00593
O7 -0.00407 -0.00125 -0.00982
O8 0.00119 -0.00054 -0.00120
O9 0.00257 -0.00150 -0.00488
O10 0.00190 0.01144 -0.01465
O11 -0.00047 -0.00227 0.00228
O12 0.00188 -0.00027 0.00134
O13 -0.00221 -0.00345 0.00317
O14 0.00226 -0.00334 0.00369
O15 0.00027 0.00771 -0.00915
O16 0.00057 0.00234 0.00095
O17 0.00266 0.00041 -0.00584
O18 -0.00517 -0.00294 -0.00742
K1 0.00000 -0.00050 -0.00333
K2 0.00016 -0.00060 -0.00251
K3 -0.00028 0.00022 -0.00310
K4 -0.00012 -0.00025 -0.00161
K5 -0.00113 0.00268 0.00277
K6 0.00196 -0.01169 0.05869
K7 -0.00140 0.00160 0.00145
K8 0.00058 -0.00130 0.00740
K9 0.00031 -0.00135 -0.00248
Se1 0.00157 -0.00078 -0.00472
Se2 0.00097 -0.00052 -0.00598
Se3 0.00159 -0.00288 0.00213
Se4 -0.00005 0.00576 -0.01111
Se5 0.00065 0.00791 -0.01203
Se6 -0.00104 -0.00662 -0.00016
Ag1 0.00119 -0.00046 -0.00156
Ag2 -0.00024 -0.00112 -0.00145
Ag3 -0.00125 0.00043 -0.00316

K7 moved by 0.01500 0.00003 0.00000
O1 -0.00109 0.00006 0.00076
O2 -0.00046 0.00020 0.00077
O3 0.00041 0.00042 0.00018
O4 -0.00153 0.00113 0.00109
O5 -0.00279 -0.00033 0.00043
O6 0.00003 0.00043 0.00120
O7 0.00181 -0.00026 -0.00108
O8 0.00135 -0.00089 -0.00030
O9 0.00345 0.00114 -0.00204
O10 -0.00013 -0.00044 -0.00019
O11 0.00023 -0.00016 -0.00041
O12 -0.00036 0.00025 -0.00112
O13 -0.00192 -0.00254 0.00228
O14 -0.00081 0.00027 -0.00190
O15 0.00189 -0.00202 0.00012
O16 0.00253 0.00065 -0.00082
O17 0.00358 0.00209 -0.00092
O18 0.00142 -0.00264 -0.00008
K1 -0.00050 -0.00008 -0.00071
K2 0.00035 -0.00057 0.00002
K3 -0.00149 -0.00021 -0.00044
K4 -0.00011 -0.00048 -0.00002
K5 -0.00035 0.00052 0.00029
K6 0.00256 -0.00088 0.00147
K7 -0.03582 0.00422 0.00380
K8 0.00605 -0.00093 -0.00164
K9 0.00589 -0.00133 0.00063
Se1 0.00150 -0.00111 -0.00021
Se2 0.00175 0.00071 -0.00192
Se3 -0.00364 -0.00185 0.00150
Se4 -0.00029 0.00186 0.00022
Se5 0.02194 0.00128 -0.00127
Se6 -0.00615 0.00156 0.00060
Ag1 0.00124 -0.00048 0.00093
Ag2 0.00032 -0.00028 0.00006
Ag3 -0.00081 0.00070 -0.00128

K7 moved by -0.01500 -0.00003 0.00000
O1 -0.00099 0.00016 0.00059
O2 -0.00062 0.00018 0.00057
O3 0.00028 0.00034 -0.00024
O4 -0.00149 0.00104 0.00096
O5 -0.00274 -0.00025 0.00021
O6 0.00013 0.00018 0.00107
O7 -0.00229 -0.00040 -0.00156
O8 0.00125 -0.00131 -0.00108
O9 0.00195 0.00002 0.00119
O10 -0.00004 -0.00078 -0.00008
O11 0.00025 -0.00011 -0.00046
O12 -0.00028 0.00029 -0.00115
O13 0.00139 0.00141 -0.00236
O14 0.00129 -0.00251 0.00306
O15 -0.00322 -0.00003 0.00070
O16 -0.00174 0.00194 0.00070
O17 -0.00288 -0.00096 0.00129
O18 -0.00236 0.00496 -0.00091
K1 0.00045 -0.00016 -0.00067
K2 -0.00003 -0.00061 0.00027
K3 0.00082 -0.00020 -0.00042
K4 -0.00007 -0.00046 0.00013
K5 0.00043 0.00039 -0.00001
K6 -0.00260 0.00131 -0.00050
K7 0.03612 -0.00490 -0.00423
K8 -0.00538 0.00071 0.00169
K9 -0.00546 0.00106 -0.00080
Se1 0.00156 -0.00114 0.00013
Se2 0.00165 0.00079 -0.00171
Se3 0.00017 0.00002 0.00262
Se4 -0.00040 0.00173 0.00021
Se5 -0.02191 0.00218 0.00101
Se6 0.00651 -0.00470 -0.00029
Ag1 0.00126 -0.00047 0.00106
Ag2 0.00033 -0.00028 0.00022
Ag3 -0.00127 0.00056 -0.00125

K7 moved by 0.00143 0.01493 0.00000
O1 -0.00105 0.00011 0.00074
O2 -0.00048 0.00015 0.00070
O3 0.00033 0.00040 -0.00006
O4 -0.00152 0.00122 0.00115
O5 -0.00279 -0.00034 0.00059
O6 0.00015 -0.00020 0.00173
O7 0.00095 0.00154 -0.00121
O8 0.00092 0.00043 -0.00046
O9 0.00368 0.00200 -0.00059
O10 -0.00014 -0.00112 -0.00063
O11 0.00025 -0.00004 -0.00048
O12 -0.00039 0.00016 -0.00129
O13 -0.00008 0.00183 -0.00018
O14 -0.00007 0.00140 0.00065
O15 -0.00112 0.00313 0.00040
O16 0.00110 0.00059 -0.00457
O17 -0.00164 -0.00282 0.00132
O18 -0.00113 -0.00598 -0.00102
K1 0.00008 0.00174 0.00056
K2 0.00014 -0.00072 0.00043
K3 -0.00050 -0.00135 -0.00257
K4 -0.00010 -0.00056 -0.00003
K5 0.00004 0.00126 0.00194
K6 -0.00080 0.00270 -0.00105
K7 0.00102 -0.03522 0.00174
K8 0.00002 -0.00193 0.00239
K9 -0.00044 0.00139 -0.00285
Se1 0.00149 -0.00099 -0.00003
Se2 0.00172 0.00061 -0.00207
Se3 -0.00290 -0.00294 -0.00074
Se4 -0.00027 0.00193 0.00053
Se5 0.00075 0.00348 0.00401
Se6 0.00227 0.02832 0.00143
Ag1 0.00123 -0.00053 0.00088
Ag2 0.00035 -0.00019 0.00005
Ag3 -0.00102 0.00055 -0.00139

K7 moved by -0.00143 -0.01493 0.00000
O1 -0.00103 0.00011 0.00063
O2 -0.00060 0.00024 0.00065
O3 0.00035 0.00036 0.00001
O4 -0.00151 0.00095 0.00091
O5 -0.00273 -0.00025 0.00006
O6 0.00002 0.00082 0.00055
O7 -0.00139 -0.00214 -0.00152
O8 0.00167 -0.00262 -0.00091
O9 0.00175 -0.00084 -0.00027
O10 -0.00003 -0.00010 0.00037
O11 0.00023 -0.00022 -0.00039
O12 -0.00025 0.00039 -0.00097
O13 -0.00061 -0.00300 0.00002
O14 0.00065 -0.00366 0.00046
O15 0.00025 -0.00532 0.00040
O16 -0.00037 0.00148 0.00472
O17 0.00240 0.00373 -0.00101
O18 0.00025 0.00828 0.00005
K1 -0.00013 -0.00199 -0.00191
K2 0.00017 -0.00047 -0.00016
K3 -0.00016 0.00097 0.00173
K4 -0.00008 -0.00037 0.00013
K5 0.00004 -0.00036 -0.00170
K6 0.00075 -0.00235 0.00204
K7 -0.00133 0.03598 -0.00186
K8 0.00064 0.00182 -0.00222
K9 0.00087 -0.00155 0.00266
Se1 0.00157 -0.00125 -0.00006
Se2 0.00167 0.00089 -0.00156
Se3 -0.00059 0.00111 0.00482
Se4 -0.00042 0.00166 -0.00011
Se5 -0.00060 -0.00039 -0.00461
Se6 -0.00190 -0.03181 -0.00113
Ag1 0.00126 -0.00042 0.00110
Ag2 0.00029 -0.00037 0.00022
Ag3 -0.00106 0.00072 -0.00114

K7 moved by 0.00214 0.00020 0.01484
O1 -0.00056 0.00122 -0.00181
O2 -0.00135 0.00021 -0.00100
O3 0.00027 -0.00064 -0.00408
O4 -0.00101 0.00060 -0.00095
O5 -0.00263 0.00003 -0.00161
O6 -0.00076 0.00008 -0.00170
O7 -0.00143 -0.00057 0.00060
O8 0.00242 -0.00255 -0.00324
O9 0.00152 0.00127 -0.00454
O10 -0.00023 -0.00116 -0.00204
O11 0.00059 0.00056 -0.00237
O12 -0.00070 0.00036 -0.00237
O13 -0.00083 -0.00234 0.00582
O14 0.00028 -0.00231 0.00693
O15 0.00029 0.00201 0.01199
O16 0.00005 0.00378 0.00952
O17 -0.00142 -0.00203 0.00660
O18 0.00133 -0.00264 0.00520
K1 0.00001 0.00190 0.00165
K2 0.00017 -0.00049 0.00248
K3 -0.00047 -0.00264 0.00621
K4 -0.00004 -0.00040 0.00184
K5 0.00013 0.00191 0.00142
K6 0.00120 -0.00225 -0.00091
K7 -0.00133 0.00130 -0.03305
K8 -0.00081 0.00240 0.00040
K9 0.00173 -0.00305 -0.00179
Se1 0.00165 -0.00176 0.00412
Se2 0.00203 0.00138 0.00115
Se3 -0.00197 -0.00123 0.00983
Se4 -0.00045 0.00110 0.00285
Se5 0.00165 0.00608 -0.00956
Se6 -0.00048 -0.00068 -0.01326
Ag1 0.00130 -0.00043 0.00299
Ag2 0.00064 0.00007 0.00154
Ag3 -0.00078 0.00095 0.00113

K7 moved by -0.00214 -0.00020 -0.01484
O1 -0.00153 -0.00100 0.00318
O2 0.00027 0.00018 0.00235
O3 0.00042 0.00140 0.00402
O4 -0.00203 0.00158 0.00301
O5 -0.00289 -0.00060 0.00226
O6 0.00093 0.00054 0.00401
O7 0.00107 0.00012 -0.00361
O8 0.00017 0.00036 0.00188
O9 0.00390 -0.00014 0.00374
O10 0.00006 -0.00007 0.00175
O11 -0.00011 -0.00083 0.00150
O12 0.00005 0.00019 0.00010
O13 0.00041 0.00125 -0.00558
O14 0.00009 0.00013 -0.00550
O15 -0.00118 -0.00418 -0.01114
O16 0.00072 -0.00136 -0.00957
O17 0.00211 0.00319 -0.00625
O18 -0.00223 0.00494 -0.00622
K1 -0.00006 -0.00211 -0.00303
K2 0.00014 -0.00069 -0.00220
K3 -0.00020 0.00219 -0.00695
K4 -0.00014 -0.00053 -0.00174
K5 -0.00006 -0.00104 -0.00115
K6 -0.00127 0.00266 0.00195
K7 0.00090 -0.00188 0.03264
K8 0.00149 -0.00259 -0.00020
K9 -0.00128 0.00286 0.00151
Se1 0.00142 -0.00048 -0.00421
Se2 0.00135 0.00011 -0.00480
Se3 -0.00147 -0.00052 -0.00585
Se4 -0.00024 0.00249 -0.00240
Se5 -0.00148 -0.00284 0.00886
Se6 0.00081 -0.00247 0.01358
Ag1 0.00119 -0.00052 -0.00101
Ag2 0.00001 -0.00063 -0.00128
Ag3 -0.00130 0.00030 -0.00367

K8 moved by 0.01500 0.00003 0.00000
O1 -0.00089 0.00015 0.00070
O2 -0.00066 0.00019 0.00065
O3 0.00032 0.00039 -0.00004
O4 -0.00153 0.00107 0.00100
O5 -0.00276 -0.00028 0.00035
O6 0.00008 0.00028 0.00111
O7 -0.00251 0.00072 -0.00406
O8 0.00242 0.00013 0.00199
O9 0.01143 0.00699 -0.00752
O10 0.00097 -0.00165 -0.00097
O11 0.00028 -0.00004 -0.00019
O12 0.00018 0.00010 -0.00106
O13 0.00009 -0.00044 -0.00049
O14 -0.00007 -0.00098 0.00052
O15 0.00121 -0.00053 0.00149
O16 -0.00135 0.00127 0.00030
O17 0.00619 0.00600 -0.00514
O18 0.00188 -0.00156 0.00205
K1 -0.00002 -0.00007 -0.00074
K2 0.00016 -0.00060 0.00017
K3 -0.00033 -0.00025 -0.00050
K4 0.00005 -0.00047 0.00021
K5 0.00969 0.00118 0.00064
K6 -0.00256 0.00241 0.00060
K7 0.00564 -0.00098 -0.00190
K8 -0.05031 -0.01361 0.00977
K9 -0.00094 -0.00015 -0.00010
Se1 0.00163 -0.00110 -0.00015
Se2 0.00170 0.00074 -0.00180
Se3 0.01081 -0.00162 0.00425
Se4 -0.00082 0.00185 -0.00001
Se5 0.00032 0.00185 0.00086
Se6 0.01116 -0.00082 -0.00054
Ag1 0.00125 -0.00046 0.00092
Ag2 0.00036 -0.00032 0.00023
Ag3 -0.00298 0.00062 -0.00261

K8 moved by -0.01500 -0.00003 0.00000
O1 -0.00119 0.00007 0.00067
O2 -0.00042 0.00019 0.00070
O3 0.00037 0.00038 -0.00002
O4 -0.00150 0.00110 0.00105
O5 -0.00276 -0.00030 0.00030
O6 0.00009 0.00033 0.00118
O7 0.00194 -0.00134 0.00150
O8 0.00003 -0.00226 -0.00357
O9 -0.00546 -0.00536 0.00619
O10 -0.00115 0.00044 0.00071
O11 0.00020 -0.00022 -0.00068
O12 -0.00084 0.00045 -0.00120
O13 -0.00081 -0.00077 0.00030
O14 0.00070 -0.00132 0.00055
O15 -0.00211 -0.00169 -0.00073
O16 0.00215 0.00133 -0.00043
O17 -0.00587 -0.00522 0.00588
O18 -0.00250 0.00359 -0.00281
K1 -0.00002 -0.00016 -0.00064
K2 0.00016 -0.00059 0.00011
K3 -0.00033 -0.00016 -0.00033
K4 -0.00023 -0.00046 -0.00011
K5 -0.00962 -0.00041 -0.00048
K6 0.00249 -0.00203 0.00040
K7 -0.00579 0.00076 0.00204
K8 0.05086 0.01366 -0.00946
K9 0.00137 -0.00003 -0.00015
Se1 0.00143 -0.00114 0.00006
Se2 0.00169 0.00076 -0.00184
Se3 -0.01428 -0.00006 -0.00036
Se4 0.00013 0.00174 0.00047
Se5 -0.00023 0.00139 -0.00149
Se6 -0.01086 -0.00256 0.00095
Ag1 0.00125 -0.00049 0.00107
Ag2 0.00028 -0.00024 0.00004
Ag3 0.00088 0.00063 0.00009

K8 moved by 0.00143 0.01493 0.00000
O1 -0.00105 -0.00011 0.00135
O2 -0.00042 -0.00002 0.00095
O3 0.00033 0.00026 0.00029
O4 -0.00148 0.00124 0.00110
O5 -0.00275 -0.00024 0.00053
O6 0.00015 0.00006 0.00153
O7 0.00087 -0.00259 0.00011
O8 -0.00024 0.00159 -0.00034
O9 0.01246 0.00691 -0.00572
O10 -0.00048 0.00273 0.00146
O11 0.00082 0.00149 -0.00227
O12 -0.00214 -0.00026 -0.00288
O13 0.00078 -0.00039 -0.00180
O14 -0.00078 -0.00119 -0.00102
O15 0.00056 0.00174 0.00410
O16 0.00019 0.00265 0.00428
O17 0.01043 0.00783 -0.00618
O18 -0.00627 0.00464 -0.00341
K1 0.00001 0.00047 -0.00114
K2 0.00014 -0.00065 0.00019
K3 -0.00037 -0.00074 -0.00074
K4 -0.00011 -0.00102 -0.00035
K5 0.00158 0.00095 0.00376
K6 0.00189 0.01745 0.00123
K7 -0.00034 -0.00203 0.00247
K8 -0.01806 -0.05425 0.00987
K9 0.00011 -0.00125 -0.00253
Se1 0.00158 -0.00035 -0.00057
Se2 0.00176 0.00066 -0.00208
Se3 -0.00149 0.00253 -0.00390
Se4 0.00025 0.00401 0.00676
Se5 0.00014 0.00502 0.00560
Se6 0.00155 0.00399 -0.00680
Ag1 0.00121 -0.00072 0.00110
Ag2 0.00053 0.00035 0.00005
Ag3 -0.00128 -0.00075 -0.00501

K8 moved by -0.00143 -0.01493 0.00000
O1 -0.00103 0.00033 0.00001
O2 -0.00066 0.00041 0.00040
O3 0.00036 0.00050 -0.00035
O4 -0.00155 0.00093 0.00095
O5 -0.00277 -0.00034 0.00012
O6 0.00002 0.00055 0.00076
O7 -0.00141 0.00207 -0.00266
O8 0.00282 -0.00375 -0.00103
O9 -0.00662 -0.00554 0.00457
O10 0.00037 -0.00435 -0.00212
O11 -0.00034 -0.00177 0.00143
O12 0.00151 0.00081 0.00063
O13 -0.00148 -0.00080 0.00160
O14 0.00139 -0.00110 0.00210
O15 -0.00141 -0.00376 -0.00298
O16 0.00061 -0.00007 -0.00442
O17 -0.01029 -0.00703 0.00700
O18 0.00567 -0.00253 0.00263
K1 -0.00005 -0.00071 -0.00024
K2 0.00017 -0.00053 0.00009
K3 -0.00029 0.00033 -0.00009
K4 -0.00007 0.00009 0.00046
K5 -0.00154 0.00001 -0.00351
K6 -0.00189 -0.01699 -0.00018
K7 0.00020 0.00173 -0.00246
K8 0.01852 0.05460 -0.01002
K9 0.00033 0.00108 0.00229
Se1 0.00148 -0.00190 0.00049
Se2 0.00164 0.00084 -0.00156
Se3 -0.00200 -0.00441 0.00787
Se4 -0.00093 -0.00048 -0.00643
Se5 -0.00004 -0.00178 -0.00615
Se6 -0.00127 -0.00729 0.00720
Ag1 0.00128 -0.00023 0.00088
Ag2 0.00011 -0.00091 0.00022
Ag3 -0.00081 0.00199 0.00249

K8 moved by 0.00214 0.00020 0.01484
O1 -0.00033 0.00162 -0.00248
O2 -0.00117 0.00028 -0.00128
O3 0.00031 -0.00068 -0.00503
O4 -0.00055 -0.00003 -0.00152
O5 -0.00308 -0.00029 -0.00221
O6 -0.00103 0.00001 -0.00409
O7 0.00143 0.00163 0.00840
O8 0.00342 0.00165 0.00585
O9 -0.00369 -0.00241 0.00708
O10 -0.00042 0.00171 0.00426
O11 0.00074 0.00036 -0.00345
O12 -0.00203 -0.00003 -0.00296
O13 0.00143 0.00002 -0.00429
O14 -0.00161 -0.00056 -0.00338
O15 0.00111 0.00113 0.00977
O16 0.00016 0.00183 -0.00228
O17 -0.00668 -0.00390 0.00837
O18 0.00466 -0.00157 0.00651
K1 -0.00006 0.00010 0.00198
K2 0.00017 -0.00056 0.00297
K3 -0.00042 -0.00053 0.00273
K4 0.00004 -0.00045 0.00228
K5 0.00208 0.00363 -0.00372
K6 -0.00013 0.00036 -0.00682
K7 -0.00092 0.00218 0.00025
K8 0.00238 0.00615 -0.05746
K9 0.00005 -0.00228 0.00651
Se1 0.00132 -0.00202 0.00532
Se2 0.00243 0.00223 0.00269
Se3 -0.00077 -0.01003 -0.00261
Se4 0.00012 0.00307 0.00582
Se5 0.00055 0.00423 0.00897
Se6 0.00111 -0.00522 0.00216
Ag1 0.00132 -0.00038 0.00372
Ag2 0.00079 0.00029 0.00162
Ag3 -0.00268 -0.00152 0.00631

K8 moved by -0.00214 -0.00020 -0.01484
O1 -0.00175 -0.00141 0.00384
O2 0.00008 0.00011 0.00262
O3 0.00038 0.00144 0.00497
O4 -0.00248 0.00220 0.00357
O5 -0.00244 -0.00029 0.00285
O6 0.00119 0.00060 0.00637
O7 -0.00192 -0.00229 -0.01101
O8 -0.00117 -0.00369 -0.00771
O9 0.00930 0.00369 -0.00801
O10 0.00030 -0.00327 -0.00482
O11 -0.00025 -0.00060 0.00258
O12 0.00138 0.00059 0.00069
O13 -0.00214 -0.00123 0.00408
O14 0.00222 -0.00174 0.00444
O15 -0.00188 -0.00280 -0.00816
O16 0.00063 0.00079 0.00219
O17 0.00717 0.00495 -0.00792
O18 -0.00530 0.00363 -0.00733
K1 0.00002 -0.00034 -0.00337
K2 0.00015 -0.00062 -0.00269
K3 -0.00025 0.00012 -0.00355
K4 -0.00022 -0.00048 -0.00217
K5 -0.00204 -0.00273 0.00406
K6 0.00006 0.00002 0.00780
K7 0.00077 -0.00243 -0.00026
K8 -0.00178 -0.00650 0.05744
K9 0.00038 0.00204 -0.00665
Se1 0.00175 -0.00022 -0.00540
Se2 0.00096 -0.00073 -0.00632
Se3 -0.00277 0.00825 0.00673
Se4 -0.00080 0.00044 -0.00539
Se5 -0.00043 -0.00088 -0.00947
Se6 -0.00077 0.00192 -0.00192
Ag1 0.00117 -0.00057 -0.00173
Ag2 -0.00015 -0.00085 -0.00134
Ag3 0.00066 0.00287 -0.00902

K9 moved by 0.01500 0.00003 0.00000
O1 -0.00105 0.00008 0.00070
O2 -0.00058 0.00018 0.00069
O3 0.00030 0.00055 -0.00009
O4 -0.00147 0.00130 0.00142
O5 -0.00200 0.00027 -0.00129
O6 0.00213 0.00037 0.00140
O7 -0.00029 -0.00021 -0.00122
O8 0.00128 -0.00105 -0.00062
O9 0.00269 0.00054 -0.00031
O10 -0.00002 -0.00058 0.00007
O11 0.00019 -0.00018 -0.00035
O12 -0.00024 0.00028 -0.00104
O13 0.00286 0.00097 -0.00119
O14 0.00222 -0.00495 0.00095
O15 0.00169 -0.00175 -0.00037
O16 0.00317 0.00022 -0.00037
O17 -0.00140 -0.00140 0.00245
O18 -0.00142 0.00253 -0.00301
K1 0.00255 -0.00123 0.00031
K2 -0.00023 -0.00053 0.00028
K3 0.00538 -0.00100 -0.00203
K4 -0.00011 -0.00048 -0.00003
K5 0.00023 0.00047 0.00000
K6 -0.00050 0.00023 0.00049
K7 0.00560 -0.00129 0.00070
K8 -0.00082 -0.00009 0.00008
K9 -0.03597 0.00466 0.00413
Se1 0.00159 -0.00106 -0.00003
Se2 -0.00022 -0.00019 -0.00240
Se3 -0.00170 -0.00096 0.00193
Se4 -0.00037 0.00181 0.00004
Se5 -0.00631 0.00471 0.00015
Se6 0.02211 -0.00217 -0.00116
Ag1 0.00148 -0.00040 0.00097
Ag2 0.00032 -0.00028 0.00005
Ag3 -0.00105 0.00063 -0.00134

K9 moved by -0.01500 -0.00003 0.00000
O1 -0.00103 0.00014 0.00066
O2 -0.00050 0.00021 0.00066
O3 0.00039 0.00021 0.00002
O4 -0.00157 0.00088 0.00064
O5 -0.00350 -0.00085 0.00194
O6 -0.00197 0.00023 0.00093
O7 -0.00019 -0.00046 -0.00135
O8 0.00131 -0.00114 -0.00075
O9 0.00274 0.00062 -0.00053
O10 -0.00015 -0.00065 -0.00034
O11 0.00029 -0.00009 -0.00052
O12 -0.00040 0.00026 -0.00123
O13 -0.00360 -0.00209 0.00102
O14 -0.00155 0.00266 0.00012
O15 -0.00258 -0.00046 0.00115
O16 -0.00193 0.00221 0.00020
O17 0.00191 0.00255 -0.00219
O18 0.00067 -0.00026 0.00194
K1 -0.00261 0.00095 -0.00165
K2 0.00055 -0.00066 -0.00002
K3 -0.00604 0.00064 0.00130
K4 -0.00007 -0.00046 0.00013
K5 -0.00015 0.00043 0.00025
K6 0.00045 0.00016 0.00053
K7 -0.00575 0.00111 -0.00073
K8 0.00149 -0.00008 0.00010
K9 0.03595 -0.00444 -0.00390
Se1 0.00147 -0.00119 -0.00005
Se2 0.00359 0.00168 -0.00128
Se3 -0.00180 -0.00088 0.00214
Se4 -0.00032 0.00179 0.00038
Se5 0.00635 -0.00155 -0.00075
Se6 -0.02174 -0.00127 0.00113
Ag1 0.00101 -0.00055 0.00101
Ag2 0.00033 -0.00028 0.00021
Ag3 -0.00103 0.00063 -0.00120

K9 moved by 0.00143 0.01493 0.00000
O1 -0.00103 0.00020 0.00063
O2 -0.00061 0.00008 0.00051
O3 0.00029 -0.00013 -0.00054
O4 -0.00189 0.00261 0.00125
O5 -0.00179 0.00112 0.00017
O6 0.00124 0.00211 0.00137
O7 -0.00017 -0.00085 -0.00071
O8 0.00129 -0.00096 -0.00057
O9 0.00269 0.00054 -0.00016
O10 -0.00009 -0.00059 -0.00018
O11 0.00023 -0.00014 -0.00038
O12 -0.00026 0.00023 -0.00111
O13 -0.00241 -0.00373 0.00111
O14 -0.00038 -0.00826 0.00000
O15 0.00032 -0.00129 -0.00439
O16 -0.00030 0.00550 -0.00008
O17 0.00059 0.00301 0.00008
O18 -0.00079 0.00368 -0.00041
K1 -0.00079 0.00242 -0.00222
K2 0.00016 0.00022 0.00198
K3 -0.00064 -0.00211 0.00189
K4 -0.00010 -0.00056 -0.00003
K5 0.00002 0.00033 0.00043
K6 0.00008 0.00207 0.00172
K7 -0.00073 0.00132 -0.00276
K8 0.00016 -0.00126 -0.00207
K9 0.00147 -0.03622 0.00177
Se1 0.00161 -0.00098 0.00028
Se2 0.00055 -0.00128 -0.00460
Se3 -0.00172 -0.00106 0.00178
Se4 -0.00039 0.00193 0.00023
Se5 0.00211 0.03182 0.00099
Se6 0.00080 0.00040 0.00447
Ag1 0.00127 -0.00056 0.00086
Ag2 0.00036 -0.00019 0.00005
Ag3 -0.00106 0.00058 -0.00138

K9 moved by -0.00143 -0.01493 0.00000
O1 -0.00105 0.00002 0.00072
O2 -0.00047 0.00031 0.00083
O3 0.00040 0.00089 0.00046
O4 -0.00114 -0.00044 0.00080
O5 -0.00373 -0.00171 0.00049
O6 -0.00111 -0.00157 0.00107
O7 -0.00031 0.00017 -0.00188
O8 0.00130 -0.00123 -0.00081
O9 0.00274 0.00063 -0.00069
O10 -0.00008 -0.00064 -0.00011
O11 0.00025 -0.00013 -0.00049
O12 -0.00038 0.00031 -0.00116
O13 0.00162 0.00282 -0.00122
O14 0.00100 0.00600 0.00106
O15 -0.00115 -0.00041 0.00490
O16 0.00107 -0.00295 -0.00007
O17 0.00007 -0.00182 0.00027
O18 -0.00006 -0.00139 -0.00060
K1 0.00075 -0.00263 0.00086
K2 0.00016 -0.00141 -0.00167
K3 -0.00001 0.00164 -0.00273
K4 -0.00008 -0.00037 0.00014
K5 0.00005 0.00057 -0.00015
K6 -0.00013 -0.00167 -0.00074
K7 0.00058 -0.00162 0.00276
K8 0.00050 0.00106 0.00223
K9 -0.00087 0.03500 -0.00185
Se1 0.00145 -0.00126 -0.00035
Se2 0.00285 0.00277 0.00096
Se3 -0.00177 -0.00078 0.00229
Se4 -0.00031 0.00167 0.00021
Se5 -0.00207 -0.02831 -0.00157
Se6 -0.00055 -0.00347 -0.00416
Ag1 0.00122 -0.00039 0.00112
Ag2 0.00029 -0.00037 0.00022
Ag3 -0.00102 0.00068 -0.00116

K9 moved by 0.00214 0.00020 0.01484
O1 -0.00070 0.00081 -0.00125
O2 -0.00091 0.00028 -0.00056
O3 0.00020 -0.00016 -0.00192
O4 -0.00039 -0.00037 -0.00154
O5 -0.00395 0.00043 -0.00384
O6 -0.00123 -0.00015 0.00347
O7 -0.00108 -0.00057 -0.00416
O8 0.00181 -0.00159 -0.00267
O9 0.00284 0.00089 -0.00236
O10 -0.00016 -0.00163 -0.00419
O11 0.00073 0.00098 -0.00293
O12 -0.00113 0.00029 -0.00282
O13 -0.00212 -0.00319 0.00634
O14 0.00209 -0.00492 0.00627
O15 -0.00076 0.00155 0.00989
O16 0.00113 0.00437 0.01148
O17 -0.00043 -0.00124 0.00567
O18 -0.00023 -0.00011 0.00555
K1 0.00122 -0.00259 -0.00214
K2 0.00025 0.00089 0.00142
K3 -0.00148 0.00230 -0.00014
K4 -0.00004 -0.00040 0.00184
K5 0.00005 0.00055 0.00248
K6 0.00001 0.00218 0.00284
K7 0.00142 -0.00309 -0.00161
K8 0.00020 -0.00248 0.00662
K9 -0.00076 0.00166 -0.03276
Se1 0.00143 -0.00182 0.00258
Se2 0.00143 0.00035 0.00607
Se3 -0.00140 -0.00028 0.00502
Se4 -0.00023 0.00116 0.00439
Se5 -0.00061 0.00247 -0.01372
Se6 0.00168 0.00285 -0.00900
Ag1 0.00151 -0.00015 0.00340
Ag2 0.00064 0.00007 0.00154
Ag3 -0.00099 0.00068 0.00073

K9 moved by -0.00214 -0.00020 -0.01484
O1 -0.00138 -0.00059 0.00261
O2 -0.00017 0.00011 0.00190
O3 0.00049 0.00093 0.00187
O4 -0.00264 0.00254 0.00358
O5 -0.00157 -0.00098 0.00444
O6 0.00128 0.00055 -0.00076
O7 0.00060 -0.00011 0.00155
O8 0.00079 -0.00061 0.00129
O9 0.00258 0.00026 0.00151
O10 -0.00001 0.00041 0.00391
O11 -0.00025 -0.00124 0.00205
O12 0.00049 0.00026 0.00054
O13 0.00140 0.00204 -0.00651
O14 -0.00146 0.00265 -0.00516
O15 -0.00010 -0.00360 -0.00920
O16 -0.00034 -0.00182 -0.01167
O17 0.00081 0.00235 -0.00573
O18 -0.00041 0.00232 -0.00689
K1 -0.00125 0.00233 0.00072
K2 0.00006 -0.00205 -0.00114
K3 0.00082 -0.00269 -0.00074
K4 -0.00014 -0.00053 -0.00173
K5 0.00002 0.00035 -0.00220
K6 -0.00006 -0.00182 -0.00184
K7 -0.00159 0.00283 0.00169
K8 0.00047 0.00235 -0.00654
K9 0.00147 -0.00154 0.03298
Se1 0.00163 -0.00042 -0.00267
Se2 0.00192 0.00106 -0.00961
Se3 -0.00208 -0.00155 -0.00093
Se4 -0.00046 0.00243 -0.00394
Se5 0.00069 0.00069 0.01311
Se6 -0.00145 -0.00607 0.00942
Ag1 0.00099 -0.00079 -0.00140
Ag2 0.00001 -0.00062 -0.00127
Ag3 -0.00109 0.00058 -0.00326

Se1 moved by 0.01500 0.00003 0.00000
O1 0.08516 0.09440 -0.03897
O2 0.29549 -0.10133 0.02805
O3 0.05143 0.00776 0.02229
O4 -0.00147 0.00327 0.00212
O5 -0.00923 -0.00441 -0.00032
O6 -0.00046 -0.00092 0.00341
O7 -0.00050 0.00058 -0.00258
O8 -0.00120 -0.00013 0.00040
O9 0.00267 0.00154 -0.00038
O10 -0.00109 -0.00076 0.00028
O11 0.00273 -0.00745 0.00285
O12 -0.00413 0.00141 -0.00202
O13 0.00028 -0.00046 -0.00033
O14 0.00001 -0.00118 0.00082
O15 -0.00041 -0.00110 0.00021
O16 0.00047 0.00124 -0.00048
O17 0.00038 0.00062 0.00009
O18 -0.00049 0.00116 -0.00059
K1 -0.00136 -0.00066 -0.00075
K2 0.01316 -0.00169 -0.00169
K3 -0.00082 0.00046 0.00012
K4 0.00603 -0.00476 0.00334
K5 -0.00014 0.00086 0.00044
K6 0.00000 0.00018 0.00046
K7 -0.00010 -0.00017 0.00014
K8 0.00043 -0.00004 -0.00015
K9 0.00028 -0.00002 -0.00022
Se1 -0.47418 -0.01076 -0.01935
Se2 0.00948 0.00330 -0.00289
Se3 -0.00247 -0.00528 0.00263
Se4 0.00452 0.00181 -0.00088
Se5 -0.00022 0.00142 -0.00034
Se6 0.00015 -0.00153 0.00045
Ag1 -0.00183 0.00692 0.00300
Ag2 0.02897 0.01100 0.01403
Ag3 -0.00150 0.00473 -0.01319

Se1 moved by -0.01500 -0.00003 0.00000
O1 -0.08839 -0.09906 0.04384
O2 -0.26748 0.09464 -0.02061
O3 -0.04972 -0.00642 -0.02004
O4 -0.00152 -0.00102 -0.00002
O5 0.00363 0.00379 0.00103
O6 0.00065 0.00152 -0.00106
O7 0.00002 -0.00124 -0.00003
O8 0.00377 -0.00206 -0.00177
O9 0.00277 -0.00037 -0.00047
O10 0.00091 -0.00047 -0.00057
O11 -0.00218 0.00712 -0.00370
O12 0.00346 -0.00074 -0.00021
O13 -0.00096 -0.00073 0.00013
O14 0.00056 -0.00111 0.00023
O15 -0.00049 -0.00112 0.00055
O16 0.00033 0.00134 0.00032
O17 0.00029 0.00059 0.00028
O18 -0.00039 0.00116 -0.00040
K1 0.00129 0.00039 -0.00057
K2 -0.01277 0.00042 0.00169
K3 0.00014 -0.00083 -0.00093
K4 -0.00614 0.00370 -0.00313
K5 0.00021 0.00004 -0.00016
K6 -0.00005 0.00021 0.00055
K7 -0.00005 -0.00010 -0.00010
K8 0.00024 -0.00012 0.00032
K9 0.00016 -0.00017 0.00000
Se1 0.44769 0.02000 0.00745
Se2 -0.00611 -0.00172 -0.00090
Se3 -0.00102 0.00341 0.00146
Se4 -0.00514 0.00173 0.00132
Se5 0.00032 0.00182 -0.00023
Se6 0.00016 -0.00168 -0.00012
Ag1 0.00430 -0.00783 -0.00101
Ag2 -0.02787 -0.01160 -0.01362
Ag3 -0.00058 -0.00344 0.01048

Se1 moved by 0.00143 0.01493 0.00000
O1 0.09512 0.24558 -0.08563
O2 -0.05820 0.07612 -0.00142
O3 0.00752 0.12111 0.13991
O4 0.00016 -0.00471 0.00029
O5 -0.00138 -0.00211 0.00087
O6 0.00029 -0.00018 0.00396
O7 0.00039 0.00074 0.00031
O8 -0.00216 -0.00031 0.00251
O9 0.00252 0.00097 0.00132
O10 0.00009 -0.00301 -0.00294
O11 -0.00045 -0.00441 -0.00257
O12 -0.00112 -0.00049 -0.00296
O13 -0.00060 -0.00082 0.00009
O14 0.00047 -0.00140 0.00068
O15 -0.00048 -0.00074 0.00121
O16 0.00045 0.00202 0.00093
O17 0.00017 0.00045 0.00072
O18 -0.00031 0.00109 0.00000
K1 -0.00017 -0.00030 -0.00459
K2 0.00266 -0.00120 0.00394
K3 -0.00032 0.00210 0.00089
K4 -0.00113 0.00525 -0.00085
K5 0.00002 0.00115 0.00021
K6 -0.00007 -0.00045 0.00017
K7 -0.00007 -0.00001 -0.00062
K8 0.00036 0.00070 -0.00086
K9 0.00029 0.00004 -0.00084
Se1 -0.05161 -0.46761 -0.04529
Se2 -0.00151 0.00646 -0.00591
Se3 -0.00227 -0.00580 0.00001
Se4 0.00010 0.00746 0.00703
Se5 0.00011 0.00106 -0.00101
Se6 0.00022 -0.00197 -0.00093
Ag1 0.00312 0.01893 0.00526
Ag2 0.00882 -0.00300 0.00328
Ag3 -0.00097 0.00733 -0.01717

Se1 moved by -0.00143 -0.01493 0.00000
O1 -0.10765 -0.26114 0.09813
O2 0.05686 -0.07522 0.00277
O3 -0.00688 -0.12018 -0.14339
O4 -0.00330 0.00699 0.00182
O5 -0.00409 0.00168 -0.00022
O6 -0.00006 0.00085 -0.00162
O7 -0.00087 -0.00142 -0.00289
O8 0.00476 -0.00189 -0.00388
O9 0.00290 0.00019 -0.00217
O10 -0.00023 0.00182 0.00264
O11 0.00098 0.00433 0.00161
O12 0.00056 0.00112 0.00075
O13 -0.00010 -0.00037 -0.00032
O14 0.00012 -0.00089 0.00035
O15 -0.00042 -0.00148 -0.00045
O16 0.00035 0.00057 -0.00106
O17 0.00050 0.00076 -0.00034
O18 -0.00057 0.00123 -0.00098
K1 0.00012 0.00000 0.00326
K2 -0.00239 0.00015 -0.00364
K3 -0.00033 -0.00248 -0.00179
K4 0.00095 -0.00622 0.00103
K5 0.00006 -0.00025 0.00006
K6 0.00001 0.00084 0.00084
K7 -0.00009 -0.00026 0.00065
K8 0.00031 -0.00086 0.00103
K9 0.00015 -0.00023 0.00061
Se1 0.06548 0.48091 0.03749
Se2 0.00482 -0.00520 0.00223
Se3 -0.00120 0.00400 0.00406
Se4 -0.00096 -0.00406 -0.00655
Se5 -0.00001 0.00216 0.00045
Se6 0.00009 -0.00125 0.00123
Ag1 -0.00055 -0.02018 -0.00329
Ag2 -0.00811 0.00215 -0.00318
Ag3 -0.00116 -0.00616 0.01474

Se1 moved by 0.00214 0.00020 0.01484
O1 -0.04301 -0.09082 0.09871
O2 0.08618 -0.02376 0.06024
O3 0.02117 0.15406 0.39736
O4 -0.00412 0.00233 0.00840
O5 -0.00340 0.00102 0.00852
O6 0.00396 0.00378 0.00695
O7 -0.00243 -0.00120 -0.00922
O8 0.00304 -0.00244 -0.00421
O9 0.00076 -0.00029 -0.00566
O10 0.00000 -0.00208 -0.00504
O11 0.00095 0.00060 0.00025
O12 -0.00056 -0.00026 -0.00164
O13 0.00240 0.00018 -0.00643
O14 -0.00285 -0.00054 -0.00616
O15 -0.00041 -0.00399 -0.00831
O16 0.00074 -0.00065 -0.00800
O17 0.00210 0.00191 -0.00487
O18 -0.00233 0.00219 -0.00549
K1 -0.00142 -0.00638 0.01070
K2 0.00258 0.00452 -0.00199
K3 -0.00065 0.00646 0.00521
K4 0.00112 -0.00570 -0.00206
K5 0.00010 0.00024 0.00387
K6 -0.00015 0.00041 0.00517
K7 -0.00025 -0.00011 0.00419
K8 0.00024 -0.00059 0.00540
K9 0.00023 0.00023 0.00248
Se1 -0.07599 -0.04037 -0.58156
Se2 0.00466 -0.00775 -0.00940
Se3 0.00069 0.00255 0.00899
Se4 -0.00078 0.00870 0.00840
Se5 0.00044 0.00106 0.01003
Se6 0.00016 -0.00086 0.00944
Ag1 0.00188 -0.00392 -0.01246
Ag2 0.00689 0.00570 0.00491
Ag3 -0.00190 -0.00421 0.01328

Se1 moved by -0.00214 -0.00020 -0.01484
O1 0.03847 0.08756 -0.09719
O2 -0.08542 0.02379 -0.06010
O3 -0.02321 -0.16846 -0.43556
O4 0.00110 -0.00012 -0.00644
O5 -0.00210 -0.00157 -0.00800
O6 -0.00385 -0.00321 -0.00481
O7 0.00196 0.00053 0.00670
O8 -0.00044 0.00026 0.00288
O9 0.00464 0.00142 0.00483
O10 -0.00018 0.00096 0.00491
O11 -0.00049 -0.00086 -0.00111
O12 -0.00006 0.00083 -0.00061
O13 -0.00314 -0.00138 0.00629
O14 0.00350 -0.00176 0.00728
O15 -0.00048 0.00179 0.00916
O16 0.00005 0.00325 0.00794
O17 -0.00145 -0.00071 0.00529
O18 0.00147 0.00012 0.00455
K1 0.00141 0.00627 -0.01226
K2 -0.00232 -0.00578 0.00236
K3 -0.00001 -0.00696 -0.00609
K4 -0.00128 0.00480 0.00212
K5 -0.00002 0.00065 -0.00364
K6 0.00010 -0.00001 -0.00421
K7 0.00009 -0.00016 -0.00420
K8 0.00042 0.00042 -0.00528
K9 0.00020 -0.00043 -0.00271
Se1 0.08247 0.05701 0.62080
Se2 -0.00130 0.00924 0.00599
Se3 -0.00416 -0.00437 -0.00499
Se4 0.00011 -0.00511 -0.00782
Se5 -0.00035 0.00220 -0.01070
Se6 0.00015 -0.00236 -0.00922
Ag1 0.00058 0.00311 0.01450
Ag2 -0.00619 -0.00636 -0.00481
Ag3 -0.00020 0.00541 -0.01588

Se2 moved by 0.01500 0.00003 0.00000
O1 -0.00129 -0.00066 -0.00209
O2 -0.00253 0.00402 0.00106
O3 -0.00241 0.00136 -0.00022
O4 0.12052 -0.14065 -0.02026
O5 0.24424 0.12868 -0.08690
O6 0.09220 0.01264 0.12075
O7 -0.00049 -0.00031 -0.00211
O8 0.00165 -0.00099 -0.00066
O9 0.00254 0.00053 -0.00098
O10 0.00009 -0.00100 -0.00112
O11 -0.00234 -0.00064 -0.00120
O12 0.00056 0.00007 -0.00189
O13 -0.00113 -0.00109 -0.00040
O14 0.00173 -0.00315 0.00135
O15 -0.00020 -0.00248 -0.00079
O16 -0.00045 0.00138 0.00101
O17 0.00007 0.00063 -0.00006
O18 -0.00022 0.00112 -0.00100
K1 0.01013 -0.00372 -0.00556
K2 -0.00574 0.00490 -0.00059
K3 0.01224 -0.00107 -0.00129
K4 -0.00267 -0.00054 -0.00163
K5 0.00008 0.00051 0.00061
K6 -0.00005 0.00009 0.00125
K7 -0.00003 -0.00011 0.00036
K8 0.00034 -0.00002 0.00083
K9 -0.00170 -0.00108 -0.00006
Se1 0.00943 -0.00506 0.00190
Se2 -0.50618 -0.00580 -0.02006
Se3 -0.00129 -0.00081 0.00268
Se4 -0.00108 0.00131 0.00281
Se5 -0.00126 0.00545 0.00135
Se6 0.00002 -0.00189 0.00008
Ag1 0.03712 0.00781 0.01397
Ag2 -0.00081 0.00007 -0.00105
Ag3 -0.00106 0.00052 -0.00007

Se2 moved by -0.01500 -0.00003 0.00000
O1 -0.00083 0.00081 0.00345
O2 0.00146 -0.00367 0.00037
O3 0.00312 -0.00058 0.00016
O4 -0.12619 0.15131 0.02495
O5 -0.22832 -0.11712 0.08123
O6 -0.09118 -0.01251 -0.12199
O7 0.00000 -0.00036 -0.00051
O8 0.00095 -0.00120 -0.00072
O9 0.00289 0.00063 0.00012
O10 -0.00026 -0.00023 0.00081
O11 0.00279 0.00039 0.00030
O12 -0.00121 0.00046 -0.00041
O13 0.00040 -0.00012 0.00021
O14 -0.00109 0.00083 -0.00027
O15 -0.00069 0.00024 0.00154
O16 0.00124 0.00121 -0.00111
O17 0.00059 0.00058 0.00043
O18 -0.00065 0.00119 0.00001
K1 -0.01012 0.00336 0.00403
K2 0.00602 -0.00600 0.00085
K3 -0.01285 0.00078 0.00035
K4 0.00248 -0.00039 0.00172
K5 -0.00001 0.00039 -0.00033
K6 0.00000 0.00029 -0.00023
K7 -0.00013 -0.00015 -0.00032
K8 0.00033 -0.00014 -0.00065
K9 0.00211 0.00087 -0.00015
Se1 -0.00619 0.00278 -0.00193
Se2 0.48945 -0.01299 0.02357
Se3 -0.00219 -0.00103 0.00142
Se4 0.00038 0.00225 -0.00233
Se5 0.00134 -0.00212 -0.00190
Se6 0.00029 -0.00133 0.00022
Ag1 -0.03428 -0.00854 -0.01176
Ag2 0.00143 -0.00063 0.00132
Ag3 -0.00102 0.00075 -0.00246

Se2 moved by 0.00143 0.01493 0.00000
O1 -0.00301 -0.00644 0.00112
O2 -0.00318 -0.00413 0.00267
O3 0.00083 -0.00332 0.00530
O4 -0.13682 0.29832 0.03935
O5 0.14379 0.14013 -0.05895
O6 0.02896 0.07095 0.06247
O7 -0.00060 -0.00083 -0.00306
O8 0.00167 -0.00247 -0.00245
O9 0.00222 0.00007 -0.00153
O10 0.00085 -0.00040 -0.00326
O11 0.00190 0.00416 -0.00781
O12 0.00303 0.00254 -0.00061
O13 -0.00106 -0.00296 0.00118
O14 0.00051 -0.00403 0.00045
O15 -0.00049 -0.00191 -0.00118
O16 -0.00048 0.00155 -0.00196
O17 0.00062 0.00088 -0.00135
O18 -0.00078 0.00124 -0.00225
K1 0.00008 0.00006 0.00093
K2 0.00262 0.02807 -0.00273
K3 0.00007 0.00324 -0.00969
K4 0.00038 0.00224 0.00733
K5 0.00013 0.00027 0.00150
K6 -0.00007 0.00023 0.00186
K7 -0.00011 -0.00027 0.00069
K8 0.00033 -0.00017 0.00164
K9 -0.00089 -0.00214 -0.00030
Se1 0.00474 0.00414 -0.00878
Se2 -0.03810 -0.53504 -0.04270
Se3 -0.00160 0.00114 0.00366
Se4 -0.00476 -0.00269 0.00462
Se5 0.00086 0.00473 0.00178
Se6 0.00004 -0.00086 0.00320
Ag1 -0.00159 0.00296 0.01493
Ag2 0.00094 -0.00073 -0.00609
Ag3 -0.00098 0.00149 0.00003

Se2 moved by -0.00143 -0.01493 0.00000
O1 0.00091 0.00666 0.00020
O2 0.00213 0.00440 -0.00139
O3 -0.00014 0.00399 -0.00542
O4 0.12080 -0.27974 -0.03145
O5 -0.14155 -0.13835 0.05733
O6 -0.02911 -0.06928 -0.06075
O7 0.00011 0.00016 0.00045
O8 0.00093 0.00028 0.00106
O9 0.00321 0.00110 0.00067
O10 -0.00101 -0.00083 0.00298
O11 -0.00140 -0.00441 0.00693
O12 -0.00363 -0.00199 -0.00160
O13 0.00035 0.00172 -0.00130
O14 0.00009 0.00169 0.00068
O15 -0.00040 -0.00031 0.00197
O16 0.00127 0.00103 0.00178
O17 0.00005 0.00033 0.00171
O18 -0.00010 0.00108 0.00124
K1 -0.00016 -0.00021 -0.00232
K2 -0.00230 -0.02927 0.00285
K3 -0.00075 -0.00368 0.00871
K4 -0.00055 -0.00324 -0.00714
K5 -0.00005 0.00063 -0.00122
K6 0.00001 0.00016 -0.00084
K7 -0.00004 0.00000 -0.00066
K8 0.00034 0.00000 -0.00147
K9 0.00132 0.00191 0.00009
Se1 -0.00172 -0.00630 0.00880
Se2 0.04711 0.51676 0.03634
Se3 -0.00189 -0.00296 0.00043
Se4 0.00402 0.00628 -0.00417
Se5 -0.00076 -0.00141 -0.00241
Se6 0.00027 -0.00234 -0.00284
Ag1 0.00403 -0.00393 -0.01296
Ag2 -0.00025 0.00031 0.00626
Ag3 -0.00110 -0.00024 -0.00254

Se2 moved by 0.00214 0.00020 0.01484
O1 -0.00171 -0.00037 0.00202
O2 0.00160 0.00040 0.00156
O3 -0.00102 0.00119 0.01115
O4 -0.01820 0.03797 0.06925
O5 -0.02673 -0.02623 0.07643
O6 0.12650 0.02926 0.39613
O7 -0.00185 -0.00070 -0.00822
O8 0.00228 -0.00259 -0.00418
O9 0.00252 0.00072 -0.00391
O10 -0.00021 -0.00180 -0.00727
O11 0.00200 0.00248 -0.00620
O12 -0.00175 0.00114 -0.00337
O13 -0.00085 -0.00293 -0.00130
O14 0.00047 -0.00465 -0.00092
O15 -0.00026 -0.00401 -0.00573
O16 0.00060 -0.00009 -0.00607
O17 0.00149 0.00152 -0.00459
O18 -0.00169 0.00180 -0.00531
K1 -0.00071 0.00480 -0.00110
K2 -0.00004 0.00349 -0.01259
K3 0.00368 -0.00630 -0.00550
K4 0.00030 0.00384 0.00754
K5 0.00003 0.00054 0.00406
K6 -0.00013 0.00026 0.00477
K7 -0.00017 -0.00037 0.00305
K8 0.00035 -0.00033 0.00468
K9 -0.00060 -0.00292 0.00776
Se1 0.00171 -0.00557 -0.00744
Se2 -0.08323 -0.03842 -0.54905
Se3 -0.00106 0.00066 0.00828
Se4 0.00006 -0.00038 0.00754
Se5 -0.00031 0.00789 0.00917
Se6 0.00011 -0.00030 0.00858
Ag1 -0.00252 0.00060 0.00322
Ag2 0.00024 -0.00186 0.00617
Ag3 -0.00086 0.00126 0.00137

Se2 moved by -0.00214 -0.00020 -0.01484
O1 -0.00039 0.00059 -0.00059
O2 -0.00267 -0.00002 -0.00016
O3 0.00176 -0.00042 -0.01123
O4 0.01470 -0.03600 -0.06832
O5 0.02026 0.02524 -0.07585
O6 -0.14107 -0.03706 -0.42956
O7 0.00139 0.00004 0.00571
O8 0.00029 0.00042 0.00284
O9 0.00291 0.00045 0.00310
O10 0.00005 0.00059 0.00709
O11 -0.00152 -0.00277 0.00539
O12 0.00115 -0.00058 0.00118
O13 0.00016 0.00174 0.00105
O14 0.00012 0.00241 0.00195
O15 -0.00063 0.00179 0.00654
O16 0.00022 0.00269 0.00602
O17 -0.00083 -0.00032 0.00503
O18 0.00082 0.00052 0.00440
K1 0.00061 -0.00515 -0.00017
K2 0.00037 -0.00476 0.01302
K3 -0.00446 0.00602 0.00482
K4 -0.00049 -0.00472 -0.00746
K5 0.00005 0.00036 -0.00383
K6 0.00008 0.00013 -0.00382
K7 0.00002 0.00011 -0.00305
K8 0.00032 0.00017 -0.00458
K9 0.00107 0.00282 -0.00816
Se1 0.00138 0.00331 0.00724
Se2 0.10282 0.04890 0.58234
Se3 -0.00244 -0.00252 -0.00428
Se4 -0.00076 0.00398 -0.00718
Se5 0.00040 -0.00470 -0.00974
Se6 0.00020 -0.00297 -0.00839
Ag1 0.00505 -0.00157 -0.00151
Ag2 0.00036 0.00128 -0.00588
Ag3 -0.00122 0.00001 -0.00395

Se3 moved by 0.01500 0.00003 0.00000
O1 -0.00360 -0.00040 -0.00006
O2 0.00034 0.00000 -0.00004
O3 0.00052 0.00000 -0.00098
O4 -0.00117 0.00120 0.00106
O5 -0.00294 -0.00034 -0.00022
O6 -0.00016 0.00033 0.00036
O7 0.09111 0.01250 0.12197
O8 0.12615 -0.15139 -0.02472
O9 0.22797 0.11743 -0.08135
O10 -0.00286 0.00033 -0.00032
O11 0.00005 -0.00085 -0.00320
O12 -0.00232 0.00414 -0.00083
O13 -0.00061 -0.00057 -0.00034
O14 0.00052 -0.00118 0.00003
O15 -0.00129 -0.00102 0.00144
O16 0.00064 -0.00005 -0.00121
O17 -0.00041 0.00013 -0.00012
O18 0.00095 -0.00082 0.00032
K1 -0.00005 -0.00022 0.00004
K2 0.00020 -0.00053 0.00060
K3 -0.00033 -0.00015 0.00032
K4 -0.00265 -0.00055 -0.00161
K5 -0.00583 0.00586 -0.00058
K6 0.01007 -0.00327 -0.00420
K7 -0.00197 -0.00110 0.00004
K8 0.01285 -0.00108 -0.00067
K9 0.00027 -0.00008 0.00022
Se1 0.00080 -0.00158 0.00250
Se2 0.00214 0.00085 -0.00120
Se3 -0.48940 0.01289 -0.02340
Se4 0.00736 -0.00209 0.00211
Se5 -0.00009 0.00134 -0.00037
Se6 -0.00114 0.00213 0.00176
Ag1 0.00122 -0.00059 0.00218
Ag2 -0.00078 0.00008 -0.00103
Ag3 0.03446 0.00869 0.01150

Se3 moved by -0.01500 -0.00003 0.00000
O1 0.00155 0.00061 0.00145
O2 -0.00142 0.00040 0.00142
O3 0.00017 0.00077 0.00096
O4 -0.00187 0.00098 0.00100
O5 -0.00259 -0.00024 0.00088
O6 0.00033 0.00028 0.00196
O7 -0.09244 -0.01269 -0.12102
O8 -0.12092 0.14071 0.02071
O9 -0.24393 -0.12841 0.08683
O10 0.00268 -0.00157 0.00004
O11 0.00047 0.00065 0.00233
O12 0.00167 -0.00356 -0.00152
O13 -0.00009 -0.00063 0.00015
O14 0.00008 -0.00111 0.00105
O15 0.00041 -0.00119 -0.00067
O16 0.00015 0.00267 0.00112
O17 0.00111 0.00110 0.00050
O18 -0.00186 0.00317 -0.00131
K1 0.00000 -0.00002 -0.00144
K2 0.00011 -0.00065 -0.00034
K3 -0.00033 -0.00027 -0.00116
K4 0.00249 -0.00039 0.00175
K5 0.00593 -0.00505 0.00087
K6 -0.01018 0.00379 0.00536
K7 0.00184 0.00086 -0.00003
K8 -0.01224 0.00079 0.00094
K9 0.00017 -0.00011 -0.00045
Se1 0.00227 -0.00063 -0.00263
Se2 0.00124 0.00064 -0.00246
Se3 0.50598 0.00556 0.02032
Se4 -0.00823 0.00572 -0.00172
Se5 0.00018 0.00190 -0.00023
Se6 0.00146 -0.00544 -0.00149
Ag1 0.00127 -0.00036 -0.00021
Ag2 0.00146 -0.00063 0.00130
Ag3 -0.03688 -0.00766 -0.01426

Se3 moved by 0.00143 0.01493 0.00000
O1 0.00060 0.00439 -0.00670
O2 0.00276 0.00246 0.00114
O3 0.00126 0.00060 -0.00316
O4 -0.00115 -0.00029 -0.00072
O5 -0.00326 -0.00081 -0.00077
O6 -0.00027 -0.00019 -0.00060
O7 0.02898 0.06928 0.06065
O8 -0.12112 0.27956 0.03190
O9 0.14149 0.13882 -0.05752
O10 0.00039 -0.00423 0.00524
O11 -0.00170 -0.00665 0.00005
O12 -0.00298 -0.00394 0.00093
O13 -0.00007 -0.00033 -0.00162
O14 -0.00003 -0.00106 -0.00120
O15 -0.00132 -0.00085 -0.00146
O16 0.00036 0.00049 -0.00164
O17 -0.00037 -0.00172 0.00139
O18 -0.00022 -0.00168 -0.00063
K1 -0.00006 -0.00009 0.00066
K2 0.00025 -0.00077 0.00150
K3 -0.00034 -0.00028 0.00114
K4 0.00037 0.00229 0.00724
K5 0.00249 0.02914 -0.00258
K6 0.00012 0.00028 0.00213
K7 -0.00118 -0.00214 -0.00018
K8 0.00075 0.00338 -0.00905
K9 0.00018 -0.00023 0.00056
Se1 -0.00283 -0.00565 0.00436
Se2 0.00184 0.00279 -0.00021
Se3 -0.04707 -0.51699 -0.03619
Se4 0.00289 0.00695 -0.00861
Se5 -0.00007 0.00235 0.00270
Se6 0.00096 0.00142 0.00227
Ag1 0.00131 0.00040 0.00226
Ag2 0.00088 -0.00084 -0.00596
Ag3 -0.00380 0.00413 0.01266

Se3 moved by -0.00143 -0.01493 0.00000
O1 -0.00270 -0.00418 0.00808
O2 -0.00389 -0.00207 0.00015
O3 -0.00059 0.00016 0.00310
O4 -0.00189 0.00247 0.00279
O5 -0.00227 0.00022 0.00144
O6 0.00044 0.00080 0.00291
O7 -0.02914 -0.07101 -0.06267
O8 0.13670 -0.29813 -0.03912
O9 -0.14384 -0.14002 0.05896
O10 -0.00055 0.00309 -0.00546
O11 0.00221 0.00639 -0.00088
O12 0.00230 0.00459 -0.00313
O13 -0.00064 -0.00087 0.00145
O14 0.00065 -0.00123 0.00229
O15 0.00044 -0.00137 0.00229
O16 0.00044 0.00210 0.00151
O17 0.00104 0.00297 -0.00108
O18 -0.00064 0.00404 -0.00041
K1 0.00002 -0.00016 -0.00205
K2 0.00007 -0.00041 -0.00123
K3 -0.00032 -0.00012 -0.00198
K4 -0.00056 -0.00316 -0.00722
K5 -0.00242 -0.02823 0.00302
K6 -0.00014 0.00001 -0.00112
K7 0.00104 0.00192 0.00020
K8 -0.00007 -0.00352 0.00935
K9 0.00025 0.00004 -0.00079
Se1 0.00594 0.00341 -0.00445
Se2 0.00155 -0.00131 -0.00344
Se3 0.03798 0.53493 0.04298
Se4 -0.00354 -0.00345 0.00895
Se5 0.00016 0.00087 -0.00334
Se6 -0.00065 -0.00472 -0.00192
Ag1 0.00118 -0.00134 -0.00030
Ag2 -0.00027 0.00015 0.00633
Ag3 0.00178 -0.00286 -0.01519

Se3 moved by 0.00214 0.00020 0.01484
O1 0.00072 0.00276 -0.00514
O2 -0.00201 0.00104 -0.00165
O3 0.00021 -0.00081 -0.00725
O4 -0.00051 -0.00043 -0.00251
O5 -0.00296 -0.00016 -0.00320
O6 -0.00155 -0.00007 -0.00586
O7 0.14108 0.03709 0.42940
O8 -0.01500 0.03607 0.06870
O9 -0.02037 -0.02503 0.07580
O10 -0.00150 0.00019 0.01107
O11 -0.00042 -0.00061 0.00084
O12 0.00181 0.00049 -0.00030
O13 0.00081 0.00033 -0.00494
O14 -0.00096 -0.00050 -0.00435
O15 -0.00026 -0.00251 -0.00568
O16 0.00059 -0.00160 -0.00621
O17 -0.00018 -0.00174 -0.00096
O18 -0.00025 -0.00240 -0.00190
K1 -0.00013 -0.00005 0.00363
K2 0.00015 -0.00050 0.00411
K3 -0.00031 -0.00046 0.00424
K4 0.00031 0.00379 0.00758
K5 -0.00017 0.00462 -0.01274
K6 -0.00065 0.00522 -0.00002
K7 -0.00093 -0.00305 0.00806
K8 0.00447 -0.00631 -0.00515
K9 0.00012 -0.00034 0.00295
Se1 0.00196 -0.00332 0.00735
Se2 0.00239 0.00235 0.00450
Se3 -0.10289 -0.04912 -0.58215
Se4 -0.00018 -0.00264 -0.00707
Se5 0.00000 0.00298 0.00824
Se6 -0.00020 0.00471 0.00959
Ag1 0.00143 0.00015 0.00368
Ag2 0.00030 -0.00184 0.00610
Ag3 -0.00486 0.00172 0.00123

Se3 moved by -0.00214 -0.00020 -0.01484
O1 -0.00279 -0.00251 0.00644
O2 0.00089 -0.00067 0.00291
O3 0.00047 0.00156 0.00710
O4 -0.00250 0.00258 0.00452
O5 -0.00257 -0.00043 0.00381
O6 0.00170 0.00067 0.00807
O7 -0.12681 -0.02934 -0.39629
O8 0.01807 -0.03807 -0.06895
O9 0.02674 0.02660 -0.07657
O10 0.00128 -0.00142 -0.01132
O11 0.00092 0.00034 -0.00178
O12 -0.00246 0.00006 -0.00202
O13 -0.00151 -0.00152 0.00468
O14 0.00156 -0.00179 0.00535
O15 -0.00065 0.00027 0.00639
O16 0.00021 0.00419 0.00606
O17 0.00083 0.00293 0.00140
O18 -0.00060 0.00466 0.00097
K1 0.00008 -0.00018 -0.00496
K2 0.00017 -0.00068 -0.00378
K3 -0.00035 0.00004 -0.00501
K4 -0.00048 -0.00478 -0.00745
K5 0.00024 -0.00363 0.01286
K6 0.00065 -0.00472 0.00090
K7 0.00074 0.00269 -0.00785
K8 -0.00368 0.00601 0.00516
K9 0.00031 0.00014 -0.00315
Se1 0.00111 0.00107 -0.00736
Se2 0.00101 -0.00083 -0.00806
Se3 0.08320 0.03829 0.54931
Se4 -0.00054 0.00626 0.00763
Se5 0.00009 0.00031 -0.00872
Se6 0.00051 -0.00788 -0.00931
Ag1 0.00107 -0.00110 -0.00164
Ag2 0.00039 0.00131 -0.00585
Ag3 0.00275 -0.00044 -0.00349

Se4 moved by 0.01500 0.00003 0.00000
O1 0.00133 -0.00713 0.00396
O2 -0.00432 0.00124 -0.00023
O3 -0.00065 0.00023 0.00040
O4 -0.00400 0.00205 0.00212
O5 -0.00283 0.00065 0.00036
O6 -0.00017 0.00121 -0.00011
O7 -0.00081 -0.00154 0.00090
O8 0.00131 0.00102 0.00035
O9 -0.00365 -0.00349 -0.00113
O10 0.04995 0.00619 0.01974
O11 0.08828 0.09965 -0.04397
O12 0.26624 -0.09471 0.02066
O13 -0.00031 -0.00058 -0.00018
O14 0.00026 -0.00115 0.00045
O15 -0.00038 -0.00115 0.00001
O16 0.00044 0.00131 -0.00022
O17 0.00094 0.00074 -0.00004
O18 -0.00069 0.00112 -0.00018
K1 0.00000 -0.00013 -0.00074
K2 -0.00002 -0.00019 0.00043
K3 -0.00023 -0.00017 -0.00066
K4 0.00593 -0.00462 0.00324
K5 0.01298 -0.00056 -0.00141
K6 -0.00134 -0.00030 0.00039
K7 -0.00002 -0.00006 -0.00010
K8 -0.00014 0.00054 0.00059
K9 0.00019 -0.00013 0.00000
Se1 0.00633 -0.00102 -0.00118
Se2 0.00098 -0.00358 -0.00125
Se3 0.00605 0.00154 0.00114
Se4 -0.44691 -0.01924 -0.00722
Se5 0.00004 0.00169 -0.00003
Se6 -0.00013 -0.00180 0.00008
Ag1 0.00075 0.00362 -0.01078
Ag2 0.02875 0.01079 0.01384
Ag3 -0.00411 0.00799 0.00075

Se4 moved by -0.01500 -0.00003 0.00000
O1 -0.00348 0.00741 -0.00262
O2 0.00327 -0.00098 0.00154
O3 0.00135 0.00054 -0.00046
O4 0.00099 0.00012 -0.00007
O5 -0.00270 -0.00124 0.00029
O6 0.00034 -0.00061 0.00242
O7 0.00030 0.00088 -0.00355
O8 0.00125 -0.00328 -0.00177
O9 0.00915 0.00469 0.00022
O10 -0.05113 -0.00799 -0.02234
O11 -0.08659 -0.09497 0.03954
O12 -0.29590 0.10241 -0.02908
O13 -0.00040 -0.00062 0.00000
O14 0.00036 -0.00115 0.00063
O15 -0.00052 -0.00106 0.00080
O16 0.00036 0.00128 0.00012
O17 -0.00029 0.00047 0.00043
O18 -0.00015 0.00119 -0.00078
K1 -0.00005 -0.00011 -0.00065
K2 0.00033 -0.00100 -0.00017
K3 -0.00043 -0.00024 -0.00018
K4 -0.00618 0.00381 -0.00323
K5 -0.01298 0.00154 0.00196
K6 0.00130 0.00073 0.00056
K7 -0.00014 -0.00021 0.00013
K8 0.00082 -0.00074 -0.00046
K9 0.00024 -0.00006 -0.00023
Se1 -0.00334 -0.00118 0.00110
Se2 0.00242 0.00511 -0.00239
Se3 -0.00952 -0.00346 0.00310
Se4 0.47563 0.01121 0.01959
Se5 0.00005 0.00155 -0.00058
Se6 0.00043 -0.00141 0.00020
Ag1 0.00174 -0.00459 0.01294
Ag2 -0.02855 -0.01129 -0.01372
Ag3 0.00204 -0.00677 -0.00329

Se4 moved by 0.00143 0.01493 0.00000
O1 -0.00180 -0.00432 -0.00134
O2 -0.00138 -0.00061 -0.00118
O3 0.00050 -0.00205 -0.00281
O4 -0.00496 0.00186 0.00420
O5 -0.00295 0.00009 0.00206
O6 0.00071 0.00138 0.00274
O7 -0.00009 -0.00088 0.00147
O8 0.00307 -0.00698 -0.00147
O9 0.00405 -0.00139 0.00012
O10 0.00716 0.12041 0.14364
O11 0.10741 0.26013 -0.09773
O12 -0.05846 0.07617 -0.00347
O13 -0.00052 -0.00075 0.00043
O14 0.00043 -0.00121 0.00102
O15 -0.00039 -0.00038 0.00138
O16 0.00037 0.00166 0.00077
O17 0.00008 0.00038 0.00040
O18 -0.00025 0.00090 -0.00031
K1 -0.00006 -0.00076 -0.00102
K2 0.00014 0.00010 0.00021
K3 -0.00030 0.00057 -0.00135
K4 -0.00113 0.00527 -0.00092
K5 0.00258 -0.00026 0.00393
K6 -0.00018 0.00006 -0.00345
K7 -0.00001 0.00000 -0.00071
K8 0.00033 0.00220 0.00145
K9 0.00023 0.00003 -0.00074
Se1 0.00210 0.00474 0.00669
Se2 0.00116 -0.00413 -0.00383
Se3 -0.00486 0.00501 -0.00202
Se4 -0.06417 -0.48013 -0.03763
Se5 0.00011 0.00126 -0.00137
Se6 0.00021 -0.00215 -0.00059
Ag1 0.00136 0.00629 -0.01495
Ag2 0.00877 -0.00283 0.00340
Ag3 0.00076 0.02033 0.00299

Se4 moved by -0.00143 -0.01493 0.00000
O1 -0.00033 0.00436 0.00280
O2 0.00022 0.00091 0.00247
O3 0.00016 0.00277 0.00276
O4 0.00192 0.00033 -0.00215
O5 -0.00256 -0.00066 -0.00140
O6 -0.00054 -0.00076 -0.00045
O7 -0.00044 0.00015 -0.00412
O8 -0.00038 0.00468 0.00004
O9 0.00133 0.00241 -0.00097
O10 -0.00728 -0.12179 -0.14045
O11 -0.09646 -0.24477 0.08578
O12 0.05805 -0.07614 0.00120
O13 -0.00019 -0.00045 -0.00062
O14 0.00017 -0.00108 0.00005
O15 -0.00050 -0.00183 -0.00059
O16 0.00043 0.00093 -0.00087
O17 0.00058 0.00083 0.00001
O18 -0.00060 0.00141 -0.00062
K1 0.00002 0.00052 -0.00036
K2 0.00017 -0.00128 0.00007
K3 -0.00036 -0.00098 0.00052
K4 0.00095 -0.00617 0.00095
K5 -0.00246 0.00103 -0.00368
K6 0.00012 0.00038 0.00440
K7 -0.00015 -0.00027 0.00074
K8 0.00032 -0.00240 -0.00122
K9 0.00021 -0.00022 0.00052
Se1 0.00112 -0.00679 -0.00681
Se2 0.00222 0.00558 0.00020
Se3 0.00145 -0.00661 0.00614
Se4 0.05267 0.46832 0.04570
Se5 -0.00002 0.00198 0.00077
Se6 0.00010 -0.00105 0.00085
Ag1 0.00119 -0.00715 0.01682
Ag2 -0.00819 0.00257 -0.00296
Ag3 -0.00291 -0.01877 -0.00552

Se4 moved by 0.00214 0.00020 0.01484
O1 -0.00032 0.00082 0.00140
O2 -0.00082 -0.00039 0.00012
O3 0.00043 -0.00120 -0.00508
O4 0.00022 -0.00026 -0.00254
O5 -0.00468 -0.00112 -0.00493
O6 -0.00212 -0.00055 -0.00686
O7 0.00370 0.00318 0.00466
O8 -0.00131 0.00012 0.00677
O9 0.00204 0.00185 0.00788
O10 0.02339 0.16868 0.43486
O11 -0.03961 -0.08738 0.09745
O12 0.08506 -0.02376 0.05985
O13 0.00143 0.00071 -0.00520
O14 -0.00161 -0.00011 -0.00451
O15 -0.00010 -0.00306 -0.00762
O16 0.00043 -0.00161 -0.00883
O17 0.00313 0.00139 -0.00620
O18 -0.00363 0.00177 -0.00724
K1 -0.00015 0.00008 0.00403
K2 0.00021 -0.00079 0.00392
K3 -0.00042 -0.00071 0.00494
K4 0.00109 -0.00573 -0.00200
K5 0.00251 0.00565 -0.00212
K6 -0.00145 -0.00620 0.01208
K7 -0.00006 0.00020 0.00261
K8 0.00002 0.00667 0.00575
K9 0.00005 -0.00007 0.00410
Se1 0.00111 0.00583 0.00799
Se2 0.00411 0.00419 0.00522
Se3 0.00124 -0.00941 -0.00578
Se4 -0.08131 -0.05660 -0.62032
Se5 0.00006 0.00238 0.00908
Se6 0.00055 -0.00219 0.01056
Ag1 0.00040 -0.00526 0.01561
Ag2 0.00682 0.00583 0.00515
Ag3 -0.00036 -0.00293 -0.01478

Se4 moved by -0.00214 -0.00020 -0.01484
O1 -0.00174 -0.00061 -0.00004
O2 -0.00028 0.00076 0.00120
O3 0.00027 0.00185 0.00487
O4 -0.00326 0.00242 0.00455
O5 -0.00080 0.00057 0.00556
O6 0.00228 0.00117 0.00908
O7 -0.00412 -0.00381 -0.00710
O8 0.00389 -0.00234 -0.00805
O9 0.00336 -0.00072 -0.00860
O10 -0.02085 -0.15469 -0.39707
O11 0.04256 0.09058 -0.09848
O12 -0.08757 0.02467 -0.06091
O13 -0.00212 -0.00190 0.00497
O14 0.00220 -0.00218 0.00554
O15 -0.00079 0.00084 0.00833
O16 0.00036 0.00417 0.00864
O17 -0.00242 -0.00018 0.00653
O18 0.00272 0.00055 0.00620
K1 0.00010 -0.00033 -0.00536
K2 0.00010 -0.00038 -0.00360
K3 -0.00024 0.00030 -0.00573
K4 -0.00128 0.00477 0.00216
K5 -0.00238 -0.00467 0.00231
K6 0.00137 0.00646 -0.01090
K7 -0.00009 -0.00046 -0.00258
K8 0.00065 -0.00674 -0.00554
K9 0.00039 -0.00012 -0.00429
Se1 0.00193 -0.00806 -0.00821
Se2 -0.00074 -0.00271 -0.00878
Se3 -0.00470 0.00757 0.00963
Se4 0.07725 0.04127 0.58152
Se5 0.00004 0.00087 -0.00959
Se6 -0.00024 -0.00105 -0.01018
Ag1 0.00212 0.00437 -0.01357
Ag2 -0.00622 -0.00629 -0.00470
Ag3 -0.00168 0.00405 0.01219

Se5 moved by 0.01500 0.00003 0.00000
O1 -0.00085 0.00031 0.00058
O2 -0.00106 0.00003 0.00025
O3 -0.00143 0.00027 -0.00132
O4 -0.00153 0.00054 0.00158
O5 -0.00216 0.00029 0.00002
O6 0.00263 -0.00054 0.00193
O7 -0.00015 -0.00054 -0.00113
O8 0.00133 -0.00108 -0.00070
O9 0.00276 0.00064 -0.00061
O10 -0.00009 -0.00061 -0.00014
O11 0.00023 -0.00015 -0.00043
O12 -0.00031 0.00024 -0.00115
O13 0.21556 0.13008 -0.11259
O14 0.27003 -0.13527 0.14523
O15 0.05225 -0.00728 -0.00621
O16 -0.00180 0.00265 0.00086
O17 0.00015 0.00054 0.00002
O18 0.00015 0.00149 -0.00111
K1 0.01409 -0.00062 -0.00142
K2 -0.00659 -0.00108 0.00027
K3 0.01067 0.00014 -0.00103
K4 -0.00010 -0.00049 0.00000
K5 0.00001 0.00045 0.00020
K6 -0.00099 0.00068 0.00002
K7 0.02187 -0.00166 -0.00172
K8 0.00061 -0.00001 0.00055
K9 -0.00609 0.00268 0.00008
Se1 0.00126 -0.00104 0.00042
Se2 0.00041 0.00170 -0.00197
Se3 -0.00189 -0.00102 0.00203
Se4 -0.00035 0.00186 0.00025
Se5 -0.56975 0.00960 -0.02262
Se6 0.00048 -0.00268 0.00001
Ag1 0.00138 -0.00050 0.00095
Ag2 0.00034 -0.00021 0.00012
Ag3 -0.00101 0.00062 -0.00122

Se5 moved by -0.01500 -0.00003 0.00000
O1 -0.00122 -0.00008 0.00076
O2 -0.00003 0.00035 0.00108
O3 0.00211 0.00049 0.00121
O4 -0.00149 0.00161 0.00045
O5 -0.00336 -0.00088 0.00061
O6 -0.00249 0.00112 0.00030
O7 -0.00035 -0.00013 -0.00147
O8 0.00126 -0.00111 -0.00069
O9 0.00268 0.00053 -0.00027
O10 -0.00008 -0.00063 -0.00019
O11 0.00026 -0.00010 -0.00047
O12 -0.00034 0.00030 -0.00114
O13 -0.23027 -0.14194 0.12417
O14 -0.25145 0.12279 -0.13003
O15 -0.05332 0.00602 0.00906
O16 0.00262 0.00002 -0.00090
O17 0.00052 0.00064 0.00042
O18 -0.00097 0.00085 0.00014
K1 -0.01415 0.00052 0.00018
K2 0.00690 -0.00010 0.00002
K3 -0.01134 -0.00061 0.00028
K4 -0.00008 -0.00044 0.00013
K5 0.00007 0.00045 0.00008
K6 0.00094 -0.00033 0.00104
K7 -0.02199 0.00118 0.00138
K8 0.00007 -0.00014 -0.00037
K9 0.00657 -0.00284 -0.00037
Se1 0.00180 -0.00120 -0.00044
Se2 0.00299 -0.00018 -0.00163
Se3 -0.00161 -0.00082 0.00207
Se4 -0.00034 0.00173 0.00023
Se5 0.56612 0.01362 -0.00575
Se6 -0.00034 -0.00056 0.00014
Ag1 0.00111 -0.00045 0.00105
Ag2 0.00031 -0.00034 0.00016
Ag3 -0.00106 0.00064 -0.00129

Se5 moved by 0.00143 0.01493 0.00000
O1 -0.00102 -0.00003 0.00061
O2 -0.00043 0.00042 0.00084
O3 0.00014 0.00092 0.00103
O4 -0.00108 -0.00179 -0.00099
O5 -0.00448 -0.00152 0.00011
O6 -0.00138 -0.00170 -0.00746
O7 -0.00087 0.00069 -0.00340
O8 0.00167 -0.00177 -0.00106
O9 0.00270 0.00038 -0.00156
O10 -0.00004 -0.00048 -0.00088
O11 0.00037 0.00008 -0.00106
O12 -0.00056 0.00039 -0.00146
O13 0.13765 0.17527 -0.09229
O14 -0.09025 0.12562 -0.06179
O15 -0.00161 0.19189 0.14696
O16 0.00124 -0.00344 0.00066
O17 0.00000 -0.00361 0.00214
O18 -0.00021 -0.00272 0.00192
K1 0.00048 -0.00142 0.00443
K2 -0.00055 -0.00151 -0.00400
K3 0.00155 0.00537 -0.00422
K4 -0.00003 -0.00024 0.00055
K5 0.00012 0.00060 -0.00029
K6 0.00012 -0.00202 -0.00595
K7 0.00154 0.00180 0.00437
K8 0.00058 0.00329 0.00257
K9 0.00267 0.02971 -0.00004
Se1 0.00131 -0.00165 -0.00055
Se2 0.00536 0.00356 0.00396
Se3 -0.00204 -0.00016 0.00341
Se4 -0.00027 0.00144 0.00097
Se5 -0.05227 -0.52191 0.01381
Se6 -0.00085 0.00445 -0.00302
Ag1 0.00111 -0.00025 0.00185
Ag2 0.00030 -0.00044 0.00054
Ag3 -0.00095 0.00079 -0.00073

Se5 moved by -0.00143 -0.01493 0.00000
O1 -0.00107 0.00025 0.00075
O2 -0.00064 -0.00004 0.00051
O3 0.00055 -0.00015 -0.00106
O4 -0.00195 0.00394 0.00302
O5 -0.00106 0.00093 0.00052
O6 0.00151 0.00237 0.00963
O7 0.00039 -0.00136 0.00080
O8 0.00092 -0.00042 -0.00031
O9 0.00273 0.00078 0.00070
O10 -0.00013 -0.00074 0.00059
O11 0.00011 -0.00034 0.00018
O12 -0.00009 0.00016 -0.00081
O13 -0.14648 -0.18005 0.09768
O14 0.09283 -0.12795 0.06410
O15 0.00125 -0.19903 -0.15585
O16 -0.00046 0.00613 -0.00073
O17 0.00069 0.00489 -0.00173
O18 -0.00071 0.00514 -0.00289
K1 -0.00051 0.00109 -0.00585
K2 0.00089 0.00041 0.00424
K3 -0.00225 -0.00581 0.00348
K4 -0.00014 -0.00070 -0.00043
K5 -0.00004 0.00030 0.00056
K6 -0.00018 0.00237 0.00703
K7 -0.00175 -0.00189 -0.00438
K8 0.00008 -0.00348 -0.00251
K9 -0.00224 -0.03034 -0.00021
Se1 0.00175 -0.00060 0.00045
Se2 -0.00192 -0.00204 -0.00751
Se3 -0.00145 -0.00167 0.00068
Se4 -0.00042 0.00215 -0.00053
Se5 0.05805 0.53393 -0.01151
Se6 0.00120 -0.00789 0.00330
Ag1 0.00138 -0.00069 0.00015
Ag2 0.00034 -0.00012 -0.00026
Ag3 -0.00113 0.00047 -0.00181

Se5 moved by 0.00214 0.00020 0.01484
O1 0.00008 0.00282 -0.00517
O2 -0.00211 -0.00025 -0.00391
O3 -0.00055 -0.00180 -0.00965
O4 0.00024 0.00067 -0.00305
O5 -0.00366 0.00018 -0.00315
O6 -0.00116 -0.00390 -0.00037
O7 -0.00369 -0.00002 -0.01066
O8 0.00313 -0.00352 -0.00504
O9 0.00305 0.00015 -0.00631
O10 0.00001 -0.00190 -0.00945
O11 0.00146 0.00224 -0.00587
O12 -0.00210 0.00038 -0.00454
O13 -0.08804 -0.07382 0.12398
O14 0.18093 -0.10537 0.17025
O15 -0.00077 0.16219 0.25619
O16 -0.00025 0.00698 0.01511
O17 -0.00348 -0.00226 0.00433
O18 0.00414 -0.00151 0.00321
K1 0.00178 0.00755 -0.00057
K2 -0.00138 -0.00462 0.01838
K3 0.00055 -0.00697 0.00166
K4 -0.00001 -0.00070 0.00412
K5 0.00012 0.00065 0.00306
K6 -0.00163 -0.00832 0.01238
K7 0.00188 0.00407 -0.00918
K8 0.00153 0.00567 0.00913
K9 -0.00021 0.00194 -0.01356
Se1 0.00143 -0.00183 0.01040
Se2 0.00316 0.00285 0.00743
Se3 -0.00184 0.00208 0.01049
Se4 -0.00007 0.00071 0.00953
Se5 -0.09440 0.01940 -0.56762
Se6 0.00012 -0.00484 -0.01426
Ag1 0.00134 -0.00062 0.00540
Ag2 0.00122 0.00096 0.00346
Ag3 -0.00077 0.00077 0.00384

Se5 moved by -0.00214 -0.00020 -0.01484
O1 -0.00216 -0.00260 0.00653
O2 0.00104 0.00062 0.00524
O3 0.00122 0.00255 0.00957
O4 -0.00327 0.00156 0.00515
O5 -0.00186 -0.00074 0.00382
O6 0.00135 0.00458 0.00290
O7 0.00324 -0.00065 0.00811
O8 -0.00054 0.00134 0.00367
O9 0.00237 0.00102 0.00547
O10 -0.00018 0.00067 0.00919
O11 -0.00098 -0.00251 0.00501
O12 0.00146 0.00017 0.00228
O13 0.08407 0.07031 -0.12418
O14 -0.16876 0.09727 -0.16510
O15 0.00126 -0.17989 -0.27589
O16 0.00106 -0.00443 -0.01524
O17 0.00417 0.00351 -0.00399
O18 -0.00506 0.00387 -0.00424
K1 -0.00177 -0.00777 -0.00087
K2 0.00164 0.00335 -0.01775
K3 -0.00118 0.00655 -0.00253
K4 -0.00017 -0.00024 -0.00401
K5 -0.00005 0.00025 -0.00278
K6 0.00162 0.00882 -0.01159
K7 -0.00210 -0.00436 0.00935
K8 -0.00086 -0.00589 -0.00902
K9 0.00064 -0.00207 0.01337
Se1 0.00162 -0.00040 -0.01047
Se2 0.00021 -0.00134 -0.01106
Se3 -0.00165 -0.00394 -0.00645
Se4 -0.00062 0.00288 -0.00911
Se5 0.08485 0.00729 0.58301
Se6 0.00016 0.00157 0.01460
Ag1 0.00115 -0.00033 -0.00343
Ag2 -0.00058 -0.00151 -0.00319
Ag3 -0.00131 0.00050 -0.00638

Se6 moved by 0.01500 0.00003 0.00000
O1 -0.00106 0.00008 0.00071
O2 -0.00052 0.00017 0.00068
O3 0.00034 0.00040 0.00002
O4 -0.00148 0.00110 0.00103
O5 -0.00273 -0.00024 0.00017
O6 0.00019 0.00010 0.00132
O7 0.00233 -0.00114 -0.00045
O8 0.00127 -0.00162 -0.00011
O9 0.00332 0.00117 -0.00071
O10 -0.00186 -0.00072 -0.00137
O11 0.00042 0.00005 -0.00051
O12 -0.00083 0.00011 -0.00154
O13 -0.00053 -0.00064 -0.00033
O14 0.00084 -0.00084 -0.00010
O15 -0.00267 0.00017 0.00123
O16 0.05327 -0.00582 -0.00872
O17 0.23029 0.14196 -0.12410
O18 0.25132 -0.12281 0.13007
K1 -0.00098 0.00041 -0.00122
K2 0.00013 -0.00059 0.00020
K3 -0.00007 -0.00015 0.00003
K4 -0.00010 -0.00049 -0.00002
K5 -0.00670 -0.00005 0.00025
K6 0.01411 -0.00044 -0.00037
K7 -0.00643 0.00261 0.00027
K8 0.01134 0.00032 -0.00061
K9 0.02213 -0.00141 -0.00148
Se1 0.00153 -0.00106 -0.00005
Se2 0.00157 0.00065 -0.00185
Se3 -0.00304 0.00001 0.00184
Se4 -0.00062 0.00188 0.00062
Se5 0.00055 0.00057 -0.00029
Se6 -0.56597 -0.01363 0.00561
Ag1 0.00127 -0.00048 0.00101
Ag2 0.00033 -0.00021 0.00010
Ag3 -0.00090 0.00061 -0.00133

Se6 moved by -0.01500 -0.00003 0.00000
O1 -0.00103 0.00013 0.00067
O2 -0.00055 0.00022 0.00068
O3 0.00035 0.00037 -0.00003
O4 -0.00155 0.00107 0.00104
O5 -0.00281 -0.00035 0.00051
O6 0.00000 0.00051 0.00098
O7 -0.00278 0.00051 -0.00208
O8 0.00131 -0.00055 -0.00124
O9 0.00211 0.00000 -0.00012
O10 0.00169 -0.00050 0.00115
O11 0.00005 -0.00033 -0.00033
O12 0.00019 0.00043 -0.00071
O13 -0.00017 -0.00053 0.00007
O14 -0.00029 -0.00148 0.00116
O15 0.00175 -0.00246 -0.00053
O16 -0.05229 0.00745 0.00653
O17 -0.21561 -0.13009 0.11270
O18 -0.27016 0.13532 -0.14517
K1 0.00094 -0.00060 -0.00021
K2 0.00019 -0.00059 0.00007
K3 -0.00061 -0.00028 -0.00088
K4 -0.00008 -0.00044 0.00011
K5 0.00678 0.00094 0.00001
K6 -0.01414 0.00070 0.00123
K7 0.00623 -0.00291 -0.00018
K8 -0.01067 -0.00043 0.00069
K9 -0.02173 0.00143 0.00163
Se1 0.00153 -0.00118 -0.00007
Se2 0.00184 0.00085 -0.00181
Se3 -0.00045 -0.00187 0.00219
Se4 -0.00007 0.00171 -0.00025
Se5 -0.00028 0.00269 -0.00015
Se6 0.56999 -0.00957 0.02247
Ag1 0.00122 -0.00047 0.00095
Ag2 0.00031 -0.00035 0.00015
Ag3 -0.00118 0.00066 -0.00123

Se6 moved by 0.00143 0.01493 0.00000
O1 -0.00091 0.00032 0.00006
O2 -0.00077 0.00031 0.00035
O3 0.00039 0.00051 -0.00076
O4 -0.00114 0.00041 0.00065
O5 -0.00277 -0.00049 -0.00080
O6 -0.00054 0.00133 -0.00095
O7 -0.00166 -0.00240 -0.00978
O8 0.00173 -0.00395 -0.00268
O9 0.00102 -0.00064 -0.00062
O10 -0.00029 -0.00009 0.00089
O11 0.00027 -0.00027 -0.00050
O12 -0.00022 0.00050 -0.00097
O13 -0.00071 -0.00489 0.00183
O14 0.00058 -0.00513 0.00293
O15 0.00041 -0.00595 0.00106
O16 -0.00128 0.19917 0.15615
O17 0.14648 0.18007 -0.09759
O18 -0.09299 0.12798 -0.06407
K1 0.00012 -0.00229 -0.00721
K2 0.00024 -0.00044 -0.00028
K3 -0.00008 0.00319 0.00217
K4 -0.00003 -0.00024 0.00054
K5 -0.00069 -0.00054 -0.00396
K6 0.00047 -0.00102 0.00566
K7 0.00238 0.03012 0.00012
K8 0.00226 0.00553 -0.00382
K9 0.00189 0.00166 0.00429
Se1 0.00160 -0.00148 0.00070
Se2 0.00141 0.00150 -0.00046
Se3 0.00187 0.00187 0.00772
Se4 -0.00057 0.00128 -0.00027
Se5 -0.00100 0.00790 -0.00344
Se6 -0.05787 -0.53393 0.01140
Ag1 0.00134 -0.00032 0.00153
Ag2 0.00030 -0.00043 0.00053
Ag3 -0.00118 0.00085 -0.00042

Se6 moved by -0.00143 -0.01493 0.00000
O1 -0.00117 -0.00010 0.00130
O2 -0.00031 0.00008 0.00100
O3 0.00030 0.00025 0.00071
O4 -0.00189 0.00176 0.00140
O5 -0.00275 -0.00009 0.00146
O6 0.00071 -0.00072 0.00325
O7 0.00122 0.00167 0.00730
O8 0.00086 0.00178 0.00133
O9 0.00443 0.00181 -0.00021
O10 0.00012 -0.00115 -0.00120
O11 0.00022 0.00001 -0.00037
O12 -0.00043 0.00004 -0.00130
O13 -0.00002 0.00361 -0.00204
O14 0.00008 0.00273 -0.00187
O15 -0.00129 0.00362 -0.00033
O16 0.00154 -0.19167 -0.14661
O17 -0.13769 -0.17527 0.09240
O18 0.09014 -0.12563 0.06184
K1 -0.00017 0.00210 0.00576
K2 0.00008 -0.00074 0.00057
K3 -0.00058 -0.00357 -0.00290
K4 -0.00014 -0.00070 -0.00044
K5 0.00075 0.00136 0.00427
K6 -0.00053 0.00149 -0.00462
K7 -0.00253 -0.02994 -0.00006
K8 -0.00155 -0.00566 0.00388
K9 -0.00140 -0.00203 -0.00447
Se1 0.00146 -0.00076 -0.00079
Se2 0.00199 -0.00001 -0.00319
Se3 -0.00541 -0.00373 -0.00374
Se4 -0.00012 0.00232 0.00072
Se5 0.00106 -0.00444 0.00287
Se6 0.05249 0.52193 -0.01399
Ag1 0.00115 -0.00063 0.00045
Ag2 0.00034 -0.00012 -0.00027
Ag3 -0.00090 0.00041 -0.00212

Se6 moved by 0.00214 0.00020 0.01484
O1 0.00017 0.00249 -0.00476
O2 -0.00231 0.00029 -0.00273
O3 0.00044 -0.00090 -0.00936
O4 0.00032 -0.00134 -0.00333
O5 -0.00242 -0.00073 -0.00557
O6 -0.00339 0.00062 -0.00827
O7 -0.00150 -0.00461 -0.00305
O8 0.00305 -0.00157 -0.00481
O9 0.00182 0.00103 -0.00392
O10 -0.00095 -0.00279 -0.00974
O11 0.00138 0.00257 -0.00629
O12 -0.00191 -0.00015 -0.00571
O13 -0.00418 -0.00350 0.00409
O14 0.00492 -0.00385 0.00428
O15 -0.00111 0.00461 0.01557
O16 -0.00129 0.18004 0.27623
O17 -0.08409 -0.07031 0.12428
O18 0.16862 -0.09727 0.16513
K1 -0.00167 -0.00874 0.01140
K2 0.00024 -0.00040 0.00305
K3 0.00086 0.00560 0.00868
K4 -0.00001 -0.00069 0.00412
K5 -0.00144 -0.00349 0.01799
K6 0.00172 0.00785 0.00068
K7 -0.00050 0.00185 -0.01346
K8 0.00118 -0.00684 0.00219
K9 0.00224 0.00413 -0.00945
Se1 0.00181 -0.00221 0.00928
Se2 0.00160 0.00376 0.00667
Se3 -0.00026 0.00118 0.01128
Se4 -0.00044 0.00108 0.01065
Se5 0.00005 -0.00156 -0.01475
Se6 -0.08466 -0.00725 -0.58311
Ag1 0.00152 -0.00034 0.00611
Ag2 0.00122 0.00095 0.00346
Ag3 -0.00095 0.00049 0.00316

Se6 moved by -0.00214 -0.00020 -0.01484
O1 -0.00225 -0.00228 0.00612
O2 0.00123 0.00009 0.00407
O3 0.00025 0.00167 0.00928
O4 -0.00335 0.00351 0.00538
O5 -0.00310 0.00014 0.00621
O6 0.00353 -0.00001 0.01051
O7 0.00101 0.00387 0.00022
O8 -0.00045 -0.00067 0.00339
O9 0.00361 0.00011 0.00306
O10 0.00081 0.00157 0.00948
O11 -0.00089 -0.00283 0.00542
O12 0.00126 0.00070 0.00345
O13 0.00346 0.00226 -0.00423
O14 -0.00428 0.00152 -0.00316
O15 0.00020 -0.00680 -0.01478
O16 0.00071 -0.16197 -0.25587
O17 0.08804 0.07382 -0.12389
O18 -0.18105 0.10540 -0.17019
K1 0.00158 0.00839 -0.01257
K2 0.00007 -0.00079 -0.00278
K3 -0.00152 -0.00596 -0.00946
K4 -0.00017 -0.00024 -0.00401
K5 0.00157 0.00448 -0.01808
K6 -0.00183 -0.00748 0.00039
K7 0.00035 -0.00216 0.01347
K8 -0.00054 0.00669 -0.00199
K9 -0.00174 -0.00430 0.00908
Se1 0.00125 -0.00002 -0.00934
Se2 0.00180 -0.00225 -0.01027
Se3 -0.00320 -0.00303 -0.00721
Se4 -0.00024 0.00249 -0.01023
Se5 0.00008 0.00485 0.01412
Se6 0.09460 -0.01942 0.56742
Ag1 0.00098 -0.00060 -0.00412
Ag2 -0.00058 -0.00151 -0.00319
Ag3 -0.00113 0.00077 -0.00568

Ag1 moved by 0.01500 0.00003 0.00000
O1 0.00036 0.00070 -0.00138
O2 0.00014 -0.00149 0.00084
O3 0.00122 -0.00062 -0.00003
O4 0.00802 0.01768 -0.00584
O5 -0.00662 -0.00232 0.02245
O6 -0.00286 0.00057 0.00351
O7 -0.00029 -0.00037 -0.00148
O8 0.00121 -0.00118 -0.00090
O9 0.00266 0.00055 -0.00054
O10 -0.00044 -0.00051 -0.00015
O11 0.00521 -0.00298 0.02284
O12 -0.00054 0.00029 -0.00136
O13 -0.00035 -0.00069 -0.00004
O14 0.00022 -0.00103 0.00044
O15 -0.00046 -0.00105 0.00033
O16 0.00054 0.00125 -0.00032
O17 0.00039 0.00062 0.00007
O18 -0.00049 0.00117 -0.00058
K1 -0.00049 0.00036 -0.00041
K2 0.00163 -0.00100 0.00012
K3 -0.00227 -0.00026 -0.00180
K4 0.00869 -0.00044 0.00089
K5 0.00001 0.00042 0.00015
K6 -0.00003 0.00022 0.00055
K7 -0.00009 -0.00015 0.00007
K8 0.00034 -0.00012 0.00015
K9 0.00045 -0.00010 0.00011
Se1 -0.00153 0.00099 0.00103
Se2 0.03749 -0.00565 -0.01093
Se3 -0.00177 -0.00085 0.00222
Se4 -0.00076 0.00199 -0.00059
Se5 0.00018 0.00147 -0.00022
Se6 0.00018 -0.00152 0.00041
Ag1 -0.04893 -0.00626 -0.02797
Ag2 0.00028 -0.00046 0.00005
Ag3 -0.00123 0.00080 -0.00172

Ag1 moved by -0.01500 -0.00003 0.00000
O1 -0.00245 -0.00051 0.00274
O2 -0.00119 0.00186 0.00049
O3 -0.00052 0.00143 -0.00004
O4 -0.00963 -0.01509 0.00695
O5 0.00032 0.00143 -0.02287
O6 0.00294 0.00002 -0.00123
O7 -0.00019 -0.00030 -0.00111
O8 0.00138 -0.00102 -0.00048
O9 0.00278 0.00062 -0.00030
O10 0.00026 -0.00074 -0.00007
O11 -0.00534 0.00259 -0.02365
O12 -0.00017 0.00029 -0.00097
O13 -0.00035 -0.00050 -0.00015
O14 0.00039 -0.00126 0.00063
O15 -0.00043 -0.00115 0.00046
O16 0.00026 0.00134 0.00020
O17 0.00028 0.00059 0.00032
O18 -0.00038 0.00114 -0.00039
K1 0.00044 -0.00060 -0.00097
K2 -0.00130 -0.00016 0.00014
K3 0.00159 -0.00015 0.00100
K4 -0.00894 -0.00037 -0.00060
K5 0.00006 0.00048 0.00012
K6 -0.00002 0.00017 0.00044
K7 -0.00007 -0.00012 -0.00004
K8 0.00034 -0.00005 0.00000
K9 -0.00001 -0.00009 -0.00034
Se1 0.00458 -0.00336 -0.00109
Se2 -0.03396 0.00684 0.00687
Se3 -0.00173 -0.00099 0.00185
Se4 0.00022 0.00169 0.00104
Se5 -0.00009 0.00177 -0.00037
Se6 0.00013 -0.00170 -0.00012
Ag1 0.05138 0.00555 0.03217
Ag2 0.00035 -0.00007 0.00022
Ag3 -0.00084 0.00045 -0.00084

Ag1 moved by 0.00143 0.01493 0.00000
O1 -0.00462 0.00015 0.00383
O2 -0.00475 -0.00271 -0.00024
O3 0.00015 -0.00406 0.00396
O4 0.00122 0.00721 -0.00021
O5 -0.00701 -0.00124 0.00595
O6 -0.00096 -0.00079 0.00102
O7 -0.00038 -0.00056 -0.00174
O8 0.00190 -0.00126 -0.00148
O9 0.00297 0.00068 -0.00071
O10 -0.00085 -0.00122 0.00196
O11 0.00034 -0.00291 0.00797
O12 -0.00155 -0.00009 -0.00215
O13 -0.00042 -0.00068 0.00019
O14 0.00041 -0.00120 0.00083
O15 -0.00044 -0.00110 0.00048
O16 0.00046 0.00122 -0.00021
O17 0.00034 0.00061 0.00015
O18 -0.00042 0.00115 -0.00050
K1 -0.00010 0.00109 -0.00049
K2 -0.00034 -0.00052 -0.00165
K3 -0.00052 -0.00159 -0.00273
K4 -0.00002 -0.00212 0.00275
K5 -0.00013 0.00031 -0.00003
K6 0.00000 0.00039 0.00048
K7 -0.00008 -0.00019 0.00007
K8 0.00035 -0.00034 0.00018
K9 0.00031 -0.00019 0.00023
Se1 0.00862 0.01806 -0.00483
Se2 0.01325 0.00289 -0.00284
Se3 -0.00186 -0.00002 0.00270
Se4 0.00378 0.00822 -0.00536
Se5 0.00003 0.00183 -0.00043
Se6 0.00015 -0.00144 0.00031
Ag1 -0.00918 -0.02080 -0.01255
Ag2 0.00029 0.00165 0.00152
Ag3 -0.00088 -0.00042 0.00358

Ag1 moved by -0.00143 -0.01493 0.00000
O1 0.00232 0.00085 -0.00211
O2 0.00356 0.00309 0.00159
O3 0.00052 0.00486 -0.00388
O4 -0.00432 -0.00521 0.00232
O5 0.00143 0.00050 -0.00520
O6 0.00107 0.00134 0.00122
O7 -0.00011 -0.00012 -0.00087
O8 0.00070 -0.00092 0.00009
O9 0.00246 0.00048 -0.00015
O10 0.00064 -0.00004 -0.00217
O11 0.00002 0.00231 -0.00893
O12 0.00083 0.00064 -0.00015
O13 -0.00028 -0.00052 -0.00039
O14 0.00020 -0.00109 0.00024
O15 -0.00045 -0.00112 0.00030
O16 0.00034 0.00136 0.00008
O17 0.00033 0.00060 0.00023
O18 -0.00045 0.00117 -0.00048
K1 0.00005 -0.00131 -0.00091
K2 0.00065 -0.00069 0.00190
K3 -0.00015 0.00114 0.00193
K4 -0.00017 0.00113 -0.00264
K5 0.00020 0.00059 0.00030
K6 -0.00005 0.00001 0.00052
K7 -0.00007 -0.00008 -0.00004
K8 0.00032 0.00016 -0.00002
K9 0.00012 0.00000 -0.00044
Se1 -0.00540 -0.02006 0.00463
Se2 -0.00982 -0.00124 -0.00091
Se3 -0.00162 -0.00180 0.00140
Se4 -0.00427 -0.00447 0.00582
Se5 0.00006 0.00142 -0.00015
Se6 0.00016 -0.00177 0.00000
Ag1 0.01204 0.01933 0.01411
Ag2 0.00036 -0.00216 -0.00123
Ag3 -0.00119 0.00164 -0.00602

Ag1 moved by 0.00214 0.00020 0.01484
O1 -0.00542 0.00063 0.00997
O2 -0.00003 -0.00050 0.00472
O3 0.00085 0.00259 0.00815
O4 -0.01225 0.00031 0.00514
O5 0.02006 0.00341 0.05356
O6 -0.00180 -0.00255 -0.00226
O7 -0.00102 -0.00057 -0.00461
O8 0.00184 -0.00206 -0.00172
O9 0.00178 -0.00007 -0.00231
O10 0.00095 -0.00073 -0.00634
O11 0.01658 0.00404 0.05471
O12 0.00514 0.00154 0.00029
O13 0.00062 0.00017 -0.00235
O14 -0.00061 -0.00055 -0.00166
O15 -0.00037 -0.00247 -0.00345
O16 0.00050 -0.00045 -0.00453
O17 0.00128 0.00125 -0.00271
O18 -0.00147 0.00166 -0.00338
K1 -0.00020 0.00172 0.00124
K2 0.00061 -0.00239 -0.00083
K3 -0.00190 -0.00379 0.00715
K4 0.00061 0.00228 -0.00245
K5 0.00040 0.00051 0.00267
K6 -0.00013 0.00005 0.00307
K7 -0.00014 -0.00024 0.00203
K8 0.00026 0.00002 0.00282
K9 0.00023 -0.00022 0.00233
Se1 0.00312 0.00353 -0.01375
Se2 0.01945 0.01249 -0.00272
Se3 -0.00057 0.00027 0.00455
Se4 -0.01208 -0.01290 0.01666
Se5 0.00002 0.00245 0.00413
Se6 0.00019 -0.00106 0.00529
Ag1 -0.03496 -0.01139 -0.13105
Ag2 0.00001 -0.00247 -0.00353
Ag3 -0.00152 0.00550 0.00115

Ag1 moved by -0.00214 -0.00020 -0.01484
O1 0.00331 -0.00021 -0.00860
O2 -0.00100 0.00085 -0.00336
O3 -0.00015 -0.00186 -0.00830
O4 0.00933 0.00189 -0.00293
O5 -0.02818 -0.00474 -0.05631
O6 0.00192 0.00314 0.00451
O7 0.00054 -0.00010 0.00202
O8 0.00075 -0.00013 0.00035
O9 0.00365 0.00122 0.00146
O10 -0.00116 -0.00051 0.00613
O11 -0.01495 -0.00486 -0.05074
O12 -0.00578 -0.00098 -0.00250
O13 -0.00132 -0.00137 0.00216
O14 0.00122 -0.00175 0.00272
O15 -0.00053 0.00026 0.00424
O16 0.00029 0.00304 0.00441
O17 -0.00061 -0.00004 0.00310
O18 0.00060 0.00065 0.00240
K1 0.00015 -0.00197 -0.00262
K2 -0.00031 0.00122 0.00113
K3 0.00130 0.00346 -0.00816
K4 -0.00073 -0.00317 0.00253
K5 -0.00033 0.00039 -0.00240
K6 0.00007 0.00035 -0.00207
K7 -0.00001 -0.00003 -0.00200
K8 0.00041 -0.00019 -0.00267
K9 0.00020 0.00003 -0.00255
Se1 -0.00014 -0.00569 0.01371
Se2 -0.01639 -0.01108 -0.00090
Se3 -0.00291 -0.00210 -0.00047
Se4 0.01137 0.01624 -0.01591
Se5 0.00008 0.00079 -0.00471
Se6 0.00012 -0.00216 -0.00500
Ag1 0.03916 0.01164 0.13120
Ag2 0.00064 0.00190 0.00377
Ag3 -0.00058 -0.00413 -0.00363

Ag2 moved by 0.01500 0.00003 0.00000
O1 -0.00582 -0.00396 0.00348
O2 0.03045 0.03855 0.03385
O3 -0.00200 -0.00020 -0.00156
O4 -0.00123 -0.00001 0.00093
O5 -0.00281 -0.00061 0.00056
O6 0.00025 0.00021 0.00088
O7 -0.00008 -0.00043 -0.00157
O8 0.00158 -0.00218 -0.00078
O9 0.00268 0.00027 -0.00020
O10 -0.00237 -0.00121 -0.00161
O11 -0.00449 -0.00421 0.00234
O12 0.03197 0.04073 0.03398
O13 -0.00021 -0.00047 -0.00067
O14 0.00014 -0.00103 -0.00005
O15 -0.00043 -0.00135 -0.00032
O16 0.00041 0.00105 -0.00078
O17 0.00048 0.00073 -0.00038
O18 -0.00060 0.00128 -0.00107
K1 0.00001 -0.00033 -0.00012
K2 -0.00055 -0.00042 0.00085
K3 -0.00029 0.00000 0.00005
K4 -0.00229 0.00133 -0.00162
K5 -0.00067 0.00063 0.00084
K6 0.00001 -0.00001 0.00107
K7 -0.00009 -0.00010 0.00033
K8 0.00037 0.00012 0.00054
K9 0.00021 -0.00006 0.00021
Se1 0.03004 0.00455 0.00223
Se2 0.00056 0.00144 -0.00171
Se3 -0.00286 -0.00023 0.00213
Se4 0.02823 0.00768 0.00277
Se5 0.00006 0.00160 0.00062
Se6 0.00017 -0.00163 0.00106
Ag1 0.00121 -0.00050 0.00066
Ag2 -0.10094 -0.08182 -0.07536
Ag3 -0.00107 0.00060 -0.00160

Ag2 moved by -0.01500 -0.00003 0.00000
O1 0.00360 0.00412 -0.00207
O2 -0.03286 -0.04035 -0.03447
O3 0.00260 0.00098 0.00144
O4 -0.00180 0.00218 0.00113
O5 -0.00272 0.00002 0.00010
O6 -0.00008 0.00040 0.00142
O7 -0.00041 -0.00024 -0.00103
O8 0.00101 0.00000 -0.00059
O9 0.00275 0.00089 -0.00066
O10 0.00229 -0.00002 0.00140
O11 0.00511 0.00400 -0.00326
O12 -0.03126 -0.03799 -0.03427
O13 -0.00050 -0.00072 0.00047
O14 0.00046 -0.00126 0.00111
O15 -0.00046 -0.00086 0.00111
O16 0.00039 0.00154 0.00065
O17 0.00019 0.00048 0.00077
O18 -0.00028 0.00104 0.00009
K1 -0.00006 0.00009 -0.00126
K2 0.00086 -0.00077 -0.00057
K3 -0.00037 -0.00041 -0.00088
K4 0.00211 -0.00227 0.00172
K5 0.00076 0.00027 -0.00058
K6 -0.00006 0.00040 -0.00007
K7 -0.00007 -0.00017 -0.00031
K8 0.00029 -0.00029 -0.00039
K9 0.00023 -0.00013 -0.00043
Se1 -0.02682 -0.00701 -0.00265
Se2 0.00281 0.00003 -0.00189
Se3 -0.00061 -0.00159 0.00192
Se4 -0.02909 -0.00386 -0.00199
Se5 0.00004 0.00164 -0.00120
Se6 0.00014 -0.00159 -0.00076
Ag1 0.00128 -0.00045 0.00129
Ag2 0.10157 0.08127 0.07561
Ag3 -0.00101 0.00066 -0.00091

Ag2 moved by 0.00143 0.01493 0.00000
O1 -0.00094 -0.00265 0.00254
O2 0.03266 0.05662 0.04334
O3 -0.00263 -0.00046 -0.00498
O4 -0.00188 0.00044 0.00173
O5 -0.00334 -0.00081 0.00089
O6 0.00025 0.00053 0.00133
O7 -0.00008 -0.00012 -0.00112
O8 0.00094 -0.00177 0.00002
O9 0.00216 0.00007 0.00013
O10 -0.00297 -0.00144 -0.00501
O11 0.00047 -0.00272 0.00132
O12 0.03591 0.05845 0.04419
O13 -0.00013 -0.00042 -0.00098
O14 -0.00001 -0.00095 -0.00041
O15 -0.00043 -0.00142 -0.00064
O16 0.00042 0.00098 -0.00110
O17 0.00055 0.00078 -0.00069
O18 -0.00074 0.00135 -0.00143
K1 -0.00008 -0.00071 0.00023
K2 -0.00004 0.00016 0.00212
K3 -0.00037 0.00045 0.00020
K4 0.00096 0.01444 -0.00211
K5 -0.00015 0.00119 0.00213
K6 -0.00009 -0.00039 0.00141
K7 -0.00008 -0.00004 0.00039
K8 0.00030 0.00057 0.00069
K9 0.00022 0.00000 0.00027
Se1 0.01556 -0.00423 0.00463
Se2 0.00194 0.00025 -0.00343
Se3 -0.00150 -0.00137 0.00041
Se4 0.01331 -0.00140 0.00504
Se5 0.00011 0.00145 0.00103
Se6 0.00022 -0.00177 0.00147
Ag1 0.00104 0.00145 -0.00124
Ag2 -0.09029 -0.11903 -0.08893
Ag3 -0.00123 0.00255 -0.00347

Ag2 moved by -0.00143 -0.01493 0.00000
O1 -0.00121 0.00279 -0.00112
O2 -0.03651 -0.05805 -0.04465
O3 0.00326 0.00121 0.00485
O4 -0.00115 0.00175 0.00032
O5 -0.00221 0.00022 -0.00024
O6 -0.00008 0.00008 0.00097
O7 -0.00041 -0.00056 -0.00148
O8 0.00166 -0.00044 -0.00139
O9 0.00329 0.00110 -0.00099
O10 0.00286 0.00022 0.00480
O11 0.00008 0.00254 -0.00225
O12 -0.03378 -0.05610 -0.04381
O13 -0.00057 -0.00077 0.00078
O14 0.00061 -0.00134 0.00147
O15 -0.00047 -0.00079 0.00143
O16 0.00038 0.00161 0.00097
O17 0.00012 0.00043 0.00107
O18 -0.00013 0.00096 0.00045
K1 0.00004 0.00047 -0.00160
K2 0.00035 -0.00134 -0.00185
K3 -0.00029 -0.00086 -0.00103
K4 -0.00114 -0.01537 0.00222
K5 0.00023 -0.00030 -0.00185
K6 0.00004 0.00078 -0.00041
K7 -0.00008 -0.00022 -0.00036
K8 0.00037 -0.00074 -0.00054
K9 0.00022 -0.00019 -0.00049
Se1 -0.01237 0.00197 -0.00480
Se2 0.00145 0.00122 -0.00019
Se3 -0.00198 -0.00044 0.00365
Se4 -0.01414 0.00501 -0.00452
Se5 -0.00002 0.00178 -0.00161
Se6 0.00009 -0.00144 -0.00117
Ag1 0.00145 -0.00239 0.00321
Ag2 0.09094 0.11850 0.08921
Ag3 -0.00084 -0.00129 0.00094

Ag2 moved by 0.00214 0.00020 0.01484
O1 -0.00561 -0.00426 0.00584
O2 0.03247 0.04752 0.04373
O3 -0.00009 -0.00037 -0.00091
O4 -0.00257 0.00236 0.00124
O5 -0.00188 0.00099 -0.00089
O6 0.00012 0.00138 -0.00161
O7 -0.00018 0.00076 -0.00405
O8 0.00023 0.00021 -0.00046
O9 0.00359 0.00186 -0.00163
O10 -0.00048 -0.00138 -0.00093
O11 -0.00431 -0.00445 0.00467
O12 0.03521 0.05007 0.04312
O13 0.00020 -0.00016 -0.00207
O14 -0.00027 -0.00083 -0.00140
O15 -0.00041 -0.00214 -0.00247
O16 0.00043 0.00025 -0.00293
O17 0.00088 0.00104 -0.00178
O18 -0.00101 0.00147 -0.00242
K1 0.00002 -0.00011 0.00099
K2 -0.00024 0.00043 0.00252
K3 -0.00023 -0.00026 0.00113
K4 -0.00062 0.00152 -0.00517
K5 -0.00036 0.00149 0.00254
K6 0.00002 0.00021 0.00217
K7 -0.00016 -0.00021 0.00149
K8 0.00044 -0.00014 0.00162
K9 0.00014 -0.00017 0.00136
Se1 0.01939 0.00149 0.00323
Se2 0.00041 -0.00511 0.00439
Se3 -0.00307 -0.00690 0.00831
Se4 0.01756 0.00450 0.00354
Se5 0.00003 0.00201 0.00318
Se6 0.00013 -0.00121 0.00362
Ag1 0.00116 0.00093 -0.00272
Ag2 -0.08976 -0.09478 -0.10223
Ag3 -0.00113 0.00203 -0.00500

Ag2 moved by -0.00214 -0.00020 -0.01484
O1 0.00349 0.00446 -0.00443
O2 -0.03599 -0.04975 -0.04362
O3 0.00073 0.00115 0.00075
O4 -0.00045 -0.00022 0.00079
O5 -0.00364 -0.00157 0.00153
O6 0.00002 -0.00079 0.00391
O7 -0.00028 -0.00140 0.00145
O8 0.00235 -0.00237 -0.00090
O9 0.00184 -0.00069 0.00079
O10 0.00035 0.00014 0.00076
O11 0.00483 0.00421 -0.00559
O12 -0.03342 -0.04692 -0.04415
O13 -0.00090 -0.00104 0.00187
O14 0.00087 -0.00146 0.00247
O15 -0.00048 -0.00007 0.00326
O16 0.00037 0.00233 0.00280
O17 -0.00021 0.00017 0.00217
O18 0.00014 0.00084 0.00145
K1 -0.00007 -0.00013 -0.00236
K2 0.00056 -0.00163 -0.00225
K3 -0.00043 -0.00014 -0.00195
K4 0.00044 -0.00245 0.00528
K5 0.00043 -0.00058 -0.00226
K6 -0.00007 0.00019 -0.00117
K7 0.00000 -0.00006 -0.00146
K8 0.00023 -0.00003 -0.00147
K9 0.00030 -0.00002 -0.00158
Se1 -0.01639 -0.00388 -0.00330
Se2 0.00305 0.00676 -0.00814
Se3 -0.00048 0.00491 -0.00412
Se4 -0.01818 -0.00077 -0.00311
Se5 0.00007 0.00122 -0.00376
Se6 0.00017 -0.00200 -0.00332
Ag1 0.00134 -0.00187 0.00473
Ag2 0.09040 0.09423 0.10250
Ag3 -0.00095 -0.00077 0.00244

Ag3 moved by 0.01500 0.00003 0.00000
O1 0.00450 -0.00262 0.02389
O2 -0.00070 0.00018 0.00051
O3 0.00000 0.00050 -0.00009
O4 -0.00160 0.00101 0.00082
O5 -0.00282 -0.00033 0.00021
O6 0.00003 0.00027 0.00096
O7 -0.00310 -0.00005 0.00108
O8 0.00947 0.01507 -0.00661
O9 -0.00040 -0.00114 0.02275
O10 0.00079 -0.00167 -0.00014
O11 0.00166 0.00050 -0.00248
O12 0.00032 -0.00139 -0.00096
O13 -0.00030 -0.00058 -0.00023
O14 0.00025 -0.00113 0.00043
O15 -0.00030 -0.00115 0.00013
O16 0.00038 0.00134 -0.00013
O17 0.00033 0.00051 0.00025
O18 -0.00052 0.00128 -0.00058
K1 -0.00003 -0.00009 -0.00063
K2 0.00014 -0.00062 0.00015
K3 -0.00033 -0.00024 -0.00033
K4 0.00880 -0.00057 0.00069
K5 0.00151 0.00001 0.00014
K6 -0.00049 0.00068 0.00078
K7 0.00016 -0.00013 0.00024
K8 -0.00159 -0.00013 -0.00135
K9 0.00021 -0.00011 -0.00006
Se1 0.00100 -0.00101 -0.00085
Se2 0.00168 0.00082 -0.00164
Se3 0.03388 -0.00698 -0.00666
Se4 -0.00340 0.00404 0.00129
Se5 0.00007 0.00171 -0.00003
Se6 0.00029 -0.00176 0.00023
Ag1 0.00105 -0.00030 0.00056
Ag2 0.00030 -0.00048 0.00006
Ag3 -0.05119 -0.00540 -0.03243

Ag3 moved by -0.01500 -0.00003 0.00000
O1 -0.00597 0.00297 -0.02258
O2 -0.00031 0.00017 0.00090
O3 0.00071 0.00028 -0.00003
O4 -0.00143 0.00117 0.00124
O5 -0.00271 -0.00026 0.00044
O6 0.00013 0.00035 0.00132
O7 0.00270 -0.00060 -0.00366
O8 -0.00830 -0.01766 0.00618
O9 0.00661 0.00261 -0.02253
O10 -0.00096 0.00039 -0.00013
O11 -0.00117 -0.00073 0.00161
O12 -0.00099 0.00195 -0.00130
O13 -0.00040 -0.00061 0.00002
O14 0.00035 -0.00116 0.00063
O15 -0.00059 -0.00107 0.00065
O16 0.00042 0.00124 -0.00001
O17 0.00034 0.00070 0.00013
O18 -0.00035 0.00104 -0.00040
K1 -0.00002 -0.00015 -0.00074
K2 0.00018 -0.00056 0.00013
K3 -0.00033 -0.00017 -0.00049
K4 -0.00890 -0.00049 -0.00077
K5 -0.00144 0.00087 0.00014
K6 0.00044 -0.00029 0.00022
K7 -0.00031 -0.00013 -0.00021
K8 0.00228 -0.00003 0.00148
K9 0.00023 -0.00008 -0.00016
Se1 0.00191 -0.00132 0.00076
Se2 0.00173 0.00068 -0.00200
Se3 -0.03751 0.00545 0.01116
Se4 0.00273 -0.00032 -0.00087
Se5 0.00002 0.00153 -0.00055
Se6 0.00002 -0.00146 0.00008
Ag1 0.00143 -0.00063 0.00144
Ag2 0.00036 -0.00009 0.00021
Ag3 0.04916 0.00642 0.02768

Ag3 moved by 0.00143 0.01493 0.00000
O1 -0.00082 -0.00234 0.00924
O2 -0.00170 -0.00019 -0.00032
O3 -0.00037 -0.00020 0.00199
O4 -0.00093 0.00092 0.00025
O5 -0.00251 -0.00019 0.00005
O6 -0.00005 0.00009 0.00072
O7 -0.00123 -0.00138 -0.00137
O8 0.00406 0.00516 -0.00195
O9 -0.00144 -0.00020 0.00518
O10 -0.00027 -0.00510 0.00370
O11 -0.00309 -0.00102 0.00227
O12 -0.00441 -0.00262 -0.00205
O13 -0.00034 -0.00059 -0.00014
O14 0.00032 -0.00116 0.00052
O15 -0.00039 -0.00117 0.00025
O16 0.00040 0.00130 0.00002
O17 0.00027 0.00052 0.00048
O18 -0.00033 0.00110 -0.00020
K1 0.00000 0.00007 -0.00071
K2 -0.00001 -0.00073 -0.00002
K3 -0.00032 -0.00045 -0.00031
K4 -0.00003 -0.00208 0.00274
K5 -0.00046 0.00055 -0.00163
K6 -0.00010 0.00139 0.00072
K7 0.00002 -0.00022 0.00035
K8 0.00015 -0.00143 -0.00226
K9 0.00021 -0.00015 -0.00006
Se1 0.00544 0.00517 -0.00564
Se2 0.00157 0.00162 -0.00118
Se3 0.00977 0.00112 0.00112
Se4 0.00658 0.02073 -0.00442
Se5 0.00004 0.00178 -0.00014
Se6 0.00014 -0.00140 0.00001
Ag1 0.00140 -0.00149 0.00573
Ag2 0.00029 0.00160 0.00150
Ag3 -0.01184 -0.01901 -0.01445

Ag3 moved by -0.00143 -0.01493 0.00000
O1 -0.00114 0.00289 -0.00778
O2 0.00070 0.00057 0.00168
O3 0.00110 0.00100 -0.00212
O4 -0.00211 0.00125 0.00182
O5 -0.00302 -0.00039 0.00061
O6 0.00022 0.00053 0.00159
O7 0.00081 0.00077 -0.00117
O8 -0.00140 -0.00718 0.00052
O9 0.00692 0.00151 -0.00612
O10 0.00011 0.00384 -0.00413
O11 0.00379 -0.00002 -0.00349
O12 0.00387 0.00318 -0.00022
O13 -0.00036 -0.00061 -0.00005
O14 0.00029 -0.00114 0.00055
O15 -0.00050 -0.00103 0.00055
O16 0.00040 0.00128 -0.00014
O17 0.00040 0.00068 -0.00010
O18 -0.00054 0.00122 -0.00078
K1 -0.00005 -0.00031 -0.00067
K2 0.00033 -0.00045 0.00031
K3 -0.00035 0.00005 -0.00052
K4 -0.00014 0.00120 -0.00264
K5 0.00054 0.00038 0.00194
K6 0.00005 -0.00102 0.00030
K7 -0.00017 -0.00004 -0.00033
K8 0.00053 0.00131 0.00239
K9 0.00022 -0.00004 -0.00017
Se1 -0.00258 -0.00758 0.00554
Se2 0.00182 -0.00014 -0.00248
Se3 -0.01329 -0.00312 0.00307
Se4 -0.00744 -0.01738 0.00499
Se5 0.00005 0.00145 -0.00046
Se6 0.00017 -0.00182 0.00028
Ag1 0.00109 0.00058 -0.00384
Ag2 0.00035 -0.00220 -0.00125
Ag3 0.00939 0.02080 0.01232

Ag3 moved by 0.00214 0.00020 0.01484
O1 0.01412 0.00489 0.05112
O2 0.00494 0.00146 0.00203
O3 0.00141 0.00030 -0.00631
O4 -0.00097 0.00012 -0.00001
O5 -0.00370 -0.00093 -0.00156
O6 -0.00070 0.00007 -0.00217
O7 -0.00208 -0.00317 -0.00466
O8 -0.00955 -0.00188 0.00327
O9 0.02813 0.00511 0.05622
O10 0.00041 0.00164 0.00813
O11 -0.00412 0.00014 0.00884
O12 0.00015 -0.00039 0.00290
O13 0.00059 0.00005 -0.00300
O14 -0.00073 -0.00064 -0.00236
O15 -0.00034 -0.00286 -0.00408
O16 0.00048 -0.00008 -0.00391
O17 0.00131 0.00137 -0.00206
O18 -0.00135 0.00176 -0.00268
K1 -0.00012 -0.00027 0.00188
K2 0.00052 -0.00053 0.00267
K3 -0.00041 -0.00010 0.00233
K4 0.00053 0.00223 -0.00241
K5 0.00051 -0.00137 -0.00085
K6 -0.00020 0.00205 0.00243
K7 -0.00006 -0.00026 0.00245
K8 -0.00130 -0.00374 0.00785
K9 0.00015 -0.00020 0.00191
Se1 -0.01016 -0.01563 0.01608
Se2 0.00287 0.00193 0.00069
Se3 0.01635 0.01090 0.00111
Se4 0.00134 0.00634 -0.01353
Se5 0.00008 0.00217 0.00485
Se6 0.00013 -0.00078 0.00457
Ag1 0.00079 0.00430 0.00336
Ag2 -0.00002 -0.00243 -0.00348
Ag3 -0.03894 -0.01155 -0.13161

Ag3 moved by -0.00214 -0.00020 -0.01484
O1 -0.01735 -0.00412 -0.05461
O2 -0.00602 -0.00109 -0.00074
O3 -0.00068 0.00048 0.00618
O4 -0.00206 0.00205 0.00207
O5 -0.00182 0.00036 0.00221
O6 0.00087 0.00054 0.00446
O7 0.00164 0.00251 0.00211
O8 0.01203 -0.00034 -0.00480
O9 -0.02011 -0.00319 -0.05368
O10 -0.00058 -0.00284 -0.00832
O11 0.00463 -0.00061 -0.00971
O12 -0.00085 0.00097 -0.00518
O13 -0.00129 -0.00124 0.00280
O14 0.00134 -0.00165 0.00342
O15 -0.00055 0.00064 0.00486
O16 0.00032 0.00266 0.00378
O17 -0.00063 -0.00016 0.00245
O18 0.00048 0.00056 0.00170
K1 0.00008 0.00003 -0.00326
K2 -0.00021 -0.00065 -0.00240
K3 -0.00026 -0.00031 -0.00316
K4 -0.00077 -0.00321 0.00255
K5 -0.00042 0.00225 0.00111
K6 0.00015 -0.00164 -0.00143
K7 -0.00009 -0.00001 -0.00243
K8 0.00191 0.00350 -0.00750
K9 0.00028 0.00001 -0.00213
Se1 0.01324 0.01364 -0.01648
Se2 0.00052 -0.00044 -0.00433
Se3 -0.01951 -0.01265 0.00295
Se4 -0.00195 -0.00284 0.01393
Se5 0.00001 0.00107 -0.00543
Se6 0.00019 -0.00244 -0.00428
Ag1 0.00172 -0.00535 -0.00143
Ag2 0.00066 0.00189 0.00378
Ag3 0.03515 0.01161 0.13091
```

### The stretched cell

Its vectors, as rows in Å, are:

```
 5.7993  -0.0123   0.0004
 0.6452   7.0975  -0.0063
 2.2253   0.1855  15.3605
```

It returned this stress in GPa, positive in tension:

```
 0.3653   0.0017  -0.0013
 0.0017   0.3634  -0.0011
-0.0013  -0.0011   0.3658
```

So its pressure is -0.3679 GPa from the relaxed cell's 0.0031, at a volume +1.20% from it. The largest force left on an atom is 3.0 meV/Å. Its displaced cells returned these forces in eV/Å, with the shifts in Å:

```
at rest
O1 -0.00115 0.00031 0.00068
O2 -0.00057 0.00029 0.00072
O3 0.00033 0.00027 -0.00011
O4 -0.00170 0.00114 0.00114
O5 -0.00274 -0.00004 0.00023
O6 -0.00001 0.00014 0.00113
O7 -0.00015 -0.00016 -0.00128
O8 0.00148 -0.00115 -0.00080
O9 0.00268 0.00034 -0.00033
O10 -0.00007 -0.00050 -0.00006
O11 0.00034 -0.00035 -0.00043
O12 -0.00030 0.00017 -0.00118
O13 -0.00031 -0.00065 -0.00011
O14 0.00029 -0.00113 0.00055
O15 -0.00045 -0.00110 0.00046
O16 0.00039 0.00130 -0.00013
O17 0.00030 0.00065 0.00020
O18 -0.00042 0.00114 -0.00050
K1 -0.00006 -0.00014 -0.00068
K2 0.00016 -0.00053 0.00011
K3 -0.00034 -0.00019 -0.00042
K4 -0.00009 -0.00047 0.00005
K5 0.00004 0.00039 0.00017
K6 0.00000 0.00021 0.00049
K7 -0.00007 -0.00008 0.00000
K8 0.00034 -0.00010 0.00009
K9 0.00021 -0.00014 -0.00009
Se1 0.00156 -0.00104 -0.00005
Se2 0.00206 0.00046 -0.00183
Se3 -0.00211 -0.00063 0.00205
Se4 -0.00037 0.00171 0.00023
Se5 0.00000 0.00179 -0.00039
Se6 0.00020 -0.00178 0.00024
Ag1 0.00121 -0.00057 0.00092
Ag2 0.00032 -0.00028 0.00014
Ag3 -0.00100 0.00073 -0.00120

O1 moved by 0.01500 -0.00003 0.00000
O1 -0.12458 -0.11702 0.06487
O2 0.03703 0.02468 -0.00260
O3 -0.00487 -0.00023 -0.01076
O4 -0.00044 0.00139 0.00187
O5 -0.00137 0.00162 0.00155
O6 0.00030 0.00067 0.00106
O7 -0.00010 -0.00045 -0.00252
O8 0.00437 -0.00261 -0.00347
O9 0.00443 0.00067 0.00213
O10 -0.00028 -0.00030 -0.00060
O11 -0.00102 -0.00121 0.00070
O12 -0.00238 -0.00075 -0.00225
O13 0.00003 -0.00060 -0.00060
O14 -0.00021 -0.00105 -0.00023
O15 -0.00048 -0.00144 -0.00052
O16 0.00042 0.00103 -0.00114
O17 0.00052 0.00082 -0.00044
O18 -0.00064 0.00125 -0.00112
K1 -0.00018 -0.00066 0.00007
K2 -0.00165 0.00055 -0.00241
K3 -0.00028 0.00040 0.00004
K4 0.00100 0.00205 -0.00200
K5 -0.00008 0.00027 0.00086
K6 0.00004 0.00021 0.00104
K7 -0.00012 -0.00009 0.00049
K8 0.00048 -0.00012 0.00077
K9 0.00019 -0.00013 0.00024
Se1 0.08879 0.09410 -0.05522
Se2 0.00173 -0.00148 -0.00236
Se3 -0.00468 0.00138 0.00416
Se4 0.00154 0.00081 0.00057
Se5 0.00017 0.00180 0.00069
Se6 0.00018 -0.00166 0.00141
Ag1 0.00265 -0.00410 -0.00347
Ag2 -0.00415 0.00001 -0.00387
Ag3 0.00363 0.00019 0.01309

O1 moved by -0.01500 0.00003 0.00000
O1 0.12108 0.11271 -0.06031
O2 -0.03728 -0.02310 0.00361
O3 0.00543 0.00083 0.01059
O4 -0.00298 0.00087 0.00039
O5 -0.00405 -0.00168 -0.00107
O6 -0.00031 -0.00039 0.00117
O7 -0.00020 0.00014 -0.00001
O8 -0.00140 0.00032 0.00189
O9 0.00096 0.00002 -0.00276
O10 0.00015 -0.00072 0.00047
O11 0.00169 0.00055 -0.00161
O12 0.00184 0.00112 -0.00006
O13 -0.00066 -0.00071 0.00039
O14 0.00080 -0.00121 0.00133
O15 -0.00041 -0.00077 0.00145
O16 0.00036 0.00157 0.00090
O17 0.00009 0.00048 0.00085
O18 -0.00020 0.00103 0.00013
K1 0.00007 0.00040 -0.00144
K2 0.00197 -0.00162 0.00266
K3 -0.00039 -0.00079 -0.00090
K4 -0.00157 -0.00318 0.00222
K5 0.00016 0.00050 -0.00054
K6 -0.00003 0.00021 -0.00007
K7 -0.00002 -0.00008 -0.00049
K8 0.00019 -0.00007 -0.00060
K9 0.00022 -0.00015 -0.00043
Se1 -0.08452 -0.09202 0.05228
Se2 0.00234 0.00240 -0.00127
Se3 0.00047 -0.00264 -0.00006
Se4 -0.00238 0.00263 -0.00011
Se5 -0.00018 0.00179 -0.00147
Se6 0.00022 -0.00191 -0.00094
Ag1 -0.00031 0.00296 0.00536
Ag2 0.00487 -0.00072 0.00404
Ag3 -0.00605 0.00121 -0.01560

O1 moved by 0.00136 0.01494 -0.00001
O1 -0.13242 -0.23956 0.12649
O2 0.02676 -0.01699 0.00938
O3 -0.00219 -0.02431 -0.01843
O4 -0.00441 0.00425 0.00423
O5 -0.00068 0.00581 0.00354
O6 0.00127 0.00191 0.00172
O7 -0.00049 -0.00095 -0.00340
O8 0.00543 -0.00331 -0.00476
O9 0.00552 -0.00037 -0.00009
O10 0.00083 0.00061 -0.00186
O11 -0.00058 0.01832 -0.00843
O12 0.00396 0.00203 0.00084
O13 0.00040 -0.00037 -0.00183
O14 -0.00065 -0.00080 -0.00143
O15 -0.00045 -0.00192 -0.00198
O16 0.00045 0.00067 -0.00223
O17 0.00079 0.00101 -0.00117
O18 -0.00092 0.00140 -0.00183
K1 -0.00028 -0.00185 0.00166
K2 -0.00102 0.00187 -0.00032
K3 -0.00023 0.00159 0.00005
K4 0.00236 0.00079 -0.00203
K5 0.00016 -0.00008 0.00115
K6 0.00000 0.00036 0.00176
K7 -0.00012 -0.00008 0.00118
K8 0.00039 -0.00033 0.00167
K9 0.00018 -0.00004 0.00062
Se1 0.11011 0.26211 -0.11561
Se2 0.00106 -0.00611 -0.00224
Se3 -0.00277 0.00385 0.00489
Se4 -0.00750 -0.00240 0.00202
Se5 0.00020 0.00162 0.00244
Se6 0.00017 -0.00157 0.00271
Ag1 0.00201 -0.00268 0.00034
Ag2 -0.00383 -0.00298 -0.00416
Ag3 -0.00353 -0.00154 0.00514

O1 moved by -0.00136 -0.01494 0.00001
O1 0.11992 0.22843 -0.11378
O2 -0.02754 0.01713 -0.00770
O3 0.00271 0.02423 0.01796
O4 0.00103 -0.00198 -0.00196
O5 -0.00486 -0.00593 -0.00316
O6 -0.00129 -0.00164 0.00050
O7 0.00018 0.00063 0.00082
O8 -0.00244 0.00102 0.00313
O9 -0.00017 0.00109 -0.00063
O10 -0.00099 -0.00162 0.00178
O11 0.00137 -0.01928 0.00782
O12 -0.00458 -0.00170 -0.00319
O13 -0.00102 -0.00093 0.00159
O14 0.00122 -0.00145 0.00251
O15 -0.00044 -0.00031 0.00286
O16 0.00034 0.00191 0.00194
O17 -0.00017 0.00030 0.00155
O18 0.00006 0.00088 0.00081
K1 0.00016 0.00158 -0.00297
K2 0.00132 -0.00295 0.00050
K3 -0.00044 -0.00198 -0.00088
K4 -0.00272 -0.00187 0.00216
K5 -0.00008 0.00085 -0.00081
K6 0.00000 0.00007 -0.00076
K7 -0.00002 -0.00009 -0.00116
K8 0.00028 0.00012 -0.00147
K9 0.00023 -0.00025 -0.00079
Se1 -0.09675 -0.24991 0.10466
Se2 0.00310 0.00702 -0.00141
Se3 -0.00142 -0.00505 -0.00075
Se4 0.00678 0.00585 -0.00162
Se5 -0.00020 0.00197 -0.00317
Se6 0.00023 -0.00199 -0.00219
Ag1 0.00050 0.00069 0.00119
Ag2 0.00433 0.00248 0.00443
Ag3 0.00134 0.00266 -0.00782

O1 moved by 0.00215 0.00018 0.01484
O1 0.04004 0.09313 -0.17592
O2 -0.01268 0.00742 -0.01352
O3 -0.01709 -0.02916 0.02987
O4 -0.00123 0.00179 -0.00066
O5 0.00011 0.00201 0.00090
O6 0.00011 -0.00027 0.00179
O7 0.00087 0.00109 0.00300
O8 -0.00460 0.00022 0.00496
O9 -0.00061 -0.00120 0.00260
O10 -0.00030 0.00024 0.00093
O11 0.00131 -0.00847 -0.00483
O12 -0.00289 0.00122 -0.00296
O13 -0.00155 -0.00122 0.00325
O14 0.00168 -0.00160 0.00388
O15 -0.00051 0.00055 0.00516
O16 0.00025 0.00259 0.00421
O17 -0.00065 -0.00007 0.00296
O18 0.00057 0.00060 0.00219
K1 0.00022 0.00107 -0.00338
K2 -0.00175 -0.00105 -0.00247
K3 -0.00010 -0.00192 -0.00332
K4 -0.00131 -0.00055 0.00617
K5 -0.00002 0.00104 -0.00131
K6 0.00004 -0.00026 -0.00206
K7 0.00000 -0.00004 -0.00241
K8 0.00038 0.00059 -0.00290
K9 0.00023 -0.00019 -0.00194
Se1 -0.02376 -0.06966 0.09458
Se2 -0.00055 0.00078 -0.00040
Se3 -0.00351 -0.00756 -0.00304
Se4 0.00303 -0.00079 0.00048
Se5 -0.00005 0.00172 -0.00595
Se6 0.00023 -0.00237 -0.00484
Ag1 -0.00053 0.00168 0.00958
Ag2 0.00238 0.00137 0.00422
Ag3 0.02221 0.00728 0.05117

O1 moved by -0.00215 -0.00018 -0.01484
O1 -0.04624 -0.09531 0.17462
O2 0.01141 -0.00690 0.01500
O3 0.01853 0.03064 -0.03157
O4 -0.00218 0.00050 0.00296
O5 -0.00559 -0.00209 -0.00041
O6 -0.00011 0.00055 0.00050
O7 -0.00118 -0.00140 -0.00555
O8 0.00750 -0.00255 -0.00649
O9 0.00589 0.00181 -0.00318
O10 0.00015 -0.00122 -0.00104
O11 -0.00057 0.00774 0.00386
O12 0.00227 -0.00087 0.00058
O13 0.00093 -0.00009 -0.00346
O14 -0.00110 -0.00066 -0.00278
O15 -0.00038 -0.00276 -0.00424
O16 0.00053 0.00001 -0.00446
O17 0.00126 0.00137 -0.00255
O18 -0.00141 0.00168 -0.00320
K1 -0.00033 -0.00135 0.00202
K2 0.00210 -0.00001 0.00266
K3 -0.00057 0.00156 0.00247
K4 0.00117 -0.00038 -0.00605
K5 0.00010 -0.00026 0.00165
K6 -0.00003 0.00068 0.00304
K7 -0.00015 -0.00013 0.00240
K8 0.00029 -0.00079 0.00309
K9 0.00018 -0.00009 0.00175
Se1 0.02882 0.07014 -0.09515
Se2 0.00466 0.00013 -0.00330
Se3 -0.00074 0.00627 0.00712
Se4 -0.00378 0.00414 0.00002
Se5 0.00004 0.00186 0.00518
Se6 0.00017 -0.00120 0.00532
Ag1 0.00298 -0.00297 -0.00765
Ag2 -0.00170 -0.00195 -0.00391
Ag3 -0.02294 -0.00614 -0.04923

O2 moved by 0.01500 -0.00003 0.00000
O1 0.03543 0.02401 -0.01699
O2 -0.33944 0.02389 -0.08437
O3 0.01031 0.00976 0.02996
O4 -0.00339 0.00147 -0.00037
O5 0.00290 0.00353 -0.00066
O6 -0.00076 0.00092 -0.00161
O7 0.00040 -0.00100 0.00163
O8 0.00288 -0.00199 -0.00044
O9 0.00138 -0.00122 0.00013
O10 0.00064 -0.00038 -0.00026
O11 -0.00177 0.00414 -0.00276
O12 -0.00175 -0.00249 -0.00267
O13 -0.00117 -0.00071 0.00057
O14 0.00172 -0.00127 0.00188
O15 -0.00034 -0.00060 0.00212
O16 0.00030 0.00171 0.00150
O17 -0.00001 0.00042 0.00109
O18 -0.00009 0.00099 0.00037
K1 0.00081 0.00178 -0.00306
K2 -0.00007 -0.00134 -0.00079
K3 0.00014 -0.00209 -0.00219
K4 0.00028 -0.00526 0.00298
K5 0.00019 0.00011 -0.00069
K6 -0.00003 0.00011 -0.00021
K7 0.00001 -0.00004 -0.00083
K8 0.00022 0.00002 -0.00052
K9 0.00016 -0.00022 -0.00045
Se1 0.26472 -0.08192 0.04382
Se2 -0.00019 -0.00216 0.00063
Se3 -0.00111 0.00268 0.00040
Se4 -0.00482 0.00123 0.00049
Se5 -0.00049 0.00194 -0.00192
Se6 0.00022 -0.00200 -0.00151
Ag1 0.00185 -0.00490 0.00138
Ag2 0.03213 0.03137 0.02882
Ag3 -0.00127 -0.00049 0.00454

O2 moved by -0.01500 0.00003 0.00000
O1 -0.03888 -0.02381 0.01873
O2 0.36667 -0.03021 0.09135
O3 -0.01002 -0.00925 -0.03104
O4 -0.00005 0.00090 0.00268
O5 -0.00840 -0.00363 0.00113
O6 0.00074 -0.00063 0.00386
O7 -0.00071 0.00070 -0.00420
O8 0.00006 -0.00030 -0.00114
O9 0.00395 0.00190 -0.00081
O10 -0.00078 -0.00064 0.00013
O11 0.00250 -0.00486 0.00190
O12 0.00118 0.00304 0.00049
O13 0.00054 -0.00060 -0.00080
O14 -0.00116 -0.00098 -0.00081
O15 -0.00056 -0.00161 -0.00123
O16 0.00048 0.00088 -0.00178
O17 0.00063 0.00088 -0.00070
O18 -0.00076 0.00129 -0.00139
K1 -0.00093 -0.00207 0.00171
K2 0.00052 0.00023 0.00083
K3 -0.00082 0.00173 0.00135
K4 -0.00046 0.00421 -0.00282
K5 -0.00011 0.00067 0.00104
K6 0.00003 0.00031 0.00121
K7 -0.00016 -0.00013 0.00084
K8 0.00046 -0.00022 0.00070
K9 0.00025 -0.00006 0.00027
Se1 -0.28971 0.08579 -0.05015
Se2 0.00434 0.00305 -0.00433
Se3 -0.00310 -0.00397 0.00371
Se4 0.00398 0.00219 -0.00005
Se5 0.00050 0.00164 0.00118
Se6 0.00018 -0.00156 0.00202
Ag1 0.00053 0.00376 0.00047
Ag2 -0.03017 -0.03061 -0.02736
Ag3 -0.00078 0.00196 -0.00703

O2 moved by 0.00136 0.01494 -0.00001
O1 0.02582 -0.01675 0.00313
O2 -0.00797 -0.11733 -0.03828
O3 0.01772 -0.01466 0.00315
O4 -0.00362 0.00880 0.00302
O5 -0.00234 0.00220 -0.00108
O6 -0.00073 0.00147 -0.00018
O7 -0.00013 -0.00085 -0.00096
O8 0.00194 -0.00241 -0.00205
O9 0.00191 -0.00048 -0.00072
O10 0.00001 0.00037 0.00105
O11 -0.00086 0.00203 0.00055
O12 -0.00323 -0.00284 -0.00370
O13 -0.00019 -0.00073 0.00030
O14 0.00035 -0.00128 0.00126
O15 -0.00040 -0.00101 0.00078
O16 0.00037 0.00130 -0.00010
O17 0.00028 0.00064 0.00029
O18 -0.00037 0.00112 -0.00039
K1 0.00016 0.00031 -0.00041
K2 0.00038 0.00101 -0.00024
K3 -0.00047 -0.00085 -0.00087
K4 -0.00522 0.01041 -0.00506
K5 -0.00006 -0.00003 0.00010
K6 0.00002 0.00039 0.00030
K7 -0.00005 -0.00012 -0.00008
K8 0.00033 -0.00031 0.00011
K9 0.00019 -0.00026 -0.00005
Se1 -0.06910 0.07592 -0.00665
Se2 0.00553 -0.00438 -0.00187
Se3 -0.00217 0.00198 0.00278
Se4 0.00011 0.00058 -0.00046
Se5 -0.00021 0.00203 -0.00096
Se6 0.00017 -0.00169 0.00015
Ag1 -0.00025 -0.00362 0.00059
Ag2 0.04305 0.05882 0.04592
Ag3 -0.00101 0.00021 0.00063

O2 moved by -0.00136 -0.01494 0.00001
O1 -0.02841 0.01737 -0.00165
O2 0.00258 0.11808 0.03630
O3 -0.01690 0.01536 -0.00335
O4 0.00025 -0.00661 -0.00078
O5 -0.00311 -0.00227 0.00154
O6 0.00072 -0.00121 0.00240
O7 -0.00018 0.00054 -0.00157
O8 0.00102 0.00012 0.00047
O9 0.00344 0.00116 0.00006
O10 -0.00014 -0.00137 -0.00114
O11 0.00152 -0.00272 -0.00142
O12 0.00274 0.00314 0.00140
O13 -0.00044 -0.00058 -0.00050
O14 0.00023 -0.00098 -0.00014
O15 -0.00049 -0.00120 0.00015
O16 0.00041 0.00130 -0.00014
O17 0.00033 0.00066 0.00012
O18 -0.00047 0.00116 -0.00060
K1 -0.00027 -0.00056 -0.00096
K2 -0.00007 -0.00207 0.00048
K3 -0.00020 0.00045 0.00001
K4 0.00544 -0.01209 0.00563
K5 0.00013 0.00081 0.00022
K6 -0.00001 0.00003 0.00067
K7 -0.00009 -0.00004 0.00007
K8 0.00035 0.00011 0.00006
K9 0.00022 -0.00003 -0.00014
Se1 0.07372 -0.07928 0.00692
Se2 -0.00144 0.00532 -0.00177
Se3 -0.00205 -0.00325 0.00130
Se4 -0.00090 0.00287 0.00094
Se5 0.00020 0.00156 0.00017
Se6 0.00022 -0.00188 0.00031
Ag1 0.00268 0.00249 0.00128
Ag2 -0.04007 -0.05763 -0.04329
Ag3 -0.00100 0.00123 -0.00303

O2 moved by 0.00215 0.00018 0.01484
O1 0.00156 0.01231 -0.01583
O2 -0.13760 -0.02753 -0.11193
O3 0.03839 -0.00703 0.01232
O4 -0.00140 0.00331 -0.00085
O5 -0.00246 0.00068 -0.00100
O6 -0.00099 -0.00054 -0.00028
O7 0.00092 -0.00047 0.00306
O8 0.00167 -0.00152 0.00018
O9 0.00275 -0.00030 0.00177
O10 -0.00007 0.00027 0.00085
O11 -0.00109 0.00246 -0.00239
O12 -0.00211 -0.00258 -0.00539
O13 -0.00091 -0.00112 0.00267
O14 0.00137 -0.00177 0.00402
O15 -0.00038 0.00018 0.00416
O16 0.00029 0.00229 0.00280
O17 -0.00034 0.00016 0.00219
O18 0.00026 0.00078 0.00146
K1 0.00011 0.00168 -0.00344
K2 -0.00274 0.00059 0.00695
K3 -0.00020 -0.00221 -0.00246
K4 0.00314 -0.00871 0.00658
K5 0.00005 0.00030 -0.00134
K6 0.00001 0.00003 -0.00135
K7 0.00004 -0.00006 -0.00180
K8 0.00030 0.00020 -0.00190
K9 0.00021 -0.00032 -0.00135
Se1 0.06357 -0.01650 0.06382
Se2 0.00210 0.00177 -0.00079
Se3 -0.00266 0.00050 -0.00038
Se4 -0.00215 -0.00008 -0.00029
Se5 -0.00048 0.00200 -0.00506
Se6 0.00021 -0.00212 -0.00332
Ag1 0.00141 -0.00220 0.00487
Ag2 0.03847 0.04594 0.04231
Ag3 -0.00127 -0.00042 0.00114

O2 moved by -0.00215 -0.00018 -0.01484
O1 -0.00358 -0.01157 0.01705
O2 0.13664 0.02618 0.11315
O3 -0.03908 0.00758 -0.01326
O4 -0.00202 -0.00102 0.00315
O5 -0.00300 -0.00075 0.00149
O6 0.00098 0.00083 0.00255
O7 -0.00121 0.00016 -0.00559
O8 0.00130 -0.00079 -0.00179
O9 0.00262 0.00098 -0.00242
O10 -0.00007 -0.00126 -0.00097
O11 0.00178 -0.00310 0.00147
O12 0.00157 0.00299 0.00300
O13 0.00028 -0.00019 -0.00288
O14 -0.00080 -0.00049 -0.00293
O15 -0.00051 -0.00239 -0.00324
O16 0.00049 0.00030 -0.00305
O17 0.00095 0.00114 -0.00178
O18 -0.00110 0.00150 -0.00246
K1 -0.00021 -0.00195 0.00208
K2 0.00335 -0.00180 -0.00714
K3 -0.00047 0.00183 0.00160
K4 -0.00324 0.00751 -0.00644
K5 0.00002 0.00048 0.00168
K6 -0.00001 0.00039 0.00233
K7 -0.00018 -0.00010 0.00179
K8 0.00038 -0.00039 0.00207
K9 0.00020 0.00003 0.00115
Se1 -0.06182 0.01446 -0.06340
Se2 0.00201 -0.00089 -0.00289
Se3 -0.00157 -0.00175 0.00448
Se4 0.00137 0.00348 0.00078
Se5 0.00048 0.00158 0.00428
Se6 0.00019 -0.00144 0.00379
Ag1 0.00100 0.00101 -0.00302
Ag2 -0.03601 -0.04445 -0.04113
Ag3 -0.00073 0.00186 -0.00350

O3 moved by 0.01500 -0.00003 0.00000
O1 -0.00618 -0.00158 -0.01647
O2 0.00978 0.01688 0.03869
O3 -0.06210 -0.01521 -0.03319
O4 0.00037 -0.00183 0.00106
O5 -0.00141 0.00133 0.00048
O6 0.00127 0.00052 0.00122
O7 -0.00008 -0.00038 -0.00091
O8 0.00196 -0.00140 -0.00100
O9 0.00262 0.00011 -0.00033
O10 0.00009 -0.00056 -0.00008
O11 0.00012 0.00059 -0.00065
O12 0.00042 0.00019 -0.00129
O13 0.00085 -0.00056 -0.00085
O14 0.00097 -0.00147 0.00238
O15 -0.00011 -0.00098 0.00068
O16 0.00044 0.00141 -0.00037
O17 0.00035 0.00066 0.00020
O18 -0.00046 0.00115 -0.00049
K1 0.00111 0.00104 -0.00223
K2 0.00422 0.00167 0.00247
K3 0.00084 -0.00053 -0.00078
K4 -0.00068 0.00003 -0.00007
K5 0.00007 0.00030 0.00008
K6 0.00000 0.00023 0.00045
K7 0.00000 -0.00010 -0.00006
K8 0.00031 -0.00011 0.00009
K9 0.00016 -0.00019 -0.00020
Se1 0.05204 -0.00069 0.01079
Se2 -0.00075 0.00102 -0.00266
Se3 -0.00191 0.00030 0.00191
Se4 -0.00149 0.00205 0.00042
Se5 -0.00183 0.00175 -0.00092
Se6 0.00019 -0.00174 0.00036
Ag1 0.00209 -0.00087 0.00119
Ag2 -0.00190 -0.00307 0.00008
Ag3 -0.00137 0.00001 -0.00001

O3 moved by -0.01500 0.00003 0.00000
O1 0.00413 0.00234 0.01784
O2 -0.01058 -0.01616 -0.03627
O3 0.06360 0.01689 0.03526
O4 -0.00381 0.00412 0.00127
O5 -0.00402 -0.00140 0.00003
O6 -0.00126 -0.00020 0.00105
O7 -0.00023 0.00006 -0.00169
O8 0.00102 -0.00092 -0.00063
O9 0.00274 0.00056 -0.00035
O10 -0.00023 -0.00046 -0.00008
O11 0.00057 -0.00127 -0.00023
O12 -0.00100 0.00015 -0.00108
O13 -0.00148 -0.00074 0.00058
O14 -0.00041 -0.00078 -0.00134
O15 -0.00079 -0.00125 0.00018
O16 0.00034 0.00116 0.00008
O17 0.00027 0.00065 0.00018
O18 -0.00039 0.00113 -0.00054
K1 -0.00126 -0.00139 0.00097
K2 -0.00458 -0.00290 -0.00245
K3 -0.00152 0.00021 -0.00004
K4 0.00050 -0.00098 0.00015
K5 0.00001 0.00048 0.00028
K6 0.00001 0.00019 0.00055
K7 -0.00014 -0.00007 0.00009
K8 0.00036 -0.00008 0.00012
K9 0.00025 -0.00009 0.00003
Se1 -0.04955 -0.00254 -0.01406
Se2 0.00481 -0.00019 -0.00103
Se3 -0.00232 -0.00153 0.00223
Se4 0.00072 0.00140 0.00008
Se5 0.00183 0.00183 0.00023
Se6 0.00021 -0.00183 0.00017
Ag1 0.00033 -0.00032 0.00060
Ag2 0.00252 0.00250 0.00018
Ag3 -0.00064 0.00142 -0.00235

O3 moved by 0.00136 0.01494 -0.00001
O1 -0.00226 -0.02416 -0.03064
O2 0.00967 -0.01415 -0.00455
O3 -0.02144 -0.09608 -0.11753
O4 -0.00424 0.00682 -0.00044
O5 -0.00225 0.00506 -0.00121
O6 0.00049 0.00130 0.00043
O7 0.00016 -0.00026 0.00015
O8 0.00182 -0.00100 -0.00069
O9 0.00303 0.00038 0.00042
O10 -0.00011 0.00081 0.00209
O11 0.00053 0.00085 0.00025
O12 -0.00010 0.00104 -0.00044
O13 -0.00109 -0.00212 0.00189
O14 0.00126 -0.00273 0.00291
O15 -0.00042 -0.00043 0.00259
O16 0.00057 0.00309 0.00114
O17 0.00002 0.00043 0.00112
O18 -0.00008 0.00095 0.00048
K1 0.00160 0.00929 -0.01161
K2 0.00293 0.00241 0.00158
K3 -0.00104 0.00259 0.00132
K4 -0.00013 -0.00041 0.00088
K5 0.00004 0.00024 -0.00072
K6 0.00004 0.00039 -0.00056
K7 -0.00003 -0.00007 -0.00100
K8 0.00034 -0.00024 -0.00093
K9 0.00035 -0.00066 -0.00064
Se1 0.01157 0.11628 0.15708
Se2 0.00280 -0.00321 -0.00148
Se3 -0.00247 -0.00028 0.00096
Se4 -0.00054 -0.00077 -0.00105
Se5 -0.00023 0.00228 -0.00252
Se6 0.00021 -0.00166 -0.00097
Ag1 0.00033 -0.00472 0.00334
Ag2 -0.00043 -0.00127 -0.00057
Ag3 -0.00094 -0.00003 -0.00110

O3 moved by -0.00136 -0.01494 0.00001
O1 -0.00019 0.02466 0.03196
O2 -0.01099 0.01462 0.00574
O3 0.02223 0.09815 0.11634
O4 0.00087 -0.00458 0.00275
O5 -0.00330 -0.00518 0.00169
O6 -0.00050 -0.00104 0.00182
O7 -0.00048 -0.00006 -0.00274
O8 0.00115 -0.00131 -0.00093
O9 0.00234 0.00030 -0.00110
O10 -0.00004 -0.00181 -0.00222
O11 0.00016 -0.00153 -0.00112
O12 -0.00051 -0.00069 -0.00191
O13 0.00047 0.00082 -0.00212
O14 -0.00071 0.00049 -0.00183
O15 -0.00048 -0.00179 -0.00171
O16 0.00021 -0.00052 -0.00143
O17 0.00059 0.00088 -0.00074
O18 -0.00077 0.00133 -0.00151
K1 -0.00166 -0.00938 0.00979
K2 -0.00263 -0.00350 -0.00143
K3 0.00042 -0.00325 -0.00247
K4 -0.00006 -0.00056 -0.00079
K5 0.00004 0.00053 0.00107
K6 -0.00004 0.00004 0.00156
K7 -0.00011 -0.00010 0.00102
K8 0.00033 0.00004 0.00112
K9 0.00006 0.00037 0.00047
Se1 -0.00838 -0.11961 -0.15504
Se2 0.00139 0.00416 -0.00221
Se3 -0.00176 -0.00096 0.00318
Se4 -0.00020 0.00419 0.00151
Se5 0.00023 0.00130 0.00178
Se6 0.00019 -0.00190 0.00149
Ag1 0.00209 0.00363 -0.00157
Ag2 0.00110 0.00076 0.00084
Ag3 -0.00107 0.00147 -0.00127

O3 moved by 0.00215 0.00018 0.01484
O1 -0.01271 -0.01749 0.03093
O2 0.03158 0.00312 0.01470
O3 -0.04459 -0.12386 -0.50643
O4 0.00119 -0.00091 -0.00614
O5 -0.00251 -0.00047 -0.00791
O6 -0.00374 -0.00247 -0.00721
O7 0.00172 0.00035 0.00658
O8 -0.00114 0.00037 0.00342
O9 0.00258 0.00024 0.00338
O10 -0.00005 0.00166 0.00611
O11 -0.00022 -0.00196 0.00062
O12 -0.00040 0.00131 -0.00026
O13 -0.00336 -0.00127 0.00534
O14 0.00507 -0.00210 0.00836
O15 -0.00023 0.00168 0.00919
O16 0.00006 0.00299 0.00800
O17 -0.00152 -0.00064 0.00509
O18 0.00152 0.00013 0.00434
K1 -0.00108 -0.00673 0.01098
K2 0.00297 -0.00149 0.00908
K3 -0.00083 0.00059 0.00346
K4 0.00034 0.00217 0.00180
K5 0.00004 0.00044 -0.00362
K6 0.00008 0.00015 -0.00408
K7 0.00015 -0.00016 -0.00411
K8 0.00033 0.00021 -0.00488
K9 0.00016 -0.00068 -0.00199
Se1 0.02861 0.14314 0.43355
Se2 0.00168 0.00560 0.00874
Se3 -0.00310 -0.00353 -0.00492
Se4 -0.00014 -0.00123 -0.00463
Se5 -0.00146 0.00289 -0.00997
Se6 0.00024 -0.00245 -0.00883
Ag1 0.00133 0.00325 0.00917
Ag2 -0.00151 -0.00554 -0.00043
Ag3 -0.00111 0.00267 -0.00743

O3 moved by -0.00215 -0.00018 -0.01484
O1 0.01000 0.01785 -0.02835
O2 -0.03194 -0.00221 -0.01266
O3 0.04204 0.11061 0.46764
O4 -0.00459 0.00322 0.00842
O5 -0.00294 0.00038 0.00838
O6 0.00372 0.00273 0.00951
O7 -0.00202 -0.00066 -0.00910
O8 0.00408 -0.00267 -0.00499
O9 0.00277 0.00044 -0.00403
O10 -0.00010 -0.00265 -0.00620
O11 0.00092 0.00127 -0.00152
O12 -0.00021 -0.00094 -0.00209
O13 0.00273 -0.00004 -0.00553
O14 -0.00451 -0.00017 -0.00728
O15 -0.00067 -0.00388 -0.00826
O16 0.00072 -0.00038 -0.00825
O17 0.00213 0.00194 -0.00467
O18 -0.00236 0.00215 -0.00533
K1 0.00114 0.00713 -0.01313
K2 -0.00268 0.00037 -0.00888
K3 0.00021 -0.00129 -0.00456
K4 -0.00051 -0.00309 -0.00164
K5 0.00003 0.00034 0.00394
K6 -0.00007 0.00027 0.00504
K7 -0.00029 -0.00001 0.00409
K8 0.00035 -0.00041 0.00504
K9 0.00025 0.00039 0.00178
Se1 -0.02278 -0.13167 -0.39585
Se2 0.00241 -0.00468 -0.01244
Se3 -0.00113 0.00225 0.00899
Se4 -0.00062 0.00459 0.00509
Se5 0.00145 0.00070 0.00915
Se6 0.00016 -0.00112 0.00929
Ag1 0.00107 -0.00444 -0.00721
Ag2 0.00216 0.00488 0.00067
Ag3 -0.00094 -0.00121 0.00495

O4 moved by 0.01500 -0.00003 0.00000
O1 0.00010 -0.00252 0.00103
O2 -0.00222 -0.00151 0.00130
O3 0.00240 -0.00248 0.00254
O4 -0.17930 0.14764 0.06466
O5 0.04862 -0.01612 -0.00723
O6 -0.01169 0.00822 -0.00694
O7 -0.00043 -0.00022 -0.00244
O8 0.00175 -0.00142 -0.00121
O9 0.00243 0.00021 -0.00097
O10 0.00040 -0.00022 -0.00276
O11 0.00322 0.00333 -0.00695
O12 0.00110 0.00051 -0.00121
O13 -0.00066 -0.00116 -0.00064
O14 0.00067 -0.00168 0.00001
O15 -0.00044 -0.00157 -0.00078
O16 0.00042 0.00127 -0.00138
O17 0.00057 0.00082 -0.00083
O18 -0.00070 0.00126 -0.00152
K1 -0.00043 0.00081 -0.00048
K2 0.00429 0.00627 -0.00292
K3 0.00044 -0.00172 0.00105
K4 0.00186 0.00070 0.00258
K5 0.00011 0.00042 0.00096
K6 -0.00002 0.00017 0.00138
K7 -0.00009 -0.00009 0.00051
K8 0.00032 -0.00007 0.00104
K9 0.00025 -0.00053 0.00103
Se1 0.00169 0.00070 -0.00259
Se2 0.12408 -0.14144 -0.03485
Se3 -0.00177 -0.00027 0.00299
Se4 -0.00285 -0.00146 0.00235
Se5 0.00000 0.00222 0.00129
Se6 0.00023 -0.00141 0.00206
Ag1 0.00613 0.00064 -0.00951
Ag2 0.00058 -0.00062 -0.00094
Ag3 -0.00108 0.00132 -0.00065

O4 moved by -0.01500 0.00003 0.00000
O1 -0.00242 0.00318 0.00037
O2 0.00112 0.00209 0.00015
O3 -0.00177 0.00305 -0.00278
O4 0.17374 -0.13723 -0.05984
O5 -0.05289 0.01507 0.00707
O6 0.01155 -0.00775 0.00924
O7 0.00012 -0.00009 -0.00010
O8 0.00121 -0.00089 -0.00040
O9 0.00293 0.00047 0.00031
O10 -0.00055 -0.00079 0.00267
O11 -0.00257 -0.00405 0.00618
O12 -0.00172 -0.00016 -0.00116
O13 0.00004 -0.00014 0.00043
O14 -0.00012 -0.00056 0.00110
O15 -0.00046 -0.00063 0.00171
O16 0.00036 0.00132 0.00111
O17 0.00004 0.00048 0.00124
O18 -0.00015 0.00103 0.00052
K1 0.00031 -0.00107 -0.00085
K2 -0.00396 -0.00720 0.00309
K3 -0.00123 0.00139 -0.00205
K4 -0.00210 -0.00163 -0.00248
K5 -0.00003 0.00035 -0.00062
K6 0.00003 0.00026 -0.00041
K7 -0.00005 -0.00008 -0.00051
K8 0.00035 -0.00013 -0.00088
K9 0.00017 0.00025 -0.00124
Se1 0.00141 -0.00279 0.00248
Se2 -0.11723 0.13500 0.02854
Se3 -0.00246 -0.00099 0.00111
Se4 0.00214 0.00490 -0.00190
Se5 0.00000 0.00134 -0.00207
Se6 0.00017 -0.00215 -0.00158
Ag1 -0.00511 -0.00205 0.01215
Ag2 0.00005 0.00006 0.00121
Ag3 -0.00092 0.00013 -0.00176

O4 moved by 0.00136 0.01494 -0.00001
O1 -0.00078 0.00313 0.00131
O2 -0.00040 0.00783 0.00285
O3 -0.00242 0.00601 -0.00156
O4 0.11713 -0.27291 -0.07299
O5 -0.01556 -0.03224 0.00395
O6 0.00165 0.00189 0.02681
O7 0.00015 0.00020 0.00021
O8 0.00124 -0.00010 0.00080
O9 0.00278 0.00050 0.00046
O10 -0.00027 -0.00029 0.00123
O11 -0.00084 -0.00201 0.00053
O12 -0.00102 -0.00097 -0.00143
O13 0.00009 0.00116 -0.00207
O14 0.00033 0.00043 -0.00046
O15 -0.00041 -0.00039 0.00121
O16 0.00051 0.00131 0.00154
O17 0.00003 0.00045 0.00137
O18 -0.00014 0.00105 0.00068
K1 -0.00023 -0.00275 -0.00118
K2 0.00261 0.00410 -0.00071
K3 0.00115 0.00238 0.00240
K4 -0.00055 0.00142 -0.00077
K5 0.00006 0.00055 -0.00073
K6 0.00001 0.00009 -0.00039
K7 -0.00003 0.00006 -0.00044
K8 0.00032 0.00007 -0.00094
K9 0.00042 0.00136 -0.00157
Se1 0.00336 -0.00675 0.00054
Se2 -0.12308 0.28339 0.04573
Se3 -0.00199 -0.00200 0.00062
Se4 0.00043 0.00204 -0.00105
Se5 -0.00054 -0.00089 -0.00038
Se6 0.00022 -0.00245 -0.00207
Ag1 0.01753 0.00467 -0.00289
Ag2 -0.00074 -0.00103 0.00153
Ag3 -0.00109 0.00065 -0.00215

O4 moved by -0.00136 -0.01494 0.00001
O1 -0.00153 -0.00253 0.00010
O2 -0.00070 -0.00720 -0.00134
O3 0.00310 -0.00542 0.00139
O4 -0.13352 0.28887 0.08239
O5 0.01025 0.03280 -0.00343
O6 -0.00164 -0.00167 -0.02501
O7 -0.00046 -0.00051 -0.00278
O8 0.00172 -0.00221 -0.00241
O9 0.00257 0.00017 -0.00113
O10 0.00012 -0.00071 -0.00138
O11 0.00156 0.00135 -0.00149
O12 0.00042 0.00133 -0.00094
O13 -0.00072 -0.00248 0.00184
O14 0.00025 -0.00270 0.00154
O15 -0.00048 -0.00184 -0.00032
O16 0.00027 0.00128 -0.00181
O17 0.00059 0.00086 -0.00098
O18 -0.00071 0.00123 -0.00170
K1 0.00010 0.00245 -0.00017
K2 -0.00186 -0.00439 0.00059
K3 -0.00184 -0.00271 -0.00329
K4 0.00038 -0.00232 0.00096
K5 0.00002 0.00023 0.00108
K6 -0.00001 0.00033 0.00138
K7 -0.00011 -0.00023 0.00045
K8 0.00035 -0.00027 0.00113
K9 -0.00001 -0.00165 0.00139
Se1 -0.00028 0.00467 -0.00076
Se2 0.13966 -0.29786 -0.05576
Se3 -0.00224 0.00074 0.00350
Se4 -0.00120 0.00132 0.00155
Se5 0.00054 0.00448 -0.00035
Se6 0.00018 -0.00112 0.00257
Ag1 -0.01524 -0.00557 0.00476
Ag2 0.00139 0.00042 -0.00129
Ag3 -0.00091 0.00082 -0.00026

O4 moved by 0.00215 0.00018 0.01484
O1 -0.00022 0.00297 -0.00123
O2 -0.00232 0.00218 -0.00099
O3 0.00048 -0.00163 -0.00703
O4 0.03628 -0.06509 -0.08912
O5 -0.01492 0.00651 -0.00863
O6 -0.01872 0.03924 0.00552
O7 0.00060 0.00023 0.00235
O8 0.00112 0.00046 0.00193
O9 0.00279 0.00046 0.00139
O10 -0.00019 -0.00031 0.00381
O11 -0.00193 -0.00353 0.00481
O12 0.00025 -0.00108 -0.00023
O13 -0.00104 -0.00158 0.00172
O14 0.00076 -0.00143 0.00181
O15 -0.00061 0.00060 0.00393
O16 0.00036 0.00298 0.00321
O17 -0.00041 0.00010 0.00258
O18 0.00035 0.00072 0.00188
K1 -0.00097 -0.00123 -0.00002
K2 -0.00068 -0.00257 0.00591
K3 0.00175 0.00000 0.00514
K4 0.00216 0.00192 0.00918
K5 0.00006 0.00048 -0.00194
K6 0.00004 0.00022 -0.00171
K7 -0.00001 0.00003 -0.00190
K8 0.00031 -0.00002 -0.00229
K9 0.00059 0.00004 -0.00260
Se1 0.00266 -0.00185 0.00683
Se2 -0.00430 0.02174 0.06609
Se3 -0.00203 -0.00237 -0.00127
Se4 0.00034 0.00428 -0.00319
Se5 0.00059 -0.00017 -0.00412
Se6 0.00021 -0.00212 -0.00382
Ag1 -0.00241 -0.00062 0.00393
Ag2 0.00028 0.00039 0.00020
Ag3 -0.00123 0.00005 -0.00212

O4 moved by -0.00215 -0.00018 -0.01484
O1 -0.00207 -0.00231 0.00256
O2 0.00116 -0.00154 0.00241
O3 0.00016 0.00218 0.00674
O4 -0.03936 0.06687 0.09053
O5 0.00923 -0.00670 0.00932
O6 0.01901 -0.03997 -0.00377
O7 -0.00090 -0.00054 -0.00487
O8 0.00184 -0.00275 -0.00349
O9 0.00256 0.00022 -0.00205
O10 0.00005 -0.00070 -0.00391
O11 0.00259 0.00281 -0.00565
O12 -0.00083 0.00141 -0.00213
O13 0.00041 0.00028 -0.00193
O14 -0.00018 -0.00082 -0.00070
O15 -0.00029 -0.00281 -0.00301
O16 0.00042 -0.00038 -0.00345
O17 0.00102 0.00120 -0.00216
O18 -0.00120 0.00156 -0.00287
K1 0.00087 0.00094 -0.00136
K2 0.00100 0.00147 -0.00566
K3 -0.00272 -0.00023 -0.00637
K4 -0.00212 -0.00258 -0.00829
K5 0.00002 0.00030 0.00227
K6 -0.00004 0.00020 0.00268
K7 -0.00013 -0.00020 0.00189
K8 0.00037 -0.00018 0.00245
K9 -0.00018 -0.00031 0.00241
Se1 0.00048 -0.00028 -0.00686
Se2 0.00803 -0.01971 -0.06896
Se3 -0.00219 0.00109 0.00535
Se4 -0.00109 -0.00084 0.00364
Se5 -0.00060 0.00376 0.00333
Se6 0.00019 -0.00145 0.00427
Ag1 0.00491 -0.00046 -0.00220
Ag2 0.00035 -0.00093 0.00010
Ag3 -0.00078 0.00140 -0.00027

O5 moved by 0.01500 -0.00003 0.00000
O1 0.00018 0.00227 0.00335
O2 0.00507 0.00015 0.00018
O3 0.00162 0.00069 -0.00008
O4 0.04835 -0.01634 -0.01787
O5 -0.31598 -0.11760 0.04153
O6 0.02464 0.01287 0.02103
O7 -0.00008 -0.00006 -0.00106
O8 0.00123 -0.00102 -0.00065
O9 0.00288 0.00050 -0.00005
O10 -0.00013 -0.00015 -0.00016
O11 0.00205 0.00237 -0.00402
O12 -0.00159 -0.00048 -0.00092
O13 0.00164 0.00045 -0.00041
O14 -0.00125 0.00003 0.00015
O15 -0.00056 -0.00064 0.00077
O16 0.00090 0.00062 -0.00127
O17 0.00065 0.00075 0.00025
O18 -0.00074 0.00126 -0.00032
K1 -0.00062 -0.00039 0.00006
K2 0.00266 -0.00297 0.00028
K3 0.00724 0.00810 -0.00775
K4 0.00142 -0.00045 0.00122
K5 0.00002 0.00043 -0.00001
K6 0.00001 0.00022 0.00019
K7 -0.00009 -0.00011 0.00012
K8 0.00034 -0.00009 -0.00027
K9 0.00094 0.00078 -0.00151
Se1 -0.00472 0.00099 0.00017
Se2 0.22887 0.11359 -0.05660
Se3 -0.00231 -0.00111 0.00185
Se4 -0.00025 0.00167 -0.00189
Se5 0.00057 0.00012 -0.00124
Se6 0.00024 -0.00181 0.00049
Ag1 -0.00243 -0.00481 0.02550
Ag2 0.00026 -0.00081 0.00110
Ag3 -0.00105 0.00095 -0.00214

O5 moved by -0.01500 0.00003 0.00000
O1 -0.00251 -0.00166 -0.00196
O2 -0.00622 0.00042 0.00127
O3 -0.00099 -0.00011 -0.00014
O4 -0.05314 0.01871 0.02085
O5 0.33343 0.12876 -0.04730
O6 -0.02551 -0.01330 -0.01920
O7 -0.00023 -0.00025 -0.00150
O8 0.00173 -0.00128 -0.00095
O9 0.00248 0.00018 -0.00061
O10 -0.00001 -0.00086 0.00002
O11 -0.00142 -0.00302 0.00311
O12 0.00100 0.00083 -0.00145
O13 -0.00224 -0.00175 0.00019
O14 0.00181 -0.00231 0.00097
O15 -0.00034 -0.00158 0.00013
O16 -0.00014 0.00197 0.00099
O17 -0.00003 0.00056 0.00015
O18 -0.00011 0.00102 -0.00070
K1 0.00057 0.00005 -0.00146
K2 -0.00238 0.00196 -0.00008
K3 -0.00745 -0.00805 0.00647
K4 -0.00163 -0.00048 -0.00110
K5 0.00005 0.00035 0.00035
K6 -0.00001 0.00019 0.00080
K7 -0.00005 -0.00006 -0.00012
K8 0.00034 -0.00011 0.00045
K9 -0.00057 -0.00107 0.00130
Se1 0.00786 -0.00306 -0.00031
Se2 -0.24641 -0.12406 0.05849
Se3 -0.00191 -0.00015 0.00226
Se4 -0.00050 0.00175 0.00237
Se5 -0.00060 0.00349 0.00048
Se6 0.00016 -0.00175 0.00000
Ag1 0.00553 0.00387 -0.02265
Ag2 0.00038 0.00026 -0.00087
Ag3 -0.00096 0.00051 -0.00026

O5 moved by 0.00136 0.01494 -0.00001
O1 0.00062 0.00619 0.00269
O2 0.00351 0.00218 0.00086
O3 0.00183 0.00531 -0.00076
O4 -0.01261 -0.03142 0.00865
O5 -0.15187 -0.11381 0.02292
O6 0.01268 -0.00295 0.01738
O7 -0.00018 -0.00002 -0.00142
O8 0.00132 -0.00096 -0.00065
O9 0.00285 0.00050 -0.00026
O10 -0.00030 -0.00041 -0.00015
O11 0.00080 -0.00088 -0.00233
O12 -0.00197 -0.00056 -0.00157
O13 0.00004 0.00173 -0.00123
O14 0.00002 0.00177 -0.00091
O15 -0.00052 -0.00100 0.00015
O16 0.00060 0.00005 -0.00015
O17 0.00034 0.00064 0.00026
O18 -0.00047 0.00118 -0.00039
K1 -0.00166 0.00233 0.00076
K2 0.00290 -0.00762 -0.00007
K3 0.00598 0.00610 -0.00490
K4 0.00091 -0.00067 -0.00107
K5 0.00002 0.00046 0.00015
K6 0.00000 0.00016 0.00047
K7 -0.00011 -0.00012 0.00033
K8 0.00034 -0.00005 0.00003
K9 0.00083 0.00129 0.00028
Se1 -0.00310 -0.00253 0.00188
Se2 0.13990 0.13516 -0.04897
Se3 -0.00219 -0.00117 0.00214
Se4 0.00062 0.00197 -0.00098
Se5 0.00060 0.00045 -0.00003
Se6 0.00025 -0.00201 -0.00022
Ag1 -0.00102 -0.00135 0.00749
Ag2 0.00003 -0.00082 0.00157
Ag3 -0.00104 0.00086 -0.00195

O5 moved by -0.00136 -0.01494 0.00001
O1 -0.00293 -0.00561 -0.00130
O2 -0.00466 -0.00162 0.00061
O3 -0.00115 -0.00475 0.00059
O4 0.00939 0.03397 -0.00643
O5 0.15247 0.11445 -0.02302
O6 -0.01295 0.00326 -0.01522
O7 -0.00013 -0.00030 -0.00114
O8 0.00163 -0.00134 -0.00095
O9 0.00250 0.00017 -0.00040
O10 0.00016 -0.00059 0.00002
O11 -0.00013 0.00016 0.00143
O12 0.00138 0.00092 -0.00079
O13 -0.00067 -0.00303 0.00100
O14 0.00055 -0.00400 0.00199
O15 -0.00038 -0.00122 0.00075
O16 0.00018 0.00254 -0.00011
O17 0.00027 0.00066 0.00014
O18 -0.00038 0.00111 -0.00062
K1 0.00165 -0.00277 -0.00226
K2 -0.00260 0.00666 0.00028
K3 -0.00629 -0.00629 0.00377
K4 -0.00108 -0.00025 0.00118
K5 0.00006 0.00032 0.00019
K6 0.00000 0.00026 0.00051
K7 -0.00003 -0.00004 -0.00032
K8 0.00033 -0.00015 0.00015
K9 -0.00042 -0.00156 -0.00049
Se1 0.00622 0.00045 -0.00207
Se2 -0.14216 -0.13536 0.04677
Se3 -0.00203 -0.00009 0.00196
Se4 -0.00138 0.00142 0.00147
Se5 -0.00060 0.00313 -0.00072
Se6 0.00014 -0.00156 0.00070
Ag1 0.00336 0.00018 -0.00585
Ag2 0.00061 0.00026 -0.00135
Ag3 -0.00097 0.00060 -0.00046

O5 moved by 0.00215 0.00018 0.01484
O1 0.00037 0.00388 0.00152
O2 -0.00058 -0.00093 -0.00046
O3 0.00076 -0.00108 -0.00827
O4 -0.00160 0.00249 -0.00958
O5 -0.00887 -0.00084 -0.11506
O6 0.03131 0.02306 -0.01884
O7 0.00072 0.00010 0.00249
O8 0.00081 -0.00029 0.00102
O9 0.00298 0.00041 0.00161
O10 -0.00008 0.00031 0.00361
O11 0.00306 0.00010 0.00159
O12 -0.00005 -0.00037 0.00090
O13 -0.00123 -0.00101 0.00095
O14 0.00110 -0.00209 0.00173
O15 -0.00048 -0.00023 0.00349
O16 -0.00051 0.00330 0.00509
O17 -0.00079 0.00005 0.00328
O18 0.00069 0.00064 0.00231
K1 -0.00008 -0.00086 0.00318
K2 -0.00015 0.00127 0.00571
K3 -0.00525 -0.00301 0.00673
K4 0.00073 -0.00125 -0.00135
K5 0.00001 0.00036 -0.00208
K6 0.00004 0.00010 -0.00180
K7 0.00004 0.00017 -0.00188
K8 0.00036 0.00010 -0.00241
K9 -0.00120 0.00004 -0.00404
Se1 0.00008 -0.00009 0.00798
Se2 -0.04201 -0.02757 0.07576
Se3 -0.00269 -0.00174 -0.00126
Se4 -0.00016 0.00354 -0.00534
Se5 -0.00022 0.00125 -0.00377
Se6 0.00005 -0.00288 -0.00544
Ag1 0.02342 0.00239 0.05666
Ag2 0.00052 0.00020 -0.00088
Ag3 -0.00112 0.00045 -0.00313

O5 moved by -0.00215 -0.00018 -0.01484
O1 -0.00266 -0.00325 -0.00014
O2 -0.00051 0.00150 0.00190
O3 -0.00009 0.00162 0.00805
O4 -0.00165 -0.00032 0.01176
O5 -0.00057 -0.00045 0.11347
O6 -0.03198 -0.02314 0.02093
O7 -0.00104 -0.00042 -0.00505
O8 0.00215 -0.00202 -0.00263
O9 0.00237 0.00027 -0.00228
O10 -0.00008 -0.00132 -0.00375
O11 -0.00227 -0.00077 -0.00238
O12 -0.00057 0.00071 -0.00326
O13 0.00060 -0.00029 -0.00116
O14 -0.00053 -0.00015 -0.00064
O15 -0.00042 -0.00198 -0.00258
O16 0.00131 -0.00073 -0.00539
O17 0.00141 0.00126 -0.00289
O18 -0.00155 0.00164 -0.00333
K1 0.00002 0.00048 -0.00462
K2 0.00049 -0.00235 -0.00553
K3 0.00470 0.00272 -0.00761
K4 -0.00089 0.00031 0.00148
K5 0.00006 0.00042 0.00243
K6 -0.00004 0.00032 0.00279
K7 -0.00018 -0.00034 0.00188
K8 0.00031 -0.00029 0.00260
K9 0.00164 -0.00032 0.00389
Se1 0.00300 -0.00198 -0.00805
Se2 0.04792 0.02946 -0.08043
Se3 -0.00154 0.00048 0.00538
Se4 -0.00056 -0.00010 0.00580
Se5 0.00022 0.00232 0.00300
Se6 0.00036 -0.00067 0.00595
Ag1 -0.01872 -0.00289 -0.05146
Ag2 0.00012 -0.00077 0.00116
Ag3 -0.00089 0.00101 0.00074

O6 moved by 0.01500 -0.00003 0.00000
O1 -0.00084 0.00156 0.00074
O2 -0.00131 -0.00038 -0.00015
O3 0.00159 0.00064 -0.00403
O4 -0.01327 0.00380 -0.01644
O5 0.02264 0.01082 0.02894
O6 -0.10941 -0.03720 -0.13523
O7 0.00026 -0.00007 0.00049
O8 0.00120 -0.00082 -0.00001
O9 0.00276 0.00031 0.00054
O10 0.00000 -0.00019 0.00180
O11 0.00039 -0.00068 0.00059
O12 0.00024 0.00015 -0.00019
O13 -0.00137 0.00022 0.00119
O14 0.00082 -0.00059 -0.00032
O15 -0.00066 0.00002 0.00201
O16 0.00225 0.00173 0.00332
O17 -0.00039 0.00017 0.00141
O18 0.00044 0.00089 0.00111
K1 0.00223 0.00275 0.00219
K2 0.00215 -0.00219 0.00204
K3 -0.00278 0.00142 0.00156
K4 0.00008 -0.00083 -0.00058
K5 0.00005 0.00035 -0.00084
K6 0.00002 0.00018 -0.00057
K7 -0.00012 -0.00001 -0.00082
K8 0.00033 -0.00003 -0.00099
K9 0.00228 0.00079 -0.00163
Se1 0.00110 -0.00087 0.00384
Se2 0.09197 0.01964 0.11896
Se3 -0.00236 -0.00097 0.00052
Se4 -0.00059 0.00239 -0.00195
Se5 0.00239 0.00030 -0.00184
Se6 0.00030 -0.00239 -0.00315
Ag1 -0.00184 -0.00142 -0.00067
Ag2 0.00048 -0.00011 0.00013
Ag3 -0.00105 0.00058 -0.00196

O6 moved by -0.01500 0.00003 0.00000
O1 -0.00146 -0.00096 0.00064
O2 0.00021 0.00095 0.00161
O3 -0.00095 -0.00011 0.00389
O4 0.00998 -0.00157 0.01855
O5 -0.02750 -0.01042 -0.02741
O6 0.11030 0.03655 0.13450
O7 -0.00057 -0.00024 -0.00308
O8 0.00176 -0.00149 -0.00160
O9 0.00260 0.00037 -0.00122
O10 -0.00015 -0.00082 -0.00195
O11 0.00031 -0.00001 -0.00147
O12 -0.00087 0.00020 -0.00219
O13 0.00076 -0.00157 -0.00141
O14 -0.00027 -0.00169 0.00142
O15 -0.00024 -0.00225 -0.00113
O16 -0.00148 0.00086 -0.00365
O17 0.00102 0.00114 -0.00104
O18 -0.00130 0.00140 -0.00214
K1 -0.00297 -0.00327 -0.00371
K2 -0.00182 0.00114 -0.00186
K3 0.00203 -0.00175 -0.00244
K4 -0.00025 -0.00011 0.00071
K5 0.00003 0.00042 0.00120
K6 -0.00001 0.00024 0.00157
K7 -0.00002 -0.00016 0.00084
K8 0.00034 -0.00017 0.00119
K9 -0.00190 -0.00109 0.00144
Se1 0.00200 -0.00121 -0.00402
Se2 -0.08867 -0.01799 -0.12025
Se3 -0.00187 -0.00028 0.00362
Se4 -0.00015 0.00102 0.00244
Se5 -0.00240 0.00331 0.00110
Se6 0.00010 -0.00116 0.00370
Ag1 0.00419 0.00026 0.00247
Ag2 0.00017 -0.00046 0.00015
Ag3 -0.00096 0.00088 -0.00043

O6 moved by 0.00136 0.01494 -0.00001
O1 -0.00059 0.00214 0.00018
O2 0.00015 0.00151 -0.00016
O3 0.00080 0.00144 -0.00311
O4 0.00515 0.00248 0.03867
O5 0.01264 -0.00347 0.02440
O6 -0.04656 -0.07140 -0.09860
O7 -0.00004 -0.00011 -0.00074
O8 0.00139 -0.00077 -0.00034
O9 0.00278 0.00047 -0.00002
O10 -0.00029 -0.00056 0.00062
O11 0.00006 -0.00114 0.00095
O12 -0.00111 -0.00044 -0.00129
O13 0.00037 0.00378 0.00108
O14 -0.00003 0.00216 0.00219
O15 -0.00044 0.00125 0.00241
O16 0.00037 -0.00023 -0.00086
O17 0.00014 0.00039 0.00006
O18 -0.00019 0.00078 -0.00072
K1 0.00437 0.00404 -0.00032
K2 -0.00008 -0.00824 0.00253
K3 0.00072 -0.00267 0.00148
K4 -0.00037 -0.00065 -0.00083
K5 0.00001 0.00041 -0.00008
K6 0.00003 0.00048 -0.00003
K7 0.00004 -0.00060 -0.00029
K8 0.00031 -0.00033 -0.00025
K9 0.00045 0.00182 -0.00060
Se1 0.00032 -0.00148 0.00384
Se2 0.02120 0.06997 0.03556
Se3 -0.00211 -0.00115 0.00159
Se4 0.00058 0.00275 -0.00091
Se5 -0.00055 -0.00051 -0.00443
Se6 0.00002 -0.00082 0.00028
Ag1 0.00124 -0.00175 -0.00202
Ag2 0.00024 -0.00007 0.00124
Ag3 -0.00105 0.00050 -0.00147

O6 moved by -0.00136 -0.01494 0.00001
O1 -0.00171 -0.00154 0.00119
O2 -0.00126 -0.00091 0.00163
O3 -0.00015 -0.00090 0.00297
O4 -0.00867 -0.00013 -0.03555
O5 -0.01791 0.00318 -0.02358
O6 0.04681 0.07279 0.10053
O7 -0.00028 -0.00020 -0.00185
O8 0.00157 -0.00154 -0.00127
O9 0.00258 0.00021 -0.00066
O10 0.00014 -0.00045 -0.00078
O11 0.00063 0.00044 -0.00183
O12 0.00049 0.00079 -0.00109
O13 -0.00102 -0.00511 -0.00133
O14 0.00063 -0.00444 -0.00111
O15 -0.00045 -0.00350 -0.00155
O16 0.00040 0.00282 0.00059
O17 0.00047 0.00092 0.00032
O18 -0.00066 0.00151 -0.00031
K1 -0.00461 -0.00435 -0.00109
K2 0.00040 0.00712 -0.00237
K3 -0.00144 0.00239 -0.00238
K4 0.00019 -0.00028 0.00095
K5 0.00006 0.00036 0.00044
K6 -0.00003 -0.00006 0.00104
K7 -0.00018 0.00044 0.00030
K8 0.00036 0.00014 0.00045
K9 -0.00003 -0.00209 0.00034
Se1 0.00279 -0.00062 -0.00404
Se2 -0.01730 -0.07000 -0.03987
Se3 -0.00211 -0.00011 0.00255
Se4 -0.00131 0.00067 0.00142
Se5 0.00054 0.00411 0.00372
Se6 0.00038 -0.00275 0.00023
Ag1 0.00119 0.00061 0.00388
Ag2 0.00040 -0.00050 -0.00096
Ag3 -0.00096 0.00096 -0.00092

O6 moved by 0.00215 0.00018 0.01484
O1 -0.00115 0.00113 0.00131
O2 -0.00339 -0.00084 -0.00046
O3 0.00060 -0.00036 -0.00915
O4 -0.01137 0.02832 0.00467
O5 0.02115 0.01589 -0.01864
O6 -0.15730 -0.09827 -0.43509
O7 0.00168 0.00026 0.00651
O8 0.00028 0.00049 0.00308
O9 0.00291 0.00018 0.00354
O10 0.00033 0.00096 0.00800
O11 -0.00091 -0.00238 0.00421
O12 0.00268 0.00020 0.00289
O13 0.00111 0.00256 -0.00239
O14 -0.00130 0.00309 -0.00196
O15 -0.00082 0.00250 0.00600
O16 0.00214 0.00280 0.00663
O17 -0.00072 -0.00026 0.00562
O18 0.00074 0.00077 0.00539
K1 0.00235 -0.00071 0.00778
K2 0.00015 -0.00407 0.01012
K3 -0.00341 0.00169 0.00987
K4 -0.00056 -0.00142 -0.00391
K5 0.00009 0.00027 -0.00430
K6 0.00008 0.00001 -0.00437
K7 -0.00001 0.00052 -0.00293
K8 0.00031 0.00031 -0.00521
K9 0.00079 0.00029 0.00148
Se1 0.00366 0.00122 0.00610
Se2 0.14098 0.05511 0.42993
Se3 -0.00294 -0.00240 -0.00487
Se4 -0.00171 0.00358 -0.00788
Se5 0.00118 -0.00669 -0.00206
Se6 0.00039 -0.00399 -0.00957
Ag1 0.00303 -0.00110 -0.00322
Ag2 0.00013 0.00005 -0.00257
Ag3 -0.00119 0.00025 -0.00456

O6 moved by -0.00215 -0.00018 -0.01484
O1 -0.00115 -0.00050 0.00002
O2 0.00222 0.00139 0.00184
O3 0.00006 0.00091 0.00877
O4 0.00767 -0.02542 -0.00222
O5 -0.02623 -0.01578 0.01864
O6 0.14280 0.08862 0.40355
O7 -0.00198 -0.00057 -0.00904
O8 0.00267 -0.00280 -0.00467
O9 0.00245 0.00050 -0.00420
O10 -0.00047 -0.00196 -0.00809
O11 0.00160 0.00168 -0.00508
O12 -0.00325 0.00015 -0.00522
O13 -0.00176 -0.00388 0.00224
O14 0.00190 -0.00533 0.00314
O15 -0.00008 -0.00473 -0.00507
O16 -0.00139 -0.00020 -0.00688
O17 0.00132 0.00155 -0.00521
O18 -0.00158 0.00150 -0.00640
K1 -0.00253 0.00037 -0.00921
K2 0.00018 0.00288 -0.00984
K3 0.00269 -0.00202 -0.01074
K4 0.00037 0.00045 0.00400
K5 -0.00001 0.00050 0.00463
K6 -0.00007 0.00041 0.00534
K7 -0.00013 -0.00069 0.00291
K8 0.00037 -0.00051 0.00538
K9 -0.00027 -0.00033 -0.00211
Se1 -0.00056 -0.00326 -0.00604
Se2 -0.12250 -0.04530 -0.39890
Se3 -0.00129 0.00114 0.00895
Se4 0.00094 -0.00016 0.00833
Se5 -0.00122 0.01035 0.00116
Se6 0.00001 0.00043 0.01004
Ag1 -0.00057 -0.00002 0.00505
Ag2 0.00054 -0.00056 0.00276
Ag3 -0.00082 0.00120 0.00216

O7 moved by 0.01500 -0.00003 0.00000
O1 -0.00111 -0.00003 0.00172
O2 -0.00001 0.00026 0.00173
O3 0.00041 0.00058 0.00178
O4 -0.00198 0.00148 0.00195
O5 -0.00266 -0.00008 0.00112
O6 0.00041 0.00022 0.00293
O7 -0.11060 -0.03660 -0.13480
O8 -0.01022 0.00157 -0.01823
O9 0.02745 0.01075 0.02729
O10 0.00120 -0.00012 -0.00406
O11 0.00066 0.00091 -0.00040
O12 -0.00108 -0.00049 -0.00206
O13 -0.00103 -0.00114 0.00113
O14 0.00117 -0.00139 0.00219
O15 0.00143 -0.00067 0.00398
O16 0.00018 0.00244 0.00146
O17 -0.00077 0.00157 0.00151
O18 0.00014 0.00171 -0.00137
K1 -0.00004 -0.00016 -0.00176
K2 0.00017 -0.00057 -0.00093
K3 -0.00034 -0.00012 -0.00152
K4 0.00007 -0.00083 -0.00060
K5 0.00202 -0.00129 0.00214
K6 0.00295 0.00336 0.00353
K7 0.00203 0.00086 -0.00153
K8 -0.00202 0.00145 0.00210
K9 0.00016 -0.00007 -0.00093
Se1 0.00133 -0.00034 -0.00226
Se2 0.00182 0.00011 -0.00340
Se3 0.08872 0.01779 0.12065
Se4 -0.00082 0.00188 0.00421
Se5 0.00010 0.00117 -0.00385
Se6 0.00259 -0.00330 -0.00124
Ag1 0.00116 -0.00072 0.00015
Ag2 0.00048 -0.00010 0.00012
Ag3 -0.00398 -0.00011 -0.00275

O7 moved by -0.01500 0.00003 0.00000
O1 -0.00120 0.00064 -0.00034
O2 -0.00111 0.00031 -0.00027
O3 0.00026 -0.00004 -0.00197
O4 -0.00143 0.00081 0.00036
O5 -0.00282 -0.00001 -0.00063
O6 -0.00042 0.00005 -0.00065
O7 0.10939 0.03721 0.13524
O8 0.01307 -0.00382 0.01680
O9 -0.02272 -0.01056 -0.02901
O10 -0.00134 -0.00088 0.00386
O11 0.00003 -0.00160 -0.00049
O12 0.00043 0.00083 -0.00032
O13 0.00039 -0.00018 -0.00132
O14 -0.00058 -0.00087 -0.00106
O15 -0.00231 -0.00154 -0.00300
O16 0.00060 0.00017 -0.00168
O17 0.00137 -0.00023 -0.00109
O18 -0.00096 0.00060 0.00036
K1 -0.00007 -0.00011 0.00038
K2 0.00016 -0.00050 0.00112
K3 -0.00033 -0.00026 0.00066
K4 -0.00026 -0.00011 0.00069
K5 -0.00195 0.00205 -0.00176
K6 -0.00232 -0.00269 -0.00238
K7 -0.00215 -0.00102 0.00154
K8 0.00277 -0.00171 -0.00190
K9 0.00025 -0.00022 0.00073
Se1 0.00177 -0.00172 0.00213
Se2 0.00231 0.00080 -0.00030
Se3 -0.09212 -0.01979 -0.11893
Se4 0.00009 0.00154 -0.00366
Se5 -0.00010 0.00241 0.00301
Se6 -0.00218 -0.00029 0.00170
Ag1 0.00125 -0.00043 0.00169
Ag2 0.00016 -0.00045 0.00015
Ag3 0.00204 0.00158 0.00039

O7 moved by 0.00136 0.01494 -0.00001
O1 -0.00144 -0.00049 0.00208
O2 -0.00136 -0.00033 0.00063
O3 0.00012 0.00022 0.00061
O4 -0.00179 0.00153 0.00162
O5 -0.00264 0.00009 0.00057
O6 0.00012 0.00018 0.00170
O7 -0.04702 -0.07279 -0.10064
O8 0.00846 0.00009 0.03587
O9 0.01787 -0.00287 0.02351
O10 0.00041 0.00067 -0.00314
O11 0.00090 0.00149 -0.00095
O12 0.00039 0.00137 -0.00209
O13 -0.00048 -0.00092 -0.00023
O14 0.00052 -0.00150 0.00036
O15 -0.00046 -0.00263 -0.00027
O16 0.00039 0.00369 0.00187
O17 0.00101 0.00511 0.00143
O18 -0.00077 0.00445 0.00116
K1 -0.00002 0.00013 -0.00122
K2 0.00014 -0.00051 -0.00017
K3 -0.00036 -0.00043 -0.00079
K4 -0.00037 -0.00066 -0.00085
K5 -0.00020 -0.00728 0.00264
K6 0.00457 0.00443 0.00091
K7 0.00016 0.00186 -0.00043
K8 0.00143 -0.00267 0.00204
K9 0.00032 -0.00066 -0.00040
Se1 0.00249 0.00002 -0.00124
Se2 0.00206 -0.00006 -0.00233
Se3 0.01723 0.06982 0.04004
Se4 -0.00160 0.00130 0.00421
Se5 -0.00018 0.00276 -0.00038
Se6 -0.00034 -0.00410 -0.00386
Ag1 0.00116 -0.00080 0.00064
Ag2 0.00025 -0.00007 0.00123
Ag3 -0.00099 -0.00047 -0.00415

O7 moved by -0.00136 -0.01494 0.00001
O1 -0.00086 0.00110 -0.00070
O2 0.00024 0.00091 0.00083
O3 0.00054 0.00033 -0.00079
O4 -0.00162 0.00076 0.00069
O5 -0.00284 -0.00017 -0.00008
O6 -0.00012 0.00009 0.00059
O7 0.04644 0.07135 0.09841
O8 -0.00539 -0.00246 -0.03830
O9 -0.01273 0.00376 -0.02453
O10 -0.00055 -0.00168 0.00293
O11 -0.00021 -0.00218 0.00007
O12 -0.00102 -0.00105 -0.00031
O13 -0.00015 -0.00039 0.00003
O14 0.00005 -0.00077 0.00077
O15 -0.00043 0.00042 0.00119
O16 0.00039 -0.00106 -0.00208
O17 -0.00038 -0.00379 -0.00098
O18 -0.00010 -0.00215 -0.00213
K1 -0.00009 -0.00040 -0.00016
K2 0.00019 -0.00056 0.00036
K3 -0.00031 0.00004 -0.00008
K4 0.00019 -0.00029 0.00093
K5 0.00027 0.00810 -0.00225
K6 -0.00444 -0.00397 0.00013
K7 -0.00031 -0.00204 0.00051
K8 -0.00071 0.00236 -0.00182
K9 0.00009 0.00038 0.00019
Se1 0.00061 -0.00208 0.00110
Se2 0.00206 0.00097 -0.00138
Se3 -0.02122 -0.07014 -0.03529
Se4 0.00086 0.00215 -0.00366
Se5 0.00017 0.00083 -0.00043
Se6 0.00074 0.00052 0.00428
Ag1 0.00125 -0.00034 0.00119
Ag2 0.00040 -0.00049 -0.00096
Ag3 -0.00104 0.00192 0.00174

O7 moved by 0.00215 0.00018 0.01484
O1 -0.00239 -0.00173 0.00533
O2 0.00237 0.00032 0.00475
O3 0.00072 0.00172 0.00792
O4 -0.00289 0.00278 0.00502
O5 -0.00251 -0.00020 0.00410
O6 0.00182 0.00055 0.00889
O7 -0.14313 -0.08859 -0.40378
O8 -0.00790 0.02540 0.00261
O9 0.02614 0.01611 -0.01874
O10 0.00019 -0.00114 -0.00894
O11 0.00035 0.00046 0.00022
O12 -0.00308 -0.00092 -0.00229
O13 -0.00133 -0.00156 0.00531
O14 0.00145 -0.00149 0.00644
O15 0.00133 0.00039 0.00721
O16 0.00002 0.00492 0.00540
O17 0.00174 0.00387 -0.00214
O18 -0.00204 0.00534 -0.00310
K1 0.00002 -0.00034 -0.00553
K2 0.00021 -0.00065 -0.00435
K3 -0.00037 0.00022 -0.00572
K4 -0.00055 -0.00139 -0.00389
K5 0.00002 -0.00302 0.01010
K6 0.00249 -0.00029 0.00901
K7 0.00040 0.00011 0.00201
K8 -0.00269 0.00173 0.01040
K9 0.00026 0.00047 -0.00300
Se1 0.00024 0.00084 -0.00814
Se2 0.00124 -0.00131 -0.00873
Se3 0.12261 0.04505 0.39917
Se4 0.00173 0.00395 0.00621
Se5 0.00019 -0.00042 -0.01018
Se6 0.00142 -0.01033 -0.00130
Ag1 0.00102 -0.00104 -0.00243
Ag2 0.00010 -0.00001 -0.00248
Ag3 0.00078 0.00017 -0.00533

O7 moved by -0.00215 -0.00018 -0.01484
O1 0.00010 0.00235 -0.00396
O2 -0.00354 0.00025 -0.00334
O3 -0.00007 -0.00119 -0.00817
O4 -0.00051 -0.00050 -0.00273
O5 -0.00297 0.00012 -0.00364
O6 -0.00184 -0.00028 -0.00666
O7 0.15731 0.09820 0.43503
O8 0.01115 -0.02832 -0.00437
O9 -0.02118 -0.01562 0.01855
O10 -0.00034 0.00012 0.00897
O11 0.00034 -0.00116 -0.00106
O12 0.00250 0.00128 -0.00002
O13 0.00071 0.00025 -0.00553
O14 -0.00088 -0.00076 -0.00534
O15 -0.00220 -0.00261 -0.00630
O16 0.00076 -0.00231 -0.00567
O17 -0.00111 -0.00256 0.00249
O18 0.00116 -0.00307 0.00201
K1 -0.00013 0.00006 0.00418
K2 0.00011 -0.00042 0.00457
K3 -0.00030 -0.00061 0.00488
K4 0.00038 0.00048 0.00403
K5 0.00005 0.00392 -0.00984
K6 -0.00241 0.00078 -0.00797
K7 -0.00066 -0.00052 -0.00157
K8 0.00341 -0.00199 -0.01020
K9 0.00015 -0.00075 0.00283
Se1 0.00290 -0.00291 0.00805
Se2 0.00289 0.00222 0.00509
Se3 -0.14121 -0.05519 -0.42977
Se4 -0.00247 -0.00055 -0.00592
Se5 -0.00019 0.00400 0.00942
Se6 -0.00099 0.00669 0.00191
Ag1 0.00140 -0.00010 0.00428
Ag2 0.00051 -0.00060 0.00284
Ag3 -0.00283 0.00127 0.00295

O8 moved by 0.01500 -0.00003 0.00000
O1 0.00177 0.00401 -0.00595
O2 0.00085 0.00062 0.00070
O3 0.00080 0.00056 -0.00284
O4 -0.00143 0.00087 0.00074
O5 -0.00299 -0.00018 -0.00041
O6 -0.00029 0.00007 -0.00005
O7 -0.01173 0.00775 -0.00939
O8 -0.17422 0.13728 0.06041
O9 0.05284 -0.01472 -0.00720
O10 0.00202 -0.00329 0.00261
O11 0.00161 -0.00318 -0.00011
O12 -0.00199 -0.00164 -0.00062
O13 -0.00005 -0.00048 -0.00114
O14 0.00001 -0.00101 -0.00047
O15 -0.00042 -0.00113 -0.00079
O16 0.00040 0.00082 -0.00138
O17 -0.00005 0.00014 -0.00033
O18 -0.00002 0.00058 -0.00105
K1 -0.00008 -0.00018 0.00022
K2 0.00024 -0.00050 0.00090
K3 -0.00035 -0.00016 0.00054
K4 0.00192 0.00069 0.00260
K5 0.00417 0.00705 -0.00282
K6 -0.00036 0.00115 0.00066
K7 -0.00003 -0.00047 0.00115
K8 0.00122 -0.00167 0.00170
K9 0.00018 -0.00015 0.00042
Se1 -0.00095 -0.00425 0.00208
Se2 0.00241 0.00082 -0.00089
Se3 0.11738 -0.13529 -0.02848
Se4 -0.00022 0.00346 -0.00229
Se5 0.00003 0.00216 0.00144
Se6 0.00020 -0.00133 0.00193
Ag1 0.00113 0.00003 0.00149
Ag2 0.00059 -0.00061 -0.00093
Ag3 0.00538 0.00217 -0.01245

O8 moved by -0.01500 0.00003 0.00000
O1 -0.00403 -0.00337 0.00721
O2 -0.00197 -0.00006 0.00075
O3 -0.00014 -0.00002 0.00259
O4 -0.00197 0.00141 0.00155
O5 -0.00250 0.00009 0.00087
O6 0.00027 0.00020 0.00229
O7 0.01155 -0.00826 0.00679
O8 0.17935 -0.14773 -0.06456
O9 -0.04870 0.01636 0.00718
O10 -0.00214 0.00225 -0.00271
O11 -0.00089 0.00245 -0.00079
O12 0.00134 0.00198 -0.00175
O13 -0.00058 -0.00083 0.00092
O14 0.00056 -0.00124 0.00157
O15 -0.00048 -0.00107 0.00171
O16 0.00038 0.00176 0.00111
O17 0.00065 0.00116 0.00073
O18 -0.00081 0.00169 0.00004
K1 -0.00003 -0.00009 -0.00157
K2 0.00009 -0.00057 -0.00068
K3 -0.00032 -0.00022 -0.00138
K4 -0.00205 -0.00163 -0.00248
K5 -0.00409 -0.00641 0.00319
K6 0.00037 -0.00074 0.00029
K7 -0.00012 0.00030 -0.00113
K8 -0.00043 0.00143 -0.00137
K9 0.00023 -0.00014 -0.00060
Se1 0.00402 0.00216 -0.00218
Se2 0.00172 0.00010 -0.00277
Se3 -0.12434 0.14140 0.03525
Se4 -0.00051 -0.00001 0.00276
Se5 -0.00004 0.00142 -0.00221
Se6 0.00019 -0.00221 -0.00143
Ag1 0.00129 -0.00117 0.00038
Ag2 0.00006 0.00005 0.00120
Ag3 -0.00600 -0.00045 0.00925

O8 moved by 0.00136 0.01494 -0.00001
O1 -0.00237 -0.00140 0.00175
O2 -0.00129 -0.00088 0.00048
O3 0.00013 0.00047 0.00122
O4 -0.00194 0.00220 0.00275
O5 -0.00264 0.00012 0.00103
O6 0.00030 0.00049 0.00263
O7 0.00148 0.00162 0.02485
O8 0.13334 -0.28850 -0.08225
O9 -0.01029 -0.03254 0.00331
O10 -0.00284 0.00519 -0.00157
O11 0.00073 0.00247 0.00014
O12 -0.00019 0.00766 0.00089
O13 -0.00060 -0.00086 0.00107
O14 0.00058 -0.00122 0.00175
O15 -0.00032 -0.00109 0.00214
O16 0.00042 0.00203 0.00066
O17 0.00071 0.00247 -0.00173
O18 -0.00038 0.00270 -0.00149
K1 -0.00004 -0.00025 -0.00157
K2 0.00018 -0.00038 -0.00081
K3 -0.00035 -0.00002 -0.00146
K4 -0.00056 0.00138 -0.00085
K5 0.00206 0.00423 -0.00031
K6 -0.00016 -0.00237 -0.00002
K7 0.00015 0.00142 -0.00148
K8 0.00184 0.00242 0.00296
K9 0.00025 0.00000 -0.00055
Se1 0.00239 -0.00062 -0.00138
Se2 0.00219 -0.00091 -0.00328
Se3 -0.13977 0.29742 0.05616
Se4 0.00147 -0.00397 0.00095
Se5 0.00002 0.00113 -0.00272
Se6 -0.00034 -0.00447 0.00020
Ag1 0.00112 -0.00067 -0.00001
Ag2 -0.00074 -0.00099 0.00156
Ag3 0.01543 0.00568 -0.00502

O8 moved by -0.00136 -0.01494 0.00001
O1 0.00004 0.00198 -0.00030
O2 0.00014 0.00143 0.00096
O3 0.00052 0.00006 -0.00141
O4 -0.00146 0.00009 -0.00045
O5 -0.00285 -0.00021 -0.00055
O6 -0.00031 -0.00021 -0.00036
O7 -0.00181 -0.00188 -0.02695
O8 -0.11741 0.27254 0.07352
O9 0.01548 0.03257 -0.00402
O10 0.00268 -0.00625 0.00140
O11 -0.00002 -0.00315 -0.00106
O12 -0.00046 -0.00738 -0.00331
O13 -0.00004 -0.00045 -0.00128
O14 0.00000 -0.00104 -0.00064
O15 -0.00057 -0.00112 -0.00122
O16 0.00036 0.00058 -0.00089
O17 -0.00010 -0.00116 0.00216
O18 -0.00047 -0.00042 0.00051
K1 -0.00007 -0.00002 0.00021
K2 0.00015 -0.00069 0.00101
K3 -0.00032 -0.00036 0.00060
K4 0.00036 -0.00235 0.00088
K5 -0.00241 -0.00423 0.00097
K6 0.00018 0.00282 0.00099
K7 -0.00029 -0.00159 0.00148
K8 -0.00115 -0.00267 -0.00274
K9 0.00016 -0.00029 0.00035
Se1 0.00075 -0.00139 0.00124
Se2 0.00194 0.00182 -0.00040
Se3 0.12309 -0.28334 -0.04568
Se4 -0.00219 0.00741 -0.00037
Se5 -0.00002 0.00246 0.00193
Se6 0.00073 0.00090 0.00025
Ag1 0.00130 -0.00049 0.00187
Ag2 0.00137 0.00048 -0.00125
Ag3 -0.01732 -0.00447 0.00260

O8 moved by 0.00215 0.00018 0.01484
O1 -0.00340 -0.00285 0.00590
O2 -0.00004 -0.00095 0.00166
O3 0.00021 0.00045 0.00374
O4 -0.00206 0.00274 0.00384
O5 -0.00263 0.00007 0.00195
O6 0.00074 0.00052 0.00472
O7 -0.01919 0.03993 0.00367
O8 0.03934 -0.06709 -0.09031
O9 -0.00933 0.00699 -0.00940
O10 0.00010 -0.00242 -0.00691
O11 0.00127 0.00225 -0.00232
O12 -0.00204 0.00202 -0.00287
O13 -0.00103 -0.00120 0.00225
O14 0.00106 -0.00155 0.00292
O15 -0.00048 0.00057 0.00377
O16 0.00023 0.00300 0.00333
O17 -0.00042 -0.00028 0.00203
O18 0.00005 0.00083 0.00075
K1 -0.00002 -0.00012 -0.00287
K2 0.00018 -0.00045 -0.00200
K3 -0.00036 -0.00011 -0.00278
K4 0.00194 0.00163 0.00840
K5 -0.00080 -0.00161 0.00593
K6 -0.00092 -0.00087 0.00117
K7 0.00032 0.00009 -0.00250
K8 0.00272 -0.00006 0.00603
K9 0.00026 -0.00003 -0.00198
Se1 0.00227 0.00154 -0.00347
Se2 0.00213 -0.00126 -0.00513
Se3 -0.00822 0.01974 0.06924
Se4 0.00070 0.00097 0.00704
Se5 0.00001 0.00146 -0.00441
Se6 0.00080 -0.00375 -0.00348
Ag1 0.00099 -0.00125 0.00000
Ag2 0.00029 0.00037 0.00018
Ag3 -0.00470 0.00064 0.00191

O8 moved by -0.00215 -0.00018 -0.01484
O1 0.00113 0.00349 -0.00457
O2 -0.00112 0.00155 -0.00023
O3 0.00045 0.00008 -0.00398
O4 -0.00134 -0.00048 -0.00158
O5 -0.00286 -0.00016 -0.00149
O6 -0.00076 -0.00025 -0.00250
O7 0.01858 -0.03924 -0.00572
O8 -0.03669 0.06527 0.08959
O9 0.01489 -0.00620 0.00851
O10 -0.00022 0.00140 0.00685
O11 -0.00060 -0.00299 0.00149
O12 0.00145 -0.00173 0.00053
O13 0.00040 -0.00010 -0.00248
O14 -0.00049 -0.00071 -0.00183
O15 -0.00042 -0.00279 -0.00289
O16 0.00055 -0.00041 -0.00361
O17 0.00103 0.00157 -0.00162
O18 -0.00089 0.00144 -0.00176
K1 -0.00010 -0.00015 0.00152
K2 0.00015 -0.00062 0.00222
K3 -0.00031 -0.00027 0.00195
K4 -0.00234 -0.00284 -0.00908
K5 0.00089 0.00242 -0.00564
K6 0.00092 0.00131 -0.00017
K7 -0.00046 -0.00027 0.00251
K8 -0.00175 -0.00029 -0.00547
K9 0.00015 -0.00026 0.00180
Se1 0.00085 -0.00363 0.00337
Se2 0.00198 0.00220 0.00149
Se3 0.00438 -0.02210 -0.06594
Se4 -0.00147 0.00252 -0.00665
Se5 -0.00001 0.00213 0.00367
Se6 -0.00039 0.00018 0.00397
Ag1 0.00143 0.00011 0.00184
Ag2 0.00036 -0.00095 0.00007
Ag3 0.00260 0.00076 -0.00420

O9 moved by 0.01500 -0.00003 0.00000
O1 0.00062 0.00298 -0.00287
O2 -0.00186 -0.00037 0.00098
O3 0.00027 0.00062 -0.00020
O4 -0.00195 0.00127 0.00130
O5 -0.00254 0.00011 0.00052
O6 0.00007 0.00023 0.00135
O7 0.02536 0.01330 0.01902
O8 0.05293 -0.01870 -0.02054
O9 -0.33310 -0.12862 0.04724
O10 0.00125 -0.00011 -0.00004
O11 0.00168 0.00162 0.00220
O12 0.00532 0.00002 -0.00172
O13 0.00002 -0.00057 -0.00006
O14 -0.00003 -0.00101 0.00075
O15 0.00008 -0.00178 -0.00067
O16 0.00028 0.00177 0.00020
O17 0.00223 0.00175 -0.00009
O18 -0.00195 0.00232 -0.00092
K1 -0.00005 -0.00012 -0.00099
K2 0.00015 -0.00050 -0.00008
K3 -0.00034 -0.00018 -0.00078
K4 0.00144 -0.00046 0.00121
K5 0.00259 -0.00213 0.00035
K6 -0.00063 0.00004 0.00128
K7 0.00070 0.00085 -0.00139
K8 0.00746 0.00775 -0.00681
K9 0.00018 -0.00017 0.00002
Se1 0.00169 -0.00108 -0.00219
Se2 0.00186 -0.00002 -0.00204
Se3 0.24594 0.12396 -0.05824
Se4 -0.00665 0.00373 0.00048
Se5 0.00004 0.00176 -0.00015
Se6 0.00080 -0.00348 -0.00062
Ag1 0.00116 -0.00035 -0.00002
Ag2 0.00027 -0.00082 0.00113
Ag3 -0.00535 -0.00367 0.02239

O9 moved by -0.01500 0.00003 0.00000
O1 -0.00286 -0.00241 0.00427
O2 0.00071 0.00094 0.00046
O3 0.00039 -0.00008 -0.00001
O4 -0.00145 0.00101 0.00100
O5 -0.00294 -0.00020 -0.00004
O6 -0.00008 0.00004 0.00091
O7 -0.02482 -0.01291 -0.02115
O8 -0.04859 0.01631 0.01825
O9 0.31561 0.11804 -0.04166
O10 -0.00137 -0.00094 -0.00009
O11 -0.00096 -0.00231 -0.00311
O12 -0.00592 0.00033 -0.00065
O13 -0.00066 -0.00075 -0.00015
O14 0.00061 -0.00125 0.00036
O15 -0.00095 -0.00043 0.00160
O16 0.00050 0.00083 -0.00044
O17 -0.00165 -0.00045 0.00051
O18 0.00111 -0.00002 -0.00010
K1 -0.00006 -0.00015 -0.00038
K2 0.00018 -0.00057 0.00028
K3 -0.00034 -0.00020 -0.00007
K4 -0.00160 -0.00049 -0.00111
K5 -0.00248 0.00284 -0.00001
K6 0.00057 0.00045 -0.00025
K7 -0.00081 -0.00101 0.00141
K8 -0.00725 -0.00838 0.00742
K9 0.00023 -0.00012 -0.00022
Se1 0.00143 -0.00099 0.00206
Se2 0.00226 0.00094 -0.00163
Se3 -0.22856 -0.11382 0.05679
Se4 0.00587 -0.00032 0.00002
Se5 -0.00004 0.00182 -0.00064
Se6 -0.00038 -0.00012 0.00110
Ag1 0.00126 -0.00080 0.00186
Ag2 0.00038 0.00025 -0.00081
Ag3 0.00266 0.00491 -0.02579

O9 moved by 0.00136 0.01494 -0.00001
O1 -0.00066 -0.00020 -0.00118
O2 -0.00225 -0.00046 0.00033
O3 0.00010 0.00036 -0.00019
O4 -0.00185 0.00133 0.00129
O5 -0.00257 0.00012 0.00030
O6 -0.00003 0.00028 0.00099
O7 0.01282 -0.00328 0.01510
O8 -0.00955 -0.03402 0.00676
O9 -0.15267 -0.11437 0.02296
O10 0.00141 0.00451 -0.00076
O11 0.00211 0.00556 0.00155
O12 0.00377 0.00207 -0.00106
O13 -0.00028 -0.00067 -0.00004
O14 0.00024 -0.00109 0.00067
O15 -0.00024 -0.00235 0.00044
O16 0.00032 0.00141 -0.00042
O17 0.00065 0.00302 -0.00090
O18 -0.00069 0.00402 -0.00194
K1 -0.00006 -0.00018 -0.00070
K2 0.00014 -0.00046 0.00008
K3 -0.00033 -0.00014 -0.00048
K4 0.00090 -0.00068 -0.00107
K5 0.00280 -0.00679 -0.00001
K6 -0.00170 0.00281 0.00205
K7 0.00056 0.00134 0.00039
K8 0.00628 0.00599 -0.00409
K9 0.00017 -0.00018 0.00022
Se1 0.00257 -0.00074 -0.00130
Se2 0.00198 -0.00008 -0.00175
Se3 0.14215 0.13545 -0.04663
Se4 -0.00503 0.00023 0.00223
Se5 0.00005 0.00157 -0.00085
Se6 0.00080 -0.00313 0.00057
Ag1 0.00117 -0.00045 0.00018
Ag2 0.00004 -0.00082 0.00162
Ag3 -0.00317 -0.00001 0.00563

O9 moved by -0.00136 -0.01494 0.00001
O1 -0.00162 0.00084 0.00258
O2 0.00110 0.00102 0.00111
O3 0.00056 0.00018 -0.00003
O4 -0.00155 0.00095 0.00100
O5 -0.00292 -0.00021 0.00017
O6 0.00002 0.00000 0.00127
O7 -0.01287 0.00292 -0.01755
O8 0.01233 0.03144 -0.00828
O9 0.15191 0.11431 -0.02304
O10 -0.00158 -0.00554 0.00058
O11 -0.00142 -0.00622 -0.00245
O12 -0.00436 -0.00171 -0.00133
O13 -0.00035 -0.00064 -0.00017
O14 0.00033 -0.00116 0.00043
O15 -0.00065 0.00014 0.00048
O16 0.00046 0.00119 0.00017
O17 -0.00005 -0.00174 0.00133
O18 -0.00016 -0.00176 0.00096
K1 -0.00006 -0.00009 -0.00066
K2 0.00018 -0.00061 0.00013
K3 -0.00034 -0.00024 -0.00037
K4 -0.00109 -0.00027 0.00117
K5 -0.00269 0.00745 0.00035
K6 0.00160 -0.00223 -0.00093
K7 -0.00069 -0.00152 -0.00038
K8 -0.00597 -0.00638 0.00455
K9 0.00024 -0.00010 -0.00042
Se1 0.00055 -0.00131 0.00116
Se2 0.00214 0.00100 -0.00193
Se3 -0.13998 -0.13557 0.04926
Se4 0.00427 0.00321 -0.00169
Se5 -0.00006 0.00202 0.00008
Se6 -0.00040 -0.00043 -0.00011
Ag1 0.00124 -0.00071 0.00167
Ag2 0.00061 0.00026 -0.00129
Ag3 0.00124 0.00148 -0.00783

O9 moved by 0.00215 0.00018 0.01484
O1 0.00147 0.00072 0.00265
O2 -0.00030 -0.00024 0.00279
O3 0.00033 0.00107 0.00358
O4 -0.00237 0.00201 0.00297
O5 -0.00244 0.00002 0.00218
O6 0.00087 0.00040 0.00491
O7 0.03180 0.02316 -0.02108
O8 0.00139 0.00029 -0.01139
O9 0.00059 0.00075 -0.11363
O10 0.00035 -0.00185 -0.00821
O11 0.00185 0.00319 0.00038
O12 -0.00036 -0.00104 -0.00235
O13 -0.00142 -0.00126 0.00299
O14 0.00141 -0.00163 0.00338
O15 -0.00137 0.00092 0.00571
O16 0.00036 0.00217 0.00291
O17 -0.00061 0.00028 0.00126
O18 0.00039 0.00016 0.00068
K1 -0.00002 -0.00024 -0.00297
K2 0.00014 -0.00056 -0.00215
K3 -0.00031 0.00000 -0.00294
K4 0.00071 -0.00124 -0.00137
K5 -0.00029 0.00220 0.00581
K6 -0.00006 -0.00043 0.00442
K7 -0.00151 0.00009 -0.00399
K8 -0.00469 -0.00300 0.00727
K9 0.00031 0.00011 -0.00198
Se1 0.00175 0.00079 -0.00562
Se2 0.00149 -0.00066 -0.00516
Se3 -0.04801 -0.02971 0.08067
Se4 -0.00182 0.00266 0.00821
Se5 -0.00016 0.00068 -0.00610
Se6 -0.00002 -0.00231 -0.00315
Ag1 0.00109 -0.00085 -0.00101
Ag2 0.00052 0.00020 -0.00089
Ag3 0.01891 0.00312 0.05121

O9 moved by -0.00215 -0.00018 -0.01484
O1 -0.00388 -0.00014 -0.00137
O2 -0.00082 0.00082 -0.00135
O3 0.00033 -0.00054 -0.00378
O4 -0.00104 0.00027 -0.00068
O5 -0.00305 -0.00011 -0.00170
O6 -0.00088 -0.00012 -0.00264
O7 -0.03145 -0.02312 0.01870
O8 0.00142 -0.00249 0.00990
O9 0.00872 0.00113 0.11503
O10 -0.00050 0.00084 0.00809
O11 -0.00118 -0.00391 -0.00127
O12 -0.00029 0.00139 -0.00001
O13 0.00078 -0.00005 -0.00318
O14 -0.00083 -0.00063 -0.00227
O15 0.00046 -0.00311 -0.00476
O16 0.00042 0.00042 -0.00316
O17 0.00121 0.00101 -0.00086
O18 -0.00123 0.00211 -0.00169
K1 -0.00009 -0.00003 0.00161
K2 0.00019 -0.00051 0.00236
K3 -0.00036 -0.00039 0.00208
K4 -0.00091 0.00030 0.00146
K5 0.00035 -0.00141 -0.00544
K6 0.00002 0.00096 -0.00335
K7 0.00134 -0.00026 0.00395
K8 0.00525 0.00271 -0.00706
K9 0.00010 -0.00039 0.00178
Se1 0.00134 -0.00288 0.00552
Se2 0.00264 0.00157 0.00148
Se3 0.04200 0.02748 -0.07557
Se4 0.00110 0.00076 -0.00778
Se5 0.00015 0.00289 0.00529
Se6 0.00042 -0.00124 0.00362
Ag1 0.00132 -0.00029 0.00286
Ag2 0.00012 -0.00076 0.00115
Ag3 -0.02321 -0.00232 -0.05697

O10 moved by 0.01500 -0.00003 0.00000
O1 -0.00137 0.00123 0.00048
O2 0.00013 0.00030 0.00061
O3 0.00049 0.00022 -0.00009
O4 -0.00124 0.00090 0.00097
O5 -0.00280 -0.00027 0.00025
O6 0.00007 -0.00008 0.00154
O7 0.00110 0.00019 -0.00120
O8 0.00358 -0.00413 -0.00092
O9 0.00396 0.00171 -0.00013
O10 -0.06327 -0.01707 -0.03515
O11 -0.00488 -0.00244 -0.01778
O12 0.00971 0.01659 0.03577
O13 -0.00028 -0.00065 -0.00008
O14 0.00026 -0.00112 0.00058
O15 -0.00040 -0.00097 0.00024
O16 0.00073 0.00144 0.00014
O17 0.00147 0.00074 -0.00049
O18 0.00028 0.00079 0.00139
K1 -0.00006 -0.00012 -0.00074
K2 0.00020 -0.00062 0.00000
K3 -0.00036 -0.00021 -0.00046
K4 -0.00068 0.00004 -0.00004
K5 0.00473 0.00274 0.00270
K6 0.00120 0.00146 -0.00115
K7 -0.00012 -0.00014 -0.00012
K8 0.00152 -0.00050 -0.00030
K9 0.00027 -0.00016 -0.00018
Se1 0.00046 -0.00073 0.00011
Se2 0.00226 0.00137 -0.00201
Se3 -0.00487 0.00000 0.00125
Se4 0.05069 0.00325 0.01419
Se5 -0.00001 0.00184 -0.00031
Se6 -0.00163 -0.00182 -0.00037
Ag1 0.00085 -0.00127 0.00208
Ag2 -0.00190 -0.00302 0.00009
Ag3 -0.00012 0.00048 -0.00089

O10 moved by -0.01500 0.00003 0.00000
O1 -0.00093 -0.00063 0.00090
O2 -0.00129 0.00028 0.00083
O3 0.00017 0.00032 -0.00009
O4 -0.00219 0.00139 0.00135
O5 -0.00268 0.00018 0.00023
O6 -0.00008 0.00036 0.00076
O7 -0.00144 -0.00054 -0.00137
O8 -0.00059 0.00182 -0.00072
O9 0.00134 -0.00104 -0.00058
O10 0.06232 0.01490 0.03273
O11 0.00532 0.00160 0.01690
O12 -0.01065 -0.01639 -0.03911
O13 -0.00036 -0.00067 -0.00010
O14 0.00033 -0.00114 0.00054
O15 -0.00050 -0.00122 0.00070
O16 0.00005 0.00117 -0.00035
O17 -0.00086 0.00055 0.00095
O18 -0.00111 0.00148 -0.00234
K1 -0.00005 -0.00015 -0.00064
K2 0.00013 -0.00045 0.00019
K3 -0.00031 -0.00018 -0.00042
K4 0.00050 -0.00097 0.00018
K5 -0.00395 -0.00181 -0.00218
K6 -0.00117 -0.00096 0.00203
K7 -0.00002 -0.00004 0.00010
K8 -0.00084 0.00024 0.00044
K9 0.00014 -0.00013 -0.00003
Se1 0.00267 -0.00136 -0.00025
Se2 0.00186 -0.00048 -0.00170
Se3 0.00070 -0.00118 0.00288
Se4 -0.05082 0.00133 -0.01056
Se5 0.00000 0.00175 -0.00050
Se6 0.00203 -0.00174 0.00077
Ag1 0.00157 0.00015 -0.00027
Ag2 0.00257 0.00248 0.00020
Ag3 -0.00189 0.00103 -0.00146

O10 moved by 0.00136 0.01494 -0.00001
O1 -0.00096 0.00148 0.00135
O2 -0.00038 0.00114 0.00144
O3 0.00030 0.00157 0.00205
O4 -0.00138 0.00130 0.00128
O5 -0.00240 -0.00001 0.00100
O6 0.00032 0.00004 0.00260
O7 0.00035 0.00103 -0.00196
O8 -0.00110 0.00457 -0.00241
O9 0.00325 0.00547 -0.00179
O10 -0.02191 -0.09865 -0.11697
O11 -0.00064 -0.02480 -0.03158
O12 0.01011 -0.01426 -0.00627
O13 -0.00060 -0.00088 0.00084
O14 0.00064 -0.00132 0.00156
O15 -0.00027 0.00071 0.00177
O16 0.00042 0.00198 0.00205
O17 -0.00049 -0.00082 0.00222
O18 0.00058 -0.00048 0.00189
K1 -0.00002 0.00004 -0.00175
K2 0.00017 -0.00068 -0.00080
K3 -0.00033 -0.00033 -0.00146
K4 -0.00011 -0.00037 0.00090
K5 0.00282 0.00335 0.00171
K6 0.00160 0.00947 -0.01000
K7 0.00008 -0.00060 -0.00057
K8 -0.00042 0.00296 0.00213
K9 0.00025 -0.00013 -0.00112
Se1 0.00139 -0.00352 -0.00133
Se2 0.00171 0.00078 -0.00296
Se3 -0.00146 -0.00433 0.00242
Se4 0.00957 0.12073 0.15562
Se5 0.00001 0.00191 -0.00164
Se6 -0.00003 -0.00129 -0.00193
Ag1 0.00128 -0.00131 0.00098
Ag2 -0.00047 -0.00131 -0.00058
Ag3 -0.00189 -0.00348 0.00131

O10 moved by -0.00136 -0.01494 0.00001
O1 -0.00134 -0.00089 0.00001
O2 -0.00076 -0.00057 -0.00002
O3 0.00037 -0.00104 -0.00226
O4 -0.00204 0.00099 0.00103
O5 -0.00309 -0.00008 -0.00052
O6 -0.00032 0.00024 -0.00031
O7 -0.00065 -0.00132 -0.00058
O8 0.00402 -0.00684 0.00079
O9 0.00217 -0.00476 0.00111
O10 0.02163 0.09612 0.11784
O11 0.00148 0.02421 0.03075
O12 -0.01053 0.01471 0.00415
O13 -0.00003 -0.00043 -0.00103
O14 -0.00006 -0.00094 -0.00044
O15 -0.00063 -0.00290 -0.00082
O16 0.00036 0.00062 -0.00227
O17 0.00108 0.00212 -0.00180
O18 -0.00140 0.00275 -0.00287
K1 -0.00009 -0.00031 0.00038
K2 0.00016 -0.00039 0.00100
K3 -0.00034 -0.00005 0.00060
K4 -0.00006 -0.00054 -0.00078
K5 -0.00271 -0.00256 -0.00132
K6 -0.00165 -0.00923 0.01145
K7 -0.00022 0.00043 0.00055
K8 0.00104 -0.00288 -0.00166
K9 0.00017 -0.00016 0.00091
Se1 0.00171 0.00146 0.00122
Se2 0.00242 0.00012 -0.00074
Se3 -0.00283 0.00304 0.00170
Se4 -0.01039 -0.11607 -0.15735
Se5 -0.00002 0.00167 0.00083
Se6 0.00043 -0.00227 0.00238
Ag1 0.00114 0.00018 0.00084
Ag2 0.00107 0.00070 0.00085
Ag3 -0.00012 0.00488 -0.00363

O10 moved by 0.00215 0.00018 0.01484
O1 -0.00172 -0.00131 0.00175
O2 -0.00065 0.00139 0.00163
O3 0.00036 0.00241 0.00603
O4 -0.00430 0.00265 0.00534
O5 -0.00283 -0.00015 0.00393
O6 0.00186 0.00064 0.00895
O7 -0.00389 -0.00275 -0.00966
O8 0.00437 -0.00324 -0.00807
O9 0.00288 -0.00008 -0.00847
O10 -0.04152 -0.11131 -0.46753
O11 -0.01090 -0.01777 0.02860
O12 0.03103 0.00265 0.01232
O13 -0.00214 -0.00194 0.00476
O14 0.00223 -0.00214 0.00538
O15 -0.00077 0.00057 0.00857
O16 0.00061 0.00407 0.00859
O17 -0.00274 0.00004 0.00563
O18 0.00437 0.00019 0.00732
K1 0.00002 -0.00020 -0.00523
K2 0.00017 -0.00049 -0.00367
K3 -0.00035 0.00012 -0.00537
K4 0.00033 0.00216 0.00174
K5 0.00285 -0.00053 0.00917
K6 -0.00118 -0.00708 0.01297
K7 -0.00012 -0.00062 -0.00187
K8 -0.00021 0.00101 0.00423
K9 0.00042 -0.00022 -0.00419
Se1 0.00179 -0.00392 -0.00490
Se2 0.00108 -0.00242 -0.00877
Se3 -0.00246 0.00450 0.01266
Se4 0.02386 0.13274 0.39558
Se5 0.00004 0.00113 -0.00944
Se6 -0.00125 -0.00069 -0.00929
Ag1 0.00113 0.00138 -0.00521
Ag2 -0.00152 -0.00542 -0.00041
Ag3 -0.00087 0.00460 0.00693

O10 moved by -0.00215 -0.00018 -0.01484
O1 -0.00059 0.00191 -0.00036
O2 -0.00048 -0.00085 -0.00020
O3 0.00030 -0.00190 -0.00628
O4 0.00092 -0.00038 -0.00307
O5 -0.00265 0.00006 -0.00348
O6 -0.00188 -0.00037 -0.00674
O7 0.00359 0.00245 0.00705
O8 -0.00141 0.00091 0.00648
O9 0.00244 0.00076 0.00780
O10 0.04454 0.12414 0.50592
O11 0.01200 0.01733 -0.03068
O12 -0.03241 -0.00263 -0.01529
O13 0.00151 0.00064 -0.00499
O14 -0.00165 -0.00012 -0.00429
O15 -0.00012 -0.00280 -0.00767
O16 0.00017 -0.00148 -0.00886
O17 0.00335 0.00127 -0.00525
O18 -0.00521 0.00211 -0.00831
K1 -0.00013 -0.00008 0.00390
K2 0.00016 -0.00058 0.00389
K3 -0.00032 -0.00050 0.00455
K4 -0.00053 -0.00312 -0.00168
K5 -0.00274 0.00135 -0.00882
K6 0.00102 0.00682 -0.01119
K7 -0.00003 0.00045 0.00189
K8 0.00084 -0.00089 -0.00380
K9 -0.00001 -0.00007 0.00401
Se1 0.00133 0.00192 0.00480
Se2 0.00305 0.00335 0.00514
Se3 -0.00175 -0.00577 -0.00852
Se4 -0.02730 -0.14290 -0.43286
Se5 -0.00004 0.00246 0.00869
Se6 0.00165 -0.00288 0.00982
Ag1 0.00132 -0.00252 0.00714
Ag2 0.00216 0.00497 0.00072
Ag3 -0.00112 -0.00309 -0.00944

O11 moved by 0.01500 -0.00003 0.00000
O1 -0.00250 -0.00061 0.00188
O2 -0.00275 -0.00073 -0.00044
O3 0.00010 0.00048 -0.00065
O4 0.00117 -0.00033 -0.00155
O5 -0.00104 0.00027 0.00265
O6 0.00003 -0.00016 -0.00015
O7 0.00015 0.00037 -0.00131
O8 0.00274 -0.00088 -0.00003
O9 0.00396 0.00197 0.00097
O10 -0.00512 -0.00110 -0.01087
O11 -0.12283 -0.11303 0.06101
O12 0.03674 0.02335 -0.00396
O13 -0.00010 -0.00048 -0.00077
O14 0.00007 -0.00102 -0.00009
O15 -0.00042 -0.00138 -0.00058
O16 0.00035 0.00096 -0.00113
O17 0.00066 0.00071 -0.00030
O18 -0.00094 0.00122 -0.00129
K1 -0.00002 -0.00014 -0.00011
K2 0.00004 -0.00065 0.00082
K3 -0.00019 -0.00022 0.00027
K4 0.00133 0.00222 -0.00210
K5 -0.00177 0.00147 -0.00240
K6 -0.00013 -0.00033 0.00126
K7 -0.00009 -0.00007 0.00034
K8 0.00039 0.00050 0.00057
K9 0.00016 -0.00015 0.00040
Se1 0.00361 -0.00195 0.00029
Se2 -0.00052 0.00247 0.00029
Se3 -0.00237 -0.00256 0.00147
Se4 0.08639 0.09323 -0.05256
Se5 -0.00002 0.00192 0.00081
Se6 0.00038 -0.00178 0.00133
Ag1 0.00629 -0.00106 0.01535
Ag2 -0.00433 0.00024 -0.00378
Ag3 0.00053 -0.00277 -0.00564

O11 moved by -0.01500 0.00003 0.00000
O1 0.00021 0.00118 -0.00047
O2 0.00154 0.00128 0.00182
O3 0.00055 0.00007 0.00043
O4 -0.00459 0.00260 0.00381
O5 -0.00449 -0.00037 -0.00221
O6 -0.00005 0.00043 0.00238
O7 -0.00046 -0.00069 -0.00122
O8 0.00023 -0.00140 -0.00154
O9 0.00133 -0.00132 -0.00164
O10 0.00508 0.00002 0.01070
O11 0.12479 0.11734 -0.06514
O12 -0.03825 -0.02400 0.00202
O13 -0.00053 -0.00082 0.00054
O14 0.00050 -0.00124 0.00118
O15 -0.00047 -0.00083 0.00148
O16 0.00043 0.00163 0.00086
O17 -0.00004 0.00060 0.00071
O18 0.00008 0.00106 0.00028
K1 -0.00009 -0.00013 -0.00124
K2 0.00029 -0.00042 -0.00060
K3 -0.00048 -0.00017 -0.00111
K4 -0.00114 -0.00297 0.00210
K5 0.00185 -0.00069 0.00270
K6 0.00013 0.00074 -0.00026
K7 -0.00006 -0.00009 -0.00034
K8 0.00028 -0.00069 -0.00038
K9 0.00025 -0.00014 -0.00059
Se1 -0.00040 -0.00014 -0.00039
Se2 0.00462 -0.00154 -0.00394
Se3 -0.00180 0.00130 0.00259
Se4 -0.08837 -0.09404 0.05592
Se5 0.00002 0.00167 -0.00156
Se6 0.00002 -0.00179 -0.00084
Ag1 -0.00346 -0.00002 -0.01339
Ag2 0.00490 -0.00065 0.00415
Ag3 -0.00246 0.00423 0.00320

O11 moved by 0.00136 0.01494 -0.00001
O1 -0.00216 0.01924 -0.00760
O2 0.00373 0.00218 0.00274
O3 0.00124 0.00139 -0.00195
O4 0.00222 -0.00102 -0.00279
O5 0.00010 -0.00080 0.00054
O6 -0.00033 -0.00065 -0.00096
O7 0.00113 0.00162 -0.00066
O8 -0.00122 0.00195 0.00228
O9 0.00479 0.00622 0.00305
O10 -0.00251 -0.02456 -0.01802
O11 -0.12113 -0.22716 0.11385
O12 0.02646 -0.01687 0.00732
O13 0.00016 -0.00030 -0.00145
O14 -0.00020 -0.00087 -0.00076
O15 -0.00039 -0.00172 -0.00161
O16 0.00039 0.00050 -0.00253
O17 0.00101 0.00093 -0.00149
O18 -0.00135 0.00146 -0.00245
K1 -0.00006 0.00001 0.00057
K2 0.00029 -0.00099 0.00108
K3 -0.00028 -0.00041 0.00113
K4 0.00249 0.00090 -0.00203
K5 -0.00113 0.00280 -0.00025
K6 -0.00022 -0.00150 0.00278
K7 -0.00010 0.00002 0.00069
K8 0.00045 0.00168 0.00054
K9 0.00015 -0.00013 0.00106
Se1 -0.00561 -0.00521 0.00182
Se2 0.00136 0.00488 0.00096
Se3 -0.00316 -0.00717 0.00164
Se4 0.09865 0.24968 -0.10440
Se5 -0.00003 0.00200 0.00203
Se6 0.00039 -0.00196 0.00302
Ag1 -0.00113 -0.00251 0.00748
Ag2 -0.00376 -0.00294 -0.00413
Ag3 -0.00028 -0.00069 -0.00151

O11 moved by -0.00136 -0.01494 0.00001
O1 -0.00024 -0.01836 0.00871
O2 -0.00486 -0.00158 -0.00131
O3 -0.00058 -0.00086 0.00169
O4 -0.00565 0.00328 0.00511
O5 -0.00558 0.00067 -0.00002
O6 0.00033 0.00093 0.00324
O7 -0.00144 -0.00192 -0.00187
O8 0.00415 -0.00424 -0.00387
O9 0.00062 -0.00551 -0.00363
O10 0.00251 0.02416 0.01813
O11 0.13202 0.23810 -0.12598
O12 -0.02742 0.01765 -0.00992
O13 -0.00079 -0.00101 0.00126
O14 0.00078 -0.00139 0.00188
O15 -0.00050 -0.00048 0.00255
O16 0.00040 0.00210 0.00230
O17 -0.00041 0.00037 0.00192
O18 0.00052 0.00081 0.00147
K1 -0.00006 -0.00029 -0.00195
K2 0.00004 -0.00007 -0.00087
K3 -0.00039 0.00004 -0.00200
K4 -0.00249 -0.00170 0.00212
K5 0.00124 -0.00202 0.00062
K6 0.00022 0.00192 -0.00185
K7 -0.00004 -0.00019 -0.00071
K8 0.00023 -0.00187 -0.00038
K9 0.00026 -0.00015 -0.00127
Se1 0.00868 0.00311 -0.00186
Se2 0.00273 -0.00402 -0.00466
Se3 -0.00110 0.00590 0.00245
Se4 -0.10965 -0.26037 0.11565
Se5 0.00003 0.00158 -0.00284
Se6 0.00000 -0.00161 -0.00258
Ag1 0.00372 0.00170 -0.00536
Ag2 0.00454 0.00232 0.00440
Ag3 -0.00182 0.00298 -0.00057

O11 moved by 0.00215 0.00018 0.01484
O1 -0.00025 -0.00775 -0.00361
O2 -0.00312 0.00135 -0.00102
O3 0.00010 0.00099 0.00088
O4 -0.00771 0.00252 0.00683
O5 -0.00596 -0.00151 0.00306
O6 0.00102 0.00138 0.00539
O7 -0.00006 -0.00057 -0.00065
O8 0.00196 -0.00051 -0.00262
O9 0.00552 0.00239 0.00031
O10 -0.01846 -0.03073 0.03141
O11 0.04578 0.09497 -0.17411
O12 -0.01224 0.00745 -0.01552
O13 -0.00127 -0.00137 0.00265
O14 0.00128 -0.00167 0.00325
O15 -0.00059 0.00018 0.00479
O16 0.00033 0.00295 0.00457
O17 -0.00094 0.00008 0.00356
O18 0.00096 0.00067 0.00283
K1 -0.00002 -0.00061 -0.00323
K2 0.00011 0.00011 -0.00138
K3 -0.00029 0.00049 -0.00342
K4 -0.00134 -0.00056 0.00615
K5 -0.00190 -0.00015 -0.00239
K6 0.00028 0.00143 -0.00221
K7 -0.00005 -0.00014 -0.00184
K8 0.00057 -0.00185 -0.00281
K9 0.00028 -0.00010 -0.00250
Se1 0.00495 -0.00349 0.00012
Se2 0.00070 -0.00642 -0.00690
Se3 -0.00470 -0.00029 0.00352
Se4 -0.02790 -0.06923 0.09532
Se5 0.00003 0.00121 -0.00546
Se6 0.00016 -0.00185 -0.00532
Ag1 0.02315 0.00623 0.04881
Ag2 0.00236 0.00136 0.00418
Ag3 -0.00276 0.00304 0.00736

O11 moved by -0.00215 -0.00018 -0.01484
O1 -0.00209 0.00840 0.00507
O2 0.00200 -0.00079 0.00247
O3 0.00056 -0.00049 -0.00111
O4 0.00436 -0.00021 -0.00461
O5 0.00054 0.00150 -0.00267
O6 -0.00103 -0.00110 -0.00315
O7 -0.00026 0.00025 -0.00193
O8 0.00100 -0.00180 0.00101
O9 -0.00017 -0.00172 -0.00099
O10 0.01752 0.02879 -0.03005
O11 -0.04117 -0.09289 0.17589
O12 0.01176 -0.00704 0.01311
O13 0.00064 0.00006 -0.00286
O14 -0.00070 -0.00059 -0.00215
O15 -0.00031 -0.00240 -0.00388
O16 0.00046 -0.00036 -0.00483
O17 0.00154 0.00122 -0.00315
O18 -0.00181 0.00162 -0.00383
K1 -0.00009 0.00034 0.00188
K2 0.00022 -0.00118 0.00159
K3 -0.00038 -0.00088 0.00256
K4 0.00111 -0.00038 -0.00605
K5 0.00195 0.00091 0.00275
K6 -0.00027 -0.00100 0.00319
K7 -0.00010 -0.00003 0.00184
K8 0.00010 0.00164 0.00299
K9 0.00013 -0.00019 0.00231
Se1 -0.00184 0.00149 -0.00027
Se2 0.00346 0.00737 0.00325
Se3 0.00049 -0.00095 0.00061
Se4 0.02520 0.07011 -0.09440
Se5 -0.00003 0.00238 0.00469
Se6 0.00024 -0.00171 0.00580
Ag1 -0.02202 -0.00707 -0.05130
Ag2 -0.00176 -0.00189 -0.00394
Ag3 0.00072 -0.00143 -0.00984

O12 moved by 0.01500 -0.00003 0.00000
O1 -0.00327 0.00479 -0.00169
O2 -0.00205 -0.00267 -0.00099
O3 0.00103 0.00041 -0.00031
O4 -0.00029 0.00029 0.00149
O5 -0.00403 -0.00160 0.00071
O6 0.00055 -0.00072 0.00406
O7 -0.00090 0.00061 -0.00399
O8 -0.00016 -0.00093 -0.00234
O9 0.00832 0.00391 -0.00122
O10 0.01027 0.00900 0.03083
O11 0.03842 0.02353 -0.01849
O12 -0.36730 0.03158 -0.09248
O13 -0.00064 -0.00089 0.00080
O14 0.00062 -0.00128 0.00144
O15 -0.00054 -0.00068 0.00212
O16 0.00050 0.00181 0.00157
O17 -0.00055 0.00060 0.00090
O18 0.00102 0.00099 0.00086
K1 -0.00008 -0.00024 -0.00140
K2 0.00031 -0.00081 -0.00077
K3 -0.00046 -0.00007 -0.00104
K4 0.00027 -0.00516 0.00293
K5 -0.00032 -0.00037 -0.00055
K6 0.00088 0.00214 -0.00190
K7 -0.00011 -0.00017 -0.00037
K8 0.00082 -0.00202 -0.00168
K9 0.00029 -0.00010 -0.00094
Se1 -0.00279 -0.00156 0.00025
Se2 0.00305 0.00380 -0.00349
Se3 -0.00439 -0.00321 0.00455
Se4 0.29035 -0.08590 0.05095
Se5 0.00002 0.00157 -0.00217
Se6 -0.00030 -0.00163 -0.00133
Ag1 0.00099 -0.00180 0.00673
Ag2 0.03077 0.03033 0.02771
Ag3 -0.00034 -0.00359 -0.00073

O12 moved by -0.01500 0.00003 0.00000
O1 0.00093 -0.00415 0.00304
O2 0.00087 0.00305 0.00224
O3 -0.00039 0.00014 0.00010
O4 -0.00310 0.00198 0.00078
O5 -0.00144 0.00152 -0.00023
O6 -0.00056 0.00099 -0.00180
O7 0.00060 -0.00093 0.00144
O8 0.00316 -0.00147 0.00072
O9 -0.00294 -0.00322 0.00056
O10 -0.01005 -0.00999 -0.03009
O11 -0.03657 -0.02382 0.01724
O12 0.33842 -0.02423 0.08453
O13 0.00000 -0.00042 -0.00100
O14 -0.00005 -0.00098 -0.00033
O15 -0.00036 -0.00152 -0.00118
O16 0.00028 0.00079 -0.00180
O17 0.00116 0.00070 -0.00048
O18 -0.00185 0.00129 -0.00184
K1 -0.00003 -0.00004 0.00003
K2 0.00001 -0.00026 0.00097
K3 -0.00021 -0.00031 0.00018
K4 -0.00046 0.00434 -0.00288
K5 0.00027 0.00119 0.00105
K6 -0.00086 -0.00170 0.00287
K7 -0.00003 0.00000 0.00036
K8 -0.00014 0.00180 0.00185
K9 0.00012 -0.00019 0.00074
Se1 0.00600 -0.00051 -0.00034
Se2 0.00106 -0.00285 -0.00018
Se3 0.00014 0.00197 -0.00042
Se4 -0.26307 0.08329 -0.04421
Se5 -0.00002 0.00201 0.00138
Se6 0.00069 -0.00193 0.00179
Ag1 0.00146 0.00063 -0.00480
Ag2 -0.03146 -0.03222 -0.02864
Ag3 -0.00164 0.00504 -0.00167

O12 moved by 0.00136 0.01494 -0.00001
O1 -0.00225 0.00265 0.00163
O2 -0.00352 -0.00269 -0.00182
O3 0.00041 0.00114 0.00097
O4 -0.00125 -0.00012 -0.00012
O5 -0.00352 -0.00087 -0.00016
O6 0.00001 -0.00055 0.00142
O7 -0.00087 0.00119 -0.00253
O8 -0.00048 0.00660 0.00114
O9 0.00302 0.00256 -0.00163
O10 0.01712 -0.01569 0.00315
O11 0.02742 -0.01762 0.00202
O12 -0.00259 -0.11775 -0.03646
O13 -0.00034 -0.00066 -0.00003
O14 0.00033 -0.00115 0.00065
O15 -0.00047 -0.00111 0.00046
O16 0.00043 0.00139 0.00017
O17 0.00043 0.00058 0.00059
O18 -0.00037 0.00099 0.00018
K1 -0.00004 0.00004 -0.00086
K2 0.00007 -0.00095 0.00006
K3 -0.00035 -0.00041 -0.00039
K4 -0.00562 0.01114 -0.00551
K5 0.00028 0.00192 -0.00022
K6 0.00021 0.00062 0.00078
K7 -0.00009 -0.00020 0.00004
K8 0.00020 -0.00073 -0.00035
K9 0.00022 -0.00018 -0.00016
Se1 0.00204 -0.00224 -0.00072
Se2 0.00201 0.00307 -0.00108
Se3 0.00139 -0.00549 0.00199
Se4 -0.07320 0.08049 -0.00708
Se5 -0.00003 0.00189 -0.00046
Se6 0.00000 -0.00155 -0.00031
Ag1 0.00119 -0.00106 0.00274
Ag2 0.04063 0.05705 0.04345
Ag3 -0.00248 -0.00232 -0.00156

O12 moved by -0.00136 -0.01494 0.00001
O1 -0.00002 -0.00205 -0.00027
O2 0.00226 0.00331 0.00320
O3 0.00024 -0.00061 -0.00122
O4 -0.00216 0.00239 0.00239
O5 -0.00197 0.00078 0.00063
O6 -0.00003 0.00083 0.00081
O7 0.00057 -0.00149 0.00001
O8 0.00340 -0.00882 -0.00269
O9 0.00230 -0.00189 0.00098
O10 -0.01744 0.01452 -0.00329
O11 -0.02644 0.01692 -0.00301
O12 0.00623 0.11790 0.03749
O13 -0.00029 -0.00064 -0.00020
O14 0.00024 -0.00110 0.00044
O15 -0.00042 -0.00111 0.00044
O16 0.00035 0.00120 -0.00045
O17 0.00018 0.00073 -0.00020
O18 -0.00049 0.00129 -0.00121
K1 -0.00007 -0.00032 -0.00049
K2 0.00026 -0.00012 0.00017
K3 -0.00033 0.00002 -0.00045
K4 0.00504 -0.01134 0.00516
K5 -0.00019 -0.00116 0.00053
K6 -0.00021 -0.00023 0.00022
K7 -0.00005 0.00003 -0.00004
K8 0.00047 0.00055 0.00053
K9 0.00019 -0.00010 -0.00002
Se1 0.00111 0.00014 0.00060
Se2 0.00211 -0.00215 -0.00257
Se3 -0.00559 0.00420 0.00209
Se4 0.07096 -0.07576 0.00716
Se5 0.00002 0.00170 -0.00030
Se6 0.00040 -0.00202 0.00081
Ag1 0.00122 -0.00007 -0.00089
Ag2 -0.04232 -0.05933 -0.04552
Ag3 0.00045 0.00377 -0.00086

O12 moved by 0.00215 0.00018 0.01484
O1 -0.00254 0.00304 -0.00126
O2 -0.00242 -0.00258 -0.00347
O3 0.00033 0.00103 0.00079
O4 -0.00153 0.00077 0.00213
O5 -0.00268 -0.00068 0.00234
O6 0.00106 -0.00018 0.00545
O7 -0.00113 -0.00085 -0.00269
O8 0.00179 0.00100 -0.00280
O9 0.00294 0.00104 -0.00158
O10 0.03929 -0.00789 0.01322
O11 0.00293 0.01156 -0.01688
O12 -0.13813 -0.02523 -0.11386
O13 -0.00096 -0.00114 0.00188
O14 0.00097 -0.00149 0.00251
O15 -0.00054 -0.00011 0.00339
O16 0.00046 0.00258 0.00358
O17 -0.00029 0.00019 0.00298
O18 0.00067 0.00050 0.00298
K1 -0.00005 -0.00031 -0.00252
K2 0.00018 -0.00062 -0.00141
K3 -0.00038 0.00010 -0.00241
K4 0.00305 -0.00845 0.00654
K5 -0.00313 0.00163 0.00739
K6 0.00016 0.00203 -0.00227
K7 -0.00007 -0.00026 -0.00125
K8 0.00047 -0.00212 -0.00194
K9 0.00031 -0.00012 -0.00189
Se1 -0.00020 -0.00284 -0.00058
Se2 0.00152 0.00158 -0.00426
Se3 -0.00207 0.00072 0.00311
Se4 0.06348 -0.01420 0.06380
Se5 0.00001 0.00145 -0.00394
Se6 -0.00028 -0.00157 -0.00443
Ag1 0.00094 -0.00171 0.00323
Ag2 0.03662 0.04395 0.04137
Ag3 -0.00081 -0.00086 0.00274

O12 moved by -0.00215 -0.00018 -0.01484
O1 0.00024 -0.00249 0.00267
O2 0.00121 0.00309 0.00493
O3 0.00033 -0.00051 -0.00102
O4 -0.00189 0.00152 0.00016
O5 -0.00281 0.00060 -0.00188
O6 -0.00108 0.00046 -0.00322
O7 0.00082 0.00052 0.00012
O8 0.00118 -0.00333 0.00120
O9 0.00238 -0.00038 0.00090
O10 -0.03809 0.00685 -0.01262
O11 -0.00252 -0.01238 0.01614
O12 0.13732 0.02750 0.11172
O13 0.00033 -0.00017 -0.00209
O14 -0.00040 -0.00077 -0.00142
O15 -0.00035 -0.00210 -0.00248
O16 0.00033 0.00001 -0.00384
O17 0.00090 0.00112 -0.00258
O18 -0.00151 0.00178 -0.00398
K1 -0.00006 0.00004 0.00117
K2 0.00015 -0.00044 0.00162
K3 -0.00030 -0.00049 0.00157
K4 -0.00332 0.00777 -0.00647
K5 0.00293 -0.00072 -0.00666
K6 -0.00016 -0.00160 0.00325
K7 -0.00008 0.00009 0.00126
K8 0.00020 0.00192 0.00212
K9 0.00010 -0.00016 0.00171
Se1 0.00334 0.00079 0.00044
Se2 0.00262 -0.00067 0.00059
Se3 -0.00214 -0.00194 0.00102
Se4 -0.06283 0.01757 -0.06385
Se5 -0.00001 0.00214 0.00318
Se6 0.00068 -0.00199 0.00492
Ag1 0.00146 0.00057 -0.00142
Ag2 -0.03780 -0.04655 -0.04201
Ag3 -0.00120 0.00236 -0.00515

O13 moved by 0.01500 -0.00003 0.00000
O1 -0.00081 0.00099 -0.00063
O2 -0.00142 0.00049 0.00024
O3 0.00149 -0.00062 -0.00333
O4 -0.00204 0.00157 0.00045
O5 -0.00083 0.00013 -0.00096
O6 -0.00108 0.00091 0.00268
O7 -0.00086 -0.00026 -0.00221
O8 0.00174 -0.00146 -0.00156
O9 0.00302 0.00034 -0.00149
O10 -0.00003 -0.00080 -0.00190
O11 0.00056 0.00011 -0.00144
O12 -0.00062 0.00018 -0.00179
O13 -0.30255 -0.13111 0.15542
O14 0.05825 0.00558 -0.00005
O15 0.00146 -0.00850 -0.02098
O16 0.00176 0.00369 0.00371
O17 -0.00133 0.00047 0.00107
O18 0.00160 0.00048 0.00033
K1 0.00037 -0.00287 -0.00267
K2 0.00440 -0.00013 0.00177
K3 0.00495 0.00856 -0.00760
K4 -0.00007 -0.00047 0.00068
K5 0.00005 0.00042 0.00067
K6 -0.00015 -0.00101 0.00243
K7 -0.00196 0.00034 -0.00074
K8 0.00079 0.00101 0.00179
K9 0.00333 -0.00221 -0.00221
Se1 0.00218 -0.00138 0.00265
Se2 0.00139 -0.00012 -0.00222
Se3 -0.00237 -0.00030 0.00327
Se4 -0.00033 0.00154 0.00202
Se5 0.22841 0.12660 -0.12617
Se6 -0.00003 -0.00219 -0.00354
Ag1 0.00120 -0.00064 0.00189
Ag2 0.00047 -0.00007 0.00066
Ag3 -0.00095 0.00074 -0.00024

O13 moved by -0.01500 0.00003 0.00000
O1 -0.00149 -0.00038 0.00199
O2 0.00029 0.00008 0.00119
O3 -0.00083 0.00116 0.00313
O4 -0.00134 0.00071 0.00182
O5 -0.00471 -0.00022 0.00145
O6 0.00105 -0.00066 -0.00049
O7 0.00055 -0.00005 -0.00036
O8 0.00122 -0.00085 -0.00005
O9 0.00234 0.00034 0.00082
O10 -0.00011 -0.00021 0.00178
O11 0.00013 -0.00080 0.00057
O12 0.00002 0.00017 -0.00058
O13 0.28694 0.11972 -0.14420
O14 -0.05588 -0.00733 0.00088
O15 -0.00245 0.00630 0.02163
O16 -0.00098 -0.00111 -0.00398
O17 0.00196 0.00084 -0.00066
O18 -0.00246 0.00182 -0.00134
K1 -0.00062 0.00281 0.00140
K2 -0.00404 -0.00095 -0.00145
K3 -0.00595 -0.00936 0.00708
K4 -0.00011 -0.00047 -0.00056
K5 0.00003 0.00036 -0.00033
K6 0.00015 0.00144 -0.00146
K7 0.00168 -0.00053 0.00059
K8 -0.00011 -0.00121 -0.00162
K9 -0.00290 0.00187 0.00198
Se1 0.00092 -0.00069 -0.00276
Se2 0.00277 0.00104 -0.00140
Se3 -0.00185 -0.00095 0.00085
Se4 -0.00041 0.00188 -0.00154
Se5 -0.21456 -0.11311 0.11417
Se6 0.00043 -0.00140 0.00404
Ag1 0.00121 -0.00050 -0.00004
Ag2 0.00017 -0.00048 -0.00038
Ag3 -0.00106 0.00072 -0.00215

O13 moved by 0.00136 0.01494 -0.00001
O1 -0.00106 0.00065 -0.00003
O2 -0.00070 0.00023 0.00021
O3 0.00053 -0.00129 -0.00104
O4 -0.00223 0.00305 0.00021
O5 -0.00147 0.00225 -0.00041
O6 0.00080 0.00455 0.00434
O7 -0.00070 -0.00039 -0.00220
O8 0.00167 -0.00140 -0.00144
O9 0.00280 0.00032 -0.00106
O10 -0.00006 -0.00076 -0.00153
O11 0.00053 0.00003 -0.00128
O12 -0.00056 0.00018 -0.00170
O13 -0.15513 -0.13767 0.09366
O14 0.00724 -0.03093 0.01604
O15 -0.01463 -0.03299 0.00210
O16 0.00195 0.00729 0.00361
O17 -0.00003 0.00253 0.00073
O18 0.00032 0.00267 -0.00002
K1 -0.00516 0.00552 -0.00042
K2 0.00193 0.00231 0.00165
K3 0.00479 0.00675 -0.00564
K4 -0.00007 -0.00050 0.00069
K5 0.00003 0.00039 0.00075
K6 -0.00005 -0.00036 0.00353
K7 -0.00228 0.00257 -0.00172
K8 0.00054 0.00019 0.00084
K9 0.00240 -0.00466 -0.00339
Se1 0.00175 -0.00131 0.00094
Se2 0.00155 -0.00184 -0.00408
Se3 -0.00211 -0.00032 0.00307
Se4 -0.00035 0.00154 0.00170
Se5 0.15715 0.17733 -0.10714
Se6 -0.00001 -0.00593 -0.00287
Ag1 0.00111 -0.00065 0.00179
Ag2 0.00046 -0.00010 0.00059
Ag3 -0.00098 0.00074 -0.00047

O13 moved by -0.00136 -0.01494 0.00001
O1 -0.00124 -0.00003 0.00138
O2 -0.00044 0.00034 0.00122
O3 0.00014 0.00183 0.00079
O4 -0.00117 -0.00076 0.00210
O5 -0.00402 -0.00235 0.00091
O6 -0.00081 -0.00432 -0.00206
O7 0.00039 0.00007 -0.00034
O8 0.00128 -0.00090 -0.00015
O9 0.00256 0.00036 0.00040
O10 -0.00008 -0.00025 0.00141
O11 0.00015 -0.00073 0.00041
O12 -0.00004 0.00016 -0.00067
O13 0.14868 0.13546 -0.08986
O14 -0.00694 0.02840 -0.01467
O15 0.01334 0.03047 -0.00105
O16 -0.00118 -0.00474 -0.00390
O17 0.00063 -0.00122 -0.00036
O18 -0.00115 -0.00038 -0.00102
K1 0.00477 -0.00546 -0.00076
K2 -0.00161 -0.00342 -0.00142
K3 -0.00589 -0.00749 0.00515
K4 -0.00011 -0.00044 -0.00059
K5 0.00004 0.00039 -0.00041
K6 0.00006 0.00080 -0.00253
K7 0.00211 -0.00279 0.00168
K8 0.00013 -0.00042 -0.00067
K9 -0.00190 0.00407 0.00313
Se1 0.00136 -0.00075 -0.00102
Se2 0.00257 0.00277 0.00039
Se3 -0.00211 -0.00094 0.00103
Se4 -0.00040 0.00189 -0.00124
Se5 -0.15002 -0.17181 0.10153
Se6 0.00039 0.00241 0.00340
Ag1 0.00131 -0.00050 0.00005
Ag2 0.00019 -0.00045 -0.00032
Ag3 -0.00103 0.00072 -0.00193

O13 moved by 0.00215 0.00018 0.01484
O1 -0.00160 -0.00125 0.00394
O2 -0.00002 0.00066 0.00333
O3 -0.00020 0.00219 0.00494
O4 -0.00229 -0.00068 0.00296
O5 -0.00275 -0.00108 0.00116
O6 0.00114 0.00140 -0.00115
O7 0.00096 -0.00041 0.00384
O8 0.00049 0.00007 0.00159
O9 0.00278 0.00040 0.00258
O10 -0.00006 0.00039 0.00454
O11 -0.00028 -0.00157 0.00229
O12 0.00054 0.00018 0.00059
O13 0.10244 0.05674 -0.14321
O14 0.00762 0.01465 -0.02556
O15 -0.02651 -0.00994 0.02380
O16 0.00061 0.00061 -0.00587
O17 0.00093 0.00111 0.00043
O18 -0.00101 0.00117 -0.00042
K1 0.00071 0.00019 0.00480
K2 0.00111 -0.00023 0.00335
K3 -0.00436 -0.00423 0.00705
K4 -0.00011 -0.00020 -0.00217
K5 0.00001 0.00024 -0.00193
K6 0.00000 0.00183 -0.00248
K7 0.00167 -0.00039 0.00478
K8 0.00001 -0.00160 -0.00367
K9 -0.00030 0.00052 0.00595
Se1 0.00138 -0.00080 -0.00596
Se2 0.00162 0.00160 -0.00278
Se3 -0.00242 -0.00212 -0.00245
Se4 -0.00046 0.00221 -0.00449
Se5 -0.08163 -0.06096 0.12324
Se6 0.00000 -0.00003 0.00364
Ag1 0.00128 -0.00030 -0.00114
Ag2 -0.00023 -0.00106 -0.00161
Ag3 -0.00112 0.00068 -0.00393

O13 moved by -0.00215 -0.00018 -0.01484
O1 -0.00070 0.00185 -0.00256
O2 -0.00112 -0.00007 -0.00187
O3 0.00086 -0.00164 -0.00514
O4 -0.00112 0.00293 -0.00067
O5 -0.00273 0.00098 -0.00071
O6 -0.00115 -0.00109 0.00335
O7 -0.00125 0.00010 -0.00636
O8 0.00246 -0.00237 -0.00318
O9 0.00258 0.00028 -0.00323
O10 -0.00009 -0.00139 -0.00463
O11 0.00096 0.00086 -0.00314
O12 -0.00114 0.00017 -0.00294
O13 -0.10657 -0.05931 0.14342
O14 -0.00719 -0.01706 0.02658
O15 0.02661 0.00794 -0.02363
O16 0.00017 0.00199 0.00562
O17 -0.00031 0.00018 0.00000
O18 0.00017 0.00110 -0.00056
K1 -0.00083 -0.00043 -0.00610
K2 -0.00050 -0.00082 -0.00255
K3 0.00355 0.00369 -0.00781
K4 -0.00007 -0.00073 0.00226
K5 0.00006 0.00054 0.00225
K6 0.00001 -0.00141 0.00341
K7 -0.00206 0.00013 -0.00517
K8 0.00067 0.00141 0.00382
K9 0.00072 -0.00081 -0.00612
Se1 0.00174 -0.00128 0.00582
Se2 0.00249 -0.00066 -0.00086
Se3 -0.00182 0.00085 0.00653
Se4 -0.00029 0.00121 0.00492
Se5 0.08436 0.06590 -0.12393
Se6 0.00039 -0.00352 -0.00319
Ag1 0.00114 -0.00084 0.00298
Ag2 0.00087 0.00049 0.00187
Ag3 -0.00089 0.00077 0.00151

O14 moved by 0.01500 -0.00003 0.00000
O1 -0.00166 -0.00059 0.00217
O2 0.00087 0.00022 0.00160
O3 0.00101 0.00121 0.00463
O4 -0.00129 0.00114 0.00156
O5 -0.00429 -0.00017 0.00128
O6 0.00055 -0.00028 -0.00060
O7 0.00072 0.00000 -0.00024
O8 0.00120 -0.00084 0.00002
O9 0.00236 0.00032 0.00084
O10 -0.00011 -0.00015 0.00190
O11 0.00012 -0.00082 0.00060
O12 0.00003 0.00019 -0.00054
O13 0.05585 0.00146 -0.00109
O14 -0.31655 0.09968 -0.15884
O15 -0.00207 0.00987 0.02027
O16 0.00135 -0.00154 -0.00471
O17 0.00234 0.00121 -0.00069
O18 -0.00236 0.00144 -0.00097
K1 0.00219 0.00561 0.00322
K2 0.00375 -0.00046 -0.00052
K3 0.00135 -0.00573 0.00388
K4 -0.00010 -0.00043 -0.00055
K5 0.00004 0.00035 -0.00039
K6 0.00044 0.00146 -0.00160
K7 -0.00118 -0.00031 0.00047
K8 -0.00005 -0.00119 -0.00178
K9 0.00198 -0.00098 0.00139
Se1 0.00128 -0.00080 -0.00323
Se2 0.00346 0.00052 -0.00181
Se3 -0.00189 -0.00100 0.00076
Se4 -0.00042 0.00185 -0.00166
Se5 0.25000 -0.10931 0.13258
Se6 0.00079 -0.00165 0.00469
Ag1 0.00112 -0.00046 0.00003
Ag2 0.00016 -0.00057 -0.00040
Ag3 -0.00106 0.00074 -0.00224

O14 moved by -0.01500 0.00003 0.00000
O1 -0.00064 0.00120 -0.00081
O2 -0.00200 0.00035 -0.00018
O3 -0.00037 -0.00067 -0.00483
O4 -0.00209 0.00113 0.00072
O5 -0.00123 0.00009 -0.00081
O6 -0.00053 0.00050 0.00280
O7 -0.00103 -0.00031 -0.00233
O8 0.00175 -0.00147 -0.00162
O9 0.00299 0.00035 -0.00151
O10 -0.00004 -0.00086 -0.00203
O11 0.00056 0.00012 -0.00148
O12 -0.00064 0.00016 -0.00183
O13 -0.05826 -0.00254 0.00059
O14 0.33603 -0.11128 0.17374
O15 0.00134 -0.01212 -0.01956
O16 -0.00060 0.00414 0.00445
O17 -0.00172 0.00010 0.00110
O18 0.00150 0.00086 -0.00004
K1 -0.00207 -0.00556 -0.00440
K2 -0.00348 -0.00062 0.00085
K3 -0.00180 0.00507 -0.00454
K4 -0.00008 -0.00051 0.00067
K5 0.00003 0.00042 0.00074
K6 -0.00043 -0.00104 0.00258
K7 0.00117 0.00009 -0.00063
K8 0.00072 0.00099 0.00195
K9 -0.00162 0.00067 -0.00161
Se1 0.00182 -0.00127 0.00314
Se2 0.00068 0.00042 -0.00181
Se3 -0.00233 -0.00025 0.00336
Se4 -0.00033 0.00157 0.00213
Se5 -0.26778 0.12213 -0.14692
Se6 -0.00038 -0.00195 -0.00421
Ag1 0.00130 -0.00068 0.00183
Ag2 0.00049 0.00002 0.00068
Ag3 -0.00095 0.00072 -0.00015

O14 moved by 0.00136 0.01494 -0.00001
O1 -0.00111 0.00055 0.00032
O2 -0.00059 0.00014 0.00018
O3 0.00004 -0.00123 -0.00059
O4 -0.00222 0.00276 0.00094
O5 -0.00171 0.00272 -0.00084
O6 0.00059 0.00335 0.00510
O7 -0.00033 -0.00049 -0.00150
O8 0.00157 -0.00122 -0.00116
O9 0.00277 0.00036 -0.00074
O10 -0.00007 -0.00066 -0.00089
O11 0.00043 -0.00015 -0.00090
O12 -0.00042 0.00016 -0.00146
O13 0.01133 -0.03071 0.01534
O14 0.07560 -0.09064 0.04785
O15 0.01632 -0.02847 0.00836
O16 -0.00138 0.00859 0.00340
O17 -0.00017 0.00230 0.00022
O18 -0.00032 0.00256 -0.00053
K1 0.00767 0.00902 0.00208
K2 -0.00074 0.00199 0.00175
K3 -0.00195 0.00255 -0.00174
K4 -0.00010 -0.00054 0.00040
K5 0.00003 0.00037 0.00061
K6 -0.00022 0.00021 0.00256
K7 0.00127 0.00229 -0.00152
K8 0.00047 -0.00026 0.00047
K9 -0.00334 -0.00690 -0.00310
Se1 0.00150 -0.00127 0.00027
Se2 0.00028 -0.00214 -0.00499
Se3 -0.00213 -0.00058 0.00256
Se4 -0.00038 0.00166 0.00108
Se5 -0.10396 0.12925 -0.07254
Se6 0.00049 -0.00557 -0.00198
Ag1 0.00130 -0.00063 0.00141
Ag2 0.00042 -0.00012 0.00037
Ag3 -0.00099 0.00072 -0.00080

O14 moved by -0.00136 -0.01494 0.00001
O1 -0.00119 0.00007 0.00105
O2 -0.00055 0.00043 0.00126
O3 0.00061 0.00176 0.00037
O4 -0.00119 -0.00047 0.00136
O5 -0.00377 -0.00282 0.00134
O6 -0.00062 -0.00308 -0.00283
O7 0.00003 0.00017 -0.00103
O8 0.00139 -0.00108 -0.00043
O9 0.00258 0.00032 0.00009
O10 -0.00008 -0.00034 0.00079
O11 0.00025 -0.00056 0.00004
O12 -0.00018 0.00018 -0.00089
O13 -0.01172 0.02942 -0.01536
O14 -0.07506 0.08936 -0.04684
O15 -0.01694 0.02622 -0.00740
O16 0.00220 -0.00606 -0.00373
O17 0.00079 -0.00097 0.00016
O18 -0.00055 -0.00027 -0.00050
K1 -0.00734 -0.00885 -0.00314
K2 0.00108 -0.00308 -0.00152
K3 0.00146 -0.00311 0.00107
K4 -0.00009 -0.00040 -0.00030
K5 0.00004 0.00040 -0.00028
K6 0.00022 0.00024 -0.00159
K7 -0.00141 -0.00249 0.00151
K8 0.00021 0.00004 -0.00031
K9 0.00378 0.00658 0.00295
Se1 0.00161 -0.00079 -0.00038
Se2 0.00385 0.00306 0.00129
Se3 -0.00209 -0.00069 0.00152
Se4 -0.00037 0.00177 -0.00063
Se5 0.10278 -0.12677 0.07114
Se6 -0.00008 0.00200 0.00254
Ag1 0.00111 -0.00052 0.00042
Ag2 0.00022 -0.00043 -0.00011
Ag3 -0.00102 0.00074 -0.00161

O14 moved by 0.00215 0.00018 0.01484
O1 -0.00200 -0.00170 0.00437
O2 0.00097 0.00086 0.00413
O3 0.00229 0.00259 0.00811
O4 -0.00219 0.00021 0.00254
O5 -0.00336 -0.00143 0.00163
O6 -0.00078 0.00184 -0.00154
O7 0.00158 -0.00048 0.00455
O8 0.00043 0.00017 0.00182
O9 0.00282 0.00044 0.00263
O10 -0.00006 0.00054 0.00504
O11 -0.00032 -0.00167 0.00252
O12 0.00062 0.00020 0.00075
O13 0.00764 0.01447 -0.02616
O14 -0.20375 0.07227 -0.18878
O15 0.02508 -0.00353 0.02796
O16 0.00073 0.00003 -0.00701
O17 0.00141 0.00115 0.00004
O18 -0.00115 0.00122 -0.00047
K1 0.00082 0.00313 0.00642
K2 0.00212 0.00016 0.00020
K3 0.00175 -0.00366 0.00645
K4 -0.00011 -0.00019 -0.00223
K5 0.00000 0.00023 -0.00207
K6 0.00041 0.00219 -0.00299
K7 -0.00236 0.00012 0.00610
K8 0.00026 -0.00183 -0.00400
K9 0.00078 -0.00094 0.00557
Se1 0.00178 -0.00081 -0.00728
Se2 0.00311 0.00032 -0.00311
Se3 -0.00260 -0.00240 -0.00282
Se4 -0.00047 0.00221 -0.00497
Se5 0.16508 -0.08554 0.16531
Se6 -0.00029 0.00054 0.00455
Ag1 0.00111 -0.00025 -0.00133
Ag2 -0.00028 -0.00120 -0.00173
Ag3 -0.00111 0.00071 -0.00422

O14 moved by -0.00215 -0.00018 -0.01484
O1 -0.00030 0.00231 -0.00298
O2 -0.00210 -0.00027 -0.00266
O3 -0.00160 -0.00203 -0.00827
O4 -0.00121 0.00205 -0.00026
O5 -0.00213 0.00133 -0.00117
O6 0.00076 -0.00155 0.00374
O7 -0.00189 0.00017 -0.00707
O8 0.00252 -0.00248 -0.00341
O9 0.00253 0.00024 -0.00328
O10 -0.00009 -0.00154 -0.00513
O11 0.00100 0.00096 -0.00337
O12 -0.00122 0.00014 -0.00310
O13 -0.00801 -0.01591 0.02609
O14 0.21584 -0.07926 0.19483
O15 -0.02715 0.00145 -0.02818
O16 0.00003 0.00260 0.00677
O17 -0.00082 0.00012 0.00040
O18 0.00031 0.00105 -0.00050
K1 -0.00079 -0.00323 -0.00769
K2 -0.00195 -0.00123 0.00035
K3 -0.00223 0.00303 -0.00714
K4 -0.00007 -0.00075 0.00233
K5 0.00008 0.00054 0.00239
K6 -0.00041 -0.00179 0.00393
K7 0.00244 -0.00039 -0.00641
K8 0.00041 0.00164 0.00415
K9 -0.00040 0.00064 -0.00576
Se1 0.00134 -0.00126 0.00714
Se2 0.00103 0.00061 -0.00053
Se3 -0.00163 0.00114 0.00689
Se4 -0.00027 0.00121 0.00540
Se5 -0.17606 0.09401 -0.17032
Se6 0.00070 -0.00409 -0.00412
Ag1 0.00131 -0.00089 0.00318
Ag2 0.00092 0.00063 0.00199
Ag3 -0.00090 0.00075 0.00180

O15 moved by 0.01500 -0.00003 0.00000
O1 -0.00118 0.00031 0.00060
O2 -0.00046 0.00032 0.00075
O3 0.00067 0.00026 0.00003
O4 -0.00168 0.00117 0.00096
O5 -0.00286 -0.00011 0.00021
O6 -0.00023 0.00015 0.00074
O7 0.00171 -0.00033 0.00019
O8 0.00151 -0.00104 -0.00085
O9 0.00319 0.00050 -0.00135
O10 -0.00002 -0.00034 -0.00042
O11 0.00037 -0.00029 -0.00060
O12 -0.00040 0.00016 -0.00128
O13 0.00170 -0.01475 -0.02675
O14 -0.00147 0.01587 0.02725
O15 -0.06225 0.00412 0.00941
O16 0.00122 0.00030 0.00022
O17 0.00167 0.00207 0.00022
O18 0.00055 -0.00076 -0.00025
K1 -0.00106 -0.00009 -0.00072
K2 0.00111 -0.00046 0.00015
K3 -0.00206 -0.00027 -0.00041
K4 -0.00010 -0.00048 0.00012
K5 -0.00007 0.00040 0.00033
K6 0.00152 0.00074 -0.00004
K7 0.00160 -0.00098 0.00032
K8 0.00208 0.00061 0.00113
K9 0.00237 0.00036 -0.00072
Se1 0.00160 -0.00108 0.00001
Se2 0.00232 0.00041 -0.00165
Se3 -0.00293 -0.00138 0.00241
Se4 -0.00031 0.00174 0.00056
Se5 0.05315 -0.00618 -0.01060
Se6 -0.00197 -0.00091 -0.00009
Ag1 0.00119 -0.00057 0.00102
Ag2 0.00034 -0.00026 0.00018
Ag3 -0.00086 0.00077 -0.00110

O15 moved by -0.01500 0.00003 0.00000
O1 -0.00111 0.00032 0.00073
O2 -0.00069 0.00025 0.00066
O3 -0.00001 0.00026 -0.00031
O4 -0.00171 0.00110 0.00130
O5 -0.00264 0.00002 0.00024
O6 0.00020 0.00011 0.00144
O7 -0.00203 0.00003 -0.00283
O8 0.00145 -0.00128 -0.00077
O9 0.00215 0.00017 0.00066
O10 -0.00012 -0.00068 0.00027
O11 0.00032 -0.00040 -0.00030
O12 -0.00021 0.00019 -0.00110
O13 -0.00219 0.01360 0.02710
O14 0.00191 -0.01800 -0.02561
O15 0.06073 -0.00470 -0.00714
O16 -0.00045 0.00230 -0.00038
O17 -0.00106 -0.00081 0.00021
O18 -0.00140 0.00304 -0.00073
K1 0.00094 -0.00015 -0.00063
K2 -0.00078 -0.00061 0.00010
K3 0.00139 -0.00014 -0.00044
K4 -0.00009 -0.00046 0.00001
K5 0.00015 0.00038 0.00002
K6 -0.00153 -0.00039 0.00107
K7 -0.00133 0.00071 -0.00036
K8 -0.00140 -0.00079 -0.00094
K9 -0.00195 -0.00058 0.00046
Se1 0.00151 -0.00100 -0.00006
Se2 0.00182 0.00052 -0.00197
Se3 -0.00129 0.00014 0.00174
Se4 -0.00044 0.00168 -0.00006
Se5 -0.05294 0.00799 0.00743
Se6 0.00237 -0.00267 0.00049
Ag1 0.00123 -0.00058 0.00085
Ag2 0.00031 -0.00029 0.00011
Ag3 -0.00114 0.00068 -0.00128

O15 moved by 0.00136 0.01494 -0.00001
O1 -0.00149 -0.00046 0.00239
O2 -0.00006 0.00034 0.00193
O3 0.00050 0.00093 0.00265
O4 -0.00217 0.00192 0.00291
O5 -0.00227 0.00003 0.00104
O6 0.00111 0.00241 0.00458
O7 0.00045 -0.00174 0.00035
O8 0.00145 -0.00111 0.00089
O9 0.00205 -0.00082 0.00172
O10 0.00006 0.00130 0.00155
O11 0.00008 -0.00094 0.00089
O12 0.00010 0.00014 -0.00025
O13 -0.00761 -0.03321 -0.01030
O14 0.01106 -0.02812 -0.00099
O15 -0.00165 -0.16470 -0.16092
O16 -0.00053 0.00293 -0.00466
O17 0.00282 0.00655 -0.00091
O18 -0.00314 0.00852 -0.00146
K1 0.00005 -0.00210 -0.00174
K2 0.00036 -0.00027 -0.00203
K3 -0.00050 0.00120 0.00008
K4 -0.00013 -0.00048 -0.00122
K5 0.00002 -0.00035 -0.00099
K6 0.00100 0.00994 -0.00750
K7 -0.00090 0.00420 0.00324
K8 0.00087 0.00210 0.00098
K9 -0.00029 -0.00134 0.00310
Se1 0.00156 -0.00066 -0.00297
Se2 0.00078 -0.00017 -0.00452
Se3 -0.00206 -0.00052 0.00068
Se4 -0.00042 0.00242 -0.00172
Se5 -0.00254 0.19894 0.17190
Se6 0.00113 -0.00644 0.00555
Ag1 0.00125 -0.00057 -0.00045
Ag2 0.00008 -0.00056 -0.00084
Ag3 -0.00104 0.00065 -0.00294

O15 moved by -0.00136 -0.01494 0.00001
O1 -0.00081 0.00108 -0.00104
O2 -0.00108 0.00023 -0.00050
O3 0.00016 -0.00040 -0.00290
O4 -0.00124 0.00038 -0.00061
O5 -0.00319 -0.00010 -0.00057
O6 -0.00113 -0.00213 -0.00224
O7 -0.00074 0.00142 -0.00284
O8 0.00150 -0.00117 -0.00249
O9 0.00331 0.00151 -0.00237
O10 -0.00020 -0.00232 -0.00168
O11 0.00061 0.00024 -0.00176
O12 -0.00071 0.00021 -0.00212
O13 0.00687 0.03151 0.00971
O14 -0.01039 0.02552 0.00176
O15 0.00137 0.16040 0.15413
O16 0.00131 -0.00035 0.00440
O17 -0.00223 -0.00529 0.00130
O18 0.00231 -0.00630 0.00043
K1 -0.00016 0.00187 0.00038
K2 -0.00003 -0.00080 0.00226
K3 -0.00017 -0.00164 -0.00091
K4 -0.00005 -0.00046 0.00133
K5 0.00006 0.00113 0.00134
K6 -0.00094 -0.00916 0.00796
K7 0.00071 -0.00443 -0.00326
K8 -0.00024 -0.00247 -0.00111
K9 0.00064 0.00054 -0.00301
Se1 0.00155 -0.00140 0.00289
Se2 0.00332 0.00106 0.00083
Se3 -0.00217 -0.00077 0.00340
Se4 -0.00033 0.00101 0.00219
Se5 0.00201 -0.19209 -0.16378
Se6 -0.00073 0.00292 -0.00504
Ag1 0.00116 -0.00058 0.00230
Ag2 0.00057 0.00001 0.00112
Ag3 -0.00097 0.00080 0.00054

O15 moved by 0.00215 0.00018 0.01484
O1 -0.00214 -0.00202 0.00557
O2 0.00111 0.00046 0.00420
O3 0.00063 0.00240 0.00861
O4 -0.00293 0.00203 0.00478
O5 -0.00244 -0.00037 0.00323
O6 0.00153 0.00200 0.00638
O7 0.00356 -0.00122 0.00524
O8 0.00025 0.00065 0.00270
O9 0.00163 0.00044 0.00495
O10 -0.00029 0.00085 0.00805
O11 -0.00068 -0.00232 0.00406
O12 0.00132 0.00004 0.00152
O13 -0.02149 0.00059 0.02298
O14 0.02022 0.00731 0.03000
O15 -0.00064 -0.16792 -0.35929
O16 0.00078 -0.00334 -0.01161
O17 0.00433 0.00431 -0.00612
O18 -0.00484 0.00491 -0.00674
K1 -0.00044 -0.00433 -0.00156
K2 0.00042 -0.00028 -0.00573
K3 -0.00020 0.00415 -0.00267
K4 -0.00016 -0.00039 -0.00326
K5 -0.00012 -0.00006 -0.00124
K6 0.00003 -0.00312 0.00835
K7 -0.00010 -0.00016 0.01172
K8 0.00133 0.00213 0.00720
K9 -0.00021 -0.00431 0.00928
Se1 0.00136 -0.00015 -0.00875
Se2 0.00096 -0.00096 -0.00755
Se3 -0.00121 -0.00278 -0.00407
Se4 -0.00074 0.00276 -0.00749
Se5 -0.00104 0.16094 0.27347
Se6 0.00068 -0.00112 0.01479
Ag1 0.00115 -0.00049 -0.00286
Ag2 -0.00038 -0.00121 -0.00254
Ag3 -0.00125 0.00057 -0.00563

O15 moved by -0.00215 -0.00018 -0.01484
O1 -0.00016 0.00263 -0.00420
O2 -0.00225 0.00012 -0.00276
O3 0.00003 -0.00186 -0.00883
O4 -0.00047 0.00024 -0.00249
O5 -0.00305 0.00029 -0.00277
O6 -0.00155 -0.00172 -0.00418
O7 -0.00389 0.00093 -0.00776
O8 0.00270 -0.00295 -0.00430
O9 0.00374 0.00025 -0.00562
O10 0.00014 -0.00187 -0.00817
O11 0.00137 0.00162 -0.00494
O12 -0.00193 0.00031 -0.00388
O13 0.02030 -0.00159 -0.02256
O14 -0.01901 -0.00898 -0.02777
O15 0.00107 0.15028 0.33929
O16 -0.00001 0.00597 0.01134
O17 -0.00374 -0.00301 0.00658
O18 0.00400 -0.00263 0.00578
K1 0.00032 0.00404 0.00024
K2 -0.00008 -0.00078 0.00593
K3 -0.00048 -0.00450 0.00186
K4 -0.00002 -0.00055 0.00337
K5 0.00020 0.00084 0.00155
K6 0.00004 0.00402 -0.00778
K7 -0.00009 -0.00002 -0.01175
K8 -0.00076 -0.00283 -0.00772
K9 0.00059 0.00388 -0.00942
Se1 0.00174 -0.00192 0.00864
Se2 0.00318 0.00189 0.00391
Se3 -0.00304 0.00150 0.00814
Se4 -0.00001 0.00066 0.00795
Se5 -0.00020 -0.14272 -0.25411
Se6 -0.00026 -0.00245 -0.01433
Ag1 0.00127 -0.00065 0.00472
Ag2 0.00103 0.00066 0.00282
Ag3 -0.00076 0.00088 0.00323

O16 moved by 0.01500 -0.00003 0.00000
O1 -0.00112 0.00036 0.00054
O2 -0.00066 0.00027 0.00064
O3 0.00038 0.00044 -0.00044
O4 -0.00168 0.00127 0.00112
O5 -0.00222 0.00012 -0.00076
O6 0.00187 -0.00005 0.00268
O7 -0.00036 -0.00013 -0.00159
O8 0.00149 -0.00111 -0.00095
O9 0.00257 0.00028 -0.00034
O10 0.00027 -0.00050 0.00013
O11 0.00030 -0.00036 -0.00048
O12 -0.00019 0.00021 -0.00113
O13 0.00105 0.00080 -0.00011
O14 0.00127 -0.00303 0.00078
O15 0.00039 -0.00211 0.00070
O16 -0.06077 0.00487 0.00745
O17 0.00217 -0.01360 -0.02700
O18 -0.00204 0.01801 0.02566
K1 0.00147 0.00046 -0.00126
K2 0.00006 -0.00052 0.00025
K3 0.00140 0.00049 0.00060
K4 -0.00010 -0.00048 0.00010
K5 0.00099 0.00047 0.00018
K6 -0.00100 0.00023 0.00044
K7 0.00209 0.00035 -0.00055
K8 -0.00139 -0.00015 0.00010
K9 0.00146 -0.00094 0.00027
Se1 0.00162 -0.00100 0.00023
Se2 0.00124 -0.00031 -0.00153
Se3 -0.00187 -0.00070 0.00219
Se4 -0.00033 0.00168 0.00024
Se5 -0.00217 0.00268 -0.00063
Se6 0.05313 -0.00796 -0.00756
Ag1 0.00135 -0.00053 0.00100
Ag2 0.00033 -0.00026 0.00016
Ag3 -0.00102 0.00073 -0.00113

O16 moved by -0.01500 0.00003 0.00000
O1 -0.00118 0.00025 0.00084
O2 -0.00048 0.00030 0.00081
O3 0.00028 0.00010 0.00025
O4 -0.00174 0.00103 0.00120
O5 -0.00326 -0.00021 0.00125
O6 -0.00187 0.00031 -0.00034
O7 0.00006 -0.00017 -0.00089
O8 0.00146 -0.00118 -0.00062
O9 0.00279 0.00040 -0.00030
O10 -0.00041 -0.00050 -0.00020
O11 0.00038 -0.00036 -0.00036
O12 -0.00041 0.00014 -0.00122
O13 -0.00168 -0.00207 -0.00013
O14 -0.00069 0.00077 0.00030
O15 -0.00128 -0.00011 0.00011
O16 0.06218 -0.00392 -0.00907
O17 -0.00170 0.01474 0.02684
O18 0.00133 -0.01585 -0.02720
K1 -0.00157 -0.00066 -0.00015
K2 0.00027 -0.00055 -0.00005
K3 -0.00208 -0.00089 -0.00146
K4 -0.00009 -0.00046 -0.00001
K5 -0.00091 0.00031 0.00012
K6 0.00100 0.00017 0.00053
K7 -0.00224 -0.00058 0.00062
K8 0.00206 -0.00002 0.00007
K9 -0.00146 0.00076 -0.00041
Se1 0.00149 -0.00106 -0.00038
Se2 0.00288 0.00120 -0.00219
Se3 -0.00238 -0.00058 0.00187
Se4 -0.00042 0.00175 0.00017
Se5 0.00217 0.00092 -0.00006
Se6 -0.05295 0.00617 0.01044
Ag1 0.00107 -0.00062 0.00082
Ag2 0.00030 -0.00030 0.00010
Ag3 -0.00098 0.00072 -0.00130

O16 moved by 0.00136 0.01494 -0.00001
O1 -0.00141 -0.00028 0.00201
O2 -0.00016 0.00025 0.00165
O3 0.00046 0.00208 0.00151
O4 -0.00172 0.00116 0.00283
O5 -0.00338 -0.00122 0.00228
O6 0.00058 -0.00144 0.00269
O7 0.00096 0.00211 0.00209
O8 0.00102 -0.00039 0.00095
O9 0.00313 0.00040 0.00048
O10 0.00009 0.00017 0.00273
O11 0.00000 -0.00112 0.00128
O12 0.00021 0.00022 0.00004
O13 0.00222 0.00529 -0.00121
O14 -0.00245 0.00631 -0.00039
O15 -0.00137 0.00054 -0.00407
O16 -0.00144 -0.16013 -0.15374
O17 -0.00688 -0.03151 -0.00962
O18 0.01025 -0.02551 -0.00172
K1 0.00089 0.00923 -0.00814
K2 0.00014 -0.00127 -0.00107
K3 0.00024 0.00217 0.00075
K4 -0.00013 -0.00047 -0.00122
K5 0.00023 0.00065 -0.00199
K6 0.00010 -0.00180 -0.00056
K7 -0.00051 -0.00077 0.00292
K8 0.00018 0.00135 0.00058
K9 -0.00058 0.00420 0.00316
Se1 0.00151 -0.00033 -0.00201
Se2 0.00211 0.00059 -0.00318
Se3 -0.00337 -0.00123 -0.00061
Se4 -0.00037 0.00208 -0.00271
Se5 0.00092 -0.00291 0.00490
Se6 -0.00180 0.19204 0.16360
Ag1 0.00117 -0.00064 -0.00081
Ag2 0.00008 -0.00057 -0.00084
Ag3 -0.00096 0.00073 -0.00257

O16 moved by -0.00136 -0.01494 0.00001
O1 -0.00088 0.00090 -0.00064
O2 -0.00097 0.00032 -0.00021
O3 0.00020 -0.00154 -0.00172
O4 -0.00167 0.00110 -0.00054
O5 -0.00212 0.00112 -0.00181
O6 -0.00061 0.00172 -0.00050
O7 -0.00127 -0.00243 -0.00473
O8 0.00195 -0.00194 -0.00256
O9 0.00221 0.00027 -0.00114
O10 -0.00024 -0.00117 -0.00282
O11 0.00068 0.00042 -0.00214
O12 -0.00081 0.00012 -0.00240
O13 -0.00283 -0.00656 0.00101
O14 0.00300 -0.00851 0.00151
O15 0.00047 -0.00274 0.00498
O16 0.00160 0.16480 0.16118
O17 0.00760 0.03320 0.01041
O18 -0.01119 0.02813 0.00104
K1 -0.00105 -0.00986 0.00730
K2 0.00019 0.00020 0.00127
K3 -0.00087 -0.00238 -0.00129
K4 -0.00005 -0.00046 0.00133
K5 -0.00015 0.00012 0.00231
K6 -0.00010 0.00218 0.00155
K7 0.00042 0.00111 -0.00320
K8 0.00050 -0.00149 -0.00042
K9 0.00103 -0.00443 -0.00333
Se1 0.00160 -0.00174 0.00189
Se2 0.00201 0.00035 -0.00046
Se3 -0.00083 -0.00001 0.00474
Se4 -0.00038 0.00134 0.00315
Se5 -0.00093 0.00645 -0.00569
Se6 0.00272 -0.19887 -0.17201
Ag1 0.00124 -0.00050 0.00266
Ag2 0.00057 0.00001 0.00112
Ag3 -0.00105 0.00073 0.00017

O16 moved by 0.00215 0.00018 0.01484
O1 -0.00216 -0.00167 0.00518
O2 0.00105 0.00016 0.00341
O3 0.00011 0.00163 0.00800
O4 -0.00292 0.00293 0.00464
O5 -0.00380 0.00005 0.00552
O6 0.00372 -0.00095 0.00761
O7 0.00139 0.00170 0.00402
O8 0.00024 -0.00025 0.00284
O9 0.00298 0.00001 0.00267
O10 0.00022 0.00163 0.00866
O11 -0.00066 -0.00266 0.00445
O12 0.00138 0.00034 0.00231
O13 0.00373 0.00300 -0.00648
O14 -0.00413 0.00264 -0.00574
O15 -0.00005 -0.00578 -0.01101
O16 -0.00113 -0.15003 -0.33891
O17 -0.02031 0.00158 0.02266
O18 0.01888 0.00898 0.02780
K1 -0.00009 -0.00394 0.00759
K2 0.00000 -0.00098 -0.00128
K3 0.00075 0.00252 0.00735
K4 -0.00016 -0.00039 -0.00326
K5 0.00028 0.00063 -0.00565
K6 -0.00038 -0.00397 -0.00042
K7 -0.00045 -0.00411 0.00933
K8 0.00048 0.00421 -0.00219
K9 0.00023 -0.00021 0.01166
Se1 0.00118 0.00002 -0.00776
Se2 0.00299 -0.00167 -0.00793
Se3 -0.00323 -0.00206 -0.00369
Se4 -0.00055 0.00259 -0.00847
Se5 0.00045 0.00246 0.01418
Se6 0.00042 0.14270 0.25396
Ag1 0.00096 -0.00072 -0.00351
Ag2 -0.00038 -0.00121 -0.00255
Ag3 -0.00106 0.00080 -0.00500

O16 moved by -0.00215 -0.00018 -0.01484
O1 -0.00014 0.00228 -0.00382
O2 -0.00218 0.00042 -0.00198
O3 0.00054 -0.00108 -0.00822
O4 -0.00047 -0.00066 -0.00236
O5 -0.00169 -0.00014 -0.00504
O6 -0.00372 0.00120 -0.00539
O7 -0.00169 -0.00202 -0.00653
O8 0.00271 -0.00205 -0.00443
O9 0.00238 0.00067 -0.00333
O10 -0.00037 -0.00264 -0.00878
O11 0.00135 0.00197 -0.00532
O12 -0.00199 0.00001 -0.00467
O13 -0.00434 -0.00431 0.00622
O14 0.00470 -0.00490 0.00679
O15 -0.00084 0.00353 0.01194
O16 0.00061 0.16804 0.35957
O17 0.02148 -0.00059 -0.02288
O18 -0.02035 -0.00729 -0.02995
K1 -0.00009 0.00319 -0.00853
K2 0.00032 -0.00009 0.00151
K3 -0.00132 -0.00241 -0.00750
K4 -0.00002 -0.00055 0.00337
K5 -0.00021 0.00013 0.00600
K6 0.00039 0.00441 0.00137
K7 0.00034 0.00408 -0.00938
K8 0.00020 -0.00444 0.00233
K9 0.00023 -0.00007 -0.01182
Se1 0.00193 -0.00209 0.00766
Se2 0.00116 0.00260 0.00429
Se3 -0.00101 0.00079 0.00777
Se4 -0.00019 0.00083 0.00893
Se5 -0.00048 0.00113 -0.01494
Se6 0.00121 -0.16090 -0.27362
Ag1 0.00146 -0.00042 0.00535
Ag2 0.00103 0.00066 0.00282
Ag3 -0.00094 0.00065 0.00259

O17 moved by 0.01500 -0.00003 0.00000
O1 -0.00094 0.00076 -0.00032
O2 -0.00089 0.00029 0.00012
O3 0.00037 -0.00002 -0.00195
O4 -0.00144 0.00084 0.00039
O5 -0.00240 -0.00004 -0.00092
O6 -0.00071 0.00003 0.00021
O7 -0.00122 0.00065 0.00034
O8 0.00112 -0.00072 -0.00148
O9 0.00464 0.00051 -0.00154
O10 0.00109 -0.00140 -0.00331
O11 0.00069 0.00033 -0.00175
O12 -0.00117 0.00038 -0.00166
O13 -0.00197 -0.00085 0.00076
O14 0.00233 -0.00180 0.00139
O15 0.00092 0.00130 0.00430
O16 0.00239 -0.00610 -0.02130
O17 -0.28699 -0.11976 0.14435
O18 0.05576 0.00734 -0.00084
K1 -0.00021 -0.00136 0.00127
K2 0.00017 -0.00050 0.00060
K3 0.00012 0.00092 0.00129
K4 -0.00007 -0.00047 0.00067
K5 0.00422 0.00080 0.00171
K6 0.00057 -0.00273 -0.00159
K7 0.00304 -0.00210 -0.00208
K8 0.00596 0.00908 -0.00742
K9 -0.00154 0.00031 -0.00069
Se1 0.00160 -0.00121 0.00172
Se2 0.00180 0.00078 -0.00063
Se3 -0.00282 -0.00122 0.00162
Se4 0.00026 0.00137 0.00294
Se5 -0.00023 0.00141 -0.00418
Se6 0.21479 0.11315 -0.11433
Ag1 0.00126 -0.00056 0.00188
Ag2 0.00047 -0.00007 0.00066
Ag3 -0.00101 0.00066 -0.00023

O17 moved by -0.01500 0.00003 0.00000
O1 -0.00136 -0.00015 0.00169
O2 -0.00025 0.00028 0.00133
O3 0.00029 0.00056 0.00173
O4 -0.00197 0.00145 0.00190
O5 -0.00308 -0.00004 0.00140
O6 0.00070 0.00024 0.00206
O7 0.00092 -0.00093 -0.00283
O8 0.00182 -0.00158 -0.00010
O9 0.00077 0.00017 0.00086
O10 -0.00123 0.00039 0.00316
O11 -0.00001 -0.00103 0.00088
O12 0.00055 -0.00003 -0.00070
O13 0.00132 -0.00048 -0.00097
O14 -0.00173 -0.00046 -0.00029
O15 -0.00182 -0.00350 -0.00338
O16 -0.00151 0.00869 0.02130
O17 0.30257 0.13115 -0.15539
O18 -0.05840 -0.00557 0.00010
K1 0.00009 0.00109 -0.00262
K2 0.00016 -0.00057 -0.00040
K3 -0.00079 -0.00130 -0.00213
K4 -0.00011 -0.00046 -0.00057
K5 -0.00418 -0.00002 -0.00147
K6 -0.00042 0.00294 0.00248
K7 -0.00319 0.00199 0.00211
K8 -0.00496 -0.00886 0.00727
K9 0.00209 -0.00056 0.00065
Se1 0.00151 -0.00086 -0.00184
Se2 0.00232 0.00013 -0.00305
Se3 -0.00144 -0.00005 0.00244
Se4 -0.00099 0.00205 -0.00248
Se5 0.00023 0.00220 0.00339
Se6 -0.22824 -0.12662 0.12604
Ag1 0.00115 -0.00058 -0.00003
Ag2 0.00017 -0.00049 -0.00039
Ag3 -0.00100 0.00080 -0.00217

O17 moved by 0.00136 0.01494 -0.00001
O1 -0.00096 0.00069 -0.00017
O2 -0.00083 0.00030 0.00020
O3 0.00034 0.00001 -0.00158
O4 -0.00150 0.00089 0.00050
O5 -0.00262 -0.00006 -0.00050
O6 -0.00056 -0.00009 0.00019
O7 0.00065 0.00430 0.00191
O8 0.00094 0.00075 -0.00176
O9 0.00396 0.00264 -0.00101
O10 0.00012 -0.00207 -0.00096
O11 0.00043 -0.00002 -0.00114
O12 -0.00043 0.00012 -0.00168
O13 -0.00064 0.00121 0.00045
O14 0.00102 0.00039 0.00107
O15 0.00112 0.00494 0.00423
O16 -0.01340 -0.03028 0.00137
O17 -0.14873 -0.13548 0.08999
O18 0.00680 -0.02839 0.01472
K1 -0.00012 -0.00073 0.00234
K2 0.00016 -0.00053 0.00069
K3 -0.00013 0.00013 0.00034
K4 -0.00007 -0.00050 0.00069
K5 0.00181 0.00327 0.00170
K6 -0.00483 0.00553 0.00057
K7 0.00203 -0.00430 -0.00323
K8 0.00591 0.00722 -0.00550
K9 -0.00197 0.00256 -0.00178
Se1 0.00158 -0.00122 0.00141
Se2 0.00206 0.00077 -0.00081
Se3 -0.00263 -0.00295 -0.00017
Se4 -0.00018 0.00143 0.00120
Se5 -0.00020 -0.00240 -0.00354
Se6 0.15024 0.17184 -0.10168
Ag1 0.00123 -0.00056 0.00165
Ag2 0.00046 -0.00011 0.00059
Ag3 -0.00110 0.00066 -0.00033

O17 moved by -0.00136 -0.01494 0.00001
O1 -0.00134 -0.00007 0.00153
O2 -0.00031 0.00028 0.00123
O3 0.00032 0.00052 0.00135
O4 -0.00190 0.00139 0.00179
O5 -0.00286 -0.00002 0.00096
O6 0.00054 0.00037 0.00205
O7 -0.00096 -0.00458 -0.00449
O8 0.00201 -0.00306 0.00014
O9 0.00140 -0.00195 0.00032
O10 -0.00027 0.00106 0.00087
O11 0.00025 -0.00069 0.00027
O12 -0.00017 0.00023 -0.00067
O13 0.00002 -0.00253 -0.00063
O14 -0.00046 -0.00266 0.00007
O15 -0.00201 -0.00709 -0.00328
O16 0.01457 0.03318 -0.00176
O17 0.15516 0.13771 -0.09361
O18 -0.00738 0.03095 -0.01599
K1 0.00000 0.00043 -0.00372
K2 0.00017 -0.00053 -0.00048
K3 -0.00054 -0.00048 -0.00117
K4 -0.00011 -0.00044 -0.00058
K5 -0.00173 -0.00246 -0.00138
K6 0.00511 -0.00545 0.00024
K7 -0.00227 0.00443 0.00330
K8 -0.00480 -0.00705 0.00531
K9 0.00241 -0.00280 0.00163
Se1 0.00153 -0.00086 -0.00152
Se2 0.00206 0.00015 -0.00285
Se3 -0.00159 0.00167 0.00430
Se4 -0.00056 0.00199 -0.00076
Se5 0.00021 0.00595 0.00273
Se6 -0.15698 -0.17734 0.10700
Ag1 0.00119 -0.00058 0.00020
Ag2 0.00018 -0.00045 -0.00032
Ag3 -0.00091 0.00080 -0.00206

O17 moved by 0.00215 0.00018 0.01484
O1 -0.00176 -0.00091 0.00338
O2 0.00027 0.00029 0.00247
O3 0.00035 0.00115 0.00446
O4 -0.00268 0.00235 0.00352
O5 -0.00264 0.00001 0.00313
O6 0.00109 -0.00012 0.00621
O7 0.00099 0.00107 -0.00350
O8 0.00089 -0.00294 0.00101
O9 0.00267 -0.00068 0.00061
O10 -0.00062 0.00141 0.00498
O11 -0.00011 -0.00189 0.00281
O12 0.00026 0.00053 0.00141
O13 0.00030 -0.00019 0.00010
O14 -0.00030 -0.00109 0.00061
O15 -0.00023 -0.00180 -0.00529
O16 -0.02666 -0.00775 0.02396
O17 0.10661 0.05933 -0.14328
O18 0.00705 0.01706 -0.02653
K1 -0.00006 0.00148 -0.00360
K2 0.00014 -0.00069 -0.00197
K3 -0.00067 -0.00170 -0.00416
K4 -0.00011 -0.00021 -0.00215
K5 0.00067 0.00068 0.00276
K6 0.00078 0.00050 0.00592
K7 -0.00059 0.00058 0.00603
K8 -0.00355 -0.00399 0.00748
K9 0.00219 -0.00036 0.00507
Se1 0.00147 -0.00053 -0.00474
Se2 0.00177 -0.00102 -0.00631
Se3 -0.00254 0.00049 0.00108
Se4 -0.00055 0.00194 -0.00564
Se5 -0.00019 0.00353 0.00305
Se6 -0.08419 -0.06591 0.12379
Ag1 0.00109 -0.00061 -0.00179
Ag2 -0.00022 -0.00105 -0.00160
Ag3 -0.00093 0.00100 -0.00326

O17 moved by -0.00215 -0.00018 -0.01484
O1 -0.00054 0.00153 -0.00204
O2 -0.00141 0.00028 -0.00105
O3 0.00031 -0.00062 -0.00472
O4 -0.00072 -0.00008 -0.00125
O5 -0.00284 -0.00010 -0.00267
O6 -0.00112 0.00039 -0.00399
O7 -0.00130 -0.00142 0.00100
O8 0.00207 0.00066 -0.00262
O9 0.00268 0.00138 -0.00126
O10 0.00047 -0.00243 -0.00511
O11 0.00080 0.00120 -0.00370
O12 -0.00086 -0.00019 -0.00379
O13 -0.00094 -0.00111 -0.00034
O14 0.00088 -0.00116 0.00046
O15 -0.00067 -0.00042 0.00620
O16 0.02645 0.01014 -0.02347
O17 -0.10251 -0.05677 0.14325
O18 -0.00776 -0.01464 0.02561
K1 -0.00006 -0.00175 0.00229
K2 0.00019 -0.00038 0.00220
K3 -0.00001 0.00131 0.00333
K4 -0.00007 -0.00073 0.00227
K5 -0.00088 0.00008 -0.00302
K6 -0.00077 -0.00012 -0.00499
K7 0.00044 -0.00074 -0.00605
K8 0.00437 0.00395 -0.00739
K9 -0.00154 0.00016 -0.00488
Se1 0.00165 -0.00154 0.00466
Se2 0.00236 0.00195 0.00267
Se3 -0.00168 -0.00177 0.00300
Se4 -0.00020 0.00148 0.00614
Se5 0.00020 0.00004 -0.00378
Se6 0.08184 0.06098 -0.12340
Ag1 0.00132 -0.00053 0.00366
Ag2 0.00087 0.00050 0.00189
Ag3 -0.00108 0.00045 0.00087

O18 moved by 0.01500 -0.00003 0.00000
O1 -0.00137 -0.00017 0.00172
O2 -0.00023 0.00031 0.00136
O3 0.00030 0.00062 0.00186
O4 -0.00198 0.00146 0.00197
O5 -0.00306 -0.00006 0.00142
O6 0.00087 0.00029 0.00218
O7 0.00038 -0.00052 -0.00295
O8 0.00186 -0.00114 -0.00038
O9 0.00116 0.00020 0.00071
O10 0.00063 0.00043 0.00466
O11 -0.00017 -0.00124 0.00105
O12 0.00113 0.00010 -0.00028
O13 0.00171 -0.00011 -0.00100
O14 -0.00163 -0.00085 0.00009
O15 0.00054 -0.00395 -0.00412
O16 -0.00139 0.01231 0.01989
O17 0.05826 0.00254 -0.00049
O18 -0.33621 0.11132 -0.17370
K1 0.00038 0.00111 -0.00277
K2 0.00017 -0.00057 -0.00046
K3 -0.00072 -0.00128 -0.00229
K4 -0.00010 -0.00043 -0.00056
K5 0.00367 0.00047 -0.00056
K6 0.00202 0.00564 0.00422
K7 0.00176 -0.00089 0.00151
K8 0.00180 -0.00536 0.00421
K9 -0.00104 -0.00031 0.00054
Se1 0.00151 -0.00089 -0.00196
Se2 0.00228 0.00008 -0.00314
Se3 -0.00073 -0.00059 0.00203
Se4 -0.00063 0.00194 -0.00296
Se5 0.00058 0.00196 0.00407
Se6 0.26800 -0.12216 0.14676
Ag1 0.00115 -0.00056 -0.00012
Ag2 0.00016 -0.00057 -0.00041
Ag3 -0.00109 0.00084 -0.00211

O18 moved by -0.01500 0.00003 0.00000
O1 -0.00093 0.00078 -0.00035
O2 -0.00090 0.00027 0.00008
O3 0.00036 -0.00009 -0.00207
O4 -0.00143 0.00083 0.00033
O5 -0.00243 -0.00003 -0.00094
O6 -0.00088 -0.00002 0.00009
O7 -0.00072 0.00026 0.00045
O8 0.00107 -0.00115 -0.00121
O9 0.00423 0.00047 -0.00137
O10 -0.00076 -0.00144 -0.00479
O11 0.00086 0.00054 -0.00192
O12 -0.00175 0.00025 -0.00207
O13 -0.00235 -0.00121 0.00079
O14 0.00222 -0.00142 0.00102
O15 -0.00141 0.00173 0.00504
O16 0.00201 -0.00968 -0.01994
O17 -0.05587 -0.00146 0.00118
O18 0.31642 -0.09969 0.15889
K1 -0.00049 -0.00139 0.00141
K2 0.00016 -0.00050 0.00067
K3 0.00005 0.00090 0.00144
K4 -0.00008 -0.00051 0.00066
K5 -0.00354 0.00032 0.00079
K6 -0.00224 -0.00555 -0.00341
K7 -0.00185 0.00075 -0.00148
K8 -0.00135 0.00544 -0.00422
K9 0.00131 0.00008 -0.00056
Se1 0.00160 -0.00118 0.00184
Se2 0.00184 0.00083 -0.00054
Se3 -0.00351 -0.00070 0.00202
Se4 -0.00011 0.00148 0.00341
Se5 -0.00059 0.00166 -0.00484
Se6 -0.24982 0.10935 -0.13271
Ag1 0.00126 -0.00058 0.00197
Ag2 0.00048 0.00001 0.00068
Ag3 -0.00091 0.00062 -0.00030

O18 moved by 0.00136 0.01494 -0.00001
O1 -0.00106 0.00052 0.00020
O2 -0.00069 0.00028 0.00043
O3 0.00034 0.00010 -0.00096
O4 -0.00161 0.00107 0.00078
O5 -0.00265 -0.00002 -0.00019
O6 -0.00019 -0.00019 0.00088
O7 0.00046 0.00306 0.00268
O8 0.00096 0.00045 -0.00102
O9 0.00371 0.00312 -0.00144
O10 -0.00035 -0.00200 -0.00053
O11 0.00038 -0.00011 -0.00080
O12 -0.00032 0.00003 -0.00172
O13 -0.00080 0.00097 -0.00006
O14 0.00041 0.00028 0.00055
O15 -0.00226 0.00625 0.00406
O16 0.01688 -0.02603 0.00772
O17 0.01171 -0.02943 0.01546
O18 0.07495 -0.08938 0.04690
K1 -0.00027 -0.00016 0.00141
K2 0.00016 -0.00055 0.00055
K3 -0.00021 -0.00033 -0.00002
K4 -0.00010 -0.00054 0.00041
K5 -0.00088 0.00293 0.00180
K6 0.00729 0.00894 0.00296
K7 -0.00365 -0.00681 -0.00305
K8 -0.00146 0.00282 -0.00141
K9 0.00155 0.00226 -0.00160
Se1 0.00155 -0.00110 0.00081
Se2 0.00204 0.00052 -0.00130
Se3 -0.00390 -0.00323 -0.00107
Se4 -0.00043 0.00147 0.00056
Se5 0.00028 -0.00199 -0.00269
Se6 -0.10261 0.12680 -0.07129
Ag1 0.00122 -0.00058 0.00134
Ag2 0.00042 -0.00012 0.00038
Ag3 -0.00090 0.00067 -0.00070

O18 moved by -0.00136 -0.01494 0.00001
O1 -0.00124 0.00010 0.00115
O2 -0.00045 0.00030 0.00100
O3 0.00032 0.00043 0.00072
O4 -0.00179 0.00121 0.00150
O5 -0.00284 -0.00007 0.00064
O6 0.00017 0.00047 0.00135
O7 -0.00075 -0.00337 -0.00525
O8 0.00199 -0.00277 -0.00060
O9 0.00164 -0.00243 0.00074
O10 0.00021 0.00099 0.00042
O11 0.00031 -0.00059 -0.00008
O12 -0.00028 0.00032 -0.00064
O13 0.00016 -0.00230 -0.00012
O14 0.00018 -0.00255 0.00058
O15 0.00132 -0.00840 -0.00308
O16 -0.01637 0.02866 -0.00803
O17 -0.01134 0.03072 -0.01524
O18 -0.07576 0.09067 -0.04782
K1 0.00016 -0.00014 -0.00275
K2 0.00017 -0.00052 -0.00034
K3 -0.00047 -0.00003 -0.00080
K4 -0.00009 -0.00040 -0.00029
K5 0.00095 -0.00213 -0.00148
K6 -0.00773 -0.00896 -0.00228
K7 0.00348 0.00667 0.00301
K8 0.00196 -0.00284 0.00141
K9 -0.00114 -0.00252 0.00143
Se1 0.00156 -0.00098 -0.00090
Se2 0.00208 0.00041 -0.00235
Se3 -0.00033 0.00197 0.00521
Se4 -0.00032 0.00194 -0.00009
Se5 -0.00030 0.00558 0.00183
Se6 0.10419 -0.12926 0.07240
Ag1 0.00120 -0.00056 0.00052
Ag2 0.00022 -0.00043 -0.00010
Ag3 -0.00110 0.00079 -0.00169

O18 moved by 0.00215 0.00018 0.01484
O1 -0.00180 -0.00101 0.00362
O2 0.00035 0.00032 0.00263
O3 0.00035 0.00130 0.00496
O4 -0.00274 0.00246 0.00375
O5 -0.00260 0.00006 0.00319
O6 0.00172 -0.00019 0.00692
O7 -0.00091 0.00153 -0.00389
O8 0.00099 -0.00206 0.00060
O9 0.00206 -0.00104 0.00107
O10 0.00185 0.00180 0.00809
O11 -0.00051 -0.00234 0.00323
O12 0.00123 0.00073 0.00220
O13 0.00081 -0.00012 -0.00030
O14 -0.00045 -0.00104 0.00055
O15 -0.00009 -0.00240 -0.00644
O16 0.02710 -0.00126 0.02850
O17 0.00800 0.01590 -0.02599
O18 -0.21598 0.07928 -0.19472
K1 0.00035 0.00186 -0.00412
K2 0.00013 -0.00069 -0.00211
K3 -0.00041 -0.00193 -0.00449
K4 -0.00011 -0.00019 -0.00222
K5 0.00216 0.00109 -0.00010
K6 0.00074 0.00331 0.00751
K7 0.00053 -0.00087 0.00567
K8 0.00223 -0.00333 0.00681
K9 -0.00230 0.00016 0.00632
Se1 0.00145 -0.00053 -0.00522
Se2 0.00158 -0.00131 -0.00667
Se3 -0.00107 -0.00078 0.00075
Se4 -0.00015 0.00193 -0.00697
Se5 -0.00050 0.00410 0.00397
Se6 0.17624 -0.09401 0.17015
Ag1 0.00110 -0.00059 -0.00207
Ag2 -0.00027 -0.00119 -0.00172
Ag3 -0.00110 0.00104 -0.00345

O18 moved by -0.00215 -0.00018 -0.01484
O1 -0.00050 0.00163 -0.00227
O2 -0.00149 0.00025 -0.00121
O3 0.00031 -0.00077 -0.00521
O4 -0.00065 -0.00018 -0.00148
O5 -0.00289 -0.00014 -0.00273
O6 -0.00174 0.00046 -0.00470
O7 0.00062 -0.00186 0.00140
O8 0.00197 -0.00022 -0.00220
O9 0.00330 0.00174 -0.00172
O10 -0.00203 -0.00283 -0.00828
O11 0.00120 0.00165 -0.00412
O12 -0.00185 -0.00039 -0.00460
O13 -0.00142 -0.00116 0.00006
O14 0.00102 -0.00121 0.00052
O15 -0.00079 0.00016 0.00734
O16 -0.02514 0.00373 -0.02762
O17 -0.00765 -0.01447 0.02625
O18 0.20362 -0.07227 0.18875
K1 -0.00046 -0.00212 0.00280
K2 0.00020 -0.00038 0.00235
K3 -0.00026 0.00153 0.00366
K4 -0.00007 -0.00075 0.00234
K5 -0.00193 -0.00031 0.00010
K6 -0.00087 -0.00307 -0.00661
K7 -0.00065 0.00072 -0.00566
K8 -0.00175 0.00337 -0.00679
K9 0.00249 -0.00034 -0.00619
Se1 0.00166 -0.00154 0.00514
Se2 0.00255 0.00223 0.00304
Se3 -0.00316 -0.00049 0.00332
Se4 -0.00061 0.00150 0.00746
Se5 0.00048 -0.00053 -0.00469
Se6 -0.16487 0.08555 -0.16543
Ag1 0.00131 -0.00056 0.00394
Ag2 0.00092 0.00064 0.00200
Ag3 -0.00091 0.00041 0.00106

K1 moved by 0.01500 -0.00003 0.00000
O1 -0.00128 0.00010 0.00099
O2 0.00031 0.00042 0.00075
O3 0.00153 0.00180 -0.00144
O4 -0.00207 0.00100 0.00026
O5 -0.00337 -0.00163 0.00033
O6 0.00295 0.00455 0.00325
O7 -0.00014 -0.00013 -0.00120
O8 0.00145 -0.00114 -0.00076
O9 0.00268 0.00034 -0.00029
O10 -0.00008 -0.00047 0.00002
O11 0.00038 -0.00035 -0.00040
O12 -0.00033 0.00019 -0.00117
O13 0.00025 -0.00579 0.00060
O14 0.00229 0.00603 0.00087
O15 -0.00145 -0.00088 0.00022
O16 0.00191 0.00208 -0.00033
O17 0.00017 0.00062 0.00021
O18 0.00000 0.00089 -0.00016
K1 -0.03220 -0.00635 0.00076
K2 0.00442 -0.00107 0.00045
K3 -0.00277 0.00167 -0.00025
K4 -0.00006 -0.00045 0.00008
K5 0.00004 0.00039 0.00012
K6 0.00002 0.00018 0.00048
K7 -0.00054 0.00007 0.00011
K8 0.00033 -0.00007 0.00006
K9 0.00268 -0.00100 0.00062
Se1 0.00031 -0.00107 -0.00124
Se2 0.01187 -0.00002 -0.00328
Se3 -0.00213 -0.00066 0.00199
Se4 -0.00035 0.00167 0.00014
Se5 0.01374 0.00088 -0.00056
Se6 -0.00070 -0.00162 -0.00095
Ag1 0.00073 -0.00060 0.00083
Ag2 0.00035 -0.00034 0.00020
Ag3 -0.00101 0.00075 -0.00129

K1 moved by -0.01500 0.00003 0.00000
O1 -0.00103 0.00051 0.00039
O2 -0.00142 0.00015 0.00069
O3 -0.00084 -0.00121 0.00116
O4 -0.00133 0.00125 0.00200
O5 -0.00218 0.00160 0.00022
O6 -0.00225 -0.00398 -0.00083
O7 -0.00017 -0.00019 -0.00135
O8 0.00150 -0.00117 -0.00084
O9 0.00267 0.00034 -0.00037
O10 -0.00007 -0.00054 -0.00014
O11 0.00031 -0.00035 -0.00047
O12 -0.00028 0.00015 -0.00120
O13 -0.00073 0.00429 -0.00093
O14 -0.00197 -0.00861 0.00005
O15 0.00055 -0.00128 0.00069
O16 -0.00113 0.00045 0.00011
O17 0.00046 0.00070 0.00018
O18 -0.00087 0.00140 -0.00085
K1 0.03142 0.00635 -0.00209
K2 -0.00409 -0.00006 -0.00019
K3 0.00207 -0.00206 -0.00061
K4 -0.00012 -0.00049 0.00004
K5 0.00003 0.00038 0.00022
K6 -0.00002 0.00024 0.00050
K7 0.00040 -0.00023 -0.00011
K8 0.00034 -0.00013 0.00011
K9 -0.00226 0.00074 -0.00084
Se1 0.00278 -0.00099 0.00107
Se2 -0.00765 0.00109 -0.00025
Se3 -0.00209 -0.00060 0.00212
Se4 -0.00040 0.00176 0.00033
Se5 -0.01372 0.00247 -0.00031
Se6 0.00110 -0.00197 0.00151
Ag1 0.00167 -0.00054 0.00102
Ag2 0.00029 -0.00022 0.00008
Ag3 -0.00100 0.00071 -0.00112

K1 moved by 0.00136 0.01494 -0.00001
O1 -0.00170 -0.00138 0.00204
O2 0.00143 0.00056 0.00227
O3 0.00163 0.00950 -0.00723
O4 -0.00082 -0.00154 -0.00014
O5 -0.00306 0.00249 -0.00036
O6 0.00330 0.00448 0.00031
O7 -0.00018 0.00012 -0.00146
O8 0.00143 -0.00126 -0.00077
O9 0.00269 0.00029 -0.00043
O10 -0.00006 -0.00033 -0.00011
O11 0.00034 -0.00020 -0.00090
O12 -0.00040 0.00036 -0.00134
O13 -0.00295 0.00447 0.00052
O14 0.00582 0.00772 0.00273
O15 -0.00051 -0.00308 -0.00376
O16 0.00113 0.01106 -0.00419
O17 -0.00093 0.00018 0.00202
O18 0.00086 0.00099 0.00136
K1 -0.00928 -0.05440 0.01190
K2 0.00012 0.00165 -0.00275
K3 0.00142 0.01611 -0.00083
K4 -0.00007 0.00001 0.00039
K5 0.00006 0.00045 -0.00004
K6 -0.00003 -0.00047 0.00089
K7 -0.00008 0.00180 0.00197
K8 0.00039 0.00051 0.00029
K9 -0.00049 0.00237 -0.00228
Se1 0.00087 -0.00107 -0.00650
Se2 -0.00036 0.00105 0.00342
Se3 -0.00221 -0.00058 0.00213
Se4 -0.00039 0.00104 0.00045
Se5 0.00066 0.00047 0.00739
Se6 0.00054 -0.00404 -0.00850
Ag1 0.00164 0.00060 0.00272
Ag2 0.00011 -0.00088 0.00019
Ag3 -0.00097 0.00093 -0.00138

K1 moved by -0.00136 -0.01494 0.00001
O1 -0.00061 0.00199 -0.00065
O2 -0.00257 0.00001 -0.00083
O3 -0.00104 -0.00923 0.00755
O4 -0.00262 0.00385 0.00241
O5 -0.00253 -0.00236 0.00100
O6 -0.00317 -0.00414 0.00201
O7 -0.00013 -0.00043 -0.00108
O8 0.00152 -0.00104 -0.00082
O9 0.00266 0.00039 -0.00023
O10 -0.00009 -0.00068 0.00000
O11 0.00034 -0.00050 0.00004
O12 -0.00020 -0.00002 -0.00102
O13 0.00260 -0.00612 -0.00091
O14 -0.00573 -0.01046 -0.00192
O15 -0.00038 0.00087 0.00467
O16 -0.00030 -0.00808 0.00344
O17 0.00154 0.00113 -0.00161
O18 -0.00171 0.00129 -0.00236
K1 0.00936 0.05455 -0.01301
K2 0.00020 -0.00269 0.00299
K3 -0.00205 -0.01643 0.00003
K4 -0.00011 -0.00095 -0.00028
K5 0.00002 0.00033 0.00038
K6 0.00003 0.00089 0.00009
K7 -0.00007 -0.00197 -0.00200
K8 0.00029 -0.00071 -0.00012
K9 0.00090 -0.00267 0.00207
Se1 0.00224 -0.00102 0.00636
Se2 0.00451 -0.00020 -0.00715
Se3 -0.00202 -0.00069 0.00197
Se4 -0.00036 0.00238 0.00000
Se5 -0.00070 0.00308 -0.00816
Se6 -0.00014 0.00047 0.00897
Ag1 0.00077 -0.00174 -0.00087
Ag2 0.00054 0.00032 0.00008
Ag3 -0.00103 0.00053 -0.00103

K1 moved by 0.00215 0.00018 0.01484
O1 -0.00043 0.00249 -0.00207
O2 -0.00278 0.00080 -0.00169
O3 -0.00118 -0.01022 0.01243
O4 -0.00157 0.00058 0.00167
O5 -0.00211 0.00126 0.00407
O6 0.00336 0.00094 0.00950
O7 -0.00121 -0.00058 -0.00596
O8 0.00236 -0.00212 -0.00310
O9 0.00238 0.00034 -0.00258
O10 -0.00012 -0.00155 -0.00459
O11 0.00091 0.00085 -0.00308
O12 -0.00101 0.00006 -0.00292
O13 -0.00227 -0.00096 0.00574
O14 0.00436 0.00220 0.00710
O15 -0.00064 -0.00216 -0.00053
O16 0.00008 -0.00587 0.00781
O17 0.00220 0.00345 -0.00304
O18 -0.00241 0.00334 -0.00362
K1 -0.00312 0.01063 -0.05316
K2 0.00125 -0.00271 -0.00249
K3 -0.00059 0.00092 -0.00744
K4 -0.00006 -0.00068 0.00169
K5 0.00003 0.00040 0.00279
K6 -0.00001 0.00060 0.00308
K7 -0.00016 0.00113 0.00228
K8 0.00029 -0.00053 0.00272
K9 0.00138 -0.00174 -0.00155
Se1 0.00139 -0.00490 0.01096
Se2 -0.00094 0.00231 -0.00222
Se3 -0.00139 0.00065 0.00612
Se4 -0.00041 0.00137 0.00485
Se5 0.00133 0.00665 -0.00007
Se6 -0.00027 -0.00786 0.01154
Ag1 0.00141 -0.00040 0.00278
Ag2 0.00089 0.00055 0.00168
Ag3 -0.00095 0.00072 0.00133

K1 moved by -0.00215 -0.00018 -0.01484
O1 -0.00188 -0.00187 0.00347
O2 0.00164 -0.00022 0.00312
O3 0.00167 0.01008 -0.01186
O4 -0.00186 0.00172 0.00065
O5 -0.00344 -0.00121 -0.00347
O6 -0.00329 -0.00062 -0.00720
O7 0.00090 0.00027 0.00341
O8 0.00060 -0.00019 0.00151
O9 0.00298 0.00033 0.00191
O10 -0.00002 0.00054 0.00448
O11 -0.00022 -0.00155 0.00221
O12 0.00041 0.00029 0.00056
O13 0.00168 -0.00036 -0.00598
O14 -0.00394 -0.00462 -0.00604
O15 -0.00026 -0.00007 0.00140
O16 0.00077 0.00889 -0.00851
O17 -0.00159 -0.00219 0.00343
O18 0.00156 -0.00108 0.00260
K1 0.00327 -0.01063 0.05149
K2 -0.00090 0.00163 0.00266
K3 -0.00009 -0.00132 0.00656
K4 -0.00012 -0.00026 -0.00158
K5 0.00004 0.00038 -0.00246
K6 0.00001 -0.00018 -0.00210
K7 0.00002 -0.00133 -0.00229
K8 0.00039 0.00034 -0.00254
K9 -0.00098 0.00147 0.00139
Se1 0.00169 0.00271 -0.01100
Se2 0.00506 -0.00139 -0.00156
Se3 -0.00284 -0.00191 -0.00202
Se4 -0.00034 0.00205 -0.00439
Se5 -0.00136 -0.00313 -0.00060
Se6 0.00070 0.00451 -0.01119
Ag1 0.00101 -0.00074 -0.00093
Ag2 -0.00024 -0.00110 -0.00140
Ag3 -0.00106 0.00074 -0.00374

K2 moved by 0.01500 -0.00003 0.00000
O1 -0.00295 -0.00070 -0.00102
O2 -0.00091 0.00056 -0.00223
O3 0.00512 0.00275 0.00217
O4 0.00239 0.00291 -0.00028
O5 -0.00018 0.00249 -0.00049
O6 0.00198 -0.00025 0.00084
O7 -0.00015 -0.00018 -0.00123
O8 0.00155 -0.00114 -0.00079
O9 0.00266 0.00032 -0.00036
O10 -0.00004 -0.00051 -0.00006
O11 0.00022 -0.00021 -0.00048
O12 -0.00015 0.00007 -0.00118
O13 0.00388 0.00075 -0.00001
O14 0.00394 -0.00237 0.00204
O15 0.00050 -0.00100 0.00056
O16 0.00028 0.00129 -0.00027
O17 0.00031 0.00064 0.00018
O18 -0.00042 0.00114 -0.00054
K1 0.00421 -0.00054 -0.00023
K2 -0.03355 -0.00989 0.00172
K3 0.00895 0.00031 0.00015
K4 -0.00078 -0.00018 -0.00074
K5 0.00004 0.00038 0.00016
K6 0.00001 0.00023 0.00049
K7 0.00012 -0.00012 -0.00002
K8 0.00034 -0.00011 0.00010
K9 -0.00017 -0.00011 0.00006
Se1 0.01442 0.00026 0.00075
Se2 -0.00364 0.00311 -0.00122
Se3 -0.00207 -0.00054 0.00203
Se4 -0.00056 0.00172 0.00030
Se5 -0.00676 0.00168 -0.00087
Se6 0.00017 -0.00171 0.00032
Ag1 0.00262 -0.00118 0.00114
Ag2 -0.00037 -0.00043 -0.00017
Ag3 -0.00103 0.00056 -0.00082

K2 moved by -0.01500 0.00003 0.00000
O1 0.00068 0.00134 0.00233
O2 -0.00033 0.00007 0.00383
O3 -0.00367 -0.00203 -0.00222
O4 -0.00584 -0.00080 0.00265
O5 -0.00524 -0.00261 0.00096
O6 -0.00200 0.00056 0.00142
O7 -0.00016 -0.00013 -0.00133
O8 0.00141 -0.00116 -0.00081
O9 0.00269 0.00036 -0.00031
O10 -0.00010 -0.00050 -0.00007
O11 0.00047 -0.00048 -0.00039
O12 -0.00045 0.00028 -0.00118
O13 -0.00456 -0.00204 -0.00037
O14 -0.00328 0.00013 -0.00105
O15 -0.00139 -0.00121 0.00034
O16 0.00050 0.00131 0.00002
O17 0.00029 0.00066 0.00023
O18 -0.00043 0.00115 -0.00046
K1 -0.00430 0.00033 -0.00118
K2 0.03309 0.00872 -0.00174
K3 -0.00962 -0.00081 -0.00110
K4 0.00060 -0.00075 0.00082
K5 0.00003 0.00040 0.00018
K6 -0.00001 0.00019 0.00050
K7 -0.00026 -0.00005 0.00002
K8 0.00034 -0.00008 0.00008
K9 0.00058 -0.00017 -0.00024
Se1 -0.01121 -0.00224 -0.00064
Se2 0.00773 -0.00220 -0.00247
Se3 -0.00216 -0.00071 0.00208
Se4 -0.00019 0.00171 0.00017
Se5 0.00671 0.00187 0.00020
Se6 0.00023 -0.00186 0.00016
Ag1 -0.00020 0.00001 0.00070
Ag2 0.00102 -0.00013 0.00044
Ag3 -0.00098 0.00089 -0.00157

K2 moved by 0.00136 0.01494 -0.00001
O1 -0.00022 0.00252 -0.00016
O2 -0.00137 0.00192 0.00174
O3 0.00302 0.00324 -0.00119
O4 0.00518 0.00456 -0.00188
O5 -0.00497 -0.00677 0.00242
O6 -0.00150 -0.00738 -0.00207
O7 -0.00019 -0.00013 -0.00138
O8 0.00152 -0.00100 -0.00072
O9 0.00271 0.00040 -0.00037
O10 -0.00016 -0.00064 0.00000
O11 0.00022 -0.00079 0.00023
O12 -0.00057 -0.00023 -0.00123
O13 0.00048 0.00231 0.00011
O14 0.00070 0.00129 0.00133
O15 -0.00028 -0.00084 0.00069
O16 0.00039 0.00056 -0.00057
O17 0.00033 0.00065 0.00005
O18 -0.00046 0.00112 -0.00065
K1 -0.00017 0.00202 -0.00278
K2 -0.01201 -0.02993 -0.00020
K3 0.00117 0.00025 0.00261
K4 0.00001 -0.00051 -0.00235
K5 0.00003 0.00041 0.00019
K6 0.00001 0.00027 0.00050
K7 -0.00003 -0.00021 0.00010
K8 0.00033 -0.00016 0.00012
K9 0.00024 0.00063 0.00130
Se1 0.00158 -0.00172 0.00529
Se2 0.00647 0.02681 0.00118
Se3 -0.00205 -0.00081 0.00214
Se4 0.00004 0.00238 -0.00003
Se5 -0.00111 0.00087 -0.00412
Se6 0.00020 -0.00163 0.00045
Ag1 0.00100 -0.00052 -0.00077
Ag2 0.00044 0.00045 0.00112
Ag3 -0.00104 0.00058 -0.00111

K2 moved by -0.00136 -0.01494 0.00001
O1 -0.00207 -0.00192 0.00155
O2 0.00024 -0.00135 -0.00028
O3 -0.00233 -0.00269 0.00102
O4 -0.00901 -0.00304 0.00450
O5 -0.00048 0.00660 -0.00196
O6 0.00149 0.00775 0.00432
O7 -0.00012 -0.00018 -0.00118
O8 0.00143 -0.00131 -0.00088
O9 0.00264 0.00027 -0.00030
O10 0.00001 -0.00037 -0.00013
O11 0.00047 0.00009 -0.00111
O12 -0.00004 0.00058 -0.00114
O13 -0.00111 -0.00360 -0.00033
O14 -0.00012 -0.00353 -0.00026
O15 -0.00061 -0.00137 0.00019
O16 0.00039 0.00204 0.00033
O17 0.00027 0.00066 0.00036
O18 -0.00039 0.00116 -0.00035
K1 0.00006 -0.00233 0.00140
K2 0.01269 0.02957 -0.00005
K3 -0.00188 -0.00057 -0.00349
K4 -0.00019 -0.00041 0.00247
K5 0.00004 0.00036 0.00015
K6 0.00000 0.00015 0.00048
K7 -0.00011 0.00005 -0.00010
K8 0.00034 -0.00004 0.00006
K9 0.00017 -0.00090 -0.00152
Se1 0.00154 -0.00043 -0.00547
Se2 -0.00236 -0.02580 -0.00474
Se3 -0.00218 -0.00045 0.00197
Se4 -0.00079 0.00103 0.00051
Se5 0.00111 0.00265 0.00343
Se6 0.00020 -0.00194 0.00002
Ag1 0.00142 -0.00061 0.00265
Ag2 0.00020 -0.00102 -0.00084
Ag3 -0.00097 0.00088 -0.00130

K2 moved by 0.00215 0.00018 0.01484
O1 -0.00392 -0.00001 -0.00175
O2 -0.00157 0.00014 0.00769
O3 0.00346 0.00195 0.00882
O4 -0.00401 0.00106 0.00711
O5 -0.00223 0.00004 0.00575
O6 0.00218 0.00226 0.01068
O7 -0.00116 -0.00033 -0.00558
O8 0.00227 -0.00213 -0.00300
O9 0.00250 0.00033 -0.00256
O10 -0.00017 -0.00139 -0.00381
O11 0.00103 0.00056 -0.00202
O12 -0.00114 0.00018 -0.00257
O13 0.00178 0.00097 0.00233
O14 0.00018 0.00042 0.00064
O15 -0.00029 -0.00322 -0.00532
O16 0.00052 0.00011 -0.00156
O17 0.00080 0.00118 -0.00197
O18 -0.00098 0.00163 -0.00266
K1 0.00085 -0.00305 -0.00320
K2 -0.00282 -0.00261 -0.03660
K3 0.00151 0.00339 -0.00416
K4 -0.00063 -0.00300 0.00450
K5 0.00003 0.00041 0.00235
K6 -0.00005 0.00001 0.00312
K7 -0.00017 0.00022 0.00233
K8 0.00037 -0.00004 0.00287
K9 0.00030 0.00161 0.00111
Se1 0.00172 0.00294 -0.00209
Se2 0.00064 -0.00169 -0.01391
Se3 -0.00163 0.00071 0.00586
Se4 -0.00005 0.00179 0.00390
Se5 -0.00088 -0.00204 0.01698
Se6 0.00024 -0.00219 0.00309
Ag1 0.00135 -0.00240 -0.00008
Ag2 0.00095 0.00162 0.00234
Ag3 -0.00100 0.00054 0.00138

K2 moved by -0.00215 -0.00018 -0.01484
O1 0.00159 0.00059 0.00315
O2 0.00015 0.00058 -0.00580
O3 -0.00273 -0.00137 -0.00900
O4 0.00059 0.00117 -0.00484
O5 -0.00324 -0.00015 -0.00529
O6 -0.00221 -0.00197 -0.00850
O7 0.00086 0.00002 0.00304
O8 0.00068 -0.00018 0.00141
O9 0.00286 0.00035 0.00191
O10 0.00002 0.00039 0.00370
O11 -0.00034 -0.00127 0.00117
O12 0.00054 0.00017 0.00021
O13 -0.00265 -0.00227 -0.00313
O14 0.00050 -0.00266 0.00017
O15 -0.00061 0.00102 0.00625
O16 0.00026 0.00248 0.00129
O17 -0.00019 0.00012 0.00238
O18 0.00013 0.00065 0.00166
K1 -0.00098 0.00279 0.00190
K2 0.00353 0.00130 0.03752
K3 -0.00222 -0.00378 0.00340
K4 0.00043 0.00202 -0.00435
K5 0.00005 0.00036 -0.00201
K6 0.00005 0.00041 -0.00215
K7 0.00003 -0.00039 -0.00235
K8 0.00031 -0.00016 -0.00270
K9 0.00011 -0.00192 -0.00130
Se1 0.00146 -0.00496 0.00187
Se2 0.00349 0.00262 0.01027
Se3 -0.00260 -0.00197 -0.00176
Se4 -0.00069 0.00164 -0.00346
Se5 0.00090 0.00571 -0.01810
Se6 0.00016 -0.00137 -0.00260
Ag1 0.00107 0.00125 0.00190
Ag2 -0.00032 -0.00217 -0.00205
Ag3 -0.00101 0.00092 -0.00379

K3 moved by 0.01500 -0.00003 0.00000
O1 -0.00110 0.00040 0.00092
O2 -0.00008 0.00011 0.00079
O3 0.00151 -0.00059 -0.00081
O4 -0.00079 0.00254 0.00336
O5 0.00435 0.00521 -0.00569
O6 -0.00237 0.00142 -0.00165
O7 -0.00016 -0.00018 -0.00131
O8 0.00146 -0.00117 -0.00083
O9 0.00268 0.00035 -0.00031
O10 -0.00010 -0.00050 -0.00007
O11 0.00049 -0.00031 -0.00041
O12 -0.00042 0.00017 -0.00121
O13 0.00530 0.00440 -0.00511
O14 0.00175 -0.00286 0.00226
O15 -0.00217 -0.00112 0.00084
O16 0.00214 0.00169 0.00066
O17 0.00076 0.00082 -0.00020
O18 -0.00081 0.00131 -0.00053
K1 -0.00246 0.00180 -0.00060
K2 0.00946 0.00022 0.00068
K3 -0.04748 -0.01340 0.00917
K4 0.00005 -0.00047 0.00022
K5 0.00004 0.00038 0.00020
K6 0.00000 0.00026 0.00044
K7 -0.00123 -0.00015 0.00004
K8 0.00033 -0.00015 0.00000
K9 0.00571 -0.00100 -0.00197
Se1 0.00110 -0.00098 -0.00030
Se2 0.01437 -0.00033 0.00038
Se3 -0.00211 -0.00064 0.00207
Se4 -0.00027 0.00173 0.00013
Se5 0.01088 0.00274 -0.00119
Se6 0.00048 -0.00156 0.00139
Ag1 -0.00070 -0.00059 -0.00034
Ag2 0.00036 -0.00032 0.00023
Ag3 -0.00100 0.00074 -0.00128

K3 moved by -0.01500 0.00003 0.00000
O1 -0.00120 0.00021 0.00045
O2 -0.00105 0.00046 0.00064
O3 -0.00084 0.00111 0.00057
O4 -0.00247 -0.00030 -0.00089
O5 -0.01033 -0.00574 0.00661
O6 0.00245 -0.00119 0.00386
O7 -0.00015 -0.00013 -0.00124
O8 0.00149 -0.00114 -0.00077
O9 0.00268 0.00033 -0.00035
O10 -0.00005 -0.00051 -0.00005
O11 0.00020 -0.00039 -0.00046
O12 -0.00018 0.00017 -0.00116
O13 -0.00559 -0.00530 0.00456
O14 -0.00142 0.00086 -0.00136
O15 0.00128 -0.00111 0.00008
O16 -0.00135 0.00091 -0.00091
O17 -0.00014 0.00049 0.00060
O18 -0.00005 0.00098 -0.00049
K1 0.00237 -0.00206 -0.00075
K2 -0.00912 -0.00116 -0.00037
K3 0.04689 0.01280 -0.01016
K4 -0.00023 -0.00047 -0.00010
K5 0.00004 0.00039 0.00014
K6 0.00000 0.00016 0.00054
K7 0.00109 -0.00002 -0.00002
K8 0.00034 -0.00005 0.00017
K9 -0.00531 0.00067 0.00167
Se1 0.00200 -0.00110 0.00016
Se2 -0.01025 0.00110 -0.00388
Se3 -0.00212 -0.00062 0.00204
Se4 -0.00048 0.00169 0.00034
Se5 -0.01088 0.00101 0.00031
Se6 -0.00008 -0.00200 -0.00087
Ag1 0.00313 -0.00054 0.00217
Ag2 0.00029 -0.00024 0.00004
Ag3 -0.00101 0.00071 -0.00113

K3 moved by 0.00136 0.01494 -0.00001
O1 -0.00055 0.00205 -0.00117
O2 -0.00244 -0.00021 -0.00103
O3 0.00005 0.00333 0.00096
O4 -0.00316 0.00394 0.00164
O5 0.00578 0.00581 -0.00430
O6 0.00137 -0.00249 0.00253
O7 -0.00009 -0.00040 -0.00086
O8 0.00151 -0.00099 -0.00072
O9 0.00269 0.00039 -0.00013
O10 -0.00009 -0.00064 0.00026
O11 0.00033 -0.00057 0.00027
O12 -0.00019 -0.00005 -0.00090
O13 0.00937 0.00628 -0.00611
O14 -0.00507 0.00212 -0.00202
O15 -0.00066 0.00032 0.00484
O16 0.00122 0.00345 0.00213
O17 0.00145 0.00087 -0.00151
O18 -0.00154 0.00110 -0.00209
K1 0.00160 0.01611 -0.00002
K2 0.00158 -0.00014 0.00369
K3 -0.01767 -0.05069 0.00957
K4 -0.00011 -0.00105 -0.00037
K5 0.00002 0.00033 0.00023
K6 0.00003 0.00082 0.00004
K7 -0.00018 -0.00127 -0.00243
K8 0.00029 -0.00066 -0.00023
K9 -0.00008 -0.00196 0.00237
Se1 0.00219 0.00097 0.00658
Se2 0.00254 0.00377 -0.00749
Se3 -0.00206 -0.00073 0.00179
Se4 -0.00032 0.00252 -0.00032
Se5 0.00141 0.00718 -0.00736
Se6 0.00028 0.00155 0.00605
Ag1 0.00097 -0.00193 -0.00282
Ag2 0.00055 0.00038 0.00005
Ag3 -0.00104 0.00047 -0.00108

K3 moved by -0.00136 -0.01494 0.00001
O1 -0.00174 -0.00142 0.00250
O2 0.00128 0.00078 0.00245
O3 0.00056 -0.00243 -0.00084
O4 -0.00023 -0.00169 0.00065
O5 -0.01167 -0.00611 0.00506
O6 -0.00133 0.00262 -0.00031
O7 -0.00022 0.00009 -0.00169
O8 0.00145 -0.00132 -0.00088
O9 0.00267 0.00029 -0.00053
O10 -0.00006 -0.00037 -0.00038
O11 0.00036 -0.00013 -0.00113
O12 -0.00041 0.00040 -0.00146
O13 -0.00950 -0.00721 0.00550
O14 0.00539 -0.00417 0.00293
O15 -0.00023 -0.00253 -0.00392
O16 -0.00048 -0.00104 -0.00269
O17 -0.00084 0.00043 0.00191
O18 0.00069 0.00117 0.00108
K1 -0.00174 -0.01644 -0.00137
K2 -0.00122 -0.00099 -0.00346
K3 0.01719 0.04982 -0.01016
K4 -0.00007 0.00011 0.00048
K5 0.00005 0.00045 0.00011
K6 -0.00003 -0.00040 0.00094
K7 0.00004 0.00108 0.00244
K8 0.00039 0.00046 0.00041
K9 0.00048 0.00171 -0.00254
Se1 0.00091 -0.00297 -0.00658
Se2 0.00158 -0.00281 0.00393
Se3 -0.00217 -0.00053 0.00232
Se4 -0.00043 0.00091 0.00078
Se5 -0.00139 -0.00351 0.00649
Se6 0.00012 -0.00512 -0.00559
Ag1 0.00146 0.00080 0.00466
Ag2 0.00010 -0.00093 0.00022
Ag3 -0.00097 0.00098 -0.00132

K3 moved by 0.00215 0.00018 0.01484
O1 -0.00067 0.00074 -0.00228
O2 -0.00227 -0.00003 -0.00106
O3 0.00011 0.00225 0.00397
O4 0.00010 0.00401 0.00717
O5 -0.00872 -0.00291 0.00758
O6 0.00166 0.00203 0.01076
O7 -0.00123 -0.00042 -0.00641
O8 0.00243 -0.00227 -0.00329
O9 0.00232 0.00031 -0.00278
O10 -0.00010 -0.00153 -0.00500
O11 0.00105 0.00114 -0.00353
O12 -0.00092 0.00025 -0.00309
O13 -0.00661 -0.00450 0.00764
O14 0.00451 -0.00301 0.00692
O15 -0.00067 -0.00062 -0.00173
O16 0.00162 0.00207 0.00691
O17 0.00207 0.00128 -0.00387
O18 -0.00234 0.00172 -0.00434
K1 -0.00020 -0.00011 -0.00767
K2 0.00215 0.00254 -0.00371
K3 0.00235 0.00629 -0.05317
K4 0.00004 -0.00045 0.00225
K5 0.00005 0.00042 0.00295
K6 -0.00002 0.00043 0.00311
K7 -0.00024 -0.00222 0.00648
K8 0.00025 -0.00042 0.00316
K9 -0.00053 0.00212 0.00013
Se1 0.00206 0.00025 0.00541
Se2 0.00278 -0.00847 -0.00669
Se3 -0.00137 0.00086 0.00645
Se4 -0.00060 0.00081 0.00552
Se5 0.00086 -0.00152 0.00165
Se6 0.00064 0.00057 0.00911
Ag1 -0.00042 -0.00276 0.00839
Ag2 0.00079 0.00028 0.00156
Ag3 -0.00093 0.00083 0.00150

K3 moved by -0.00215 -0.00018 -0.01484
O1 -0.00163 -0.00016 0.00364
O2 0.00114 0.00059 0.00250
O3 0.00051 -0.00142 -0.00393
O4 -0.00319 -0.00185 -0.00445
O5 0.00306 0.00270 -0.00703
O6 -0.00165 -0.00177 -0.00849
O7 0.00093 0.00010 0.00387
O8 0.00053 -0.00004 0.00169
O9 0.00303 0.00037 0.00212
O10 -0.00005 0.00052 0.00488
O11 -0.00036 -0.00184 0.00266
O12 0.00032 0.00010 0.00072
O13 0.00615 0.00334 -0.00792
O14 -0.00414 0.00098 -0.00596
O15 -0.00021 -0.00163 0.00260
O16 -0.00094 0.00003 -0.00792
O17 -0.00146 0.00004 0.00428
O18 0.00149 0.00057 0.00333
K1 0.00010 -0.00015 0.00634
K2 -0.00178 -0.00361 0.00385
K3 -0.00296 -0.00650 0.05248
K4 -0.00022 -0.00049 -0.00214
K5 0.00003 0.00036 -0.00262
K6 0.00003 -0.00001 -0.00212
K7 0.00010 0.00210 -0.00657
K8 0.00042 0.00022 -0.00298
K9 0.00093 -0.00242 -0.00028
Se1 0.00104 -0.00224 -0.00552
Se2 0.00139 0.00932 0.00299
Se3 -0.00285 -0.00212 -0.00235
Se4 -0.00015 0.00261 -0.00505
Se5 -0.00090 0.00519 -0.00237
Se6 -0.00026 -0.00424 -0.00870
Ag1 0.00277 0.00153 -0.00637
Ag2 -0.00014 -0.00084 -0.00129
Ag3 -0.00108 0.00063 -0.00390

K4 moved by 0.01500 -0.00003 0.00000
O1 0.00036 0.00285 -0.00085
O2 -0.00020 -0.00506 0.00395
O3 -0.00027 0.00029 0.00041
O4 0.00028 0.00048 0.00301
O5 -0.00121 0.00082 0.00083
O6 0.00016 -0.00016 0.00063
O7 0.00001 -0.00045 -0.00176
O8 0.00345 -0.00179 0.00109
O9 0.00419 0.00120 0.00026
O10 -0.00066 -0.00047 0.00045
O11 0.00136 0.00193 -0.00182
O12 0.00006 -0.00529 0.00210
O13 -0.00029 -0.00064 -0.00013
O14 0.00028 -0.00113 0.00053
O15 -0.00045 -0.00115 0.00039
O16 0.00038 0.00125 -0.00020
O17 0.00033 0.00067 0.00018
O18 -0.00043 0.00114 -0.00052
K1 -0.00002 -0.00012 -0.00065
K2 -0.00053 -0.00037 -0.00032
K3 -0.00020 -0.00022 -0.00032
K4 -0.03011 0.00719 -0.00897
K5 -0.00065 0.00056 -0.00028
K6 0.00003 0.00023 0.00052
K7 -0.00009 -0.00009 0.00005
K8 0.00047 -0.00013 0.00020
K9 0.00019 -0.00015 -0.00004
Se1 0.00757 -0.00250 0.00020
Se2 -0.00047 0.00117 -0.00110
Se3 -0.00460 0.00006 0.00275
Se4 0.00551 0.00017 0.00053
Se5 -0.00001 0.00184 -0.00032
Se6 0.00019 -0.00173 0.00031
Ag1 0.00963 -0.00127 0.00049
Ag2 -0.00171 0.00074 -0.00012
Ag3 0.00741 0.00014 -0.00146

K4 moved by -0.01500 0.00003 0.00000
O1 -0.00221 -0.00202 0.00209
O2 -0.00093 0.00575 -0.00256
O3 0.00091 0.00024 -0.00061
O4 -0.00367 0.00177 -0.00074
O5 -0.00426 -0.00090 -0.00036
O6 -0.00017 0.00043 0.00161
O7 -0.00032 0.00014 -0.00078
O8 -0.00051 -0.00049 -0.00267
O9 0.00114 -0.00053 -0.00092
O10 0.00052 -0.00053 -0.00058
O11 -0.00112 -0.00284 0.00107
O12 -0.00067 0.00551 -0.00441
O13 -0.00034 -0.00067 -0.00008
O14 0.00030 -0.00112 0.00057
O15 -0.00044 -0.00106 0.00053
O16 0.00040 0.00134 -0.00006
O17 0.00028 0.00063 0.00023
O18 -0.00041 0.00115 -0.00048
K1 -0.00009 -0.00015 -0.00070
K2 0.00085 -0.00071 0.00055
K3 -0.00047 -0.00016 -0.00054
K4 0.02992 -0.00813 0.00908
K5 0.00073 0.00022 0.00059
K6 -0.00003 0.00019 0.00047
K7 -0.00006 -0.00007 -0.00005
K8 0.00020 -0.00006 -0.00002
K9 0.00022 -0.00013 -0.00014
Se1 -0.00436 0.00051 -0.00036
Se2 0.00455 -0.00023 -0.00253
Se3 0.00041 -0.00135 0.00132
Se4 -0.00636 0.00317 -0.00002
Se5 0.00001 0.00174 -0.00046
Se6 0.00021 -0.00183 0.00017
Ag1 -0.00718 0.00000 0.00116
Ag2 0.00235 -0.00129 0.00039
Ag3 -0.00946 0.00145 -0.00074

K4 moved by 0.00136 0.01494 -0.00001
O1 0.00167 0.00168 0.00003
O2 -0.00543 0.01189 -0.00686
O3 0.00078 0.00031 0.00251
O4 -0.00037 0.00284 0.00334
O5 -0.00259 -0.00018 -0.00049
O6 -0.00035 -0.00006 0.00020
O7 -0.00050 -0.00032 -0.00220
O8 0.00282 0.00056 0.00146
O9 0.00283 0.00022 -0.00105
O10 0.00037 -0.00047 0.00256
O11 0.00295 0.00088 -0.00101
O12 -0.00479 0.01094 -0.00828
O13 -0.00032 -0.00068 0.00016
O14 0.00033 -0.00120 0.00083
O15 -0.00046 -0.00111 0.00054
O16 0.00038 0.00129 -0.00005
O17 0.00030 0.00062 0.00047
O18 -0.00038 0.00107 -0.00023
K1 -0.00003 0.00034 -0.00090
K2 0.00038 -0.00061 -0.00251
K3 -0.00033 -0.00078 -0.00038
K4 0.00472 -0.05520 0.00807
K5 0.00026 0.00034 -0.00243
K6 0.00002 0.00068 0.00027
K7 -0.00008 -0.00018 0.00009
K8 0.00034 -0.00068 0.00013
K9 0.00019 -0.00024 -0.00001
Se1 -0.00211 0.00481 -0.00474
Se2 0.00174 0.00325 0.00245
Se3 -0.00242 0.00207 0.00637
Se4 -0.00396 0.00751 -0.00441
Se5 -0.00003 0.00203 -0.00059
Se6 0.00017 -0.00154 0.00003
Ag1 0.00207 -0.00227 0.00356
Ag2 0.00191 0.01321 0.00165
Ag3 -0.00014 -0.00102 0.00143

K4 moved by -0.00136 -0.01494 0.00001
O1 -0.00378 -0.00095 0.00126
O2 0.00390 -0.01048 0.00782
O3 -0.00012 0.00024 -0.00273
O4 -0.00304 -0.00058 -0.00112
O5 -0.00289 0.00008 0.00096
O6 0.00034 0.00031 0.00205
O7 0.00019 0.00003 -0.00035
O8 0.00014 -0.00285 -0.00299
O9 0.00253 0.00048 0.00039
O10 -0.00052 -0.00055 -0.00269
O11 -0.00245 -0.00169 0.00021
O12 0.00458 -0.01143 0.00640
O13 -0.00031 -0.00063 -0.00037
O14 0.00025 -0.00106 0.00027
O15 -0.00044 -0.00110 0.00038
O16 0.00040 0.00130 -0.00021
O17 0.00031 0.00068 -0.00006
O18 -0.00046 0.00121 -0.00078
K1 -0.00008 -0.00061 -0.00046
K2 -0.00006 -0.00048 0.00271
K3 -0.00034 0.00039 -0.00046
K4 -0.00491 0.05426 -0.00796
K5 -0.00018 0.00046 0.00278
K6 -0.00002 -0.00027 0.00071
K7 -0.00006 0.00002 -0.00009
K8 0.00033 0.00049 0.00005
K9 0.00022 -0.00004 -0.00018
Se1 0.00516 -0.00685 0.00458
Se2 0.00237 -0.00225 -0.00615
Se3 -0.00179 -0.00341 -0.00224
Se4 0.00328 -0.00412 0.00492
Se5 0.00003 0.00155 -0.00018
Se6 0.00023 -0.00202 0.00045
Ag1 0.00034 0.00116 -0.00171
Ag2 -0.00127 -0.01377 -0.00138
Ag3 -0.00186 0.00244 -0.00384

K4 moved by 0.00215 0.00018 0.01484
O1 -0.00302 -0.00121 0.00690
O2 0.00223 -0.00578 0.00723
O3 0.00015 0.00110 0.00169
O4 0.00099 -0.00016 0.00939
O5 -0.00139 -0.00114 -0.00126
O6 -0.00062 -0.00075 -0.00282
O7 -0.00077 -0.00102 -0.00521
O8 0.00440 -0.00216 0.00832
O9 0.00406 -0.00076 -0.00182
O10 -0.00026 0.00036 0.00179
O11 -0.00153 -0.00187 0.00578
O12 0.00260 -0.00614 0.00538
O13 0.00031 -0.00008 -0.00241
O14 -0.00032 -0.00073 -0.00164
O15 -0.00040 -0.00238 -0.00286
O16 0.00044 0.00002 -0.00345
O17 0.00092 0.00123 -0.00210
O18 -0.00103 0.00154 -0.00270
K1 -0.00003 0.00021 0.00096
K2 -0.00070 -0.00281 0.00455
K3 -0.00016 -0.00064 0.00177
K4 -0.01322 0.00866 -0.04840
K5 -0.00085 -0.00193 0.00465
K6 0.00003 0.00056 0.00212
K7 -0.00015 -0.00016 0.00180
K8 0.00051 -0.00055 0.00228
K9 0.00012 -0.00022 0.00171
Se1 0.00535 -0.00233 -0.00254
Se2 -0.00001 0.00782 0.00587
Se3 -0.00417 0.00678 0.00988
Se4 0.00345 0.00040 -0.00234
Se5 -0.00007 0.00230 0.00361
Se6 0.00013 -0.00128 0.00424
Ag1 0.00338 0.00182 -0.00181
Ag2 -0.00161 -0.00188 -0.00458
Ag3 0.00120 0.00312 -0.00398

K4 moved by -0.00215 -0.00018 -0.01484
O1 0.00073 0.00184 -0.00555
O2 -0.00347 0.00660 -0.00585
O3 0.00051 -0.00059 -0.00197
O4 -0.00462 0.00214 -0.00796
O5 -0.00412 0.00107 0.00172
O6 0.00061 0.00100 0.00505
O7 0.00046 0.00073 0.00267
O8 -0.00122 0.00014 -0.00905
O9 0.00133 0.00143 0.00116
O10 0.00011 -0.00134 -0.00185
O11 0.00221 0.00116 -0.00664
O12 -0.00311 0.00623 -0.00769
O13 -0.00093 -0.00123 0.00220
O14 0.00089 -0.00153 0.00275
O15 -0.00050 0.00017 0.00378
O16 0.00034 0.00257 0.00319
O17 -0.00032 0.00007 0.00251
O18 0.00018 0.00074 0.00169
K1 -0.00008 -0.00048 -0.00231
K2 0.00105 0.00178 -0.00439
K3 -0.00051 0.00025 -0.00262
K4 0.01304 -0.00960 0.04851
K5 0.00090 0.00266 -0.00426
K6 -0.00002 -0.00013 -0.00114
K7 0.00001 0.00000 -0.00180
K8 0.00016 0.00035 -0.00211
K9 0.00029 -0.00007 -0.00190
Se1 -0.00227 0.00028 0.00252
Se2 0.00411 -0.00696 -0.00964
Se3 -0.00004 -0.00799 -0.00567
Se4 -0.00417 0.00300 0.00271
Se5 0.00007 0.00129 -0.00439
Se6 0.00027 -0.00229 -0.00376
Ag1 -0.00101 -0.00298 0.00372
Ag2 0.00225 0.00132 0.00485
Ag3 -0.00317 -0.00165 0.00152

K5 moved by 0.01500 -0.00003 0.00000
O1 -0.00127 0.00044 0.00064
O2 -0.00042 0.00018 0.00072
O3 0.00036 0.00027 -0.00011
O4 -0.00163 0.00115 0.00115
O5 -0.00276 -0.00006 0.00021
O6 0.00000 0.00011 0.00118
O7 0.00183 -0.00057 -0.00157
O8 0.00562 0.00079 -0.00231
O9 0.00519 0.00290 -0.00106
O10 0.00389 0.00178 0.00203
O11 -0.00148 -0.00139 -0.00208
O12 -0.00054 0.00040 -0.00428
O13 -0.00030 -0.00066 -0.00013
O14 0.00029 -0.00113 0.00051
O15 -0.00056 -0.00112 0.00031
O16 0.00133 0.00140 -0.00001
O17 0.00453 0.00203 0.00044
O18 0.00314 -0.00011 0.00111
K1 -0.00005 -0.00012 -0.00068
K2 0.00017 -0.00054 0.00009
K3 -0.00034 -0.00021 -0.00042
K4 -0.00078 -0.00019 -0.00072
K5 -0.03281 -0.00884 0.00203
K6 0.00424 -0.00025 0.00099
K7 -0.00044 -0.00006 0.00014
K8 0.00962 0.00052 0.00077
K9 0.00039 -0.00018 -0.00011
Se1 0.00137 -0.00104 0.00001
Se2 0.00211 0.00054 -0.00186
Se3 -0.00779 0.00202 0.00269
Se4 0.01240 0.00291 0.00081
Se5 -0.00003 0.00187 -0.00031
Se6 -0.00651 -0.00186 -0.00034
Ag1 0.00118 -0.00074 0.00130
Ag2 -0.00038 -0.00042 -0.00017
Ag3 0.00042 0.00014 -0.00098

K5 moved by -0.01500 0.00003 0.00000
O1 -0.00102 0.00017 0.00073
O2 -0.00073 0.00040 0.00072
O3 0.00030 0.00027 -0.00011
O4 -0.00178 0.00113 0.00114
O5 -0.00273 -0.00002 0.00026
O6 -0.00001 0.00016 0.00108
O7 -0.00214 0.00023 -0.00099
O8 -0.00262 -0.00292 0.00063
O9 0.00010 -0.00219 0.00039
O10 -0.00479 -0.00298 -0.00232
O11 0.00214 0.00067 0.00126
O12 0.00005 -0.00011 0.00176
O13 -0.00032 -0.00065 -0.00008
O14 0.00028 -0.00112 0.00059
O15 -0.00034 -0.00110 0.00059
O16 -0.00056 0.00119 -0.00023
O17 -0.00388 -0.00075 0.00014
O18 -0.00406 0.00239 -0.00201
K1 -0.00006 -0.00015 -0.00068
K2 0.00016 -0.00053 0.00012
K3 -0.00034 -0.00018 -0.00044
K4 0.00059 -0.00076 0.00085
K5 0.03371 0.00971 -0.00148
K6 -0.00425 0.00061 0.00004
K7 0.00030 -0.00012 -0.00016
K8 -0.00894 -0.00059 -0.00048
K9 0.00002 -0.00011 -0.00008
Se1 0.00175 -0.00104 -0.00013
Se2 0.00201 0.00037 -0.00181
Se3 0.00360 -0.00328 0.00144
Se4 -0.01325 0.00042 -0.00056
Se5 0.00003 0.00172 -0.00046
Se6 0.00695 -0.00167 0.00072
Ag1 0.00124 -0.00040 0.00054
Ag2 0.00102 -0.00014 0.00045
Ag3 -0.00243 0.00134 -0.00143

K5 moved by 0.00136 0.01494 -0.00001
O1 -0.00128 -0.00013 0.00136
O2 -0.00083 -0.00012 0.00068
O3 0.00024 0.00013 -0.00004
O4 -0.00166 0.00130 0.00123
O5 -0.00271 0.00002 0.00020
O6 -0.00004 0.00016 0.00103
O7 -0.00165 -0.00778 -0.00447
O8 0.00878 0.00301 -0.00415
O9 0.00041 -0.00628 0.00187
O10 0.00257 0.00245 -0.00121
O11 0.00126 0.00188 -0.00132
O12 -0.00111 0.00181 -0.00020
O13 -0.00028 -0.00066 -0.00027
O14 0.00025 -0.00115 0.00040
O15 -0.00045 -0.00184 -0.00001
O16 0.00056 0.00157 0.00014
O17 0.00109 0.00359 0.00043
O18 -0.00001 0.00354 0.00032
K1 -0.00005 -0.00007 -0.00067
K2 0.00016 -0.00051 0.00013
K3 -0.00034 -0.00025 -0.00039
K4 0.00001 -0.00053 -0.00236
K5 -0.01245 -0.02973 0.00033
K6 -0.00011 0.00241 -0.00159
K7 -0.00004 0.00067 0.00142
K8 0.00188 0.00027 0.00315
K9 0.00024 -0.00028 0.00000
Se1 0.00197 -0.00034 -0.00034
Se2 0.00213 0.00028 -0.00175
Se3 0.00231 0.02563 0.00495
Se4 -0.00035 0.00113 0.00566
Se5 0.00000 0.00195 -0.00016
Se6 -0.00091 -0.00263 -0.00357
Ag1 0.00117 -0.00073 0.00103
Ag2 0.00045 0.00046 0.00112
Ag3 -0.00123 0.00076 -0.00294

K5 moved by -0.00136 -0.01494 0.00001
O1 -0.00102 0.00075 0.00001
O2 -0.00030 0.00069 0.00077
O3 0.00042 0.00040 -0.00018
O4 -0.00174 0.00098 0.00106
O5 -0.00278 -0.00011 0.00027
O6 0.00003 0.00011 0.00123
O7 0.00134 0.00738 0.00192
O8 -0.00541 -0.00456 0.00222
O9 0.00492 0.00705 -0.00252
O10 -0.00275 -0.00347 0.00103
O11 -0.00058 -0.00256 0.00041
O12 0.00049 -0.00146 -0.00218
O13 -0.00034 -0.00065 0.00005
O14 0.00032 -0.00111 0.00070
O15 -0.00045 -0.00037 0.00090
O16 0.00023 0.00103 -0.00037
O17 -0.00049 -0.00231 -0.00001
O18 -0.00083 -0.00128 -0.00129
K1 -0.00006 -0.00020 -0.00069
K2 0.00017 -0.00056 0.00008
K3 -0.00033 -0.00013 -0.00046
K4 -0.00020 -0.00043 0.00245
K5 0.01217 0.02982 0.00047
K6 0.00011 -0.00195 0.00259
K7 -0.00010 -0.00085 -0.00140
K8 -0.00117 -0.00053 -0.00295
K9 0.00017 -0.00001 -0.00020
Se1 0.00114 -0.00172 0.00022
Se2 0.00200 0.00064 -0.00192
Se3 -0.00653 -0.02697 -0.00095
Se4 -0.00040 0.00236 -0.00513
Se5 0.00000 0.00164 -0.00060
Se6 0.00131 -0.00087 0.00397
Ag1 0.00124 -0.00042 0.00083
Ag2 0.00020 -0.00101 -0.00085
Ag3 -0.00079 0.00068 0.00050

K5 moved by 0.00215 0.00018 0.01484
O1 -0.00047 0.00123 -0.00092
O2 -0.00141 0.00028 -0.00067
O3 0.00024 -0.00062 -0.00388
O4 -0.00091 0.00017 -0.00106
O5 -0.00292 -0.00005 -0.00200
O6 -0.00102 -0.00004 -0.00319
O7 0.00205 0.00195 0.00834
O8 -0.00081 -0.00118 0.00518
O9 0.00318 0.00045 0.00519
O10 0.00296 0.00114 0.00884
O11 -0.00240 -0.00065 -0.00290
O12 -0.00101 -0.00014 0.00532
O13 0.00018 -0.00012 -0.00228
O14 -0.00027 -0.00064 -0.00162
O15 -0.00032 -0.00229 -0.00096
O16 0.00055 -0.00083 -0.00592
O17 0.00261 0.00226 0.00316
O18 -0.00062 0.00267 -0.00015
K1 -0.00011 -0.00034 0.00196
K2 0.00015 -0.00051 0.00229
K3 -0.00031 -0.00013 0.00236
K4 -0.00062 -0.00295 0.00445
K5 -0.00329 -0.00144 -0.03708
K6 0.00092 -0.00271 -0.00208
K7 0.00002 0.00169 0.00121
K8 0.00222 0.00349 -0.00372
K9 0.00011 0.00016 0.00225
Se1 0.00188 -0.00096 0.00363
Se2 0.00255 0.00179 0.00198
Se3 -0.00355 -0.00280 -0.01005
Se4 -0.00027 0.00565 -0.00173
Se5 0.00004 0.00138 0.00246
Se6 -0.00069 -0.00570 0.01792
Ag1 0.00122 -0.00076 0.00352
Ag2 0.00096 0.00161 0.00234
Ag3 -0.00086 -0.00110 -0.00218

K5 moved by -0.00215 -0.00018 -0.01484
O1 -0.00182 -0.00061 0.00227
O2 0.00027 0.00029 0.00211
O3 0.00042 0.00115 0.00363
O4 -0.00249 0.00211 0.00335
O5 -0.00256 -0.00003 0.00246
O6 0.00100 0.00031 0.00543
O7 -0.00235 -0.00228 -0.01082
O8 0.00379 -0.00108 -0.00676
O9 0.00216 0.00026 -0.00585
O10 -0.00318 -0.00219 -0.00900
O11 0.00313 -0.00001 0.00199
O12 0.00069 0.00034 -0.00814
O13 -0.00081 -0.00119 0.00207
O14 0.00084 -0.00162 0.00271
O15 -0.00058 0.00008 0.00189
O16 0.00023 0.00341 0.00565
O17 -0.00176 -0.00098 -0.00217
O18 -0.00033 -0.00041 -0.00057
K1 0.00000 0.00006 -0.00331
K2 0.00018 -0.00056 -0.00207
K3 -0.00036 -0.00025 -0.00320
K4 0.00045 0.00205 -0.00438
K5 0.00299 0.00246 0.03670
K6 -0.00090 0.00312 0.00300
K7 -0.00016 -0.00184 -0.00121
K8 -0.00151 -0.00368 0.00381
K9 0.00030 -0.00045 -0.00243
Se1 0.00123 -0.00112 -0.00372
Se2 0.00158 -0.00088 -0.00564
Se3 -0.00069 0.00152 0.01412
Se4 -0.00055 -0.00228 0.00231
Se5 -0.00005 0.00220 -0.00323
Se6 0.00108 0.00205 -0.01708
Ag1 0.00120 -0.00038 -0.00166
Ag2 -0.00030 -0.00218 -0.00208
Ag3 -0.00115 0.00257 -0.00019

K6 moved by 0.01500 -0.00003 0.00000
O1 -0.00111 0.00031 0.00071
O2 -0.00060 0.00031 0.00073
O3 0.00032 0.00030 -0.00003
O4 -0.00173 0.00115 0.00119
O5 -0.00273 -0.00004 0.00027
O6 0.00001 0.00017 0.00120
O7 0.00213 0.00398 0.00069
O8 0.00110 -0.00126 -0.00166
O9 0.00211 -0.00129 -0.00031
O10 0.00110 0.00097 -0.00132
O11 0.00022 -0.00055 -0.00014
O12 0.00055 0.00031 -0.00115
O13 -0.00047 -0.00070 -0.00008
O14 0.00073 -0.00139 0.00090
O15 0.00108 -0.00026 0.00021
O16 -0.00061 0.00147 -0.00036
O17 0.00072 -0.00429 0.00103
O18 0.00184 0.00863 0.00000
K1 -0.00004 -0.00017 -0.00069
K2 0.00017 -0.00053 0.00005
K3 -0.00034 -0.00016 -0.00045
K4 -0.00006 -0.00045 0.00007
K5 0.00428 -0.00009 0.00046
K6 -0.03150 -0.00632 0.00185
K7 0.00239 -0.00097 0.00075
K8 -0.00207 0.00177 0.00027
K9 -0.00026 0.00000 0.00001
Se1 0.00158 -0.00108 -0.00015
Se2 0.00204 0.00043 -0.00190
Se3 0.00760 -0.00125 0.00048
Se4 -0.00160 0.00167 -0.00088
Se5 -0.00090 0.00198 -0.00165
Se6 0.01392 -0.00246 0.00016
Ag1 0.00120 -0.00055 0.00084
Ag2 0.00035 -0.00034 0.00019
Ag3 -0.00147 0.00070 -0.00130

K6 moved by -0.01500 0.00003 0.00000
O1 -0.00119 0.00031 0.00065
O2 -0.00054 0.00027 0.00071
O3 0.00034 0.00023 -0.00019
O4 -0.00167 0.00113 0.00110
O5 -0.00275 -0.00004 0.00020
O6 -0.00002 0.00011 0.00105
O7 -0.00315 -0.00459 -0.00341
O8 0.00184 -0.00100 0.00009
O9 0.00331 0.00192 -0.00045
O10 -0.00127 -0.00203 0.00125
O11 0.00047 -0.00014 -0.00074
O12 -0.00118 0.00004 -0.00122
O13 -0.00018 -0.00062 -0.00012
O14 -0.00014 -0.00088 0.00021
O15 -0.00197 -0.00189 0.00067
O16 0.00139 0.00107 0.00011
O17 -0.00026 0.00579 -0.00051
O18 -0.00243 -0.00603 -0.00083
K1 -0.00007 -0.00011 -0.00066
K2 0.00016 -0.00054 0.00016
K3 -0.00033 -0.00022 -0.00040
K4 -0.00012 -0.00049 0.00003
K5 -0.00421 0.00092 -0.00017
K6 0.03217 0.00647 -0.00089
K7 -0.00255 0.00077 -0.00071
K8 0.00277 -0.00196 -0.00008
K9 0.00067 -0.00029 -0.00021
Se1 0.00153 -0.00099 0.00004
Se2 0.00208 0.00049 -0.00177
Se3 -0.01192 -0.00016 0.00349
Se4 0.00086 0.00174 0.00141
Se5 0.00090 0.00162 0.00080
Se6 -0.01355 -0.00087 0.00041
Ag1 0.00121 -0.00059 0.00101
Ag2 0.00029 -0.00022 0.00008
Ag3 -0.00053 0.00076 -0.00110

K6 moved by 0.00136 0.01494 -0.00001
O1 -0.00115 0.00046 0.00021
O2 -0.00067 0.00048 0.00055
O3 0.00035 0.00044 -0.00017
O4 -0.00175 0.00103 0.00117
O5 -0.00273 -0.00009 0.00013
O6 -0.00003 0.00041 0.00093
O7 0.00303 0.00412 -0.00215
O8 0.00239 -0.00386 -0.00207
O9 0.00248 0.00262 -0.00112
O10 0.00129 0.00900 -0.00774
O11 -0.00020 -0.00203 0.00090
O12 0.00169 0.00044 0.00037
O13 -0.00155 -0.00113 0.00171
O14 0.00157 -0.00128 0.00241
O15 0.00025 0.00828 -0.00311
O16 0.00033 -0.00068 -0.00434
O17 -0.00260 0.00612 0.00100
O18 0.00560 0.01049 0.00197
K1 -0.00008 -0.00081 -0.00027
K2 0.00018 -0.00047 -0.00010
K3 -0.00029 0.00042 -0.00022
K4 -0.00007 0.00001 0.00039
K5 0.00001 0.00255 -0.00272
K6 -0.00946 -0.05448 0.01287
K7 -0.00077 0.00244 -0.00216
K8 0.00206 0.01614 -0.00037
K9 0.00020 0.00174 0.00190
Se1 0.00154 -0.00171 0.00017
Se2 0.00196 0.00052 -0.00175
Se3 -0.00455 0.00003 0.00737
Se4 -0.00105 0.00169 -0.00619
Se5 0.00034 -0.00046 -0.00912
Se6 0.00090 -0.00307 0.00802
Ag1 0.00124 -0.00037 0.00075
Ag2 0.00011 -0.00087 0.00019
Ag3 -0.00057 0.00190 0.00059

K6 moved by -0.00136 -0.01494 0.00001
O1 -0.00115 0.00016 0.00115
O2 -0.00047 0.00010 0.00088
O3 0.00031 0.00009 -0.00006
O4 -0.00165 0.00125 0.00112
O5 -0.00276 0.00001 0.00034
O6 0.00002 -0.00013 0.00131
O7 -0.00348 -0.00450 -0.00047
O8 0.00059 0.00153 0.00048
O9 0.00298 -0.00216 0.00028
O10 -0.00137 -0.00976 0.00708
O11 0.00090 0.00133 -0.00179
O12 -0.00229 -0.00009 -0.00273
O13 0.00092 -0.00018 -0.00192
O14 -0.00100 -0.00098 -0.00131
O15 -0.00119 -0.01088 0.00453
O16 0.00046 0.00327 0.00409
O17 0.00293 -0.00447 -0.00042
O18 -0.00597 -0.00772 -0.00269
K1 -0.00003 0.00054 -0.00108
K2 0.00015 -0.00060 0.00032
K3 -0.00039 -0.00080 -0.00063
K4 -0.00011 -0.00095 -0.00028
K5 0.00008 -0.00180 0.00303
K6 0.00927 0.05448 -0.01214
K7 0.00062 -0.00260 0.00218
K8 -0.00142 -0.01640 0.00049
K9 0.00021 -0.00203 -0.00206
Se1 0.00157 -0.00037 -0.00028
Se2 0.00216 0.00040 -0.00191
Se3 0.00030 -0.00122 -0.00320
Se4 0.00031 0.00176 0.00668
Se5 -0.00035 0.00405 0.00836
Se6 -0.00047 -0.00046 -0.00753
Ag1 0.00118 -0.00077 0.00111
Ag2 0.00054 0.00032 0.00009
Ag3 -0.00144 -0.00045 -0.00299

K6 moved by 0.00215 0.00018 0.01484
O1 -0.00059 0.00151 -0.00196
O2 -0.00128 0.00017 -0.00102
O3 0.00028 -0.00078 -0.00465
O4 -0.00082 0.00018 -0.00116
O5 -0.00304 -0.00004 -0.00201
O6 -0.00106 -0.00029 -0.00357
O7 0.00314 0.00061 0.00705
O8 0.00163 -0.00173 -0.00031
O9 0.00338 0.00149 0.00336
O10 -0.00141 -0.01034 0.01171
O11 0.00108 0.00183 -0.00323
O12 -0.00252 0.00068 -0.00358
O13 0.00158 0.00219 -0.00333
O14 -0.00170 0.00110 -0.00256
O15 -0.00083 -0.00871 0.00884
O16 0.00020 0.00026 -0.00107
O17 -0.00169 0.00036 0.00607
O18 0.00381 0.00464 0.00609
K1 -0.00006 0.00026 0.00191
K2 0.00016 -0.00052 0.00273
K3 -0.00039 -0.00063 0.00220
K4 -0.00006 -0.00068 0.00169
K5 0.00110 -0.00177 -0.00238
K6 -0.00337 0.01075 -0.05170
K7 0.00111 -0.00170 -0.00149
K8 0.00009 0.00103 -0.00690
K9 0.00012 0.00110 0.00219
Se1 0.00152 -0.00138 0.00456
Se2 0.00279 0.00174 0.00224
Se3 -0.00509 0.00122 0.00178
Se4 -0.00050 -0.00204 0.01119
Se5 -0.00050 -0.00450 0.01105
Se6 0.00156 0.00314 0.00045
Ag1 0.00126 -0.00058 0.00346
Ag2 0.00088 0.00054 0.00168
Ag3 -0.00081 0.00089 0.00066

K6 moved by -0.00215 -0.00018 -0.01484
O1 -0.00171 -0.00090 0.00333
O2 0.00014 0.00041 0.00245
O3 0.00038 0.00131 0.00442
O4 -0.00258 0.00210 0.00345
O5 -0.00244 -0.00005 0.00248
O6 0.00105 0.00057 0.00581
O7 -0.00353 -0.00097 -0.00965
O8 0.00135 -0.00059 -0.00133
O9 0.00204 -0.00094 -0.00415
O10 0.00142 0.01001 -0.01262
O11 -0.00038 -0.00253 0.00232
O12 0.00191 -0.00035 0.00122
O13 -0.00221 -0.00346 0.00313
O14 0.00227 -0.00332 0.00367
O15 -0.00014 0.00607 -0.00748
O16 0.00058 0.00235 0.00086
O17 0.00226 0.00096 -0.00564
O18 -0.00450 -0.00220 -0.00705
K1 -0.00005 -0.00052 -0.00326
K2 0.00017 -0.00055 -0.00252
K3 -0.00029 0.00024 -0.00305
K4 -0.00012 -0.00026 -0.00158
K5 -0.00104 0.00256 0.00276
K6 0.00312 -0.01061 0.05300
K7 -0.00124 0.00152 0.00146
K8 0.00059 -0.00121 0.00710
K9 0.00029 -0.00136 -0.00238
Se1 0.00159 -0.00069 -0.00467
Se2 0.00133 -0.00082 -0.00590
Se3 0.00086 -0.00249 0.00244
Se4 -0.00021 0.00558 -0.01079
Se5 0.00047 0.00787 -0.01169
Se6 -0.00114 -0.00664 -0.00007
Ag1 0.00115 -0.00056 -0.00161
Ag2 -0.00024 -0.00110 -0.00141
Ag3 -0.00120 0.00056 -0.00305

K7 moved by 0.01500 -0.00003 0.00000
O1 -0.00120 0.00026 0.00076
O2 -0.00049 0.00030 0.00081
O3 0.00040 0.00030 0.00009
O4 -0.00172 0.00118 0.00120
O5 -0.00277 -0.00008 0.00035
O6 -0.00006 0.00025 0.00118
O7 0.00193 -0.00010 -0.00106
O8 0.00153 -0.00094 -0.00042
O9 0.00342 0.00089 -0.00189
O10 -0.00012 -0.00035 -0.00010
O11 0.00033 -0.00038 -0.00041
O12 -0.00034 0.00016 -0.00117
O13 -0.00206 -0.00266 0.00212
O14 -0.00094 0.00034 -0.00167
O15 0.00080 -0.00198 0.00027
O16 0.00255 0.00063 -0.00082
O17 0.00344 0.00250 -0.00080
O18 0.00134 -0.00259 -0.00012
K1 -0.00052 -0.00010 -0.00070
K2 0.00035 -0.00051 -0.00001
K3 -0.00149 -0.00019 -0.00043
K4 -0.00011 -0.00048 -0.00002
K5 -0.00033 0.00046 0.00032
K6 0.00247 -0.00070 0.00132
K7 -0.03374 0.00410 0.00352
K8 0.00585 -0.00090 -0.00149
K9 0.00573 -0.00130 0.00058
Se1 0.00153 -0.00102 -0.00022
Se2 0.00212 0.00042 -0.00193
Se3 -0.00397 -0.00154 0.00154
Se4 -0.00032 0.00177 0.00023
Se5 0.02149 0.00137 -0.00141
Se6 -0.00585 0.00093 0.00073
Ag1 0.00120 -0.00058 0.00086
Ag2 0.00031 -0.00028 0.00006
Ag3 -0.00078 0.00080 -0.00122

K7 moved by -0.01500 0.00003 0.00000
O1 -0.00110 0.00036 0.00060
O2 -0.00065 0.00028 0.00062
O3 0.00026 0.00023 -0.00033
O4 -0.00168 0.00109 0.00108
O5 -0.00272 -0.00001 0.00012
O6 0.00004 0.00002 0.00106
O7 -0.00224 -0.00019 -0.00153
O8 0.00144 -0.00137 -0.00118
O9 0.00191 -0.00022 0.00123
O10 -0.00003 -0.00066 -0.00002
O11 0.00036 -0.00032 -0.00046
O12 -0.00026 0.00019 -0.00120
O13 0.00159 0.00141 -0.00222
O14 0.00140 -0.00255 0.00286
O15 -0.00213 -0.00008 0.00067
O16 -0.00177 0.00196 0.00057
O17 -0.00280 -0.00127 0.00119
O18 -0.00225 0.00487 -0.00089
K1 0.00041 -0.00017 -0.00066
K2 -0.00002 -0.00056 0.00024
K3 0.00082 -0.00019 -0.00044
K4 -0.00008 -0.00046 0.00013
K5 0.00041 0.00032 0.00003
K6 -0.00246 0.00116 -0.00038
K7 0.03405 -0.00467 -0.00397
K8 -0.00518 0.00066 0.00158
K9 -0.00533 0.00093 -0.00071
Se1 0.00158 -0.00105 0.00012
Se2 0.00201 0.00050 -0.00172
Se3 -0.00023 0.00029 0.00262
Se4 -0.00043 0.00166 0.00024
Se5 -0.02155 0.00243 0.00096
Se6 0.00630 -0.00442 -0.00024
Ag1 0.00122 -0.00057 0.00100
Ag2 0.00033 -0.00028 0.00022
Ag3 -0.00123 0.00066 -0.00118

K7 moved by 0.00136 0.01494 -0.00001
O1 -0.00116 0.00031 0.00074
O2 -0.00052 0.00025 0.00074
O3 0.00032 0.00029 -0.00016
O4 -0.00171 0.00129 0.00126
O5 -0.00277 -0.00009 0.00050
O6 0.00006 -0.00037 0.00174
O7 0.00100 0.00175 -0.00117
O8 0.00110 0.00041 -0.00054
O9 0.00367 0.00173 -0.00045
O10 -0.00013 -0.00100 -0.00058
O11 0.00035 -0.00025 -0.00048
O12 -0.00039 0.00006 -0.00134
O13 -0.00003 0.00181 -0.00025
O14 -0.00002 0.00142 0.00061
O15 -0.00114 0.00321 0.00043
O16 0.00102 0.00000 -0.00426
O17 -0.00142 -0.00348 0.00109
O18 -0.00110 -0.00587 -0.00107
K1 0.00005 0.00173 0.00053
K2 0.00015 -0.00066 0.00040
K3 -0.00051 -0.00135 -0.00258
K4 -0.00010 -0.00057 -0.00003
K5 0.00004 0.00116 0.00193
K6 -0.00064 0.00271 -0.00097
K7 0.00109 -0.03186 0.00180
K8 0.00000 -0.00191 0.00238
K9 -0.00040 0.00134 -0.00278
Se1 0.00152 -0.00091 -0.00003
Se2 0.00208 0.00031 -0.00209
Se3 -0.00327 -0.00263 -0.00076
Se4 -0.00029 0.00184 0.00056
Se5 0.00046 0.00355 0.00379
Se6 0.00210 0.02594 0.00152
Ag1 0.00119 -0.00063 0.00081
Ag2 0.00036 -0.00018 0.00005
Ag3 -0.00099 0.00064 -0.00134

K7 moved by -0.00136 -0.01494 0.00001
O1 -0.00114 0.00030 0.00063
O2 -0.00062 0.00033 0.00070
O3 0.00034 0.00025 -0.00006
O4 -0.00169 0.00099 0.00103
O5 -0.00272 0.00000 -0.00004
O6 -0.00008 0.00066 0.00051
O7 -0.00127 -0.00200 -0.00152
O8 0.00186 -0.00272 -0.00105
O9 0.00168 -0.00105 -0.00023
O10 -0.00002 -0.00001 0.00048
O11 0.00033 -0.00045 -0.00038
O12 -0.00022 0.00028 -0.00102
O13 -0.00058 -0.00310 0.00008
O14 0.00057 -0.00365 0.00053
O15 0.00027 -0.00539 0.00050
O16 -0.00030 0.00210 0.00425
O17 0.00210 0.00453 -0.00075
O18 0.00024 0.00813 0.00007
K1 -0.00016 -0.00202 -0.00185
K2 0.00018 -0.00041 -0.00020
K3 -0.00016 0.00100 0.00173
K4 -0.00008 -0.00037 0.00014
K5 0.00004 -0.00038 -0.00162
K6 0.00064 -0.00232 0.00193
K7 -0.00136 0.03266 -0.00194
K8 0.00067 0.00176 -0.00220
K9 0.00081 -0.00159 0.00262
Se1 0.00159 -0.00117 -0.00008
Se2 0.00204 0.00061 -0.00157
Se3 -0.00096 0.00138 0.00487
Se4 -0.00046 0.00159 -0.00011
Se5 -0.00042 -0.00012 -0.00457
Se6 -0.00166 -0.02978 -0.00104
Ag1 0.00122 -0.00051 0.00104
Ag2 0.00029 -0.00038 0.00022
Ag3 -0.00102 0.00082 -0.00106

K7 moved by 0.00215 0.00018 0.01484
O1 -0.00067 0.00142 -0.00179
O2 -0.00139 0.00029 -0.00094
O3 0.00026 -0.00073 -0.00416
O4 -0.00121 0.00066 -0.00080
O5 -0.00262 0.00026 -0.00165
O6 -0.00084 -0.00007 -0.00164
O7 -0.00131 -0.00035 0.00056
O8 0.00260 -0.00268 -0.00338
O9 0.00141 0.00093 -0.00430
O10 -0.00019 -0.00104 -0.00194
O11 0.00068 0.00032 -0.00233
O12 -0.00067 0.00024 -0.00238
O13 -0.00109 -0.00249 0.00550
O14 0.00055 -0.00238 0.00660
O15 0.00009 0.00204 0.01211
O16 0.00012 0.00422 0.00916
O17 -0.00134 -0.00220 0.00643
O18 0.00129 -0.00263 0.00501
K1 -0.00001 0.00187 0.00158
K2 0.00018 -0.00043 0.00243
K3 -0.00048 -0.00264 0.00614
K4 -0.00004 -0.00039 0.00183
K5 0.00013 0.00178 0.00138
K6 0.00106 -0.00211 -0.00094
K7 -0.00130 0.00147 -0.03185
K8 -0.00068 0.00236 0.00036
K9 0.00163 -0.00302 -0.00182
Se1 0.00168 -0.00170 0.00409
Se2 0.00240 0.00109 0.00105
Se3 -0.00220 -0.00080 0.00986
Se4 -0.00048 0.00103 0.00281
Se5 0.00164 0.00601 -0.00982
Se6 -0.00035 -0.00096 -0.01276
Ag1 0.00126 -0.00052 0.00291
Ag2 0.00063 0.00005 0.00151
Ag3 -0.00076 0.00106 0.00120

K7 moved by -0.00215 -0.00018 -0.01484
O1 -0.00163 -0.00080 0.00316
O2 0.00025 0.00028 0.00238
O3 0.00040 0.00126 0.00394
O4 -0.00220 0.00163 0.00310
O5 -0.00285 -0.00034 0.00212
O6 0.00082 0.00035 0.00392
O7 0.00112 0.00025 -0.00354
O8 0.00035 0.00037 0.00180
O9 0.00394 -0.00028 0.00369
O10 0.00005 0.00003 0.00181
O11 0.00001 -0.00101 0.00146
O12 0.00007 0.00010 0.00002
O13 0.00073 0.00128 -0.00529
O14 -0.00020 0.00024 -0.00515
O15 -0.00099 -0.00421 -0.01113
O16 0.00064 -0.00177 -0.00934
O17 0.00197 0.00346 -0.00606
O18 -0.00216 0.00489 -0.00606
K1 -0.00010 -0.00211 -0.00293
K2 0.00015 -0.00064 -0.00223
K3 -0.00020 0.00222 -0.00691
K4 -0.00014 -0.00055 -0.00173
K5 -0.00006 -0.00103 -0.00104
K6 -0.00107 0.00255 0.00195
K7 0.00088 -0.00196 0.03146
K8 0.00136 -0.00258 -0.00013
K9 -0.00120 0.00274 0.00158
Se1 0.00143 -0.00037 -0.00420
Se2 0.00172 -0.00019 -0.00473
Se3 -0.00198 -0.00038 -0.00585
Se4 -0.00027 0.00239 -0.00234
Se5 -0.00156 -0.00243 0.00893
Se6 0.00077 -0.00253 0.01326
Ag1 0.00116 -0.00063 -0.00106
Ag2 0.00001 -0.00061 -0.00124
Ag3 -0.00125 0.00039 -0.00361

K8 moved by 0.01500 -0.00003 0.00000
O1 -0.00100 0.00035 0.00071
O2 -0.00069 0.00029 0.00070
O3 0.00031 0.00027 -0.00012
O4 -0.00172 0.00113 0.00112
O5 -0.00274 -0.00004 0.00026
O6 -0.00001 0.00011 0.00109
O7 -0.00260 0.00116 -0.00401
O8 0.00224 0.00029 0.00123
O9 0.01028 0.00602 -0.00671
O10 0.00110 -0.00134 -0.00074
O11 0.00040 -0.00025 -0.00021
O12 0.00017 0.00000 -0.00111
O13 0.00013 -0.00049 -0.00050
O14 -0.00009 -0.00097 0.00053
O15 0.00129 -0.00071 0.00124
O16 -0.00133 0.00130 0.00025
O17 0.00559 0.00531 -0.00447
O18 0.00128 -0.00086 0.00141
K1 -0.00006 -0.00009 -0.00073
K2 0.00016 -0.00054 0.00013
K3 -0.00034 -0.00024 -0.00051
K4 0.00005 -0.00047 0.00021
K5 0.00931 0.00101 0.00064
K6 -0.00243 0.00214 0.00056
K7 0.00544 -0.00090 -0.00177
K8 -0.04692 -0.01309 0.00984
K9 -0.00095 -0.00020 -0.00008
Se1 0.00166 -0.00101 -0.00016
Se2 0.00206 0.00045 -0.00182
Se3 0.01020 -0.00127 0.00411
Se4 -0.00082 0.00177 0.00002
Se5 0.00027 0.00201 0.00073
Se6 0.01108 -0.00099 -0.00046
Ag1 0.00121 -0.00056 0.00085
Ag2 0.00036 -0.00032 0.00023
Ag3 -0.00293 0.00070 -0.00246

K8 moved by -0.01500 0.00003 0.00000
O1 -0.00129 0.00027 0.00066
O2 -0.00045 0.00029 0.00074
O3 0.00035 0.00026 -0.00010
O4 -0.00169 0.00115 0.00117
O5 -0.00274 -0.00005 0.00021
O6 0.00000 0.00016 0.00116
O7 0.00220 -0.00143 0.00150
O8 0.00058 -0.00255 -0.00301
O9 -0.00443 -0.00491 0.00559
O10 -0.00125 0.00035 0.00064
O11 0.00030 -0.00045 -0.00067
O12 -0.00079 0.00035 -0.00125
O13 -0.00077 -0.00082 0.00030
O14 0.00068 -0.00130 0.00057
O15 -0.00219 -0.00150 -0.00034
O16 0.00212 0.00132 -0.00052
O17 -0.00532 -0.00441 0.00522
O18 -0.00189 0.00287 -0.00221
K1 -0.00005 -0.00019 -0.00063
K2 0.00017 -0.00053 0.00008
K3 -0.00033 -0.00014 -0.00034
K4 -0.00023 -0.00047 -0.00011
K5 -0.00925 -0.00036 -0.00041
K6 0.00241 -0.00172 0.00041
K7 -0.00558 0.00078 0.00187
K8 0.04751 0.01310 -0.00952
K9 0.00136 -0.00008 -0.00014
Se1 0.00145 -0.00106 0.00005
Se2 0.00206 0.00046 -0.00185
Se3 -0.01442 0.00016 -0.00017
Se4 0.00008 0.00165 0.00047
Se5 -0.00028 0.00157 -0.00154
Se6 -0.01069 -0.00273 0.00105
Ag1 0.00121 -0.00059 0.00100
Ag2 0.00028 -0.00024 0.00004
Ag3 0.00090 0.00075 0.00007

K8 moved by 0.00136 0.01494 -0.00001
O1 -0.00116 0.00009 0.00138
O2 -0.00046 0.00006 0.00100
O3 0.00031 0.00013 0.00021
O4 -0.00167 0.00131 0.00122
O5 -0.00273 0.00001 0.00043
O6 0.00006 -0.00011 0.00154
O7 0.00117 -0.00263 0.00016
O8 0.00001 0.00167 -0.00031
O9 0.01159 0.00639 -0.00514
O10 -0.00030 0.00220 0.00068
O11 0.00094 0.00138 -0.00226
O12 -0.00215 -0.00031 -0.00291
O13 0.00083 -0.00044 -0.00182
O14 -0.00083 -0.00116 -0.00103
O15 0.00043 0.00124 0.00304
O16 0.00017 0.00272 0.00425
O17 0.00951 0.00722 -0.00541
O18 -0.00553 0.00419 -0.00288
K1 -0.00003 0.00047 -0.00113
K2 0.00015 -0.00059 0.00017
K3 -0.00039 -0.00075 -0.00074
K4 -0.00011 -0.00105 -0.00037
K5 0.00142 0.00083 0.00374
K6 0.00169 0.01651 0.00118
K7 -0.00034 -0.00194 0.00244
K8 -0.01719 -0.05013 0.00979
K9 0.00009 -0.00131 -0.00253
Se1 0.00161 -0.00023 -0.00060
Se2 0.00212 0.00035 -0.00210
Se3 -0.00165 0.00264 -0.00372
Se4 0.00027 0.00366 0.00676
Se5 0.00008 0.00514 0.00545
Se6 0.00159 0.00352 -0.00664
Ag1 0.00117 -0.00083 0.00104
Ag2 0.00054 0.00037 0.00006
Ag3 -0.00125 -0.00066 -0.00493

K8 moved by -0.00136 -0.01494 0.00001
O1 -0.00113 0.00053 -0.00002
O2 -0.00068 0.00051 0.00044
O3 0.00035 0.00040 -0.00043
O4 -0.00173 0.00097 0.00107
O5 -0.00275 -0.00009 0.00004
O6 -0.00007 0.00038 0.00071
O7 -0.00153 0.00245 -0.00268
O8 0.00294 -0.00395 -0.00130
O9 -0.00584 -0.00551 0.00419
O10 0.00020 -0.00356 -0.00114
O11 -0.00026 -0.00208 0.00142
O12 0.00156 0.00066 0.00057
O13 -0.00146 -0.00087 0.00160
O14 0.00141 -0.00109 0.00214
O15 -0.00128 -0.00327 -0.00182
O16 0.00061 -0.00013 -0.00452
O17 -0.00940 -0.00630 0.00622
O18 0.00494 -0.00211 0.00207
K1 -0.00008 -0.00075 -0.00022
K2 0.00018 -0.00048 0.00004
K3 -0.00029 0.00037 -0.00010
K4 -0.00007 0.00011 0.00048
K5 -0.00137 0.00001 -0.00341
K6 -0.00165 -0.01604 -0.00016
K7 0.00022 0.00174 -0.00246
K8 0.01767 0.05042 -0.00988
K9 0.00032 0.00105 0.00233
Se1 0.00150 -0.00184 0.00049
Se2 0.00200 0.00056 -0.00157
Se3 -0.00257 -0.00394 0.00772
Se4 -0.00100 -0.00030 -0.00639
Se5 -0.00008 -0.00154 -0.00620
Se6 -0.00121 -0.00717 0.00722
Ag1 0.00124 -0.00032 0.00080
Ag2 0.00010 -0.00093 0.00022
Ag3 -0.00077 0.00210 0.00254

K8 moved by 0.00215 0.00018 0.01484
O1 -0.00045 0.00180 -0.00242
O2 -0.00119 0.00036 -0.00118
O3 0.00031 -0.00076 -0.00506
O4 -0.00075 0.00003 -0.00135
O5 -0.00310 -0.00007 -0.00222
O6 -0.00109 -0.00012 -0.00402
O7 0.00149 0.00175 0.00833
O8 0.00295 0.00184 0.00479
O9 -0.00313 -0.00239 0.00693
O10 -0.00025 0.00118 0.00377
O11 0.00083 0.00012 -0.00339
O12 -0.00201 -0.00013 -0.00297
O13 0.00145 -0.00005 -0.00419
O14 -0.00162 -0.00056 -0.00329
O15 0.00089 0.00018 0.00828
O16 0.00016 0.00182 -0.00227
O17 -0.00616 -0.00335 0.00802
O18 0.00401 -0.00097 0.00601
K1 -0.00008 0.00009 0.00194
K2 0.00017 -0.00050 0.00289
K3 -0.00042 -0.00051 0.00265
K4 0.00004 -0.00045 0.00225
K5 0.00198 0.00346 -0.00357
K6 -0.00015 0.00023 -0.00652
K7 -0.00080 0.00219 0.00019
K8 0.00297 0.00618 -0.05288
K9 0.00003 -0.00233 0.00648
Se1 0.00134 -0.00194 0.00523
Se2 0.00280 0.00195 0.00257
Se3 -0.00143 -0.00950 -0.00276
Se4 0.00014 0.00291 0.00569
Se5 0.00046 0.00426 0.00856
Se6 0.00110 -0.00518 0.00222
Ag1 0.00128 -0.00047 0.00362
Ag2 0.00079 0.00028 0.00157
Ag3 -0.00258 -0.00137 0.00611

K8 moved by -0.00215 -0.00018 -0.01484
O1 -0.00185 -0.00119 0.00378
O2 0.00005 0.00021 0.00262
O3 0.00035 0.00129 0.00483
O4 -0.00265 0.00225 0.00364
O5 -0.00239 -0.00002 0.00268
O6 0.00107 0.00040 0.00626
O7 -0.00182 -0.00205 -0.01091
O8 -0.00030 -0.00402 -0.00682
O9 0.00866 0.00319 -0.00767
O10 0.00014 -0.00249 -0.00415
O11 -0.00014 -0.00078 0.00252
O12 0.00140 0.00049 0.00060
O13 -0.00208 -0.00128 0.00396
O14 0.00220 -0.00171 0.00439
O15 -0.00168 -0.00190 -0.00662
O16 0.00062 0.00081 0.00205
O17 0.00661 0.00450 -0.00755
O18 -0.00464 0.00303 -0.00687
K1 -0.00003 -0.00036 -0.00330
K2 0.00016 -0.00057 -0.00268
K3 -0.00025 0.00013 -0.00349
K4 -0.00022 -0.00049 -0.00214
K5 -0.00194 -0.00269 0.00397
K6 0.00015 0.00018 0.00748
K7 0.00066 -0.00235 -0.00022
K8 -0.00236 -0.00655 0.05289
K9 0.00037 0.00199 -0.00658
Se1 0.00178 -0.00013 -0.00534
Se2 0.00132 -0.00103 -0.00623
Se3 -0.00284 0.00830 0.00691
Se4 -0.00087 0.00043 -0.00523
Se5 -0.00044 -0.00057 -0.00926
Se6 -0.00066 0.00153 -0.00180
Ag1 0.00113 -0.00067 -0.00177
Ag2 -0.00014 -0.00083 -0.00129
Ag3 0.00063 0.00291 -0.00868

K9 moved by 0.01500 -0.00003 0.00000
O1 -0.00116 0.00028 0.00071
O2 -0.00061 0.00027 0.00073
O3 0.00028 0.00042 -0.00015
O4 -0.00166 0.00136 0.00153
O5 -0.00197 0.00051 -0.00132
O6 0.00208 0.00017 0.00138
O7 -0.00020 -0.00004 -0.00121
O8 0.00146 -0.00111 -0.00074
O9 0.00266 0.00030 -0.00022
O10 -0.00001 -0.00047 0.00015
O11 0.00029 -0.00040 -0.00035
O12 -0.00022 0.00018 -0.00108
O13 0.00279 0.00127 -0.00109
O14 0.00212 -0.00486 0.00094
O15 0.00172 -0.00177 -0.00024
O16 0.00207 0.00027 -0.00034
O17 -0.00160 -0.00142 0.00231
O18 -0.00153 0.00256 -0.00282
K1 0.00241 -0.00108 0.00019
K2 -0.00021 -0.00047 0.00024
K3 0.00518 -0.00095 -0.00191
K4 -0.00011 -0.00048 -0.00003
K5 0.00023 0.00041 0.00004
K6 -0.00047 0.00024 0.00047
K7 0.00546 -0.00115 0.00062
K8 -0.00082 -0.00010 0.00011
K9 -0.03389 0.00444 0.00387
Se1 0.00161 -0.00098 -0.00006
Se2 0.00018 -0.00046 -0.00240
Se3 -0.00206 -0.00067 0.00194
Se4 -0.00040 0.00173 0.00005
Se5 -0.00611 0.00443 0.00009
Se6 0.02174 -0.00242 -0.00110
Ag1 0.00143 -0.00050 0.00090
Ag2 0.00031 -0.00028 0.00006
Ag3 -0.00101 0.00072 -0.00127

K9 moved by -0.01500 0.00003 0.00000
O1 -0.00113 0.00034 0.00065
O2 -0.00053 0.00030 0.00071
O3 0.00038 0.00011 -0.00008
O4 -0.00175 0.00093 0.00077
O5 -0.00348 -0.00059 0.00179
O6 -0.00210 0.00009 0.00091
O7 -0.00011 -0.00027 -0.00133
O8 0.00150 -0.00119 -0.00086
O9 0.00270 0.00038 -0.00044
O10 -0.00014 -0.00054 -0.00026
O11 0.00039 -0.00030 -0.00051
O12 -0.00038 0.00016 -0.00128
O13 -0.00346 -0.00250 0.00090
O14 -0.00148 0.00260 0.00017
O15 -0.00260 -0.00044 0.00115
O16 -0.00085 0.00217 0.00006
O17 0.00205 0.00266 -0.00202
O18 0.00081 -0.00033 0.00172
K1 -0.00253 0.00077 -0.00151
K2 0.00054 -0.00060 -0.00004
K3 -0.00584 0.00061 0.00116
K4 -0.00008 -0.00046 0.00013
K5 -0.00015 0.00037 0.00029
K6 0.00047 0.00018 0.00052
K7 -0.00559 0.00107 -0.00067
K8 0.00150 -0.00010 0.00010
K9 0.03386 -0.00432 -0.00361
Se1 0.00150 -0.00109 -0.00005
Se2 0.00392 0.00137 -0.00132
Se3 -0.00217 -0.00059 0.00215
Se4 -0.00035 0.00170 0.00040
Se5 0.00605 -0.00092 -0.00088
Se6 -0.02129 -0.00136 0.00126
Ag1 0.00098 -0.00064 0.00094
Ag2 0.00033 -0.00028 0.00021
Ag3 -0.00099 0.00073 -0.00113

K9 moved by 0.00136 0.01494 -0.00001
O1 -0.00114 0.00041 0.00063
O2 -0.00066 0.00018 0.00056
O3 0.00027 -0.00023 -0.00065
O4 -0.00208 0.00271 0.00139
O5 -0.00174 0.00135 0.00013
O6 0.00110 0.00198 0.00137
O7 -0.00009 -0.00068 -0.00066
O8 0.00147 -0.00100 -0.00068
O9 0.00265 0.00030 -0.00006
O10 -0.00008 -0.00049 -0.00011
O11 0.00033 -0.00035 -0.00038
O12 -0.00025 0.00013 -0.00116
O13 -0.00211 -0.00453 0.00085
O14 -0.00038 -0.00812 -0.00002
O15 0.00025 -0.00191 -0.00392
O16 -0.00032 0.00559 -0.00017
O17 0.00057 0.00310 0.00002
O18 -0.00071 0.00367 -0.00048
K1 -0.00069 0.00239 -0.00212
K2 0.00016 0.00023 0.00189
K3 -0.00067 -0.00205 0.00186
K4 -0.00010 -0.00057 -0.00003
K5 0.00002 0.00026 0.00048
K6 0.00011 0.00209 0.00167
K7 -0.00067 0.00136 -0.00272
K8 0.00016 -0.00129 -0.00206
K9 0.00149 -0.03289 0.00185
Se1 0.00164 -0.00091 0.00029
Se2 0.00091 -0.00155 -0.00465
Se3 -0.00209 -0.00078 0.00179
Se4 -0.00041 0.00184 0.00026
Se5 0.00186 0.02979 0.00089
Se6 0.00062 0.00012 0.00443
Ag1 0.00122 -0.00067 0.00079
Ag2 0.00036 -0.00018 0.00005
Ag3 -0.00102 0.00067 -0.00131

K9 moved by -0.00136 -0.01494 0.00001
O1 -0.00116 0.00021 0.00073
O2 -0.00049 0.00040 0.00088
O3 0.00038 0.00076 0.00041
O4 -0.00132 -0.00042 0.00089
O5 -0.00374 -0.00143 0.00035
O6 -0.00116 -0.00177 0.00102
O7 -0.00022 0.00036 -0.00189
O8 0.00148 -0.00130 -0.00092
O9 0.00270 0.00038 -0.00060
O10 -0.00006 -0.00053 -0.00001
O11 0.00035 -0.00035 -0.00049
O12 -0.00036 0.00021 -0.00121
O13 0.00141 0.00348 -0.00099
O14 0.00096 0.00588 0.00111
O15 -0.00108 0.00019 0.00459
O16 0.00108 -0.00302 -0.00011
O17 0.00002 -0.00181 0.00035
O18 -0.00011 -0.00141 -0.00056
K1 0.00058 -0.00263 0.00078
K2 0.00017 -0.00131 -0.00165
K3 0.00000 0.00161 -0.00272
K4 -0.00008 -0.00037 0.00014
K5 0.00006 0.00051 -0.00013
K6 -0.00011 -0.00165 -0.00072
K7 0.00053 -0.00157 0.00268
K8 0.00051 0.00106 0.00225
K9 -0.00096 0.03164 -0.00190
Se1 0.00147 -0.00116 -0.00039
Se2 0.00322 0.00246 0.00098
Se3 -0.00213 -0.00048 0.00231
Se4 -0.00034 0.00158 0.00021
Se5 -0.00190 -0.02593 -0.00166
Se6 -0.00027 -0.00354 -0.00393
Ag1 0.00119 -0.00048 0.00106
Ag2 0.00029 -0.00037 0.00022
Ag3 -0.00099 0.00079 -0.00109

K9 moved by 0.00215 0.00018 0.01484
O1 -0.00082 0.00097 -0.00122
O2 -0.00094 0.00036 -0.00048
O3 0.00021 -0.00026 -0.00198
O4 -0.00058 -0.00038 -0.00146
O5 -0.00401 0.00057 -0.00378
O6 -0.00128 -0.00027 0.00339
O7 -0.00098 -0.00037 -0.00406
O8 0.00198 -0.00164 -0.00275
O9 0.00279 0.00064 -0.00221
O10 -0.00014 -0.00150 -0.00411
O11 0.00083 0.00076 -0.00292
O12 -0.00112 0.00018 -0.00285
O13 -0.00198 -0.00346 0.00616
O14 0.00202 -0.00488 0.00611
O15 -0.00070 0.00196 0.00966
O16 0.00093 0.00440 0.01146
O17 -0.00075 -0.00128 0.00539
O18 0.00006 -0.00022 0.00520
K1 0.00101 -0.00247 -0.00214
K2 0.00026 0.00089 0.00131
K3 -0.00135 0.00229 -0.00020
K4 -0.00004 -0.00039 0.00184
K5 0.00005 0.00049 0.00250
K6 0.00005 0.00219 0.00274
K7 0.00133 -0.00297 -0.00167
K8 0.00020 -0.00251 0.00658
K9 -0.00075 0.00174 -0.03157
Se1 0.00145 -0.00172 0.00252
Se2 0.00193 0.00020 0.00607
Se3 -0.00177 0.00002 0.00495
Se4 -0.00025 0.00105 0.00438
Se5 -0.00057 0.00254 -0.01341
Se6 0.00176 0.00244 -0.00907
Ag1 0.00146 -0.00024 0.00333
Ag2 0.00063 0.00005 0.00151
Ag3 -0.00095 0.00079 0.00078

K9 moved by -0.00215 -0.00018 -0.01484
O1 -0.00148 -0.00036 0.00258
O2 -0.00020 0.00022 0.00192
O3 0.00045 0.00080 0.00177
O4 -0.00282 0.00267 0.00373
O5 -0.00147 -0.00063 0.00420
O6 0.00115 0.00033 -0.00071
O7 0.00067 0.00005 0.00149
O8 0.00098 -0.00067 0.00115
O9 0.00256 0.00003 0.00155
O10 -0.00001 0.00050 0.00399
O11 -0.00014 -0.00145 0.00204
O12 0.00052 0.00017 0.00048
O13 0.00133 0.00220 -0.00633
O14 -0.00142 0.00264 -0.00496
O15 -0.00018 -0.00403 -0.00883
O16 -0.00015 -0.00185 -0.01178
O17 0.00109 0.00249 -0.00540
O18 -0.00068 0.00240 -0.00655
K1 -0.00111 0.00218 0.00075
K2 0.00007 -0.00193 -0.00110
K3 0.00068 -0.00265 -0.00069
K4 -0.00014 -0.00055 -0.00172
K5 0.00003 0.00028 -0.00215
K6 -0.00005 -0.00179 -0.00177
K7 -0.00149 0.00280 0.00172
K8 0.00048 0.00235 -0.00648
K9 0.00144 -0.00170 0.03176
Se1 0.00166 -0.00035 -0.00263
Se2 0.00214 0.00063 -0.00964
Se3 -0.00245 -0.00127 -0.00083
Se4 -0.00050 0.00237 -0.00391
Se5 0.00055 0.00097 0.01261
Se6 -0.00144 -0.00600 0.00967
Ag1 0.00096 -0.00090 -0.00147
Ag2 0.00001 -0.00061 -0.00124
Ag3 -0.00105 0.00067 -0.00318

Se1 moved by 0.01500 -0.00003 0.00000
O1 0.08496 0.09319 -0.03775
O2 0.29092 -0.10031 0.02838
O3 0.05162 0.00572 0.01928
O4 -0.00155 0.00301 0.00223
O5 -0.00908 -0.00416 -0.00025
O6 -0.00045 -0.00106 0.00336
O7 -0.00038 0.00081 -0.00261
O8 -0.00101 -0.00010 0.00026
O9 0.00281 0.00135 -0.00016
O10 -0.00118 -0.00056 0.00034
O11 0.00236 -0.00773 0.00282
O12 -0.00472 0.00111 -0.00232
O13 0.00032 -0.00052 -0.00038
O14 0.00000 -0.00116 0.00081
O15 -0.00041 -0.00111 0.00025
O16 0.00045 0.00124 -0.00053
O17 0.00035 0.00067 0.00010
O18 -0.00048 0.00114 -0.00061
K1 -0.00130 -0.00073 -0.00061
K2 0.01301 -0.00172 -0.00176
K3 -0.00079 0.00051 0.00016
K4 0.00590 -0.00473 0.00314
K5 -0.00015 0.00083 0.00053
K6 0.00003 0.00019 0.00046
K7 -0.00010 -0.00012 0.00014
K8 0.00044 -0.00005 -0.00014
K9 0.00026 -0.00006 -0.00020
Se1 -0.46810 -0.00909 -0.01760
Se2 0.00895 0.00348 -0.00342
Se3 -0.00301 -0.00509 0.00272
Se4 0.00526 0.00156 -0.00076
Se5 -0.00028 0.00160 -0.00038
Se6 0.00020 -0.00172 0.00054
Ag1 -0.00176 0.00677 0.00300
Ag2 0.02813 0.01195 0.01439
Ag3 -0.00127 0.00489 -0.01341

Se1 moved by -0.01500 0.00003 0.00000
O1 -0.08836 -0.09738 0.04252
O2 -0.26347 0.09395 -0.02080
O3 -0.04999 -0.00463 -0.01717
O4 -0.00183 -0.00066 0.00011
O5 0.00353 0.00404 0.00078
O6 0.00046 0.00133 -0.00105
O7 0.00007 -0.00112 0.00004
O8 0.00394 -0.00220 -0.00185
O9 0.00255 -0.00066 -0.00050
O10 0.00103 -0.00045 -0.00047
O11 -0.00162 0.00696 -0.00367
O12 0.00407 -0.00064 0.00000
O13 -0.00093 -0.00079 0.00017
O14 0.00054 -0.00110 0.00028
O15 -0.00049 -0.00110 0.00064
O16 0.00033 0.00135 0.00024
O17 0.00026 0.00063 0.00030
O18 -0.00038 0.00114 -0.00041
K1 0.00117 0.00042 -0.00070
K2 -0.01260 0.00057 0.00168
K3 0.00011 -0.00086 -0.00098
K4 -0.00602 0.00367 -0.00294
K5 0.00022 -0.00004 -0.00017
K6 -0.00003 0.00022 0.00053
K7 -0.00004 -0.00005 -0.00013
K8 0.00023 -0.00014 0.00033
K9 0.00015 -0.00022 0.00002
Se1 0.44216 0.01830 0.00568
Se2 -0.00483 -0.00249 -0.00039
Se3 -0.00123 0.00380 0.00140
Se4 -0.00593 0.00183 0.00122
Se5 0.00029 0.00198 -0.00038
Se6 0.00020 -0.00185 -0.00003
Ag1 0.00416 -0.00788 -0.00115
Ag2 -0.02701 -0.01255 -0.01397
Ag3 -0.00073 -0.00341 0.01083

Se1 moved by 0.00136 0.01494 -0.00001
O1 0.09482 0.24855 -0.08451
O2 -0.05889 0.07693 -0.00165
O3 0.00607 0.11870 0.13611
O4 -0.00001 -0.00451 0.00029
O5 -0.00127 -0.00202 0.00086
O6 0.00014 -0.00039 0.00358
O7 0.00052 0.00092 0.00039
O8 -0.00194 -0.00039 0.00236
O9 0.00264 0.00072 0.00154
O10 0.00015 -0.00302 -0.00298
O11 -0.00036 -0.00501 -0.00251
O12 -0.00118 -0.00085 -0.00299
O13 -0.00060 -0.00089 0.00015
O14 0.00049 -0.00139 0.00076
O15 -0.00048 -0.00073 0.00133
O16 0.00043 0.00200 0.00089
O17 0.00013 0.00049 0.00073
O18 -0.00029 0.00107 -0.00002
K1 -0.00020 -0.00024 -0.00448
K2 0.00255 -0.00133 0.00377
K3 -0.00031 0.00184 0.00080
K4 -0.00104 0.00510 -0.00080
K5 0.00003 0.00111 0.00027
K6 -0.00004 -0.00046 0.00016
K7 -0.00006 0.00004 -0.00066
K8 0.00037 0.00071 -0.00086
K9 0.00027 -0.00001 -0.00081
Se1 -0.04906 -0.46675 -0.04221
Se2 -0.00086 0.00589 -0.00529
Se3 -0.00277 -0.00546 0.00005
Se4 -0.00003 0.00773 0.00653
Se5 0.00006 0.00129 -0.00115
Se6 0.00026 -0.00214 -0.00084
Ag1 0.00265 0.01742 0.00517
Ag2 0.00858 -0.00264 0.00327
Ag3 -0.00081 0.00769 -0.01722

Se1 moved by -0.00136 -0.01494 0.00001
O1 -0.10765 -0.26390 0.09693
O2 0.05754 -0.07587 0.00311
O3 -0.00544 -0.11792 -0.13940
O4 -0.00349 0.00689 0.00205
O5 -0.00416 0.00207 -0.00038
O6 -0.00011 0.00072 -0.00128
O7 -0.00083 -0.00124 -0.00294
O8 0.00490 -0.00193 -0.00395
O9 0.00270 -0.00004 -0.00221
O10 -0.00027 0.00204 0.00285
O11 0.00109 0.00448 0.00154
O12 0.00067 0.00128 0.00069
O13 -0.00002 -0.00042 -0.00040
O14 0.00007 -0.00086 0.00030
O15 -0.00042 -0.00148 -0.00044
O16 0.00036 0.00059 -0.00115
O17 0.00048 0.00081 -0.00033
O18 -0.00056 0.00121 -0.00099
K1 0.00009 -0.00009 0.00317
K2 -0.00226 0.00039 -0.00354
K3 -0.00036 -0.00220 -0.00172
K4 0.00086 -0.00607 0.00098
K5 0.00005 -0.00034 0.00007
K6 0.00004 0.00088 0.00084
K7 -0.00008 -0.00021 0.00067
K8 0.00030 -0.00091 0.00105
K9 0.00014 -0.00027 0.00061
Se1 0.06299 0.48033 0.03408
Se2 0.00490 -0.00520 0.00158
Se3 -0.00145 0.00425 0.00405
Se4 -0.00089 -0.00448 -0.00603
Se5 -0.00006 0.00228 0.00042
Se6 0.00014 -0.00143 0.00134
Ag1 -0.00018 -0.01886 -0.00333
Ag2 -0.00789 0.00178 -0.00316
Ag3 -0.00125 -0.00632 0.01494

Se1 moved by 0.00215 0.00018 0.01484
O1 -0.04217 -0.08903 0.09776
O2 0.08541 -0.02366 0.06062
O3 0.01902 0.14967 0.39609
O4 -0.00416 0.00223 0.00844
O5 -0.00337 0.00131 0.00806
O6 0.00379 0.00351 0.00686
O7 -0.00235 -0.00098 -0.00918
O8 0.00320 -0.00249 -0.00430
O9 0.00057 -0.00056 -0.00552
O10 -0.00006 -0.00178 -0.00482
O11 0.00095 0.00035 0.00013
O12 -0.00064 -0.00039 -0.00190
O13 0.00243 0.00008 -0.00640
O14 -0.00288 -0.00053 -0.00614
O15 -0.00041 -0.00401 -0.00819
O16 0.00070 -0.00067 -0.00787
O17 0.00207 0.00194 -0.00476
O18 -0.00229 0.00215 -0.00541
K1 -0.00137 -0.00643 0.01042
K2 0.00268 0.00453 -0.00219
K3 -0.00061 0.00645 0.00506
K4 0.00102 -0.00564 -0.00206
K5 0.00008 0.00018 0.00387
K6 -0.00009 0.00044 0.00508
K7 -0.00024 -0.00005 0.00417
K8 0.00025 -0.00062 0.00533
K9 0.00021 0.00021 0.00245
Se1 -0.07384 -0.03743 -0.57865
Se2 0.00425 -0.00727 -0.00942
Se3 0.00041 0.00281 0.00894
Se4 -0.00057 0.00807 0.00831
Se5 0.00039 0.00127 0.00986
Se6 0.00019 -0.00108 0.00929
Ag1 0.00185 -0.00419 -0.01202
Ag2 0.00743 0.00565 0.00505
Ag3 -0.00186 -0.00402 0.01307

Se1 moved by -0.00215 -0.00018 -0.01484
O1 0.03751 0.08629 -0.09633
O2 -0.08461 0.02388 -0.06034
O3 -0.02084 -0.16381 -0.43453
O4 0.00077 0.00009 -0.00624
O5 -0.00209 -0.00137 -0.00772
O6 -0.00387 -0.00327 -0.00475
O7 0.00205 0.00066 0.00670
O8 -0.00023 0.00019 0.00274
O9 0.00475 0.00121 0.00488
O10 -0.00010 0.00088 0.00485
O11 -0.00028 -0.00104 -0.00099
O12 0.00006 0.00075 -0.00044
O13 -0.00310 -0.00140 0.00624
O14 0.00349 -0.00173 0.00730
O15 -0.00048 0.00182 0.00917
O16 0.00008 0.00328 0.00768
O17 -0.00147 -0.00064 0.00520
O18 0.00146 0.00012 0.00444
K1 0.00129 0.00629 -0.01194
K2 -0.00241 -0.00568 0.00249
K3 -0.00006 -0.00692 -0.00596
K4 -0.00118 0.00473 0.00212
K5 -0.00001 0.00059 -0.00357
K6 0.00009 -0.00001 -0.00415
K7 0.00010 -0.00012 -0.00420
K8 0.00042 0.00041 -0.00519
K9 0.00020 -0.00050 -0.00264
Se1 0.07990 0.05367 0.61798
Se2 -0.00014 0.00819 0.00596
Se3 -0.00461 -0.00405 -0.00490
Se4 -0.00016 -0.00465 -0.00770
Se5 -0.00040 0.00234 -0.01071
Se6 0.00021 -0.00250 -0.00889
Ag1 0.00053 0.00318 0.01393
Ag2 -0.00674 -0.00630 -0.00495
Ag3 -0.00016 0.00543 -0.01553

Se2 moved by 0.01500 -0.00003 0.00000
O1 -0.00147 -0.00070 -0.00189
O2 -0.00281 0.00399 0.00108
O3 -0.00244 0.00124 -0.00010
O4 0.11768 -0.13811 -0.01961
O5 0.24585 0.12574 -0.08411
O6 0.09075 0.01101 0.11903
O7 -0.00040 -0.00013 -0.00209
O8 0.00182 -0.00105 -0.00077
O9 0.00248 0.00028 -0.00089
O10 0.00013 -0.00088 -0.00109
O11 -0.00224 -0.00080 -0.00145
O12 0.00068 0.00002 -0.00189
O13 -0.00102 -0.00111 -0.00044
O14 0.00169 -0.00306 0.00143
O15 -0.00019 -0.00242 -0.00070
O16 -0.00043 0.00142 0.00092
O17 0.00004 0.00068 -0.00006
O18 -0.00020 0.00110 -0.00103
K1 0.00973 -0.00354 -0.00516
K2 -0.00553 0.00440 -0.00058
K3 0.01200 -0.00078 -0.00154
K4 -0.00261 -0.00056 -0.00169
K5 0.00008 0.00045 0.00065
K6 -0.00002 0.00011 0.00124
K7 -0.00002 -0.00007 0.00034
K8 0.00034 -0.00004 0.00084
K9 -0.00167 -0.00114 0.00009
Se1 0.00850 -0.00457 0.00124
Se2 -0.50168 -0.00392 -0.02167
Se3 -0.00165 -0.00051 0.00269
Se4 -0.00125 0.00113 0.00292
Se5 -0.00137 0.00535 0.00102
Se6 0.00006 -0.00204 0.00021
Ag1 0.03681 0.00787 0.01402
Ag2 -0.00062 -0.00002 -0.00095
Ag3 -0.00104 0.00065 -0.00002

Se2 moved by -0.01500 0.00003 0.00000
O1 -0.00086 0.00126 0.00325
O2 0.00169 -0.00344 0.00043
O3 0.00311 -0.00070 -0.00013
O4 -0.12360 0.14871 0.02448
O5 -0.22946 -0.11393 0.07851
O6 -0.08986 -0.01116 -0.12016
O7 0.00009 -0.00018 -0.00049
O8 0.00114 -0.00125 -0.00083
O9 0.00287 0.00040 0.00021
O10 -0.00027 -0.00013 0.00094
O11 0.00290 0.00012 0.00055
O12 -0.00129 0.00031 -0.00050
O13 0.00036 -0.00021 0.00023
O14 -0.00108 0.00076 -0.00032
O15 -0.00070 0.00018 0.00158
O16 0.00120 0.00117 -0.00116
O17 0.00056 0.00063 0.00046
O18 -0.00064 0.00118 0.00001
K1 -0.00978 0.00314 0.00366
K2 0.00583 -0.00539 0.00077
K3 -0.01262 0.00052 0.00058
K4 0.00241 -0.00037 0.00178
K5 -0.00001 0.00033 -0.00030
K6 0.00002 0.00031 -0.00024
K7 -0.00012 -0.00010 -0.00033
K8 0.00034 -0.00016 -0.00065
K9 0.00206 0.00083 -0.00027
Se1 -0.00525 0.00248 -0.00132
Se2 0.48510 -0.01510 0.02480
Se3 -0.00257 -0.00075 0.00144
Se4 0.00050 0.00226 -0.00241
Se5 0.00135 -0.00169 -0.00177
Se6 0.00034 -0.00152 0.00028
Ag1 -0.03404 -0.00880 -0.01195
Ag2 0.00124 -0.00055 0.00123
Ag3 -0.00097 0.00082 -0.00237

Se2 moved by 0.00136 0.01494 -0.00001
O1 -0.00313 -0.00617 0.00112
O2 -0.00337 -0.00404 0.00248
O3 0.00067 -0.00342 0.00499
O4 -0.13438 0.29963 0.03918
O5 0.14093 0.13632 -0.05558
O6 0.02682 0.06997 0.05823
O7 -0.00052 -0.00065 -0.00308
O8 0.00187 -0.00255 -0.00258
O9 0.00218 -0.00017 -0.00143
O10 0.00087 -0.00029 -0.00319
O11 0.00212 0.00388 -0.00781
O12 0.00313 0.00247 -0.00059
O13 -0.00096 -0.00296 0.00115
O14 0.00046 -0.00393 0.00054
O15 -0.00048 -0.00183 -0.00106
O16 -0.00044 0.00150 -0.00210
O17 0.00061 0.00093 -0.00137
O18 -0.00078 0.00122 -0.00228
K1 0.00026 0.00028 0.00085
K2 0.00236 0.02599 -0.00289
K3 0.00006 0.00309 -0.00948
K4 0.00039 0.00218 0.00724
K5 0.00013 0.00020 0.00155
K6 -0.00003 0.00026 0.00185
K7 -0.00010 -0.00023 0.00068
K8 0.00033 -0.00020 0.00166
K9 -0.00088 -0.00217 -0.00014
Se1 0.00515 0.00395 -0.00816
Se2 -0.03484 -0.52941 -0.04159
Se3 -0.00195 0.00141 0.00371
Se4 -0.00492 -0.00274 0.00461
Se5 0.00075 0.00467 0.00148
Se6 0.00008 -0.00101 0.00333
Ag1 -0.00236 0.00276 0.01437
Ag2 0.00090 -0.00054 -0.00580
Ag3 -0.00094 0.00158 0.00010

Se2 moved by -0.00136 -0.01494 0.00001
O1 0.00081 0.00678 0.00022
O2 0.00226 0.00451 -0.00111
O3 -0.00001 0.00388 -0.00527
O4 0.11803 -0.28065 -0.03098
O5 -0.13912 -0.13437 0.05404
O6 -0.02708 -0.06862 -0.05632
O7 0.00021 0.00033 0.00050
O8 0.00110 0.00024 0.00096
O9 0.00317 0.00084 0.00076
O10 -0.00101 -0.00072 0.00307
O11 -0.00142 -0.00456 0.00693
O12 -0.00369 -0.00212 -0.00172
O13 0.00033 0.00162 -0.00129
O14 0.00011 0.00163 0.00062
O15 -0.00041 -0.00038 0.00198
O16 0.00121 0.00109 0.00179
O17 0.00001 0.00038 0.00176
O18 -0.00007 0.00106 0.00125
K1 -0.00040 -0.00046 -0.00222
K2 -0.00201 -0.02702 0.00296
K3 -0.00076 -0.00350 0.00849
K4 -0.00056 -0.00318 -0.00704
K5 -0.00005 0.00057 -0.00120
K6 0.00003 0.00016 -0.00086
K7 -0.00004 0.00006 -0.00068
K8 0.00034 -0.00001 -0.00147
K9 0.00128 0.00184 -0.00004
Se1 -0.00207 -0.00595 0.00814
Se2 0.04495 0.51051 0.03462
Se3 -0.00227 -0.00266 0.00041
Se4 0.00412 0.00616 -0.00413
Se5 -0.00075 -0.00102 -0.00231
Se6 0.00032 -0.00253 -0.00279
Ag1 0.00471 -0.00392 -0.01254
Ag2 -0.00022 0.00011 0.00597
Ag3 -0.00107 -0.00013 -0.00248

Se2 moved by 0.00215 0.00018 0.01484
O1 -0.00177 -0.00027 0.00189
O2 0.00153 0.00049 0.00151
O3 -0.00085 0.00081 0.01064
O4 -0.01755 0.03745 0.06929
O5 -0.02471 -0.02388 0.07481
O6 0.12450 0.02577 0.39778
O7 -0.00172 -0.00049 -0.00805
O8 0.00245 -0.00266 -0.00422
O9 0.00244 0.00043 -0.00369
O10 -0.00018 -0.00164 -0.00711
O11 0.00210 0.00222 -0.00605
O12 -0.00173 0.00107 -0.00343
O13 -0.00082 -0.00293 -0.00104
O14 0.00047 -0.00453 -0.00060
O15 -0.00026 -0.00398 -0.00543
O16 0.00060 -0.00005 -0.00611
O17 0.00147 0.00156 -0.00450
O18 -0.00167 0.00177 -0.00524
K1 -0.00018 0.00472 -0.00141
K2 0.00002 0.00332 -0.01217
K3 0.00346 -0.00605 -0.00568
K4 0.00026 0.00379 0.00749
K5 0.00002 0.00048 0.00404
K6 -0.00007 0.00028 0.00466
K7 -0.00017 -0.00032 0.00295
K8 0.00035 -0.00035 0.00458
K9 -0.00059 -0.00301 0.00780
Se1 0.00108 -0.00477 -0.00746
Se2 -0.08389 -0.03712 -0.54803
Se3 -0.00143 0.00099 0.00813
Se4 0.00008 -0.00044 0.00748
Se5 -0.00039 0.00791 0.00818
Se6 0.00014 -0.00047 0.00852
Ag1 -0.00243 0.00035 0.00340
Ag2 0.00025 -0.00181 0.00564
Ag3 -0.00083 0.00137 0.00141

Se2 moved by -0.00215 -0.00018 -0.01484
O1 -0.00055 0.00090 -0.00046
O2 -0.00267 0.00008 -0.00002
O3 0.00155 -0.00027 -0.01089
O4 0.01369 -0.03537 -0.06812
O5 0.01820 0.02335 -0.07445
O6 -0.13912 -0.03357 -0.43154
O7 0.00143 0.00019 0.00558
O8 0.00049 0.00038 0.00266
O9 0.00292 0.00025 0.00307
O10 0.00004 0.00065 0.00709
O11 -0.00142 -0.00294 0.00524
O12 0.00117 -0.00071 0.00115
O13 0.00021 0.00163 0.00077
O14 0.00008 0.00233 0.00166
O15 -0.00063 0.00177 0.00637
O16 0.00020 0.00267 0.00593
O17 -0.00087 -0.00026 0.00497
O18 0.00083 0.00052 0.00430
K1 0.00001 -0.00511 0.00017
K2 0.00033 -0.00448 0.01252
K3 -0.00425 0.00580 0.00498
K4 -0.00046 -0.00468 -0.00740
K5 0.00006 0.00029 -0.00375
K6 0.00007 0.00013 -0.00373
K7 0.00003 0.00017 -0.00298
K8 0.00032 0.00016 -0.00446
K9 0.00104 0.00281 -0.00818
Se1 0.00205 0.00268 0.00725
Se2 0.10416 0.04672 0.58159
Se3 -0.00281 -0.00227 -0.00409
Se4 -0.00083 0.00388 -0.00710
Se5 0.00039 -0.00437 -0.00895
Se6 0.00026 -0.00314 -0.00815
Ag1 0.00488 -0.00151 -0.00181
Ag2 0.00035 0.00123 -0.00535
Ag3 -0.00118 0.00009 -0.00386

Se3 moved by 0.01500 -0.00003 0.00000
O1 -0.00371 -0.00015 -0.00031
O2 0.00042 0.00014 0.00004
O3 0.00053 -0.00011 -0.00111
O4 -0.00136 0.00124 0.00118
O5 -0.00294 -0.00010 -0.00031
O6 -0.00025 0.00016 0.00034
O7 0.08980 0.01111 0.12017
O8 0.12359 -0.14881 -0.02431
O9 0.22903 0.11429 -0.07859
O10 -0.00286 0.00044 -0.00003
O11 0.00008 -0.00132 -0.00300
O12 -0.00256 0.00390 -0.00090
O13 -0.00057 -0.00063 -0.00036
O14 0.00050 -0.00117 0.00004
O15 -0.00126 -0.00098 0.00149
O16 0.00064 0.00001 -0.00125
O17 -0.00037 0.00021 -0.00014
O18 0.00094 -0.00076 0.00037
K1 -0.00008 -0.00023 0.00005
K2 0.00021 -0.00047 0.00057
K3 -0.00033 -0.00013 0.00031
K4 -0.00259 -0.00057 -0.00167
K5 -0.00563 0.00524 -0.00050
K6 0.00973 -0.00305 -0.00382
K7 -0.00193 -0.00106 0.00017
K8 0.01262 -0.00082 -0.00090
K9 0.00026 -0.00013 0.00024
Se1 0.00068 -0.00159 0.00259
Se2 0.00252 0.00057 -0.00122
Se3 -0.48504 0.01502 -0.02463
Se4 0.00641 -0.00179 0.00149
Se5 -0.00014 0.00153 -0.00043
Se6 -0.00116 0.00170 0.00162
Ag1 0.00118 -0.00066 0.00209
Ag2 -0.00060 -0.00001 -0.00093
Ag3 0.03421 0.00895 0.01169

Se3 moved by -0.01500 0.00003 0.00000
O1 0.00144 0.00076 0.00170
O2 -0.00155 0.00045 0.00143
O3 0.00013 0.00064 0.00092
O4 -0.00205 0.00104 0.00112
O5 -0.00254 0.00002 0.00079
O6 0.00024 0.00011 0.00194
O7 -0.09101 -0.01099 -0.11934
O8 -0.11810 0.13817 0.02011
O9 -0.24550 -0.12551 0.08400
O10 0.00270 -0.00146 -0.00008
O11 0.00064 0.00068 0.00214
O12 0.00194 -0.00353 -0.00153
O13 -0.00005 -0.00068 0.00016
O14 0.00006 -0.00109 0.00107
O15 0.00037 -0.00123 -0.00060
O16 0.00014 0.00261 0.00103
O17 0.00100 0.00111 0.00054
O18 -0.00182 0.00307 -0.00139
K1 -0.00003 -0.00004 -0.00142
K2 0.00012 -0.00060 -0.00038
K3 -0.00034 -0.00025 -0.00118
K4 0.00243 -0.00037 0.00180
K5 0.00574 -0.00455 0.00086
K6 -0.00978 0.00360 0.00495
K7 0.00181 0.00091 -0.00018
K8 -0.01200 0.00050 0.00119
K9 0.00015 -0.00016 -0.00043
Se1 0.00244 -0.00045 -0.00274
Se2 0.00160 0.00034 -0.00247
Se3 0.50145 0.00368 0.02195
Se4 -0.00730 0.00524 -0.00105
Se5 0.00014 0.00205 -0.00035
Se6 0.00157 -0.00535 -0.00116
Ag1 0.00124 -0.00049 -0.00025
Ag2 0.00127 -0.00054 0.00120
Ag3 -0.03657 -0.00771 -0.01431

Se3 moved by 0.00136 0.01494 -0.00001
O1 0.00062 0.00452 -0.00670
O2 0.00281 0.00259 0.00125
O3 0.00126 0.00049 -0.00325
O4 -0.00132 -0.00025 -0.00061
O5 -0.00324 -0.00055 -0.00085
O6 -0.00037 -0.00035 -0.00065
O7 0.02691 0.06860 0.05610
O8 -0.11836 0.28042 0.03152
O9 0.13908 0.13491 -0.05422
O10 0.00025 -0.00411 0.00509
O11 -0.00161 -0.00680 0.00004
O12 -0.00311 -0.00405 0.00065
O13 -0.00002 -0.00038 -0.00166
O14 -0.00006 -0.00105 -0.00121
O15 -0.00127 -0.00090 -0.00147
O16 0.00035 0.00057 -0.00165
O17 -0.00034 -0.00162 0.00138
O18 -0.00025 -0.00162 -0.00058
K1 -0.00009 -0.00009 0.00067
K2 0.00025 -0.00072 0.00148
K3 -0.00034 -0.00028 0.00113
K4 0.00038 0.00223 0.00714
K5 0.00221 0.02687 -0.00269
K6 0.00036 0.00053 0.00203
K7 -0.00115 -0.00207 -0.00006
K8 0.00076 0.00320 -0.00882
K9 0.00017 -0.00029 0.00059
Se1 -0.00293 -0.00553 0.00433
Se2 0.00222 0.00249 -0.00019
Se3 -0.04490 -0.51073 -0.03444
Se4 0.00324 0.00660 -0.00796
Se5 -0.00012 0.00254 0.00265
Se6 0.00094 0.00103 0.00217
Ag1 0.00127 0.00029 0.00220
Ag2 0.00084 -0.00065 -0.00566
Ag3 -0.00447 0.00413 0.01225

Se3 moved by -0.00136 -0.01494 0.00001
O1 -0.00293 -0.00392 0.00808
O2 -0.00400 -0.00202 0.00013
O3 -0.00061 0.00005 0.00302
O4 -0.00209 0.00254 0.00292
O5 -0.00225 0.00046 0.00133
O6 0.00036 0.00063 0.00293
O7 -0.02697 -0.06998 -0.05832
O8 0.13426 -0.29938 -0.03904
O9 -0.14103 -0.13628 0.05559
O10 -0.00040 0.00318 -0.00515
O11 0.00232 0.00610 -0.00087
O12 0.00248 0.00450 -0.00295
O13 -0.00062 -0.00093 0.00147
O14 0.00064 -0.00121 0.00233
O15 0.00039 -0.00131 0.00243
O16 0.00043 0.00202 0.00139
O17 0.00095 0.00296 -0.00105
O18 -0.00059 0.00394 -0.00049
K1 -0.00003 -0.00019 -0.00204
K2 0.00007 -0.00035 -0.00128
K3 -0.00033 -0.00009 -0.00199
K4 -0.00058 -0.00310 -0.00713
K5 -0.00215 -0.02612 0.00317
K6 -0.00033 -0.00020 -0.00104
K7 0.00102 0.00194 0.00005
K8 -0.00006 -0.00338 0.00915
K9 0.00024 0.00001 -0.00078
Se1 0.00610 0.00346 -0.00444
Se2 0.00190 -0.00159 -0.00349
Se3 0.03471 0.52927 0.04185
Se4 -0.00396 -0.00325 0.00833
Se5 0.00012 0.00102 -0.00347
Se6 -0.00055 -0.00466 -0.00163
Ag1 0.00114 -0.00143 -0.00037
Ag2 -0.00024 -0.00004 0.00603
Ag3 0.00254 -0.00266 -0.01463

Se3 moved by 0.00215 0.00018 0.01484
O1 0.00061 0.00291 -0.00500
O2 -0.00204 0.00117 -0.00162
O3 0.00021 -0.00088 -0.00726
O4 -0.00071 -0.00039 -0.00232
O5 -0.00298 0.00005 -0.00317
O6 -0.00159 -0.00021 -0.00574
O7 0.13917 0.03347 0.43143
O8 -0.01405 0.03553 0.06853
O9 -0.01830 -0.02312 0.07437
O10 -0.00129 0.00002 0.01072
O11 -0.00027 -0.00093 0.00071
O12 0.00180 0.00038 -0.00044
O13 0.00086 0.00026 -0.00487
O14 -0.00097 -0.00050 -0.00426
O15 -0.00025 -0.00248 -0.00560
O16 0.00058 -0.00158 -0.00605
O17 -0.00022 -0.00163 -0.00068
O18 -0.00022 -0.00231 -0.00161
K1 -0.00013 -0.00006 0.00355
K2 0.00015 -0.00044 0.00403
K3 -0.00032 -0.00045 0.00413
K4 0.00028 0.00374 0.00753
K5 -0.00012 0.00432 -0.01225
K6 -0.00006 0.00519 -0.00036
K7 -0.00091 -0.00304 0.00808
K8 0.00426 -0.00609 -0.00531
K9 0.00011 -0.00039 0.00288
Se1 0.00203 -0.00322 0.00727
Se2 0.00276 0.00210 0.00431
Se3 -0.10426 -0.04690 -0.58145
Se4 -0.00086 -0.00201 -0.00708
Se5 -0.00006 0.00315 0.00801
Se6 -0.00019 0.00438 0.00880
Ag1 0.00139 0.00006 0.00359
Ag2 0.00031 -0.00178 0.00558
Ag3 -0.00470 0.00166 0.00154

Se3 moved by -0.00215 -0.00018 -0.01484
O1 -0.00290 -0.00227 0.00630
O2 0.00086 -0.00061 0.00297
O3 0.00044 0.00140 0.00694
O4 -0.00267 0.00265 0.00457
O5 -0.00251 -0.00013 0.00359
O6 0.00155 0.00048 0.00790
O7 -0.12485 -0.02572 -0.39797
O8 0.01747 -0.03764 -0.06901
O9 0.02467 0.02425 -0.07493
O10 0.00110 -0.00104 -0.01081
O11 0.00098 0.00022 -0.00165
O12 -0.00241 -0.00003 -0.00197
O13 -0.00148 -0.00156 0.00460
O14 0.00154 -0.00176 0.00529
O15 -0.00066 0.00025 0.00643
O16 0.00021 0.00417 0.00576
O17 0.00081 0.00292 0.00114
O18 -0.00061 0.00454 0.00064
K1 0.00002 -0.00021 -0.00485
K2 0.00018 -0.00063 -0.00377
K3 -0.00035 0.00006 -0.00492
K4 -0.00045 -0.00473 -0.00740
K5 0.00019 -0.00346 0.01244
K6 0.00012 -0.00465 0.00122
K7 0.00073 0.00278 -0.00789
K8 -0.00347 0.00577 0.00534
K9 0.00030 0.00010 -0.00304
Se1 0.00109 0.00114 -0.00730
Se2 0.00138 -0.00116 -0.00791
Se3 0.08387 0.03698 0.54832
Se4 0.00009 0.00545 0.00764
Se5 0.00005 0.00048 -0.00867
Se6 0.00059 -0.00790 -0.00832
Ag1 0.00103 -0.00121 -0.00169
Ag2 0.00038 0.00125 -0.00532
Ag3 0.00266 -0.00019 -0.00368

Se4 moved by 0.01500 -0.00003 0.00000
O1 0.00077 -0.00699 0.00393
O2 -0.00495 0.00114 -0.00044
O3 -0.00077 0.00020 0.00030
O4 -0.00418 0.00219 0.00220
O5 -0.00262 0.00095 0.00040
O6 -0.00023 0.00110 -0.00019
O7 -0.00062 -0.00134 0.00089
O8 0.00161 0.00065 0.00023
O9 -0.00356 -0.00374 -0.00088
O10 0.05021 0.00439 0.01689
O11 0.08832 0.09804 -0.04268
O12 0.26213 -0.09408 0.02085
O13 -0.00028 -0.00064 -0.00019
O14 0.00024 -0.00113 0.00046
O15 -0.00039 -0.00115 0.00009
O16 0.00043 0.00130 -0.00031
O17 0.00092 0.00079 -0.00007
O18 -0.00067 0.00111 -0.00022
K1 -0.00003 -0.00015 -0.00072
K2 -0.00002 -0.00010 0.00044
K3 -0.00023 -0.00015 -0.00067
K4 0.00580 -0.00459 0.00305
K5 0.01282 -0.00071 -0.00140
K6 -0.00122 -0.00034 0.00051
K7 -0.00002 -0.00001 -0.00011
K8 -0.00010 0.00056 0.00064
K9 0.00018 -0.00018 0.00003
Se1 0.00711 -0.00111 -0.00109
Se2 0.00118 -0.00398 -0.00119
Se3 0.00476 0.00231 0.00062
Se4 -0.44137 -0.01758 -0.00543
Se5 0.00000 0.00185 -0.00012
Se6 -0.00009 -0.00197 0.00023
Ag1 0.00090 0.00359 -0.01114
Ag2 0.02790 0.01172 0.01421
Ag3 -0.00397 0.00804 0.00090

Se4 moved by -0.01500 0.00003 0.00000
O1 -0.00312 0.00767 -0.00258
O2 0.00385 -0.00068 0.00185
O3 0.00144 0.00034 -0.00052
O4 0.00079 0.00009 0.00008
O5 -0.00287 -0.00104 0.00007
O6 0.00021 -0.00083 0.00246
O7 0.00029 0.00104 -0.00350
O8 0.00132 -0.00303 -0.00188
O9 0.00899 0.00445 0.00016
O10 -0.05132 -0.00596 -0.01935
O11 -0.08645 -0.09386 0.03834
O12 -0.29125 0.10145 -0.02941
O13 -0.00036 -0.00067 0.00000
O14 0.00034 -0.00113 0.00065
O15 -0.00051 -0.00105 0.00085
O16 0.00035 0.00130 0.00007
O17 -0.00033 0.00052 0.00048
O18 -0.00014 0.00117 -0.00077
K1 -0.00008 -0.00012 -0.00064
K2 0.00035 -0.00097 -0.00025
K3 -0.00044 -0.00024 -0.00019
K4 -0.00605 0.00378 -0.00304
K5 -0.01282 0.00157 0.00202
K6 0.00124 0.00080 0.00042
K7 -0.00013 -0.00016 0.00011
K8 0.00079 -0.00079 -0.00049
K9 0.00023 -0.00011 -0.00023
Se1 -0.00408 -0.00093 0.00098
Se2 0.00295 0.00492 -0.00249
Se3 -0.00898 -0.00364 0.00363
Se4 0.46953 0.00956 0.01783
Se5 0.00000 0.00173 -0.00068
Se6 0.00048 -0.00159 0.00024
Ag1 0.00151 -0.00476 0.01316
Ag2 -0.02773 -0.01223 -0.01408
Ag3 0.00197 -0.00663 -0.00330

Se4 moved by 0.00136 0.01494 -0.00001
O1 -0.00191 -0.00449 -0.00128
O2 -0.00149 -0.00078 -0.00112
O3 0.00054 -0.00227 -0.00301
O4 -0.00510 0.00190 0.00427
O5 -0.00276 0.00033 0.00209
O6 0.00066 0.00121 0.00278
O7 -0.00006 -0.00073 0.00113
O8 0.00326 -0.00688 -0.00169
O9 0.00409 -0.00177 0.00029
O10 0.00573 0.11814 0.13965
O11 0.10749 0.26281 -0.09652
O12 -0.05921 0.07686 -0.00384
O13 -0.00049 -0.00082 0.00043
O14 0.00042 -0.00120 0.00104
O15 -0.00041 -0.00040 0.00148
O16 0.00036 0.00167 0.00076
O17 0.00001 0.00041 0.00048
O18 -0.00020 0.00088 -0.00027
K1 -0.00010 -0.00080 -0.00102
K2 0.00015 0.00018 0.00020
K3 -0.00030 0.00061 -0.00137
K4 -0.00104 0.00512 -0.00087
K5 0.00246 -0.00051 0.00383
K6 -0.00015 0.00016 -0.00337
K7 -0.00001 0.00004 -0.00071
K8 0.00036 0.00192 0.00138
K9 0.00022 -0.00002 -0.00076
Se1 0.00202 0.00516 0.00617
Se2 0.00140 -0.00437 -0.00382
Se3 -0.00494 0.00500 -0.00136
Se4 -0.06171 -0.47952 -0.03423
Se5 0.00006 0.00144 -0.00147
Se6 0.00026 -0.00227 -0.00055
Ag1 0.00143 0.00645 -0.01514
Ag2 0.00854 -0.00248 0.00338
Ag3 0.00039 0.01901 0.00303

Se4 moved by -0.00136 -0.01494 0.00001
O1 -0.00043 0.00493 0.00274
O2 0.00027 0.00127 0.00250
O3 0.00010 0.00277 0.00280
O4 0.00169 0.00040 -0.00199
O5 -0.00271 -0.00041 -0.00162
O6 -0.00068 -0.00093 -0.00053
O7 -0.00030 0.00036 -0.00374
O8 -0.00020 0.00448 0.00004
O9 0.00120 0.00232 -0.00096
O10 -0.00585 -0.11938 -0.13666
O11 -0.09625 -0.24769 0.08465
O12 0.05879 -0.07701 0.00145
O13 -0.00015 -0.00050 -0.00063
O14 0.00015 -0.00106 0.00007
O15 -0.00048 -0.00181 -0.00055
O16 0.00042 0.00093 -0.00099
O17 0.00059 0.00089 -0.00005
O18 -0.00063 0.00140 -0.00070
K1 -0.00001 0.00053 -0.00035
K2 0.00017 -0.00125 0.00001
K3 -0.00037 -0.00100 0.00051
K4 0.00086 -0.00602 0.00090
K5 -0.00234 0.00115 -0.00351
K6 0.00015 0.00032 0.00430
K7 -0.00013 -0.00021 0.00071
K8 0.00031 -0.00214 -0.00113
K9 0.00019 -0.00027 0.00056
Se1 0.00125 -0.00705 -0.00632
Se2 0.00271 0.00524 0.00016
Se3 0.00080 -0.00604 0.00552
Se4 0.05015 0.46743 0.04261
Se5 -0.00007 0.00215 0.00069
Se6 0.00014 -0.00128 0.00100
Ag1 0.00103 -0.00751 0.01687
Ag2 -0.00795 0.00222 -0.00294
Ag3 -0.00246 -0.01725 -0.00542

Se4 moved by 0.00215 0.00018 0.01484
O1 -0.00053 0.00098 0.00128
O2 -0.00096 -0.00032 -0.00004
O3 0.00035 -0.00112 -0.00503
O4 0.00000 -0.00019 -0.00239
O5 -0.00482 -0.00091 -0.00498
O6 -0.00221 -0.00068 -0.00686
O7 0.00372 0.00325 0.00460
O8 -0.00098 -0.00009 0.00658
O9 0.00202 0.00165 0.00760
O10 0.02103 0.16403 0.43384
O11 -0.03868 -0.08610 0.09659
O12 0.08423 -0.02388 0.06009
O13 0.00146 0.00064 -0.00511
O14 -0.00160 -0.00011 -0.00440
O15 -0.00014 -0.00309 -0.00735
O16 0.00042 -0.00163 -0.00885
O17 0.00309 0.00139 -0.00615
O18 -0.00363 0.00174 -0.00725
K1 -0.00015 0.00009 0.00396
K2 0.00021 -0.00073 0.00385
K3 -0.00042 -0.00070 0.00485
K4 0.00099 -0.00567 -0.00201
K5 0.00261 0.00555 -0.00226
K6 -0.00134 -0.00621 0.01177
K7 -0.00007 0.00027 0.00255
K8 0.00006 0.00663 0.00562
K9 0.00003 -0.00010 0.00411
Se1 0.00138 0.00536 0.00787
Se2 0.00456 0.00387 0.00513
Se3 0.00008 -0.00835 -0.00575
Se4 -0.07873 -0.05327 -0.61751
Se5 -0.00001 0.00251 0.00875
Se6 0.00060 -0.00233 0.01057
Ag1 0.00035 -0.00528 0.01525
Ag2 0.00736 0.00578 0.00529
Ag3 -0.00031 -0.00300 -0.01420

Se4 moved by -0.00215 -0.00018 -0.01484
O1 -0.00175 -0.00037 0.00008
O2 -0.00021 0.00088 0.00146
O3 0.00032 0.00155 0.00465
O4 -0.00341 0.00246 0.00464
O5 -0.00063 0.00085 0.00543
O6 0.00219 0.00096 0.00903
O7 -0.00396 -0.00353 -0.00700
O8 0.00393 -0.00225 -0.00809
O9 0.00331 -0.00100 -0.00814
O10 -0.01873 -0.15031 -0.39581
O11 0.04175 0.08875 -0.09753
O12 -0.08681 0.02460 -0.06129
O13 -0.00208 -0.00194 0.00486
O14 0.00216 -0.00214 0.00546
O15 -0.00076 0.00086 0.00820
O16 0.00036 0.00421 0.00852
O17 -0.00244 -0.00009 0.00650
O18 0.00274 0.00055 0.00619
K1 0.00003 -0.00037 -0.00528
K2 0.00012 -0.00033 -0.00360
K3 -0.00025 0.00033 -0.00567
K4 -0.00119 0.00470 0.00216
K5 -0.00247 -0.00469 0.00251
K6 0.00131 0.00651 -0.01062
K7 -0.00007 -0.00043 -0.00254
K8 0.00061 -0.00673 -0.00540
K9 0.00038 -0.00018 -0.00426
Se1 0.00171 -0.00743 -0.00813
Se2 -0.00047 -0.00297 -0.00872
Se3 -0.00429 0.00709 0.00965
Se4 0.07508 0.03834 0.57862
Se5 0.00001 0.00109 -0.00944
Se6 -0.00019 -0.00126 -0.01001
Ag1 0.00208 0.00418 -0.01335
Ag2 -0.00677 -0.00623 -0.00484
Ag3 -0.00166 0.00432 0.01175

Se5 moved by 0.01500 -0.00003 0.00000
O1 -0.00097 0.00050 0.00059
O2 -0.00107 0.00013 0.00030
O3 -0.00150 0.00020 -0.00135
O4 -0.00169 0.00060 0.00175
O5 -0.00215 0.00050 -0.00009
O6 0.00237 -0.00064 0.00199
O7 -0.00006 -0.00035 -0.00109
O8 0.00151 -0.00114 -0.00080
O9 0.00272 0.00039 -0.00051
O10 -0.00008 -0.00049 -0.00004
O11 0.00032 -0.00037 -0.00041
O12 -0.00029 0.00015 -0.00118
O13 0.21425 0.12782 -0.11181
O14 0.26810 -0.13376 0.14434
O15 0.05250 -0.00815 -0.00682
O16 -0.00177 0.00247 0.00068
O17 0.00007 0.00047 0.00007
O18 0.00019 0.00139 -0.00109
K1 0.01367 -0.00063 -0.00124
K2 -0.00658 -0.00103 0.00021
K3 0.01054 0.00018 -0.00107
K4 -0.00010 -0.00050 -0.00001
K5 0.00001 0.00039 0.00022
K6 -0.00090 0.00062 0.00016
K7 0.02146 -0.00171 -0.00167
K8 0.00062 -0.00004 0.00051
K9 -0.00586 0.00226 0.00016
Se1 0.00127 -0.00095 0.00042
Se2 0.00070 0.00133 -0.00203
Se3 -0.00226 -0.00074 0.00202
Se4 -0.00038 0.00177 0.00024
Se5 -0.56562 0.01175 -0.02225
Se6 0.00023 -0.00236 -0.00002
Ag1 0.00135 -0.00060 0.00088
Ag2 0.00033 -0.00021 0.00011
Ag3 -0.00098 0.00072 -0.00117

Se5 moved by -0.01500 0.00003 0.00000
O1 -0.00132 0.00013 0.00074
O2 -0.00008 0.00045 0.00112
O3 0.00216 0.00033 0.00107
O4 -0.00170 0.00167 0.00052
O5 -0.00333 -0.00060 0.00054
O6 -0.00241 0.00088 0.00020
O7 -0.00026 0.00003 -0.00146
O8 0.00145 -0.00117 -0.00081
O9 0.00264 0.00029 -0.00019
O10 -0.00007 -0.00052 -0.00012
O11 0.00037 -0.00031 -0.00048
O12 -0.00033 0.00020 -0.00120
O13 -0.22879 -0.13960 0.12332
O14 -0.24964 0.12147 -0.12912
O15 -0.05358 0.00687 0.00976
O16 0.00257 0.00020 -0.00086
O17 0.00053 0.00082 0.00039
O18 -0.00098 0.00091 0.00009
K1 -0.01379 0.00050 0.00002
K2 0.00690 -0.00003 0.00002
K3 -0.01122 -0.00063 0.00030
K4 -0.00008 -0.00044 0.00014
K5 0.00007 0.00039 0.00012
K6 0.00090 -0.00025 0.00087
K7 -0.02157 0.00133 0.00131
K8 0.00007 -0.00014 -0.00031
K9 0.00630 -0.00250 -0.00041
Se1 0.00184 -0.00112 -0.00046
Se2 0.00343 -0.00040 -0.00160
Se3 -0.00198 -0.00052 0.00210
Se4 -0.00037 0.00164 0.00027
Se5 0.56187 0.01149 -0.00621
Se6 0.00002 -0.00122 0.00036
Ag1 0.00106 -0.00055 0.00099
Ag2 0.00031 -0.00034 0.00017
Ag3 -0.00103 0.00074 -0.00121

Se5 moved by 0.00136 0.01494 -0.00001
O1 -0.00113 0.00014 0.00061
O2 -0.00046 0.00050 0.00088
O3 0.00012 0.00076 0.00090
O4 -0.00127 -0.00164 -0.00082
O5 -0.00438 -0.00119 -0.00008
O6 -0.00131 -0.00208 -0.00718
O7 -0.00075 0.00084 -0.00340
O8 0.00185 -0.00185 -0.00118
O9 0.00265 0.00012 -0.00145
O10 -0.00003 -0.00038 -0.00072
O11 0.00047 -0.00016 -0.00104
O12 -0.00052 0.00029 -0.00149
O13 0.13556 0.17347 -0.09134
O14 -0.09026 0.12579 -0.06193
O15 -0.00203 0.19191 0.14593
O16 0.00105 -0.00331 0.00056
O17 -0.00010 -0.00346 0.00206
O18 -0.00026 -0.00258 0.00180
K1 0.00040 -0.00146 0.00430
K2 -0.00053 -0.00142 -0.00379
K3 0.00151 0.00510 -0.00401
K4 -0.00004 -0.00023 0.00054
K5 0.00011 0.00054 -0.00025
K6 0.00009 -0.00204 -0.00574
K7 0.00133 0.00175 0.00415
K8 0.00058 0.00321 0.00243
K9 0.00237 0.02746 -0.00001
Se1 0.00133 -0.00151 -0.00053
Se2 0.00548 0.00308 0.00382
Se3 -0.00238 0.00014 0.00342
Se4 -0.00031 0.00135 0.00094
Se5 -0.04933 -0.51716 0.01352
Se6 -0.00033 0.00390 -0.00251
Ag1 0.00109 -0.00034 0.00178
Ag2 0.00030 -0.00044 0.00052
Ag3 -0.00091 0.00090 -0.00066

Se5 moved by -0.00136 -0.01494 0.00001
O1 -0.00117 0.00047 0.00076
O2 -0.00068 0.00008 0.00057
O3 0.00054 -0.00022 -0.00110
O4 -0.00213 0.00390 0.00309
O5 -0.00112 0.00110 0.00054
O6 0.00126 0.00241 0.00932
O7 0.00045 -0.00116 0.00084
O8 0.00111 -0.00046 -0.00042
O9 0.00270 0.00055 0.00078
O10 -0.00012 -0.00062 0.00060
O11 0.00022 -0.00054 0.00016
O12 -0.00009 0.00006 -0.00087
O13 -0.14405 -0.17818 0.09654
O14 0.09283 -0.12808 0.06430
O15 0.00167 -0.19900 -0.15463
O16 -0.00029 0.00601 -0.00076
O17 0.00074 0.00484 -0.00163
O18 -0.00063 0.00496 -0.00280
K1 -0.00050 0.00111 -0.00569
K2 0.00088 0.00043 0.00397
K3 -0.00222 -0.00552 0.00325
K4 -0.00014 -0.00070 -0.00043
K5 -0.00004 0.00024 0.00059
K6 -0.00009 0.00242 0.00679
K7 -0.00152 -0.00174 -0.00420
K8 0.00008 -0.00343 -0.00235
K9 -0.00198 -0.02820 -0.00021
Se1 0.00177 -0.00057 0.00041
Se2 -0.00130 -0.00214 -0.00740
Se3 -0.00184 -0.00140 0.00070
Se4 -0.00044 0.00207 -0.00047
Se5 0.05473 0.52932 -0.01131
Se6 0.00076 -0.00767 0.00297
Ag1 0.00132 -0.00080 0.00008
Ag2 0.00035 -0.00012 -0.00024
Ag3 -0.00110 0.00056 -0.00174

Se5 moved by 0.00215 0.00018 0.01484
O1 -0.00005 0.00302 -0.00508
O2 -0.00217 -0.00017 -0.00379
O3 -0.00052 -0.00183 -0.00973
O4 -0.00004 0.00089 -0.00274
O5 -0.00353 0.00044 -0.00307
O6 -0.00114 -0.00388 -0.00009
O7 -0.00352 0.00015 -0.01057
O8 0.00329 -0.00363 -0.00508
O9 0.00292 -0.00014 -0.00609
O10 0.00002 -0.00175 -0.00911
O11 0.00152 0.00196 -0.00571
O12 -0.00206 0.00025 -0.00449
O13 -0.08775 -0.07336 0.12399
O14 0.17979 -0.10445 0.17013
O15 -0.00085 0.16054 0.25400
O16 -0.00018 0.00668 0.01452
O17 -0.00348 -0.00217 0.00417
O18 0.00404 -0.00150 0.00314
K1 0.00182 0.00751 -0.00055
K2 -0.00136 -0.00434 0.01790
K3 0.00049 -0.00689 0.00161
K4 -0.00002 -0.00068 0.00404
K5 0.00011 0.00060 0.00301
K6 -0.00134 -0.00826 0.01192
K7 0.00181 0.00396 -0.00935
K8 0.00151 0.00562 0.00884
K9 -0.00015 0.00178 -0.01313
Se1 0.00150 -0.00179 0.01031
Se2 0.00328 0.00238 0.00654
Se3 -0.00217 0.00241 0.01035
Se4 -0.00010 0.00062 0.00930
Se5 -0.09350 0.01941 -0.56389
Se6 0.00000 -0.00453 -0.01377
Ag1 0.00130 -0.00071 0.00524
Ag2 0.00122 0.00093 0.00335
Ag3 -0.00074 0.00089 0.00387

Se5 moved by -0.00215 -0.00018 -0.01484
O1 -0.00225 -0.00240 0.00644
O2 0.00104 0.00073 0.00521
O3 0.00116 0.00236 0.00949
O4 -0.00337 0.00145 0.00507
O5 -0.00195 -0.00051 0.00356
O6 0.00114 0.00423 0.00256
O7 0.00325 -0.00046 0.00806
O8 -0.00033 0.00133 0.00348
O9 0.00243 0.00083 0.00543
O10 -0.00017 0.00073 0.00902
O11 -0.00083 -0.00266 0.00485
O12 0.00146 0.00010 0.00213
O13 0.08380 0.06973 -0.12417
O14 -0.16760 0.09641 -0.16486
O15 0.00135 -0.17807 -0.27338
O16 0.00097 -0.00412 -0.01479
O17 0.00411 0.00352 -0.00381
O18 -0.00493 0.00381 -0.00420
K1 -0.00188 -0.00777 -0.00086
K2 0.00164 0.00320 -0.01735
K3 -0.00113 0.00649 -0.00251
K4 -0.00016 -0.00026 -0.00394
K5 -0.00004 0.00017 -0.00266
K6 0.00138 0.00880 -0.01114
K7 -0.00202 -0.00415 0.00949
K8 -0.00084 -0.00586 -0.00870
K9 0.00056 -0.00201 0.01297
Se1 0.00160 -0.00026 -0.01040
Se2 0.00082 -0.00146 -0.01022
Se3 -0.00206 -0.00368 -0.00628
Se4 -0.00065 0.00280 -0.00885
Se5 0.08385 0.00743 0.57882
Se6 0.00037 0.00092 0.01430
Ag1 0.00112 -0.00044 -0.00340
Ag2 -0.00058 -0.00148 -0.00308
Ag3 -0.00127 0.00056 -0.00627

Se6 moved by 0.01500 -0.00003 0.00000
O1 -0.00117 0.00027 0.00073
O2 -0.00055 0.00026 0.00073
O3 0.00032 0.00028 -0.00005
O4 -0.00167 0.00116 0.00116
O5 -0.00271 0.00001 0.00009
O6 0.00010 -0.00005 0.00131
O7 0.00225 -0.00090 -0.00035
O8 0.00147 -0.00168 -0.00018
O9 0.00327 0.00090 -0.00064
O10 -0.00191 -0.00057 -0.00124
O11 0.00052 -0.00017 -0.00049
O12 -0.00079 0.00001 -0.00158
O13 -0.00054 -0.00082 -0.00030
O14 0.00085 -0.00090 -0.00005
O15 -0.00263 0.00000 0.00119
O16 0.05352 -0.00666 -0.00941
O17 0.22881 0.13963 -0.12325
O18 0.24952 -0.12149 0.12916
K1 -0.00096 0.00032 -0.00106
K2 0.00014 -0.00053 0.00015
K3 -0.00006 -0.00015 -0.00003
K4 -0.00010 -0.00050 -0.00003
K5 -0.00669 -0.00012 0.00025
K6 0.01375 -0.00042 -0.00021
K7 -0.00617 0.00228 0.00032
K8 0.01122 0.00034 -0.00063
K9 0.02170 -0.00156 -0.00140
Se1 0.00155 -0.00097 -0.00009
Se2 0.00193 0.00035 -0.00189
Se3 -0.00348 0.00023 0.00181
Se4 -0.00066 0.00180 0.00064
Se5 0.00017 0.00123 -0.00051
Se6 -0.56173 -0.01151 0.00607
Ag1 0.00123 -0.00058 0.00094
Ag2 0.00033 -0.00022 0.00010
Ag3 -0.00086 0.00070 -0.00127

Se6 moved by -0.01500 0.00003 0.00000
O1 -0.00113 0.00033 0.00066
O2 -0.00058 0.00031 0.00072
O3 0.00033 0.00026 -0.00013
O4 -0.00174 0.00112 0.00115
O5 -0.00279 -0.00010 0.00041
O6 -0.00010 0.00033 0.00094
O7 -0.00253 0.00062 -0.00215
O8 0.00147 -0.00062 -0.00140
O9 0.00208 -0.00021 -0.00001
O10 0.00176 -0.00044 0.00117
O11 0.00016 -0.00054 -0.00035
O12 0.00019 0.00033 -0.00076
O13 -0.00008 -0.00047 0.00003
O14 -0.00033 -0.00138 0.00113
O15 0.00171 -0.00228 -0.00036
O16 -0.05256 0.00832 0.00713
O17 -0.21428 -0.12784 0.11193
O18 -0.26825 0.13381 -0.14428
K1 0.00085 -0.00054 -0.00035
K2 0.00019 -0.00054 0.00005
K3 -0.00062 -0.00025 -0.00084
K4 -0.00008 -0.00044 0.00012
K5 0.00677 0.00089 0.00006
K6 -0.01373 0.00070 0.00105
K7 0.00599 -0.00248 -0.00025
K8 -0.01055 -0.00048 0.00074
K9 -0.02133 0.00148 0.00158
Se1 0.00156 -0.00110 -0.00006
Se2 0.00221 0.00057 -0.00180
Se3 -0.00075 -0.00151 0.00226
Se4 -0.00009 0.00163 -0.00024
Se5 -0.00003 0.00237 -0.00013
Se6 0.56588 -0.01172 0.02209
Ag1 0.00118 -0.00056 0.00089
Ag2 0.00031 -0.00035 0.00016
Ag3 -0.00115 0.00075 -0.00115

Se6 moved by 0.00136 0.01494 -0.00001
O1 -0.00103 0.00050 0.00008
O2 -0.00078 0.00040 0.00041
O3 0.00037 0.00039 -0.00077
O4 -0.00133 0.00045 0.00077
O5 -0.00277 -0.00025 -0.00088
O6 -0.00061 0.00114 -0.00099
O7 -0.00142 -0.00243 -0.00946
O8 0.00191 -0.00391 -0.00274
O9 0.00106 -0.00080 -0.00063
O10 -0.00028 -0.00002 0.00093
O11 0.00036 -0.00051 -0.00051
O12 -0.00020 0.00038 -0.00103
O13 -0.00075 -0.00484 0.00173
O14 0.00049 -0.00495 0.00285
O15 0.00023 -0.00582 0.00109
O16 -0.00171 0.19914 0.15492
O17 0.14407 0.17820 -0.09646
O18 -0.09299 0.12812 -0.06426
K1 0.00004 -0.00235 -0.00697
K2 0.00024 -0.00039 -0.00031
K3 -0.00008 0.00314 0.00201
K4 -0.00004 -0.00024 0.00054
K5 -0.00068 -0.00057 -0.00369
K6 0.00045 -0.00104 0.00551
K7 0.00211 0.02798 0.00011
K8 0.00222 0.00523 -0.00359
K9 0.00165 0.00152 0.00410
Se1 0.00162 -0.00139 0.00064
Se2 0.00179 0.00123 -0.00048
Se3 0.00125 0.00197 0.00762
Se4 -0.00059 0.00124 -0.00023
Se5 -0.00056 0.00768 -0.00311
Se6 -0.05456 -0.52931 0.01121
Ag1 0.00130 -0.00041 0.00146
Ag2 0.00030 -0.00044 0.00052
Ag3 -0.00112 0.00096 -0.00036

Se6 moved by -0.00136 -0.01494 0.00001
O1 -0.00127 0.00012 0.00128
O2 -0.00036 0.00017 0.00103
O3 0.00029 0.00015 0.00055
O4 -0.00207 0.00184 0.00153
O5 -0.00272 0.00017 0.00135
O6 0.00059 -0.00086 0.00325
O7 0.00115 0.00206 0.00702
O8 0.00104 0.00163 0.00116
O9 0.00431 0.00149 -0.00002
O10 0.00013 -0.00100 -0.00108
O11 0.00033 -0.00019 -0.00036
O12 -0.00041 -0.00004 -0.00134
O13 0.00009 0.00345 -0.00196
O14 0.00012 0.00259 -0.00175
O15 -0.00111 0.00350 -0.00023
O16 0.00196 -0.19166 -0.14557
O17 -0.13560 -0.17350 0.09146
O18 0.09015 -0.12580 0.06198
K1 -0.00014 0.00211 0.00555
K2 0.00009 -0.00068 0.00053
K3 -0.00058 -0.00350 -0.00276
K4 -0.00014 -0.00071 -0.00044
K5 0.00073 0.00127 0.00406
K6 -0.00046 0.00154 -0.00449
K7 -0.00224 -0.02769 -0.00009
K8 -0.00151 -0.00539 0.00367
K9 -0.00120 -0.00197 -0.00425
Se1 0.00149 -0.00068 -0.00076
Se2 0.00233 -0.00032 -0.00320
Se3 -0.00553 -0.00325 -0.00361
Se4 -0.00015 0.00218 0.00071
Se5 0.00053 -0.00390 0.00236
Se6 0.04955 0.51718 -0.01371
Ag1 0.00111 -0.00074 0.00039
Ag2 0.00035 -0.00011 -0.00024
Ag3 -0.00089 0.00050 -0.00206

Se6 moved by 0.00215 0.00018 0.01484
O1 0.00002 0.00263 -0.00460
O2 -0.00232 0.00036 -0.00259
O3 0.00042 -0.00096 -0.00919
O4 0.00011 -0.00134 -0.00313
O5 -0.00249 -0.00052 -0.00553
O6 -0.00340 0.00045 -0.00821
O7 -0.00130 -0.00424 -0.00271
O8 0.00315 -0.00147 -0.00472
O9 0.00189 0.00081 -0.00365
O10 -0.00090 -0.00260 -0.00966
O11 0.00145 0.00235 -0.00620
O12 -0.00192 -0.00026 -0.00568
O13 -0.00412 -0.00352 0.00391
O14 0.00479 -0.00380 0.00425
O15 -0.00103 0.00431 0.01512
O16 -0.00138 0.17822 0.27370
O17 -0.08383 -0.06975 0.12428
O18 0.16746 -0.09640 0.16488
K1 -0.00143 -0.00872 0.01095
K2 0.00024 -0.00032 0.00293
K3 0.00084 0.00557 0.00836
K4 -0.00002 -0.00068 0.00404
K5 -0.00144 -0.00334 0.01759
K6 0.00183 0.00784 0.00067
K7 -0.00043 0.00179 -0.01307
K8 0.00113 -0.00678 0.00217
K9 0.00215 0.00393 -0.00958
Se1 0.00184 -0.00213 0.00903
Se2 0.00201 0.00351 0.00650
Se3 -0.00087 0.00129 0.01044
Se4 -0.00042 0.00095 0.01058
Se5 -0.00017 -0.00091 -0.01444
Se6 -0.08366 -0.00738 -0.57890
Ag1 0.00148 -0.00041 0.00600
Ag2 0.00122 0.00092 0.00335
Ag3 -0.00092 0.00060 0.00313

Se6 moved by -0.00215 -0.00018 -0.01484
O1 -0.00231 -0.00201 0.00596
O2 0.00118 0.00022 0.00402
O3 0.00024 0.00150 0.00894
O4 -0.00351 0.00361 0.00542
O5 -0.00299 0.00043 0.00599
O6 0.00335 -0.00017 0.01042
O7 0.00098 0.00385 -0.00007
O8 -0.00019 -0.00089 0.00308
O9 0.00346 -0.00015 0.00298
O10 0.00077 0.00160 0.00956
O11 -0.00076 -0.00305 0.00533
O12 0.00131 0.00062 0.00333
O13 0.00347 0.00217 -0.00408
O14 -0.00418 0.00151 -0.00310
O15 0.00012 -0.00649 -0.01419
O16 0.00077 -0.16031 -0.25367
O17 0.08775 0.07336 -0.12391
O18 -0.17991 0.10447 -0.17005
K1 0.00129 0.00833 -0.01210
K2 0.00009 -0.00075 -0.00273
K3 -0.00151 -0.00590 -0.00917
K4 -0.00016 -0.00026 -0.00393
K5 0.00156 0.00419 -0.01759
K6 -0.00188 -0.00744 0.00037
K7 0.00028 -0.00201 0.01303
K8 -0.00049 0.00660 -0.00195
K9 -0.00168 -0.00419 0.00925
Se1 0.00127 0.00006 -0.00911
Se2 0.00212 -0.00258 -0.01013
Se3 -0.00333 -0.00256 -0.00632
Se4 -0.00032 0.00246 -0.01014
Se5 0.00019 0.00454 0.01362
Se6 0.09370 -0.01944 0.56367
Ag1 0.00094 -0.00073 -0.00414
Ag2 -0.00058 -0.00148 -0.00308
Ag3 -0.00109 0.00086 -0.00552

Ag1 moved by 0.01500 -0.00003 0.00000
O1 0.00034 0.00092 -0.00132
O2 0.00011 -0.00125 0.00085
O3 0.00121 -0.00066 -0.00011
O4 0.00457 0.01726 -0.00399
O5 -0.00711 -0.00201 0.02158
O6 -0.00306 0.00043 0.00337
O7 -0.00020 -0.00019 -0.00146
O8 0.00140 -0.00124 -0.00101
O9 0.00263 0.00031 -0.00044
O10 -0.00044 -0.00041 -0.00008
O11 0.00491 -0.00325 0.02169
O12 -0.00057 0.00020 -0.00144
O13 -0.00032 -0.00075 -0.00003
O14 0.00020 -0.00102 0.00046
O15 -0.00047 -0.00106 0.00040
O16 0.00053 0.00125 -0.00040
O17 0.00036 0.00067 0.00008
O18 -0.00048 0.00116 -0.00060
K1 -0.00052 0.00034 -0.00041
K2 0.00158 -0.00086 0.00004
K3 -0.00226 -0.00026 -0.00174
K4 0.00828 -0.00030 0.00113
K5 0.00001 0.00036 0.00018
K6 0.00000 0.00024 0.00054
K7 -0.00008 -0.00010 0.00005
K8 0.00034 -0.00013 0.00016
K9 0.00043 -0.00015 0.00012
Se1 -0.00143 0.00056 0.00104
Se2 0.03753 -0.00648 -0.01078
Se3 -0.00215 -0.00056 0.00224
Se4 -0.00062 0.00197 -0.00058
Se5 0.00014 0.00166 -0.00032
Se6 0.00022 -0.00169 0.00050
Ag1 -0.04416 -0.00546 -0.02813
Ag2 0.00021 -0.00036 0.00007
Ag3 -0.00116 0.00086 -0.00167

Ag1 moved by -0.01500 0.00003 0.00000
O1 -0.00264 -0.00033 0.00268
O2 -0.00122 0.00181 0.00058
O3 -0.00055 0.00124 -0.00013
O4 -0.00673 -0.01460 0.00545
O5 0.00083 0.00162 -0.02216
O6 0.00296 -0.00018 -0.00113
O7 -0.00011 -0.00012 -0.00109
O8 0.00156 -0.00107 -0.00059
O9 0.00273 0.00037 -0.00022
O10 0.00028 -0.00062 0.00002
O11 -0.00483 0.00245 -0.02255
O12 -0.00010 0.00018 -0.00098
O13 -0.00031 -0.00056 -0.00018
O14 0.00038 -0.00124 0.00064
O15 -0.00043 -0.00115 0.00052
O16 0.00025 0.00135 0.00015
O17 0.00025 0.00063 0.00033
O18 -0.00037 0.00112 -0.00040
K1 0.00041 -0.00062 -0.00094
K2 -0.00125 -0.00018 0.00015
K3 0.00157 -0.00012 0.00092
K4 -0.00853 -0.00052 -0.00085
K5 0.00006 0.00042 0.00015
K6 0.00001 0.00018 0.00043
K7 -0.00006 -0.00007 -0.00006
K8 0.00034 -0.00007 0.00001
K9 -0.00002 -0.00014 -0.00031
Se1 0.00452 -0.00275 -0.00113
Se2 -0.03326 0.00708 0.00670
Se3 -0.00209 -0.00070 0.00187
Se4 0.00001 0.00154 0.00106
Se5 -0.00014 0.00192 -0.00046
Se6 0.00017 -0.00188 -0.00003
Ag1 0.04670 0.00456 0.03210
Ag2 0.00042 -0.00018 0.00020
Ag3 -0.00084 0.00058 -0.00075

Ag1 moved by 0.00136 0.01494 -0.00001
O1 -0.00463 -0.00063 0.00353
O2 -0.00488 -0.00252 -0.00024
O3 0.00012 -0.00395 0.00392
O4 0.00013 0.00751 0.00040
O5 -0.00746 -0.00066 0.00551
O6 -0.00115 -0.00097 0.00090
O7 -0.00031 -0.00038 -0.00175
O8 0.00207 -0.00130 -0.00159
O9 0.00290 0.00045 -0.00066
O10 -0.00084 -0.00119 0.00205
O11 0.00019 -0.00283 0.00828
O12 -0.00158 -0.00022 -0.00218
O13 -0.00038 -0.00073 0.00019
O14 0.00039 -0.00119 0.00085
O15 -0.00045 -0.00110 0.00053
O16 0.00045 0.00122 -0.00031
O17 0.00032 0.00066 0.00015
O18 -0.00042 0.00113 -0.00053
K1 -0.00012 0.00109 -0.00051
K2 -0.00030 -0.00048 -0.00167
K3 -0.00054 -0.00158 -0.00268
K4 0.00003 -0.00215 0.00267
K5 -0.00014 0.00025 0.00000
K6 0.00002 0.00041 0.00048
K7 -0.00008 -0.00014 0.00006
K8 0.00035 -0.00036 0.00020
K9 0.00030 -0.00024 0.00026
Se1 0.00870 0.01671 -0.00499
Se2 0.01358 0.00249 -0.00298
Se3 -0.00220 0.00025 0.00272
Se4 0.00388 0.00842 -0.00529
Se5 -0.00001 0.00202 -0.00052
Se6 0.00019 -0.00160 0.00042
Ag1 -0.00773 -0.01953 -0.01238
Ag2 0.00045 0.00155 0.00154
Ag3 -0.00088 -0.00043 0.00362

Ag1 moved by -0.00136 -0.01494 0.00001
O1 0.00213 0.00198 -0.00183
O2 0.00363 0.00308 0.00167
O3 0.00052 0.00451 -0.00400
O4 -0.00359 -0.00538 0.00193
O5 0.00194 0.00042 -0.00492
O6 0.00108 0.00119 0.00130
O7 -0.00001 0.00006 -0.00082
O8 0.00090 -0.00101 -0.00002
O9 0.00246 0.00023 -0.00002
O10 0.00065 0.00015 -0.00210
O11 0.00037 0.00180 -0.00924
O12 0.00089 0.00056 -0.00020
O13 -0.00024 -0.00058 -0.00040
O14 0.00018 -0.00107 0.00025
O15 -0.00045 -0.00111 0.00038
O16 0.00033 0.00137 0.00004
O17 0.00029 0.00064 0.00025
O18 -0.00043 0.00115 -0.00048
K1 0.00001 -0.00134 -0.00087
K2 0.00062 -0.00061 0.00185
K3 -0.00014 0.00116 0.00185
K4 -0.00022 0.00115 -0.00256
K5 0.00021 0.00053 0.00034
K6 -0.00002 0.00001 0.00050
K7 -0.00007 -0.00003 -0.00006
K8 0.00032 0.00016 -0.00002
K9 0.00011 -0.00004 -0.00043
Se1 -0.00543 -0.01853 0.00476
Se2 -0.00942 -0.00143 -0.00080
Se3 -0.00203 -0.00150 0.00141
Se4 -0.00443 -0.00484 0.00578
Se5 0.00001 0.00158 -0.00025
Se6 0.00020 -0.00195 0.00007
Ag1 0.01048 0.01790 0.01383
Ag2 0.00020 -0.00206 -0.00125
Ag3 -0.00112 0.00185 -0.00592

Ag1 moved by 0.00215 0.00018 0.01484
O1 -0.00536 0.00046 0.00968
O2 -0.00006 -0.00036 0.00462
O3 0.00075 0.00248 0.00801
O4 -0.01153 0.00068 0.00518
O5 0.01922 0.00383 0.05229
O6 -0.00203 -0.00263 -0.00246
O7 -0.00092 -0.00038 -0.00455
O8 0.00202 -0.00215 -0.00183
O9 0.00174 -0.00033 -0.00214
O10 0.00101 -0.00054 -0.00635
O11 0.01581 0.00407 0.05315
O12 0.00536 0.00146 0.00028
O13 0.00064 0.00010 -0.00230
O14 -0.00061 -0.00055 -0.00159
O15 -0.00037 -0.00247 -0.00334
O16 0.00050 -0.00045 -0.00459
O17 0.00126 0.00129 -0.00268
O18 -0.00146 0.00164 -0.00338
K1 -0.00022 0.00173 0.00121
K2 0.00057 -0.00229 -0.00092
K3 -0.00184 -0.00377 0.00687
K4 0.00081 0.00219 -0.00253
K5 0.00041 0.00045 0.00270
K6 -0.00008 0.00005 0.00304
K7 -0.00014 -0.00019 0.00200
K8 0.00026 0.00002 0.00281
K9 0.00022 -0.00028 0.00235
Se1 0.00325 0.00348 -0.01326
Se2 0.01995 0.01168 -0.00249
Se3 -0.00096 0.00057 0.00454
Se4 -0.01244 -0.01310 0.01643
Se5 -0.00004 0.00263 0.00394
Se6 0.00023 -0.00123 0.00534
Ag1 -0.03436 -0.01134 -0.12766
Ag2 -0.00015 -0.00234 -0.00347
Ag3 -0.00148 0.00556 0.00108

Ag1 moved by -0.00215 -0.00018 -0.01484
O1 0.00304 0.00035 -0.00831
O2 -0.00104 0.00090 -0.00317
O3 -0.00008 -0.00198 -0.00832
O4 0.00824 0.00164 -0.00276
O5 -0.02726 -0.00467 -0.05515
O6 0.00197 0.00289 0.00466
O7 0.00061 0.00006 0.00200
O8 0.00094 -0.00016 0.00023
O9 0.00361 0.00100 0.00148
O10 -0.00120 -0.00048 0.00630
O11 -0.01406 -0.00531 -0.04924
O12 -0.00596 -0.00110 -0.00260
O13 -0.00127 -0.00141 0.00209
O14 0.00119 -0.00172 0.00269
O15 -0.00053 0.00026 0.00425
O16 0.00029 0.00305 0.00434
O17 -0.00065 0.00001 0.00309
O18 0.00062 0.00064 0.00237
K1 0.00011 -0.00202 -0.00256
K2 -0.00025 0.00124 0.00114
K3 0.00122 0.00347 -0.00790
K4 -0.00093 -0.00309 0.00262
K5 -0.00033 0.00032 -0.00236
K6 0.00008 0.00037 -0.00207
K7 0.00000 0.00002 -0.00200
K8 0.00041 -0.00022 -0.00263
K9 0.00019 -0.00001 -0.00253
Se1 -0.00021 -0.00547 0.01320
Se2 -0.01615 -0.01085 -0.00117
Se3 -0.00327 -0.00182 -0.00044
Se4 0.01166 0.01628 -0.01566
Se5 0.00003 0.00095 -0.00471
Se6 0.00017 -0.00233 -0.00486
Ag1 0.03853 0.01138 0.12769
Ag2 0.00080 0.00177 0.00372
Ag3 -0.00054 -0.00400 -0.00343

Ag2 moved by 0.01500 -0.00003 0.00000
O1 -0.00574 -0.00339 0.00347
O2 0.02995 0.03801 0.03233
O3 -0.00192 -0.00029 -0.00166
O4 -0.00144 0.00005 0.00108
O5 -0.00280 -0.00033 0.00045
O6 0.00015 0.00004 0.00090
O7 0.00000 -0.00025 -0.00151
O8 0.00174 -0.00223 -0.00086
O9 0.00262 0.00006 -0.00012
O10 -0.00226 -0.00108 -0.00155
O11 -0.00421 -0.00406 0.00233
O12 0.03148 0.03997 0.03229
O13 -0.00017 -0.00053 -0.00068
O14 0.00012 -0.00101 -0.00003
O15 -0.00043 -0.00135 -0.00025
O16 0.00041 0.00105 -0.00084
O17 0.00045 0.00077 -0.00037
O18 -0.00059 0.00126 -0.00108
K1 -0.00002 -0.00035 -0.00011
K2 -0.00053 -0.00035 0.00084
K3 -0.00030 0.00003 0.00004
K4 -0.00212 0.00128 -0.00162
K5 -0.00066 0.00057 0.00090
K6 0.00003 -0.00001 0.00106
K7 -0.00008 -0.00005 0.00031
K8 0.00037 0.00012 0.00055
K9 0.00020 -0.00011 0.00022
Se1 0.02919 0.00463 0.00287
Se2 0.00112 0.00110 -0.00174
Se3 -0.00304 0.00001 0.00214
Se4 0.02735 0.00759 0.00342
Se5 0.00001 0.00177 0.00052
Se6 0.00021 -0.00181 0.00114
Ag1 0.00110 -0.00044 0.00045
Ag2 -0.09915 -0.08153 -0.07320
Ag3 -0.00111 0.00086 -0.00168

Ag2 moved by -0.01500 0.00003 0.00000
O1 0.00330 0.00396 -0.00205
O2 -0.03237 -0.03959 -0.03278
O3 0.00249 0.00084 0.00137
O4 -0.00197 0.00223 0.00120
O5 -0.00268 0.00024 0.00003
O6 -0.00016 0.00023 0.00136
O7 -0.00031 -0.00007 -0.00105
O8 0.00122 -0.00007 -0.00074
O9 0.00273 0.00062 -0.00055
O10 0.00220 0.00006 0.00150
O11 0.00504 0.00341 -0.00326
O12 -0.03078 -0.03746 -0.03276
O13 -0.00046 -0.00078 0.00047
O14 0.00045 -0.00125 0.00113
O15 -0.00046 -0.00086 0.00117
O16 0.00038 0.00154 0.00058
O17 0.00016 0.00053 0.00078
O18 -0.00026 0.00102 0.00008
K1 -0.00009 0.00008 -0.00124
K2 0.00085 -0.00072 -0.00063
K3 -0.00037 -0.00041 -0.00089
K4 0.00193 -0.00222 0.00173
K5 0.00074 0.00020 -0.00056
K6 -0.00003 0.00043 -0.00008
K7 -0.00006 -0.00012 -0.00032
K8 0.00030 -0.00032 -0.00037
K9 0.00021 -0.00018 -0.00041
Se1 -0.02593 -0.00693 -0.00330
Se2 0.00298 -0.00020 -0.00190
Se3 -0.00118 -0.00125 0.00194
Se4 -0.02825 -0.00394 -0.00264
Se5 -0.00001 0.00182 -0.00129
Se6 0.00019 -0.00176 -0.00066
Ag1 0.00131 -0.00071 0.00138
Ag2 0.09977 0.08097 0.07346
Ag3 -0.00090 0.00060 -0.00070

Ag2 moved by 0.00136 0.01494 -0.00001
O1 -0.00123 -0.00282 0.00261
O2 0.03182 0.05824 0.04264
O3 -0.00267 -0.00056 -0.00511
O4 -0.00202 0.00036 0.00186
O5 -0.00329 -0.00057 0.00083
O6 0.00019 0.00033 0.00139
O7 0.00003 0.00003 -0.00103
O8 0.00117 -0.00196 -0.00008
O9 0.00214 -0.00018 0.00025
O10 -0.00299 -0.00131 -0.00499
O11 0.00040 -0.00331 0.00139
O12 0.03517 0.06000 0.04342
O13 -0.00010 -0.00049 -0.00097
O14 -0.00002 -0.00094 -0.00038
O15 -0.00043 -0.00142 -0.00054
O16 0.00041 0.00098 -0.00113
O17 0.00052 0.00082 -0.00066
O18 -0.00073 0.00133 -0.00143
K1 -0.00012 -0.00075 0.00022
K2 -0.00004 0.00024 0.00209
K3 -0.00037 0.00049 0.00017
K4 0.00077 0.01308 -0.00202
K5 -0.00016 0.00115 0.00216
K6 -0.00006 -0.00040 0.00138
K7 -0.00007 0.00002 0.00036
K8 0.00031 0.00057 0.00069
K9 0.00020 -0.00004 0.00026
Se1 0.01629 -0.00385 0.00447
Se2 0.00224 0.00015 -0.00339
Se3 -0.00193 -0.00089 0.00049
Se4 0.01399 -0.00118 0.00491
Se5 0.00006 0.00162 0.00090
Se6 0.00027 -0.00195 0.00152
Ag1 0.00111 0.00125 -0.00119
Ag2 -0.08980 -0.12061 -0.08777
Ag3 -0.00110 0.00255 -0.00330

Ag2 moved by -0.00136 -0.01494 0.00001
O1 -0.00114 0.00336 -0.00119
O2 -0.03576 -0.05961 -0.04387
O3 0.00328 0.00109 0.00483
O4 -0.00139 0.00194 0.00043
O5 -0.00221 0.00047 -0.00035
O6 -0.00019 -0.00005 0.00087
O7 -0.00034 -0.00034 -0.00153
O8 0.00179 -0.00036 -0.00151
O9 0.00323 0.00087 -0.00092
O10 0.00289 0.00031 0.00493
O11 0.00036 0.00270 -0.00232
O12 -0.03298 -0.05773 -0.04312
O13 -0.00053 -0.00082 0.00076
O14 0.00059 -0.00132 0.00148
O15 -0.00047 -0.00079 0.00146
O16 0.00037 0.00161 0.00087
O17 0.00009 0.00049 0.00107
O18 -0.00012 0.00095 0.00043
K1 0.00000 0.00047 -0.00157
K2 0.00037 -0.00130 -0.00188
K3 -0.00030 -0.00087 -0.00102
K4 -0.00095 -0.01402 0.00213
K5 0.00024 -0.00038 -0.00181
K6 0.00006 0.00082 -0.00041
K7 -0.00007 -0.00018 -0.00036
K8 0.00037 -0.00077 -0.00051
K9 0.00021 -0.00024 -0.00045
Se1 -0.01306 0.00174 -0.00466
Se2 0.00188 0.00074 -0.00027
Se3 -0.00229 -0.00035 0.00360
Se4 -0.01486 0.00464 -0.00436
Se5 -0.00007 0.00196 -0.00167
Se6 0.00013 -0.00161 -0.00104
Ag1 0.00130 -0.00239 0.00304
Ag2 0.09045 0.12008 0.08805
Ag3 -0.00090 -0.00110 0.00090

Ag2 moved by 0.00215 0.00018 0.01484
O1 -0.00574 -0.00418 0.00580
O2 0.03100 0.04706 0.04248
O3 -0.00009 -0.00052 -0.00097
O4 -0.00272 0.00246 0.00133
O5 -0.00178 0.00127 -0.00091
O6 0.00000 0.00121 -0.00158
O7 -0.00013 0.00093 -0.00399
O8 0.00045 0.00019 -0.00061
O9 0.00363 0.00165 -0.00147
O10 -0.00046 -0.00131 -0.00083
O11 -0.00422 -0.00478 0.00464
O12 0.03369 0.04938 0.04169
O13 0.00023 -0.00023 -0.00202
O14 -0.00028 -0.00083 -0.00133
O15 -0.00042 -0.00212 -0.00233
O16 0.00042 0.00028 -0.00292
O17 0.00085 0.00108 -0.00171
O18 -0.00098 0.00144 -0.00238
K1 0.00000 -0.00013 0.00095
K2 -0.00024 0.00050 0.00245
K3 -0.00024 -0.00024 0.00107
K4 -0.00062 0.00147 -0.00491
K5 -0.00037 0.00144 0.00254
K6 0.00006 0.00022 0.00211
K7 -0.00015 -0.00015 0.00144
K8 0.00044 -0.00015 0.00157
K9 0.00013 -0.00021 0.00134
Se1 0.01966 0.00161 0.00339
Se2 0.00087 -0.00512 0.00383
Se3 -0.00334 -0.00632 0.00777
Se4 0.01779 0.00444 0.00373
Se5 -0.00003 0.00217 0.00297
Se6 0.00017 -0.00140 0.00360
Ag1 0.00113 0.00086 -0.00276
Ag2 -0.08768 -0.09413 -0.09908
Ag3 -0.00107 0.00215 -0.00489

Ag2 moved by -0.00215 -0.00018 -0.01484
O1 0.00339 0.00477 -0.00440
O2 -0.03448 -0.04906 -0.04220
O3 0.00071 0.00106 0.00065
O4 -0.00067 -0.00021 0.00095
O5 -0.00370 -0.00136 0.00137
O6 -0.00003 -0.00096 0.00384
O7 -0.00016 -0.00122 0.00142
O8 0.00249 -0.00247 -0.00098
O9 0.00173 -0.00097 0.00081
O10 0.00035 0.00029 0.00082
O11 0.00495 0.00411 -0.00555
O12 -0.03195 -0.04647 -0.04289
O13 -0.00086 -0.00108 0.00181
O14 0.00085 -0.00143 0.00243
O15 -0.00048 -0.00009 0.00325
O16 0.00036 0.00231 0.00266
O17 -0.00024 0.00023 0.00212
O18 0.00014 0.00084 0.00138
K1 -0.00012 -0.00015 -0.00230
K2 0.00057 -0.00158 -0.00225
K3 -0.00043 -0.00014 -0.00191
K4 0.00043 -0.00241 0.00502
K5 0.00044 -0.00065 -0.00219
K6 -0.00006 0.00020 -0.00114
K7 0.00001 -0.00001 -0.00144
K8 0.00024 -0.00005 -0.00140
K9 0.00029 -0.00007 -0.00153
Se1 -0.01661 -0.00382 -0.00349
Se2 0.00332 0.00619 -0.00760
Se3 -0.00095 0.00492 -0.00356
Se4 -0.01848 -0.00087 -0.00327
Se5 0.00003 0.00141 -0.00374
Se6 0.00023 -0.00216 -0.00312
Ag1 0.00128 -0.00200 0.00463
Ag2 0.08832 0.09358 0.09935
Ag3 -0.00093 -0.00070 0.00247

Ag3 moved by 0.01500 -0.00003 0.00000
O1 0.00399 -0.00250 0.02280
O2 -0.00078 0.00029 0.00052
O3 -0.00003 0.00038 -0.00018
O4 -0.00178 0.00106 0.00094
O5 -0.00279 -0.00008 0.00012
O6 -0.00005 0.00010 0.00094
O7 -0.00312 0.00016 0.00098
O8 0.00658 0.01457 -0.00510
O9 -0.00093 -0.00133 0.02205
O10 0.00080 -0.00148 -0.00005
O11 0.00185 0.00031 -0.00242
O12 0.00034 -0.00134 -0.00105
O13 -0.00026 -0.00064 -0.00024
O14 0.00023 -0.00111 0.00045
O15 -0.00031 -0.00115 0.00019
O16 0.00037 0.00134 -0.00019
O17 0.00030 0.00055 0.00027
O18 -0.00051 0.00125 -0.00059
K1 -0.00006 -0.00011 -0.00062
K2 0.00014 -0.00057 0.00012
K3 -0.00034 -0.00022 -0.00035
K4 0.00838 -0.00043 0.00095
K5 0.00146 0.00003 0.00013
K6 -0.00047 0.00069 0.00075
K7 0.00016 -0.00009 0.00022
K8 -0.00157 -0.00017 -0.00126
K9 0.00020 -0.00016 -0.00004
Se1 0.00120 -0.00086 -0.00087
Se2 0.00204 0.00053 -0.00165
Se3 0.03318 -0.00722 -0.00650
Se4 -0.00335 0.00343 0.00132
Se5 0.00002 0.00189 -0.00012
Se6 0.00034 -0.00191 0.00032
Ag1 0.00104 -0.00043 0.00047
Ag2 0.00023 -0.00038 0.00008
Ag3 -0.04653 -0.00442 -0.03237

Ag3 moved by -0.01500 0.00003 0.00000
O1 -0.00567 0.00322 -0.02144
O2 -0.00029 0.00026 0.00098
O3 0.00070 0.00018 -0.00010
O4 -0.00162 0.00123 0.00136
O5 -0.00270 -0.00001 0.00034
O6 0.00004 0.00018 0.00130
O7 0.00290 -0.00045 -0.00353
O8 -0.00486 -0.01726 0.00433
O9 0.00707 0.00232 -0.02167
O10 -0.00096 0.00043 -0.00006
O11 -0.00116 -0.00098 0.00155
O12 -0.00097 0.00171 -0.00130
O13 -0.00037 -0.00067 0.00002
O14 0.00034 -0.00115 0.00064
O15 -0.00059 -0.00106 0.00072
O16 0.00041 0.00125 -0.00008
O17 0.00031 0.00075 0.00013
O18 -0.00033 0.00103 -0.00042
K1 -0.00005 -0.00017 -0.00073
K2 0.00020 -0.00050 0.00009
K3 -0.00034 -0.00016 -0.00049
K4 -0.00850 -0.00063 -0.00102
K5 -0.00139 0.00073 0.00023
K6 0.00047 -0.00027 0.00023
K7 -0.00030 -0.00008 -0.00021
K8 0.00226 -0.00003 0.00142
K9 0.00022 -0.00013 -0.00014
Se1 0.00177 -0.00131 0.00075
Se2 0.00210 0.00039 -0.00202
Se3 -0.03755 0.00627 0.01102
Se4 0.00262 0.00011 -0.00088
Se5 -0.00003 0.00170 -0.00065
Se6 0.00006 -0.00165 0.00018
Ag1 0.00136 -0.00070 0.00140
Ag2 0.00043 -0.00020 0.00020
Ag3 0.04440 0.00563 0.02785

Ag3 moved by 0.00136 0.01494 -0.00001
O1 -0.00117 -0.00184 0.00955
O2 -0.00178 -0.00011 -0.00026
O3 -0.00039 -0.00039 0.00192
O4 -0.00112 0.00100 0.00037
O5 -0.00253 0.00007 -0.00008
O6 -0.00015 -0.00008 0.00067
O7 -0.00124 -0.00122 -0.00146
O8 0.00335 0.00533 -0.00157
O9 -0.00196 -0.00011 0.00490
O10 -0.00027 -0.00476 0.00382
O11 -0.00291 -0.00216 0.00199
O12 -0.00449 -0.00262 -0.00213
O13 -0.00030 -0.00064 -0.00016
O14 0.00029 -0.00114 0.00053
O15 -0.00039 -0.00118 0.00028
O16 0.00039 0.00130 -0.00006
O17 0.00023 0.00058 0.00049
O18 -0.00032 0.00108 -0.00021
K1 -0.00003 0.00006 -0.00069
K2 0.00000 -0.00067 -0.00006
K3 -0.00032 -0.00045 -0.00032
K4 0.00002 -0.00210 0.00266
K5 -0.00043 0.00046 -0.00158
K6 -0.00007 0.00142 0.00068
K7 0.00002 -0.00018 0.00034
K8 0.00014 -0.00146 -0.00219
K9 0.00020 -0.00020 -0.00003
Se1 0.00559 0.00555 -0.00560
Se2 0.00197 0.00132 -0.00119
Se3 0.00936 0.00132 0.00101
Se4 0.00661 0.01920 -0.00455
Se5 -0.00001 0.00196 -0.00021
Se6 0.00019 -0.00157 0.00011
Ag1 0.00133 -0.00169 0.00564
Ag2 0.00044 0.00150 0.00152
Ag3 -0.01029 -0.01760 -0.01416

Ag3 moved by -0.00136 -0.01494 0.00001
O1 -0.00100 0.00279 -0.00809
O2 0.00072 0.00069 0.00172
O3 0.00109 0.00096 -0.00221
O4 -0.00229 0.00128 0.00193
O5 -0.00296 -0.00015 0.00056
O6 0.00014 0.00036 0.00160
O7 0.00099 0.00096 -0.00104
O8 -0.00033 -0.00748 -0.00008
O9 0.00735 0.00095 -0.00568
O10 0.00014 0.00373 -0.00408
O11 0.00380 0.00074 -0.00319
O12 0.00400 0.00297 -0.00023
O13 -0.00033 -0.00067 -0.00005
O14 0.00028 -0.00112 0.00058
O15 -0.00050 -0.00102 0.00064
O16 0.00039 0.00129 -0.00020
O17 0.00037 0.00072 -0.00009
O18 -0.00053 0.00120 -0.00080
K1 -0.00008 -0.00034 -0.00067
K2 0.00034 -0.00040 0.00027
K3 -0.00035 0.00007 -0.00054
K4 -0.00019 0.00122 -0.00255
K5 0.00051 0.00034 0.00195
K6 0.00007 -0.00102 0.00032
K7 -0.00016 0.00002 -0.00035
K8 0.00054 0.00130 0.00234
K9 0.00021 -0.00008 -0.00016
Se1 -0.00268 -0.00778 0.00546
Se2 0.00215 -0.00041 -0.00250
Se3 -0.01362 -0.00272 0.00320
Se4 -0.00753 -0.01603 0.00514
Se5 0.00000 0.00161 -0.00058
Se6 0.00021 -0.00201 0.00037
Ag1 0.00108 0.00058 -0.00388
Ag2 0.00019 -0.00210 -0.00127
Ag3 0.00795 0.01952 0.01215

Ag3 moved by 0.00215 0.00018 0.01484
O1 0.01323 0.00532 0.04963
O2 0.00510 0.00158 0.00212
O3 0.00145 0.00026 -0.00648
O4 -0.00116 0.00014 0.00011
O5 -0.00368 -0.00070 -0.00158
O6 -0.00077 -0.00008 -0.00215
O7 -0.00213 -0.00291 -0.00481
O8 -0.00847 -0.00163 0.00310
O9 0.02720 0.00503 0.05509
O10 0.00033 0.00176 0.00814
O11 -0.00385 -0.00044 0.00855
O12 0.00018 -0.00045 0.00271
O13 0.00064 -0.00002 -0.00299
O14 -0.00076 -0.00063 -0.00233
O15 -0.00034 -0.00285 -0.00401
O16 0.00047 -0.00007 -0.00392
O17 0.00126 0.00141 -0.00199
O18 -0.00133 0.00173 -0.00264
K1 -0.00014 -0.00030 0.00188
K2 0.00053 -0.00047 0.00264
K3 -0.00041 -0.00007 0.00230
K4 0.00073 0.00215 -0.00250
K5 0.00046 -0.00140 -0.00087
K6 -0.00016 0.00209 0.00237
K7 -0.00006 -0.00022 0.00244
K8 -0.00122 -0.00375 0.00758
K9 0.00014 -0.00025 0.00191
Se1 -0.01045 -0.01567 0.01583
Se2 0.00322 0.00165 0.00065
Se3 0.01611 0.01066 0.00138
Se4 0.00141 0.00612 -0.01302
Se5 0.00002 0.00235 0.00472
Se6 0.00016 -0.00094 0.00457
Ag1 0.00075 0.00417 0.00315
Ag2 -0.00018 -0.00230 -0.00343
Ag3 -0.03833 -0.01128 -0.12812

Ag3 moved by -0.00215 -0.00018 -0.01484
O1 -0.01659 -0.00417 -0.05305
O2 -0.00625 -0.00102 -0.00074
O3 -0.00075 0.00029 0.00619
O4 -0.00225 0.00214 0.00218
O5 -0.00180 0.00062 0.00205
O6 0.00076 0.00036 0.00440
O7 0.00187 0.00261 0.00231
O8 0.01132 -0.00071 -0.00483
O9 -0.01929 -0.00359 -0.05242
O10 -0.00049 -0.00274 -0.00818
O11 0.00456 -0.00045 -0.00942
O12 -0.00083 0.00082 -0.00508
O13 -0.00127 -0.00129 0.00278
O14 0.00133 -0.00163 0.00343
O15 -0.00055 0.00064 0.00492
O16 0.00031 0.00266 0.00367
O17 -0.00065 -0.00011 0.00240
O18 0.00048 0.00056 0.00164
K1 0.00003 0.00002 -0.00323
K2 -0.00021 -0.00059 -0.00243
K3 -0.00026 -0.00031 -0.00315
K4 -0.00098 -0.00313 0.00263
K5 -0.00037 0.00216 0.00119
K6 0.00016 -0.00166 -0.00140
K7 -0.00008 0.00005 -0.00244
K8 0.00184 0.00348 -0.00722
K9 0.00028 -0.00004 -0.00210
Se1 0.01358 0.01385 -0.01625
Se2 0.00090 -0.00074 -0.00432
Se3 -0.02001 -0.01184 0.00271
Se4 -0.00209 -0.00278 0.01344
Se5 -0.00003 0.00124 -0.00548
Se6 0.00024 -0.00262 -0.00409
Ag1 0.00168 -0.00541 -0.00135
Ag2 0.00082 0.00176 0.00373
Ag3 0.03456 0.01154 0.12754
```

### The modes' shifts

Each relaxed mode's eigenvector was applied to the two cells' dynamical matrices, which gives its frequency in each to first order and keeps the modes paired. The bulk modulus from the two cells is 0.7584/0.02400 = 31.6 GPa. For the highest mode the slope is (852.69 − 848.33)/0.7584 = 5.74 cm⁻¹ per GPa, and its Grüneisen parameter, the modulus times the slope over the frequency, is 31.6 × 5.74/850.6 = 0.21. An error bar is half the difference between the slopes from squeezing and from stretching, so it holds both the noise and the curvature.

| cm⁻¹ | Symmetry | Squeezed | Stretched | Slope (cm⁻¹ per GPa) | Grüneisen parameter | Kinetic energy and motion |
| --- | --- | --- | --- | --- | --- | --- |
| 20.25 | A | 20.87 | 20.07 | 1.06 ± 0.54 | 1.66 | Ag 71%, O 16% |
| 33.78 | A | 34.36 | 33.36 | 1.32 ± 0.17 | 1.23 | Ag 45%, Se 20%, K 20% |
| 35.92 | A | 36.79 | 35.27 | 2.00 ± 0.25 | 1.76 | Ag 58%, K 16% |
| 44.01 | A | 44.54 | 43.57 | 1.29 ± 0.08 | 0.92 | Ag 43%, Se 22%, O 18% |
| 44.33 | A | 45.08 | 43.66 | 1.87 ± 0.06 | 1.34 | Ag 47%, Se 22%, K 16% |
| 47.52 | A | 49.54 | 45.75 | 5.01 ± 0.20 | 3.33 | Ag 61%, K 20% |
| 50.69 | A | 51.84 | 49.73 | 2.78 ± 0.18 | 1.73 | O 34%, Se 29%, K 21% |
| 52.22 | A | 54.64 | 50.15 | 5.91 ± 0.30 | 3.58 | K 28%, Ag 28%, O 23% |
| 59.97 | A | 61.51 | 58.63 | 3.80 ± 0.15 | 2.00 | Ag 41%, O 25%, Se 21% |
| 65.36 | A | 67.57 | 63.46 | 5.42 ± 0.24 | 2.62 | K 28%, O 27%, Se 23% |
| 66.32 | A | 66.94 | 65.85 | 1.44 ± 0.15 | 0.69 | Ag 35%, O 31%, Se 19% |
| 68.48 | A | 68.84 | 68.24 | 0.80 ± 0.14 | 0.37 | Ag 40%, O 27%, K 18% |
| 69.27 | A | 71.16 | 67.62 | 4.67 ± 0.17 | 2.13 | O 40%, Se 23%, Ag 22% |
| 74.68 | A | 75.84 | 73.58 | 2.98 ± 0.01 | 1.26 | Se 36%, O 31%, K 19%; shifts SeO₃ groups |
| 74.77 | A | 77.54 | 72.31 | 6.90 ± 0.20 | 2.92 | O 48%, Se 27%, K 17% |
| 79.92 | A | 80.87 | 79.05 | 2.39 ± 0.04 | 0.95 | O 38%, K 32%, Se 20% |
| 83.99 | A | 85.30 | 82.81 | 3.27 ± 0.07 | 1.23 | O 41%, Se 27%, K 20% |
| 84.46 | A | 85.59 | 83.43 | 2.85 ± 0.04 | 1.07 | Se 40%, O 29%, K 26% |
| 88.29 | A | 89.50 | 87.19 | 3.04 ± 0.07 | 1.09 | Se 41%, O 24%, Ag 18% |
| 89.56 | A | 91.30 | 87.94 | 4.42 ± 0.03 | 1.56 | Se 37%, O 32%, K 18% |
| 91.58 | A | 92.99 | 90.28 | 3.57 ± 0.06 | 1.23 | Se 41%, O 28%, K 26% |
| 94.76 | A | 95.52 | 94.10 | 1.87 ± 0.08 | 0.62 | Se 38%, K 33%, O 28% |
| 95.57 | A | 97.02 | 94.25 | 3.64 ± 0.06 | 1.20 | O 32%, Se 31%, K 27% |
| 98.12 | A | 100.74 | 95.68 | 6.67 ± 0.04 | 2.15 | K 57%, O 28%, Se 16% |
| 99.57 | A | 101.57 | 97.79 | 4.98 ± 0.14 | 1.58 | K 47%, O 34% |
| 101.65 | A | 103.43 | 100.07 | 4.43 ± 0.14 | 1.38 | K 43%, O 36% |
| 103.76 | A | 107.00 | 100.73 | 8.26 ± 0.03 | 2.52 | K 54%, O 21% |
| 105.24 | A | 107.04 | 103.51 | 4.66 ± 0.05 | 1.40 | K 36%, Se 33%, O 24% |
| 108.21 | A | 110.40 | 106.19 | 5.54 ± 0.05 | 1.62 | O 45%, K 35%, Se 19% |
| 111.43 | A | 112.84 | 110.13 | 3.58 ± 0.05 | 1.01 | K 55%, O 21%, Ag 16% |
| 114.25 | A | 116.27 | 112.33 | 5.20 ± 0.04 | 1.44 | K 64%, O 28% |
| 114.98 | A | 116.82 | 113.24 | 4.72 ± 0.02 | 1.30 | O 39%, Se 37%, K 22% |
| 115.61 | A | 118.22 | 113.10 | 6.75 ± 0.07 | 1.84 | K 48%, O 31%, Se 21% |
| 118.64 | A | 120.39 | 116.93 | 4.56 ± 0.08 | 1.22 | O 58%, K 32%; turns SeO₃ groups |
| 121.17 | A | 123.49 | 118.96 | 5.98 ± 0.06 | 1.56 | K 48%, O 39% |
| 122.40 | A | 124.08 | 120.81 | 4.31 ± 0.01 | 1.11 | K 52%, O 26%, Se 22% |
| 122.46 | A | 124.25 | 120.71 | 4.67 ± 0.09 | 1.20 | K 64%, Se 19%, O 16% |
| 125.90 | A | 128.76 | 123.17 | 7.37 ± 0.06 | 1.85 | K 61%, O 16%, Se 15% |
| 131.80 | A | 134.22 | 129.48 | 6.25 ± 0.07 | 1.50 | K 54%, O 25%, Se 19% |
| 132.28 | A | 135.02 | 129.66 | 7.06 ± 0.05 | 1.69 | K 48%, O 28%, Se 22% |
| 136.22 | A | 138.47 | 134.05 | 5.83 ± 0.07 | 1.35 | K 45%, O 31%, Se 19% |
| 137.60 | A | 141.30 | 134.07 | 9.53 ± 0.07 | 2.19 | K 37%, Se 33%, O 29% |
| 138.64 | A | 141.11 | 136.24 | 6.43 ± 0.11 | 1.47 | K 63%, Se 20% |
| 143.10 | A | 146.23 | 140.05 | 8.15 ± 0.15 | 1.80 | K 66%, O 16% |
| 143.30 | A | 146.11 | 140.59 | 7.29 ± 0.08 | 1.61 | K 65%, O 20% |
| 144.23 | A | 148.85 | 139.73 | 12.02 ± 0.20 | 2.63 | K 51%, O 39% |
| 147.29 | A | 149.99 | 144.66 | 7.02 ± 0.11 | 1.51 | K 48%, O 33% |
| 150.22 | A | 154.86 | 145.73 | 12.04 ± 0.17 | 2.53 | K 54%, O 34% |
| 152.16 | A | 155.00 | 149.40 | 7.38 ± 0.11 | 1.53 | K 57%, O 27% |
| 153.23 | A | 156.91 | 149.75 | 9.44 ± 0.01 | 1.95 | O 44%, K 34%, Se 21% |
| 155.78 | A | 158.77 | 152.89 | 7.75 ± 0.10 | 1.57 | K 59%, O 30% |
| 155.83 | A | 158.77 | 152.99 | 7.61 ± 0.11 | 1.54 | K 61%, O 28% |
| 160.49 | A | 164.41 | 156.68 | 10.19 ± 0.17 | 2.01 | K 61%, O 28% |
| 162.86 | A | 166.48 | 159.31 | 9.46 ± 0.19 | 1.84 | K 75%, O 17% |
| 171.34 | A | 174.20 | 168.57 | 7.42 ± 0.10 | 1.37 | K 54%, O 34% |
| 171.62 | A | 174.33 | 169.01 | 7.01 ± 0.09 | 1.29 | K 73%, O 23% |
| 179.01 | A | 183.04 | 175.16 | 10.38 ± 0.07 | 1.83 | K 45%, O 44% |
| 179.20 | A | 182.50 | 176.04 | 8.51 ± 0.07 | 1.50 | O 50%, K 43% |
| 188.84 | A | 193.14 | 184.68 | 11.16 ± 0.17 | 1.87 | O 58%, K 38%; turns SeO₃ groups |
| 192.02 | A | 194.66 | 189.44 | 6.89 ± 0.13 | 1.13 | K 58%, O 32% |
| 203.35 | A | 207.21 | 199.59 | 10.04 ± 0.18 | 1.56 | K 56%, O 31% |
| 203.78 | A | 207.76 | 199.88 | 10.38 ± 0.22 | 1.61 | K 59%, O 24% |
| 212.09 | A | 216.83 | 207.49 | 12.32 ± 0.20 | 1.84 | O 62%, K 32% |
| 213.38 | A | 216.90 | 210.00 | 9.11 ± 0.10 | 1.35 | O 61%, K 28% |
| 225.56 | A | 228.98 | 222.28 | 8.83 ± 0.09 | 1.24 | O 63%, K 27%; turns SeO₃ groups |
| 226.82 | A | 229.14 | 224.61 | 5.98 ± 0.05 | 0.83 | O 59%, K 20% |
| 229.99 | A | 233.00 | 227.11 | 7.76 ± 0.07 | 1.07 | O 65%, Ag 16% |
| 245.68 | A | 247.62 | 243.80 | 5.03 ± 0.08 | 0.65 | O 74%; turns SeO₃ groups, stretching Ag–O |
| 275.26 | A | 276.38 | 274.17 | 2.92 ± 0.05 | 0.33 | O 66%, Ag 18% |
| 328.26 | A | 329.32 | 327.25 | 2.72 ± 0.01 | 0.26 | O 93%; bends SeO₃ groups |
| 330.74 | A | 331.82 | 329.72 | 2.77 ± 0.01 | 0.26 | O 90%; bends SeO₃ groups |
| 355.80 | A | 357.45 | 354.21 | 4.27 ± 0.07 | 0.38 | O 89%; bends SeO₃ groups |
| 358.73 | A | 360.22 | 357.32 | 3.82 ± 0.01 | 0.34 | O 89%; bends SeO₃ groups |
| 359.41 | A | 360.84 | 358.07 | 3.65 ± 0.01 | 0.32 | O 89%; bends SeO₃ groups |
| 361.57 | A | 363.30 | 359.88 | 4.50 ± 0.08 | 0.39 | O 90%; bends SeO₃ groups |
| 373.20 | A | 374.79 | 371.66 | 4.13 ± 0.08 | 0.35 | O 90%; bends SeO₃ groups |
| 378.51 | A | 380.17 | 376.90 | 4.32 ± 0.06 | 0.36 | O 89%; bends SeO₃ groups |
| 384.37 | A | 386.49 | 382.33 | 5.49 ± 0.06 | 0.45 | O 90%; bends SeO₃ groups |
| 384.96 | A | 387.26 | 382.75 | 5.94 ± 0.06 | 0.49 | O 90%; bends SeO₃ groups |
| 412.02 | A | 413.40 | 410.66 | 3.61 ± 0.09 | 0.28 | O 88%; bends SeO₃ groups |
| 421.53 | A | 422.78 | 420.30 | 3.27 ± 0.08 | 0.24 | O 87%; bends SeO₃ groups |
| 427.90 | A | 429.87 | 426.00 | 5.10 ± 0.06 | 0.38 | O 75%, Se 24%; bends SeO₃ groups |
| 440.16 | A | 441.38 | 438.99 | 3.14 ± 0.03 | 0.23 | O 80%, Se 18%; bends SeO₃ groups |
| 441.31 | A | 443.04 | 439.64 | 4.48 ± 0.06 | 0.32 | O 79%, Se 19%; bends SeO₃ groups |
| 448.87 | A | 450.71 | 447.10 | 4.76 ± 0.06 | 0.33 | O 80%, Se 19%; bends SeO₃ groups |
| 464.28 | A | 464.89 | 463.64 | 1.66 ± 0.08 | 0.11 | O 84%, Se 16%; bends SeO₃ groups |
| 484.67 | A | 485.12 | 484.16 | 1.27 ± 0.11 | 0.08 | O 78%; bends SeO₃ groups |
| 670.67 | A | 672.96 | 668.33 | 6.10 ± 0.26 | 0.29 | O 82%, Se 18%; stretches Se–O out of phase |
| 686.81 | A | 689.05 | 684.52 | 5.98 ± 0.25 | 0.28 | O 83%, Se 17%; stretches Se–O out of phase |
| 699.84 | A | 702.08 | 697.33 | 6.27 ± 0.57 | 0.28 | O 81%, Se 19%; stretches Se–O out of phase |
| 701.90 | A | 704.39 | 699.13 | 6.94 ± 0.59 | 0.31 | O 82%, Se 18%; stretches Se–O out of phase |
| 730.31 | A | 732.23 | 728.33 | 5.14 ± 0.24 | 0.22 | O 85%; stretches Se–O |
| 737.85 | A | 739.22 | 736.38 | 3.74 ± 0.24 | 0.16 | O 85%; stretches Se–O |
| 746.16 | A | 748.03 | 744.29 | 4.94 ± 0.15 | 0.21 | O 81%, Se 19%; stretches Se–O out of phase |
| 759.69 | A | 761.82 | 757.51 | 5.68 ± 0.22 | 0.24 | O 82%, Se 18%; stretches Se–O out of phase |
| 760.49 | A | 762.65 | 758.26 | 5.79 ± 0.28 | 0.24 | O 82%, Se 18%; stretches Se–O out of phase |
| 761.88 | A | 764.15 | 759.61 | 5.98 ± 0.20 | 0.25 | O 81%, Se 19%; stretches Se–O out of phase |
| 772.25 | A | 774.36 | 770.03 | 5.71 ± 0.31 | 0.23 | O 84%, Se 16%; stretches Se–O |
| 781.00 | A | 783.28 | 778.70 | 6.03 ± 0.20 | 0.24 | O 85%, Se 15%; stretches Se–O |
| 807.66 | A | 808.43 | 806.74 | 2.24 ± 0.26 | 0.09 | O 86%; stretches Se–O |
| 810.15 | A | 811.00 | 809.17 | 2.42 ± 0.26 | 0.09 | O 87%; stretches Se–O |
| 819.31 | A | 821.59 | 817.00 | 6.04 ± 0.22 | 0.23 | O 89%; stretches Se–O symmetrically |
| 830.47 | A | 832.82 | 828.10 | 6.21 ± 0.21 | 0.24 | O 89%; stretches Se–O symmetrically |
| 843.02 | A | 845.31 | 840.62 | 6.18 ± 0.34 | 0.23 | O 85%; stretches Se–O |
| 850.58 | A | 852.69 | 848.33 | 5.74 ± 0.36 | 0.21 | O 85%; stretches Se–O |

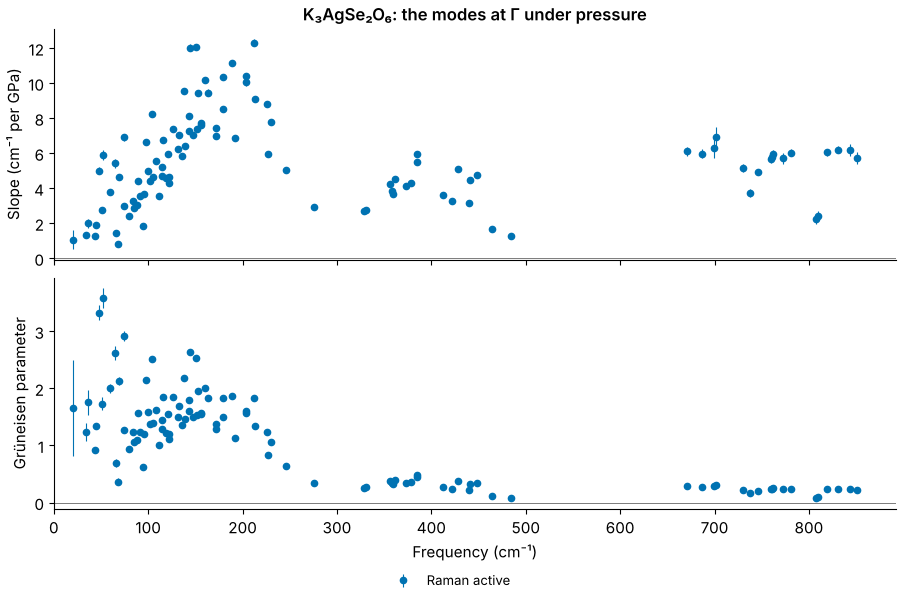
The slope with pressure (top) and the Grüneisen parameter (bottom) of each mode at Γ of polymorph F2 of K3AgSe2O6. An error bar is half the difference between the slopes from squeezing and from stretching.

The error bars are numerical, and rounded up. They leave out the functional's own error, which is usually the larger, and all effects of temperature.


```
Our DFT code, r²SCAN+rVV10, the forces in the squeezed cell: 36 atoms (P1 at rest), 4×4×2 k-points, 500 eV, 4 s (median of 217 runs) on one NVIDIA GB200 GPU
Our DFT code, r²SCAN+rVV10, the forces in the stretched cell: 36 atoms (P1 at rest), 4×4×2 k-points, 500 eV, 4 s (median of 217 runs) on one NVIDIA GB200 GPU
```

## Thermal expansion and heat capacity of polymorph F2

The phonons here are calculated in the learned interatomic potential that was used for the structure search.

A harmonic crystal doesn't expand. A real one does because its frequencies change with strain, so that straining it can lower the phonons' free energy at the cost of some elastic energy. Two routes are taken. The first expands to first order about the static structure, which gives every direction. The second finds the least of the free energy over several volumes, which also gives the bulk modulus against temperature, but it keeps the static shape of the cell at each volume. Neither includes the change of frequency that the phonons' own amplitudes bring.

Polymorph F2's values are those of ordering F2-1 (P1, 36 atoms) alone. It stands for 100% of the weight at 300 K, which is its own and that of any other orderings that weren't calculated and are assigned to it. It is periodic, so disorder among the sites isn't included.

### Polymorph F2

The ordering (P1, 36 atoms) was taken from DFT and relaxed again in the learned potential, since phonons need a structure at rest in the forces that are used. Its volume went from 17.366 to 17.578 Å³ per atom, a change of 1.2%, and the furthest that an atom moved within the cell was 0.099 Å. The conventional cell is then a = 5.805, b = 7.142 and c = 15.479 Å, with α = 88.6°, β = 81.6° and γ = 85.4°.

The force constants come from moving each of the 36 atoms of the primitive cell by ±0.02 Å along three axes, in a supercell of 324 atoms whose shortest repeat is 18.4 Å. On a mesh of 12×10×4 wave vectors, which avoids Γ, the frequencies reach 25.99 THz and average 8.44 THz. The lowest is 0.08 THz, so none is imaginary.

The mesh's modes are spread as follows, per atom of the crystal. Each mode is divided among the elements by their shares of its kinetic energy.

| Frequency (THz) | All | O | K | Se | Ag |
| --- | --- | --- | --- | --- | --- |
| 0.00 to 0.87 | 0.0498 | 0.0116 | 0.0083 | 0.0109 | 0.0189 |
| 0.87 to 1.73 | 0.2449 | 0.0524 | 0.0408 | 0.0439 | 0.1079 |
| 1.73 to 2.60 | 0.2997 | 0.0855 | 0.0761 | 0.0814 | 0.0566 |
| 2.60 to 3.47 | 0.3734 | 0.1121 | 0.1405 | 0.1010 | 0.0198 |
| 3.47 to 4.33 | 0.3919 | 0.1141 | 0.2005 | 0.0632 | 0.0141 |
| 4.33 to 5.20 | 0.2615 | 0.0772 | 0.1476 | 0.0281 | 0.0086 |
| 5.20 to 6.06 | 0.1927 | 0.0811 | 0.0931 | 0.0133 | 0.0053 |
| 6.06 to 6.93 | 0.1307 | 0.0750 | 0.0372 | 0.0095 | 0.0090 |
| 6.93 to 7.80 | 0.0247 | 0.0191 | 0.0024 | 0.0025 | 0.0007 |
| 7.80 to 8.66 | 0.0309 | 0.0215 | 0.0011 | 0.0032 | 0.0051 |
| 9.53 to 10.40 | 0.0556 | 0.0506 | 0.0004 | 0.0044 | 0.0001 |
| 10.40 to 11.26 | 0.1119 | 0.1001 | 0.0005 | 0.0112 | 0.0001 |
| 11.26 to 12.13 | 0.1036 | 0.0931 | 0.0004 | 0.0096 | 0.0005 |
| 12.13 to 12.99 | 0.0604 | 0.0533 | 0.0002 | 0.0060 | 0.0008 |
| 12.99 to 13.86 | 0.1089 | 0.0851 | 0.0004 | 0.0229 | 0.0005 |
| 13.86 to 14.73 | 0.0318 | 0.0260 | 0.0001 | 0.0056 | 0.0001 |
| 14.73 to 15.59 | 0.0278 | 0.0219 | 0.0000 | 0.0040 | 0.0019 |
| 20.79 to 21.66 | 0.0199 | 0.0162 | 0.0000 | 0.0037 | 0.0000 |
| 21.66 to 22.52 | 0.0628 | 0.0516 | 0.0000 | 0.0112 | 0.0000 |
| 22.52 to 23.39 | 0.1084 | 0.0899 | 0.0000 | 0.0185 | 0.0001 |
| 23.39 to 24.26 | 0.1106 | 0.0912 | 0.0001 | 0.0194 | 0.0000 |
| 24.26 to 25.12 | 0.1079 | 0.0934 | 0.0001 | 0.0144 | 0.0000 |
| 25.12 to 25.99 | 0.0903 | 0.0780 | 0.0001 | 0.0122 | 0.0000 |

#### Heat capacity and entropy

With x = hν/kT, a mode adds k·x²eˣ/(eˣ − 1)² to the heat capacity, k[x/(eˣ − 1) − ln(1 − e⁻ˣ)] to the entropy, and hν/2 + kT ln(1 − e⁻ˣ) to the free energy. These are averaged over the mesh, and given per atom. The mean square frequency is 131.12 THz², which corresponds to a Debye temperature of (h/k)·√(5⟨ν²⟩/3) = 709 K.

| T (K) | Free energy (meV) | Energy (meV) | Entropy (k) | Cv (k) | Cv (J/(g K)) |
| --- | --- | --- | --- | --- | --- |
| 0 | 52.38 | 52.38 | 0.0000 | 0.0000 | 0.0000 |
| 30 | 52.20 | 52.79 | 0.2284 | 0.4488 | 0.0935 |
| 40 | 51.93 | 53.28 | 0.3901 | 0.6849 | 0.1426 |
| 50 | 51.52 | 53.96 | 0.5666 | 0.9001 | 0.1874 |
| 75 | 49.81 | 56.37 | 1.0147 | 1.3093 | 0.2727 |
| 100 | 47.17 | 59.50 | 1.4313 | 1.5830 | 0.3297 |
| 125 | 43.68 | 63.14 | 1.8068 | 1.7809 | 0.3709 |
| 150 | 39.41 | 67.15 | 2.1456 | 1.9347 | 0.4029 |
| 200 | 28.86 | 76.01 | 2.7358 | 2.1667 | 0.4512 |
| 250 | 15.96 | 85.73 | 3.2386 | 2.3377 | 0.4868 |
| 300 | 1.04 | 96.10 | 3.6768 | 2.4677 | 0.5139 |
| 350 | −15.65 | 106.95 | 4.0651 | 2.5673 | 0.5346 |
| 400 | −33.93 | 118.19 | 4.4131 | 2.6438 | 0.5506 |
| 450 | −53.63 | 129.71 | 4.7281 | 2.7033 | 0.5630 |
| 500 | −74.63 | 141.46 | 5.0154 | 2.7499 | 0.5727 |
| 600 | −120.10 | 165.47 | 5.5231 | 2.8166 | 0.5866 |
| 700 | −169.62 | 189.94 | 5.9608 | 2.8606 | 0.5957 |
| 800 | −222.68 | 214.73 | 6.3449 | 2.8908 | 0.6020 |
| 900 | −278.85 | 239.74 | 6.6867 | 2.9123 | 0.6065 |
| 1000 | −337.82 | 264.91 | 6.9944 | 2.9281 | 0.6098 |

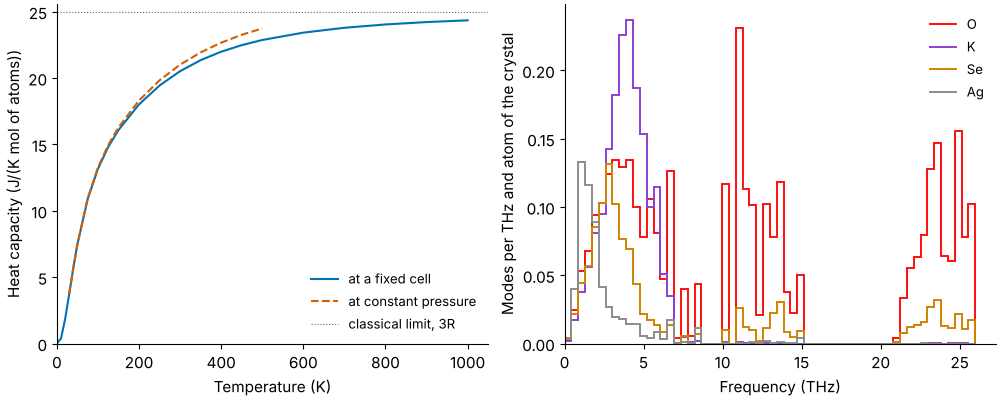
The lattice's heat capacity in F2 (left), and the density of the phonons from which it comes, divided among the elements by their shares of each mode's kinetic energy (right). The curve at constant pressure ends before the strain from warming passes 1.7% in the mean or 3% in one direction.

#### Stiffness

The cell was strained by ±0.6% in each of the six Voigt directions, with shears as engineering strains, and its atoms were relaxed each time. x, y and z are the Cartesian axes in which the conventional cell's unit vectors are a = (1.000, −0.006, 0.001), b = (0.085, 0.996, 0.001), c = (0.146, 0.010, 0.989). Stresses are in GPa, and positive in tension.

| Strain | xx | yy | zz | yz | xz | xy | Energy (meV/atom) | Largest shift (Å) |
| --- | --- | --- | --- | --- | --- | --- | --- | --- |
| +xx | 0.367 | 0.117 | 0.151 | 0.022 | 0.027 | 0.034 | 0.122 | 0.025 |
| −xx | −0.374 | −0.122 | −0.152 | −0.027 | −0.028 | −0.032 | 0.123 | 0.028 |
| +yy | 0.116 | 0.203 | 0.110 | 0.019 | 0.007 | 0.022 | 0.068 | 0.026 |
| −yy | −0.120 | −0.212 | −0.114 | −0.017 | −0.004 | −0.022 | 0.070 | 0.026 |
| +zz | 0.150 | 0.116 | 0.344 | 0.006 | 0.013 | 0.015 | 0.112 | 0.049 |
| −zz | −0.159 | −0.123 | −0.358 | 0.004 | −0.009 | −0.014 | 0.114 | 0.049 |
| +yz | 0.024 | 0.016 | 0.008 | 0.091 | 0.010 | −0.001 | 0.029 | 0.022 |
| −yz | −0.025 | −0.017 | −0.010 | −0.090 | −0.009 | 0.002 | 0.029 | 0.023 |
| +xz | 0.026 | 0.004 | 0.013 | 0.011 | 0.123 | 0.024 | 0.041 | 0.010 |
| −xz | −0.026 | −0.005 | −0.011 | −0.011 | −0.123 | −0.023 | 0.040 | 0.009 |
| +xy | 0.033 | 0.022 | 0.013 | −0.002 | 0.024 | 0.069 | 0.023 | 0.015 |
| −xy | −0.033 | −0.023 | −0.015 | 0.003 | −0.023 | −0.067 | 0.022 | 0.015 |

Each column of the stiffness is the difference between two such stresses over 0.012. So C₁₁ = (0.367 − (−0.374))/0.012 = 61.7 GPa. Making the matrix symmetric and giving it the relaxed structure's symmetry changes no entry by more than 0.7 GPa.

| C (GPa) | xx | yy | zz | yz | xz | xy |
| --- | --- | --- | --- | --- | --- | --- |
| xx | 61.7 | 19.8 | 25.5 | 4.1 | 4.5 | 5.5 |
| yy | 19.8 | 34.7 | 19.3 | 2.9 | 0.8 | 3.7 |
| zz | 25.5 | 19.3 | 58.4 | 0.8 | 1.9 | 2.4 |
| yz | 4.1 | 2.9 | 0.8 | 15.1 | 1.7 | −0.3 |
| xz | 4.5 | 0.8 | 1.9 | 1.7 | 20.5 | 3.9 |
| xy | 5.5 | 3.7 | 2.4 | −0.3 | 3.9 | 11.4 |

Its least eigenvalue is 9.1 GPa, so it resists every strain. Its inverse is the compliance S, and one over the sum of S's upper left nine entries is the static bulk modulus under even pressure, 26.9 GPa.

#### Grüneisen parameters

The force constants were calculated again in each of the twelve strained cells. A mode with eigenvector e and angular frequency ω then has γᵢ = −⟨e|∂D/∂εᵢ|e⟩/(2ω²) = −∂ln ω/∂εᵢ, where D is the dynamical matrix, and its volume parameter is the mean of γ along x, y and z. The optical modes at Γ are these. Modes within 0.005 THz share their mean. No separate long-range electric term is added to the phonons, so the splitting of longitudinal from transverse optical modes is missing at Γ and rough near it.

| Mode | THz | Mostly | γ xx | γ yy | γ zz | γ volume |
| --- | --- | --- | --- | --- | --- | --- |
| 4 | 0.60 | Ag 70% | 2.03 | 0.65 | 5.83 | 2.84 |
| 5 | 0.96 | Ag 37% | 2.20 | 3.62 | 7.71 | 4.51 |
| 6 | 1.00 | Ag 48% | −0.47 | 1.74 | 0.39 | 0.56 |
| 7 | 1.27 | Ag 45% | −0.99 | 1.82 | 1.96 | 0.93 |
| 8 | 1.32 | Ag 49% | 0.00 | 2.58 | 2.06 | 1.55 |
| 9 | 1.34 | Ag 55% | 1.22 | 4.44 | 4.50 | 3.39 |
| 10 | 1.40 | O 30% | 1.89 | 0.94 | 2.38 | 1.74 |
| 11 | 1.52 | K 29% | −0.51 | −0.34 | 0.77 | −0.03 |
| 12 | 1.63 | O 38% | 3.20 | 1.16 | 3.22 | 2.53 |
| 13 | 1.81 | Ag 44% | 2.51 | 2.24 | 3.82 | 2.86 |
| 14 | 1.95 | Ag 35% | 1.51 | 0.58 | 0.52 | 0.87 |
| 15 | 2.00 | O 40% | 1.22 | 1.34 | 1.11 | 1.22 |
| 16 | 2.09 | Ag 39% | 0.72 | 0.98 | 1.54 | 1.08 |
| 17 | 2.16 | O 34% | 0.62 | 0.91 | −1.17 | 0.12 |
| 18 | 2.24 | Se 34% | 0.52 | 1.27 | 2.27 | 1.36 |
| 19 | 2.45 | O 42% | −0.64 | 1.36 | −0.53 | 0.06 |
| 20 | 2.54 | Se 37% | 0.21 | 0.16 | −1.20 | −0.28 |
| 21 | 2.58 | O 42% | −0.34 | 1.29 | −0.10 | 0.29 |
| 22 | 2.63 | Se 41% | 0.10 | 0.63 | 0.59 | 0.44 |
| 23 | 2.67 | Se 33% | 1.11 | 0.62 | 0.01 | 0.58 |
| 24 | 2.73 | Se 42% | 0.42 | 0.14 | −0.58 | 0.00 |
| 25 | 2.82 | K 53% | 1.99 | 2.02 | 2.09 | 2.03 |
| 26 | 2.83 | K 34% | 2.25 | 1.40 | 2.12 | 1.92 |
| 27 | 2.91 | Se 40% | 0.43 | 0.21 | −0.61 | 0.01 |
| 28 | 2.93 | K 43% | −0.29 | 1.73 | 1.17 | 0.87 |
| 29 | 3.04 | K 51% | 0.59 | 1.61 | 0.73 | 0.98 |
| 30 | 3.10 | O 41% | 2.13 | 0.59 | 0.49 | 1.07 |
| 31 | 3.18 | O 60% | 0.30 | −0.47 | −0.17 | −0.12 |
| 32 | 3.21 | K 44% | 1.41 | 0.62 | 0.91 | 0.98 |
| 33 | 3.28 | K 62% | 3.13 | 0.89 | 2.80 | 2.27 |
| 34 | 3.34 | K 64% | 2.10 | 1.22 | 2.44 | 1.92 |
| 35 | 3.38 | K 48% | 1.90 | 0.58 | 0.65 | 1.05 |
| 36 | 3.39 | O 42% | 1.59 | 0.83 | 1.69 | 1.37 |
| 37 | 3.48 | O 51% | 1.85 | 0.80 | 1.78 | 1.48 |
| 38 | 3.55 | O 47% | 3.07 | 1.15 | 2.23 | 2.15 |
| 39 | 3.64 | K 71% | 3.60 | 0.28 | 1.01 | 1.63 |
| 40 | 3.66 | K 50% | 1.06 | 0.79 | 1.74 | 1.19 |
| 41 | 3.73 | K 57% | 3.13 | 1.63 | 3.06 | 2.61 |
| 42 | 3.86 | K 44% | 2.90 | 1.15 | 1.40 | 1.82 |
| 43 | 3.92 | K 56% | 2.06 | 0.79 | 1.77 | 1.54 |
| 44 | 3.98 | K 37% | 1.82 | 2.62 | 1.32 | 1.92 |
| 45 | 4.07 | K 37% | 1.76 | 0.75 | 1.61 | 1.37 |
| 46 | 4.09 | K 59% | 1.71 | 1.46 | 1.19 | 1.45 |
| 47 | 4.20 | K 72% | 2.54 | 0.91 | 0.98 | 1.48 |
| 48 | 4.21 | K 63% | 2.43 | 1.87 | 1.59 | 1.96 |
| 49 | 4.24 | O 47% | 2.64 | 2.34 | 1.74 | 2.24 |
| 50 | 4.28 | K 61% | 2.83 | 1.32 | 1.96 | 2.04 |
| 51 | 4.41 | K 67% | 1.17 | 0.56 | 0.60 | 0.77 |
| 52 | 4.46 | K 49% | 1.92 | 1.01 | 2.26 | 1.73 |
| 53 | 4.50 | K 53% | 2.19 | 1.09 | 1.73 | 1.67 |
| 54 | 4.70 | K 63% | 0.02 | 0.62 | 0.76 | 0.47 |
| 55 | 4.70 | K 43% | 0.77 | 0.98 | 0.43 | 0.72 |
| 56 | 4.75 | K 69% | 1.51 | 1.48 | 3.03 | 2.01 |
| 57 | 4.84 | K 71% | 0.86 | 1.63 | 2.39 | 1.63 |
| 58 | 5.10 | K 58% | 1.52 | 0.72 | 1.38 | 1.21 |
| 59 | 5.12 | K 73% | 1.04 | 1.18 | 1.29 | 1.17 |
| 60 | 5.24 | O 65% | 1.89 | 1.38 | 1.90 | 1.72 |
| 61 | 5.30 | K 44% | 2.08 | 1.88 | 1.92 | 1.96 |
| 62 | 5.48 | O 51% | 2.47 | 1.98 | 2.11 | 2.19 |
| 63 | 5.73 | K 56% | 1.88 | 0.94 | 1.49 | 1.44 |
| 64 | 6.01 | K 67% | 1.57 | 1.20 | 1.83 | 1.53 |
| 65 | 6.04 | K 54% | 1.17 | 1.92 | 1.73 | 1.61 |
| 66 | 6.19 | O 48% | 1.29 | 2.01 | 1.97 | 1.76 |
| 67 | 6.23 | O 52% | 1.40 | 1.12 | 1.84 | 1.46 |
| 68 | 6.66 | O 59% | 1.25 | 0.83 | 1.62 | 1.24 |
| 69 | 6.78 | O 70% | 2.11 | 0.45 | 1.03 | 1.20 |
| 70 | 6.79 | O 63% | 2.23 | 0.39 | 0.87 | 1.16 |
| 71 | 7.34 | O 82% | 1.04 | 0.04 | 1.39 | 0.82 |
| 72 | 8.39 | O 66% | 0.90 | 0.09 | 0.57 | 0.52 |
| 73 | 10.21 | O 93% | 0.90 | 0.25 | 0.28 | 0.48 |
| 74 | 10.29 | O 90% | 0.81 | 0.22 | 0.10 | 0.38 |
| 75 | 10.89 | O 89% | 0.38 | 0.22 | 0.49 | 0.36 |
| 76 | 11.03 | O 88% | −0.30 | 0.12 | 0.15 | −0.01 |
| 77 | 11.03 | O 89% | −0.19 | 0.15 | 0.20 | 0.05 |
| 78 | 11.07 | O 90% | 0.22 | 0.24 | 0.44 | 0.30 |
| 79 | 11.41 | O 90% | 0.64 | 0.21 | 0.41 | 0.42 |
| 80 | 11.58 | O 89% | 0.66 | 0.18 | 0.38 | 0.41 |
| 81 | 11.91 | O 90% | 0.81 | 0.17 | 0.07 | 0.35 |
| 82 | 11.93 | O 90% | 1.02 | 0.19 | 0.09 | 0.43 |
| 83 | 12.53 | O 88% | 0.45 | −0.02 | 0.66 | 0.36 |
| 84 | 12.87 | O 86% | 0.34 | −0.01 | 0.73 | 0.35 |
| 85 | 13.11 | O 74% | 0.35 | 0.34 | 0.36 | 0.35 |
| 86 | 13.53 | O 78% | 0.56 | 0.29 | 0.53 | 0.46 |
| 87 | 13.54 | O 79% | 0.61 | 0.17 | 0.57 | 0.45 |
| 88 | 13.78 | O 80% | 0.54 | 0.27 | 0.56 | 0.45 |
| 89 | 14.37 | O 83% | 0.44 | −0.09 | −0.16 | 0.06 |
| 90 | 14.86 | O 78% | 0.58 | −0.15 | −0.40 | 0.01 |
| 91 | 21.24 | O 82% | 0.42 | 0.29 | 0.38 | 0.36 |
| 92 | 21.71 | O 83% | 0.39 | 0.25 | 0.28 | 0.31 |
| 93 | 22.02 | O 81% | 0.49 | 0.29 | 0.26 | 0.35 |
| 94 | 22.07 | O 81% | 0.52 | 0.34 | 0.33 | 0.40 |
| 95 | 22.92 | O 84% | 0.34 | 0.22 | 0.37 | 0.31 |
| 96 | 23.12 | O 83% | 0.29 | 0.18 | 0.33 | 0.27 |
| 97 | 23.24 | O 83% | 0.25 | 0.13 | 0.33 | 0.24 |
| 98 | 23.56 | O 81% | 0.44 | 0.13 | 0.34 | 0.30 |
| 99 | 23.61 | O 81% | 0.35 | 0.18 | 0.30 | 0.28 |
| 100 | 23.62 | O 83% | 0.35 | 0.18 | 0.30 | 0.28 |
| 101 | 23.99 | O 85% | 0.26 | 0.20 | 0.06 | 0.17 |
| 102 | 24.20 | O 85% | 0.19 | 0.25 | 0.31 | 0.25 |
| 103 | 24.90 | O 86% | 0.13 | 0.03 | 0.21 | 0.12 |
| 104 | 24.93 | O 88% | 0.16 | 0.05 | 0.23 | 0.15 |
| 105 | 25.06 | O 89% | 0.36 | 0.15 | 0.31 | 0.27 |
| 106 | 25.37 | O 88% | 0.34 | 0.13 | 0.31 | 0.26 |
| 107 | 25.74 | O 85% | 0.22 | 0.16 | 0.51 | 0.30 |
| 108 | 25.98 | O 85% | 0.14 | 0.12 | 0.48 | 0.25 |

Over the whole mesh, with the branches numbered by frequency at each wave vector:

| Branch | Range (THz) | Mean γ | Its standard deviation | Heat capacity at 300 K (k) | Mostly |
| --- | --- | --- | --- | --- | --- |
| 1 | 0.08 to 0.97 | −2.33 | 5.28 | 0.995 | Ag 37% |
| 2 | 0.24 to 1.05 | 0.11 | 3.30 | 0.999 | Ag 43% |
| 3 | 0.38 to 1.16 | 0.48 | 2.25 | 0.998 | Ag 48% |
| 4 | 0.60 to 1.24 | 1.16 | 1.64 | 0.997 | Ag 52% |
| 5 | 0.81 to 1.37 | 1.21 | 2.05 | 0.997 | Ag 49% |
| 6 | 0.94 to 1.43 | 0.80 | 2.16 | 0.997 | Ag 49% |
| 7 | 1.07 to 1.56 | 1.22 | 1.97 | 0.996 | Ag 51% |
| 8 | 1.15 to 1.67 | 1.34 | 1.69 | 0.996 | Ag 43% |
| 9 | 1.28 to 1.76 | 1.18 | 1.42 | 0.995 | Ag 38% |
| 10 | 1.40 to 1.87 | 0.42 | 0.96 | 0.994 | Ag 30% |
| 11 | 1.49 to 1.91 | 0.63 | 1.01 | 0.994 | Ag 28% |
| 12 | 1.58 to 1.97 | 0.66 | 0.92 | 0.993 | Ag 30% |
| 13 | 1.69 to 2.03 | 0.62 | 1.02 | 0.993 | Ag 29% |
| 14 | 1.86 to 2.11 | 0.63 | 0.91 | 0.992 | O 27% |
| 15 | 1.92 to 2.15 | 0.69 | 0.79 | 0.991 | O 28% |
| 16 | 2.00 to 2.27 | 0.52 | 0.64 | 0.990 | O 29% |
| 17 | 2.07 to 2.32 | 0.67 | 0.58 | 0.990 | Se 30% |
| 18 | 2.17 to 2.39 | 0.60 | 0.68 | 0.989 | Se 31% |
| 19 | 2.24 to 2.47 | 0.56 | 0.63 | 0.988 | O 31% |
| 20 | 2.36 to 2.57 | 0.67 | 0.43 | 0.987 | O 30% |
| 21 | 2.41 to 2.61 | 0.71 | 0.48 | 0.986 | Se 30% |
| 22 | 2.50 to 2.70 | 0.73 | 0.42 | 0.986 | Se 32% |
| 23 | 2.58 to 2.75 | 0.77 | 0.41 | 0.985 | Se 32% |
| 24 | 2.67 to 2.81 | 0.87 | 0.36 | 0.984 | Se 33% |
| 25 | 2.73 to 2.89 | 0.97 | 0.36 | 0.983 | K 35% |
| 26 | 2.78 to 3.00 | 1.11 | 0.38 | 0.983 | K 37% |
| 27 | 2.84 to 3.03 | 1.09 | 0.36 | 0.982 | K 35% |
| 28 | 2.90 to 3.08 | 1.02 | 0.35 | 0.981 | K 35% |
| 29 | 2.99 to 3.17 | 1.13 | 0.38 | 0.980 | K 37% |
| 30 | 3.04 to 3.23 | 1.15 | 0.39 | 0.979 | K 38% |
| 31 | 3.12 to 3.29 | 1.29 | 0.41 | 0.978 | K 41% |
| 32 | 3.18 to 3.34 | 1.29 | 0.39 | 0.978 | K 42% |
| 33 | 3.24 to 3.41 | 1.41 | 0.42 | 0.977 | K 44% |
| 34 | 3.32 to 3.47 | 1.46 | 0.45 | 0.976 | K 43% |
| 35 | 3.35 to 3.52 | 1.50 | 0.53 | 0.975 | K 48% |
| 36 | 3.41 to 3.59 | 1.65 | 0.54 | 0.974 | K 49% |
| 37 | 3.46 to 3.66 | 1.65 | 0.40 | 0.973 | K 50% |
| 38 | 3.54 to 3.71 | 1.67 | 0.41 | 0.972 | K 49% |
| 39 | 3.59 to 3.79 | 1.66 | 0.36 | 0.971 | K 50% |
| 40 | 3.65 to 3.84 | 1.70 | 0.35 | 0.970 | K 49% |
| 41 | 3.70 to 3.92 | 1.75 | 0.35 | 0.969 | K 54% |
| 42 | 3.78 to 3.99 | 1.63 | 0.29 | 0.969 | K 51% |
| 43 | 3.84 to 4.04 | 1.67 | 0.34 | 0.968 | K 52% |
| 44 | 3.89 to 4.08 | 1.70 | 0.32 | 0.967 | K 52% |
| 45 | 3.97 to 4.13 | 1.70 | 0.28 | 0.965 | K 50% |
| 46 | 4.03 to 4.19 | 1.68 | 0.27 | 0.965 | K 52% |
| 47 | 4.07 to 4.24 | 1.62 | 0.34 | 0.964 | K 53% |
| 48 | 4.17 to 4.34 | 1.57 | 0.31 | 0.963 | K 53% |
| 49 | 4.23 to 4.40 | 1.63 | 0.31 | 0.961 | K 54% |
| 50 | 4.28 to 4.47 | 1.51 | 0.32 | 0.960 | K 52% |
| 51 | 4.32 to 4.54 | 1.35 | 0.31 | 0.959 | K 52% |
| 52 | 4.40 to 4.63 | 1.24 | 0.34 | 0.957 | K 51% |
| 53 | 4.50 to 4.69 | 1.45 | 0.26 | 0.956 | K 56% |
| 54 | 4.62 to 4.80 | 1.30 | 0.40 | 0.954 | K 58% |
| 55 | 4.68 to 4.89 | 1.06 | 0.45 | 0.953 | K 61% |
| 56 | 4.74 to 4.95 | 1.59 | 0.46 | 0.951 | K 62% |
| 57 | 4.82 to 5.01 | 1.49 | 0.28 | 0.950 | K 61% |
| 58 | 4.95 to 5.27 | 1.36 | 0.16 | 0.946 | K 57% |
| 59 | 4.99 to 5.37 | 1.44 | 0.13 | 0.944 | K 46% |
| 60 | 5.22 to 5.47 | 1.64 | 0.11 | 0.941 | O 47% |
| 61 | 5.32 to 5.58 | 1.61 | 0.20 | 0.939 | K 45% |
| 62 | 5.45 to 5.69 | 1.60 | 0.22 | 0.936 | O 49% |
| 63 | 5.61 to 5.89 | 1.62 | 0.25 | 0.933 | K 50% |
| 64 | 5.65 to 6.00 | 1.61 | 0.25 | 0.930 | K 52% |
| 65 | 5.76 to 6.18 | 1.62 | 0.23 | 0.928 | K 58% |
| 66 | 5.84 to 6.30 | 1.59 | 0.20 | 0.925 | K 51% |
| 67 | 6.18 to 6.49 | 1.64 | 0.13 | 0.919 | O 46% |
| 68 | 6.52 to 6.69 | 1.36 | 0.11 | 0.912 | O 63% |
| 69 | 6.58 to 6.77 | 1.34 | 0.19 | 0.911 | O 66% |
| 70 | 6.70 to 6.80 | 1.33 | 0.12 | 0.908 | O 68% |
| 71 | 7.32 to 7.88 | 0.85 | 0.03 | 0.886 | O 78% |
| 72 | 8.31 to 8.49 | 0.60 | 0.04 | 0.861 | O 69% |
| 73 | 10.14 to 10.22 | 0.43 | 0.04 | 0.805 | O 91% |
| 74 | 10.24 to 10.34 | 0.43 | 0.04 | 0.802 | O 92% |
| 75 | 10.90 to 11.06 | 0.17 | 0.17 | 0.778 | O 90% |
| 76 | 10.99 to 11.09 | 0.03 | 0.05 | 0.776 | O 89% |
| 77 | 11.03 to 11.23 | 0.14 | 0.16 | 0.774 | O 89% |
| 78 | 11.07 to 11.28 | 0.33 | 0.04 | 0.772 | O 90% |
| 79 | 11.24 to 11.41 | 0.41 | 0.02 | 0.766 | O 90% |
| 80 | 11.39 to 11.57 | 0.38 | 0.01 | 0.761 | O 90% |
| 81 | 11.87 to 12.12 | 0.43 | 0.03 | 0.742 | O 90% |
| 82 | 11.94 to 12.17 | 0.47 | 0.02 | 0.739 | O 90% |
| 83 | 12.52 to 12.73 | 0.38 | 0.02 | 0.720 | O 88% |
| 84 | 12.78 to 13.04 | 0.36 | 0.02 | 0.710 | O 89% |
| 85 | 13.12 to 13.44 | 0.37 | 0.01 | 0.696 | O 76% |
| 86 | 13.28 to 13.55 | 0.39 | 0.03 | 0.691 | O 78% |
| 87 | 13.52 to 13.81 | 0.43 | 0.02 | 0.684 | O 79% |
| 88 | 13.57 to 14.01 | 0.42 | 0.03 | 0.679 | O 79% |
| 89 | 14.10 to 14.64 | 0.06 | 0.03 | 0.659 | O 82% |
| 90 | 14.87 to 15.15 | 0.03 | 0.02 | 0.631 | O 79% |
| 91 | 21.21 to 21.97 | 0.31 | 0.03 | 0.404 | O 82% |
| 92 | 21.72 to 22.34 | 0.35 | 0.03 | 0.388 | O 82% |
| 93 | 21.99 to 22.92 | 0.35 | 0.02 | 0.376 | O 82% |
| 94 | 22.08 to 23.02 | 0.35 | 0.03 | 0.373 | O 83% |
| 95 | 22.80 to 23.11 | 0.29 | 0.03 | 0.361 | O 84% |
| 96 | 23.03 to 23.24 | 0.27 | 0.02 | 0.355 | O 82% |
| 97 | 23.19 to 23.53 | 0.27 | 0.03 | 0.351 | O 82% |
| 98 | 23.32 to 23.63 | 0.27 | 0.03 | 0.345 | O 82% |
| 99 | 23.57 to 23.80 | 0.26 | 0.02 | 0.341 | O 82% |
| 100 | 23.63 to 23.93 | 0.23 | 0.03 | 0.337 | O 82% |
| 101 | 23.79 to 24.60 | 0.27 | 0.03 | 0.325 | O 84% |
| 102 | 24.15 to 24.70 | 0.28 | 0.03 | 0.320 | O 84% |
| 103 | 24.78 to 24.94 | 0.14 | 0.02 | 0.308 | O 87% |
| 104 | 24.85 to 24.98 | 0.16 | 0.02 | 0.307 | O 88% |
| 105 | 25.04 to 25.20 | 0.23 | 0.03 | 0.302 | O 88% |
| 106 | 25.20 to 25.41 | 0.25 | 0.01 | 0.296 | O 88% |
| 107 | 25.52 to 25.72 | 0.29 | 0.01 | 0.288 | O 86% |
| 108 | 25.67 to 25.99 | 0.28 | 0.01 | 0.284 | O 86% |

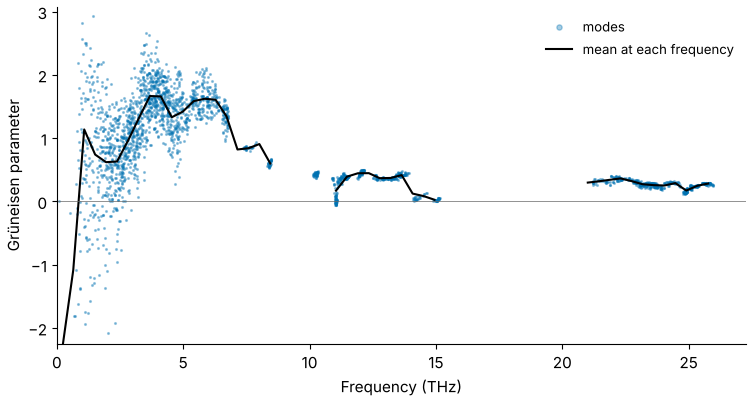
The volume Grüneisen parameters of 2,500 modes of F2 picked at random from the mesh, of which 43 lie outside the plot. A positive one softens as the crystal swells. Modes with a negative one hold 6.6% of the heat capacity at 300 K.

#### Expansion to first order

Warming at a fixed cell builds up a thermal pressure, positive in compression, whose slope with temperature is Σ c·γᵢ/V over the modes, where c is a mode's heat capacity. Letting the cell yield turns that into α = S·Σ c·γ/V. At 300 K, Cv = 2.4677 k per atom and V = 17.578 Å³ per atom, so Cv/V = 1.9383 MPa/K.

| Direction | γ, weighted by heat capacity | Thermal pressure's slope (MPa/K) | α (10⁻⁶/K) |
| --- | --- | --- | --- |
| xx | 1.139 | 2.208 | 26.99 |
| yy | 0.877 | 1.700 | 36.08 |
| zz | 0.901 | 1.745 | 8.72 |
| yz | −0.107 | −0.207 | −28.28 |
| xz | −0.110 | −0.214 | −7.62 |
| xy | −0.119 | −0.231 | −45.02 |

The first three add up to a volume coefficient of 71.8×10⁻⁶/K, and the shears are engineering strains. The tensor's principal values are −3.9, 19.5, 56.1×10⁻⁶/K. Zero-point motion alone swells the static cell by 0.86% in volume. The heat capacity at constant pressure adds T·V·α·C·α, which is 0.0588 k per atom at 300 K.

| T (K) | γ = αBV/Cv | α along a (10⁻⁶/K) | along b | along c | α volume | Volume over the static one (%) | Cp (J/(K mol of atoms)) |
| --- | --- | --- | --- | --- | --- | --- | --- |
| 30 | 1.313 | 5.53 | 13.35 | −4.18 | 17.21 | 0.880 | 3.740 |
| 40 | 1.255 | 8.47 | 16.97 | −3.50 | 25.08 | 0.901 | 5.709 |
| 50 | 1.234 | 11.30 | 19.87 | −2.36 | 32.42 | 0.930 | 7.508 |
| 75 | 1.212 | 16.64 | 24.86 | 0.54 | 46.33 | 1.030 | 10.946 |
| 100 | 1.187 | 19.94 | 27.66 | 2.65 | 54.83 | 1.157 | 13.265 |
| 125 | 1.156 | 22.07 | 29.27 | 4.08 | 60.12 | 1.301 | 14.957 |
| 150 | 1.126 | 23.53 | 30.24 | 5.07 | 63.60 | 1.456 | 16.284 |
| 200 | 1.072 | 25.39 | 31.30 | 6.33 | 67.80 | 1.786 | 18.310 |
| 250 | 1.029 | 26.50 | 31.84 | 7.12 | 70.23 | 2.131 | 19.829 |
| 300 | 0.997 | 27.23 | 32.16 | 7.66 | 71.79 | 2.487 | 21.007 |
| 350 | 0.972 | 27.73 | 32.37 | 8.05 | 72.87 | 2.849 | 21.931 |
| 400 | 0.954 | 28.09 | 32.51 | 8.33 | 73.64 | 3.215 | 22.665 |
| 450 | 0.941 | 28.36 | 32.61 | 8.55 | 74.21 | 3.585 | 23.255 |
| 500 | 0.930 | 28.56 | 32.69 | 8.72 | 74.65 | 3.957 | 23.738 |

Under 30 K the mesh is too coarse for the few modes that count. By 600 K the strain from warming has passed 1.7% in the mean or 3% in one direction, and a theory of first order gives no value.

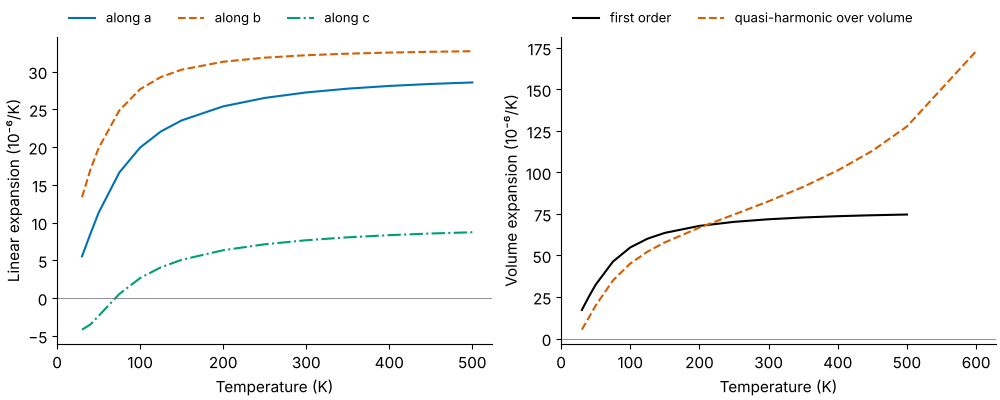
The coefficients of thermal expansion of F2, along the conventional cell's axes to first order (left) and of its volume (right). The first-order curves end before the strain from warming passes 1.7% in the mean or 3% in one direction. The quasi-harmonic curve ends where its least free energy leaves the volumes in the fit, or at 1,000 K.

#### The quasi-harmonic approximation over volume

At each of these volumes the cell's shape and the atoms were relaxed in the static potential, and the phonons were calculated again. Energies are in meV per atom, the static one being measured from the static minimum.

| Change (%) | Volume (Å³/atom) | Static energy | Static pressure (GPa) | Lowest mode (THz) | Mean (THz) | Phonons' free energy at 0 K | 300 K | 600 K | 900 K | In the fit |
| --- | --- | --- | --- | --- | --- | --- | --- | --- | --- | --- |
| −3.5 | 16.963 | 2.03 | 1.123 | 0.15 | 8.622 | 53.49 | 4.37 | −113.78 | −269.48 | no |
| −2.0 | 17.226 | 0.62 | 0.589 | 0.14 | 8.538 | 52.97 | 2.80 | −116.77 | −273.92 | no |
| −1.0 | 17.402 | 0.15 | 0.282 | 0.02i | 8.484 | 52.63 | 1.66 | −118.94 | −277.15 | no |
| 0.0 | 17.578 | 0.00 | 0.000 | 0.07 | 8.443 | 52.38 | 1.03 | −120.12 | −278.89 | yes |
| 1.0 | 17.754 | 0.14 | −0.262 | 0.09 | 8.403 | 52.13 | 0.40 | −121.30 | −280.64 | yes |
| 2.0 | 17.929 | 0.57 | −0.507 | 0.11 | 8.364 | 51.89 | −0.27 | −122.57 | −282.51 | yes |
| 3.5 | 18.193 | 1.68 | −0.843 | 0.12 | 8.307 | 51.53 | −1.22 | −124.37 | −285.18 | yes |
| 5.0 | 18.457 | 3.32 | −1.143 | 0.13 | 8.251 | 51.18 | −2.25 | −126.32 | −288.09 | yes |
| 7.0 | 18.808 | 6.21 | −1.479 | 0.07 | 8.177 | 50.72 | −3.83 | −129.35 | −292.59 | yes |
| 9.5 | 19.248 | 10.72 | −1.793 | 0.14i | 8.102 | 50.26 | −5.36 | −132.27 | −296.90 | no |

Modes that are imaginary or under 0.1 THz are left out of the sums, and take their entropy with them. So the fit uses the longest run of volumes round the static one in which a real lowest mode keeps a third of its frequency, the share that is left out changes by under 0.05%, the cell relaxed, and the results lie on smooth curves.

The static energy is fitted by a third-order Birch–Murnaghan curve, which gives the calculated pressures within 0.01 GPa, and the phonons' free energy by a parabola, which misses it at 300 K by at most 0.043 meV per atom. Their sum F is least at the equilibrium volume. There B = V·∂²F/∂V², α = (∂s/∂V)/B with s the entropy, and Cp = Cv + T·V·B·α².

| T (K) | Volume (Å³/atom) | B (GPa) | α volume (10⁻⁶/K) | The same to first order | Cp (J/(K mol of atoms)) |
| --- | --- | --- | --- | --- | --- |
| 0 | 17.7270 | 26.4 | 0.0 | 0.0 | 0.000 |
| 50 | 17.7316 | 26.0 | 19.9 | 32.4 | 7.573 |
| 75 | 17.7442 | 25.6 | 35.0 | 46.3 | 11.000 |
| 100 | 17.7620 | 25.1 | 45.2 | 54.8 | 13.296 |
| 125 | 17.7839 | 24.7 | 52.3 | 60.1 | 14.969 |
| 150 | 17.8082 | 24.1 | 57.9 | 63.6 | 16.281 |
| 200 | 17.8642 | 23.1 | 66.8 | 67.8 | 18.294 |
| 250 | 17.9272 | 22.0 | 74.6 | 70.2 | 19.822 |
| 300 | 17.9980 | 20.8 | 82.6 | 71.8 | 21.032 |
| 350 | 18.0761 | 19.6 | 91.3 | 72.9 | 22.018 |
| 400 | 18.1635 | 18.3 | 101.2 | 73.6 | 22.853 |
| 450 | 18.2607 | 17.0 | 113.0 | 74.2 | 23.599 |
| 500 | 18.3705 | 15.6 | 127.7 | 74.6 | 24.316 |
| 600 | 18.6443 | 12.4 | 173.0 | none | 25.966 |

By 700 K the least free energy has left the volumes in the fit, and no value is given.

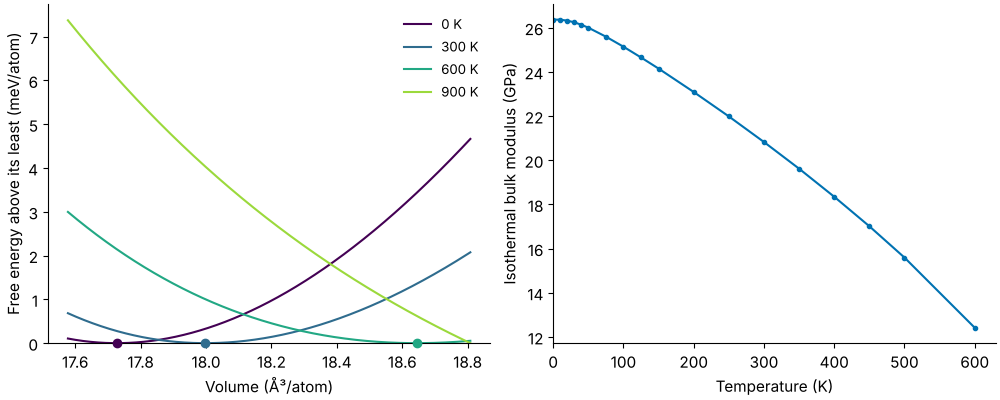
The fitted quasi-harmonic free energy of F2 against volume, each curve measured from its own lowest value, with a dot on each minimum that lies inside the range (left). The bulk modulus is the curvature at the minimum (right).

#### Error bars

The first-order calculation was repeated with a supercell of 180 atoms, a mesh of 8×6×4 and strains of ±1.0%. Its lowest mode is 0.53i THz. At 300 K the two runs give the following.

| Run | α along a (10⁻⁶/K) | along b | along c | α volume | γ = αBV/Cv | Static B (GPa) | Cp (J/(K mol of atoms)) | Entropy (J/(K mol of atoms)) |
| --- | --- | --- | --- | --- | --- | --- | --- | --- |
| Main | 27.23 | 32.16 | 7.66 | 71.79 | 1.00 | 26.91 | 21.01 | 30.57 |
| Repeated | 35.21 | 34.10 | 0.27 | 74.20 | 1.04 | 27.15 | 21.06 | 30.51 |

The fit over volume was repeated without an outer volume.

| Fit | B (GPa) | α volume (10⁻⁶/K) |
| --- | --- | --- |
| All volumes | 20.83 | 82.61 |
| Without the largest | 22.56 | 75.85 |

The potential was tested against r²SCAN+rVV10 in a cell of 36 atoms of F2, at rest and with every atom moved at random by about 0.06 Å along each axis, one way and then the opposite way. The part of the forces that changes sign is harmonic, and the part that keeps its sign is anharmonic.

| Part | DFT's rms force (eV/Å) | The potential's over DFT's, by least squares | Rms miss |
| --- | --- | --- | --- |
| Harmonic | 1.7720 | 0.99 | 3% |
| Anharmonic | 0.7827 | 1.00 | 1% |

Scaling each set of constants to match DFT gives a further row. The expansion goes as the cubic constants over the square of the harmonic ones, γ as their plain ratio, B as the harmonic ones, and the entropy as −1.5R times their logarithm.

| Value | Source | Arithmetic | Change |
| --- | --- | --- | --- |
| Volume expansion, first order (10⁻⁶/K) | supercell, mesh and strain | 74.20 − 71.79 | 2.41 |
| Volume expansion, first order (10⁻⁶/K) | the two theories | 82.61 − 71.79 | 10.82 |
| Volume expansion, first order (10⁻⁶/K) | the potential against DFT | 71.79 × (0.99²/1.00 − 1) | −1.43 |
| Volume expansion, quasi-harmonic over volume (10⁻⁶/K) | the two theories | 71.79 − 82.61 | −10.82 |
| Volume expansion, quasi-harmonic over volume (10⁻⁶/K) | the fit's range | 75.85 − 82.61 | −6.76 |
| Volume expansion, quasi-harmonic over volume (10⁻⁶/K) | the potential against DFT | 82.61 × (0.99²/1.00 − 1) | −1.64 |
| Grüneisen parameter, αBV/Cv | supercell, mesh and strain | 1.04 − 1.00 | 0.04 |
| Grüneisen parameter, αBV/Cv | the two theories | 10.82 × 0.0139, which is BV/Cv in 10⁶ K | 0.15 |
| Grüneisen parameter, αBV/Cv | the potential against DFT | 1.00 × (0.99/1.00 − 1) | −0.01 |
| Cp (J/(K mol of atoms)) | supercell, mesh and strain | 21.06 − 21.01 | 0.05 |
| Cp (J/(K mol of atoms)) | the expansion's bar | 2 × 11.18/79.57 × 0.49, which is Cp − Cv; 79.57 is the sum of the principal expansions without their signs | 0.14 |
| Vibrational entropy (J/(K mol of atoms)) | supercell, mesh and strain | 30.51 − 30.57 | −0.06 |
| Vibrational entropy (J/(K mol of atoms)) | the potential against DFT | 1.5R × ln 0.99 | −0.13 |
| Static bulk modulus (GPa) | supercell, mesh and strain | 27.15 − 26.91 | 0.24 |
| Static bulk modulus (GPa) | the potential against DFT | 26.91 × (1/0.99 − 1) | 0.27 |
| Bulk modulus, quasi-harmonic over volume (GPa) | the fit's range | 22.56 − 20.83 | 1.73 |
| Bulk modulus, quasi-harmonic over volume (GPa) | the potential against DFT | 20.83 × (1/0.99 − 1) | 0.21 |

A value's bar is the root of the sum of the squares of its changes, and at least one in the last place that is printed.

### The polymorph's values

| At 300 K | Value | Error bar | The bar covers |
| --- | --- | --- | --- |
| Volume expansion, first order (10⁻⁶/K) | 71.8 | ±11.2 | supercell, mesh and strain; the two theories; the potential against DFT |
| Volume expansion, quasi-harmonic over volume (10⁻⁶/K) | 82.6 | ±12.9 | the two theories; the fit's range; the potential against DFT |
| Grüneisen parameter, αBV/Cv | 1.00 | ±0.16 | supercell, mesh and strain; the two theories; the potential against DFT |
| Cp (J/(K mol of atoms)) | 21.01 | ±0.15 | supercell, mesh and strain; the expansion's bar |
| Vibrational entropy (J/(K mol of atoms)) | 30.57 | ±0.14 | supercell, mesh and strain; the potential against DFT |
| Static bulk modulus (GPa) | 26.9 | ±0.4 | supercell, mesh and strain; the potential against DFT |
| Bulk modulus, quasi-harmonic over volume (GPa) | 20.8 | ±1.7 | the fit's range; the potential against DFT |
| Cp (J/(g K)) | 0.526 | ±0.004 | supercell, mesh and strain; the expansion's bar |
| Debye temperature of the hot limit, from the mean square frequency (K) | 709 | not calculated | nothing |

The linear expansion of F2 at 300 K, to first order and in 10⁻⁶/K, is:

| Run | Along a | Along b | Along c | Least principal value | Middle | Greatest |
| --- | --- | --- | --- | --- | --- | --- |
| Main | 27.2 | 32.2 | 7.7 | −3.9 | 19.5 | 56.1 |
| Repeated with other settings | 35.2 | 34.1 | 0.3 | −10.3 | 16.8 | 67.6 |

As a test, six supercells were drawn from the harmonic phonons' own distribution of displacements, with zero-point motion. This is the rms force that the harmonic constants miss in them, as a share of the whole, at the first of 100, 300 and 600 K where it passes 40%. A large share need not shift an element's mean frequency much.

| T (K) | All atoms of F2 | O | K | Se | Ag |
| --- | --- | --- | --- | --- | --- |
| 300 | 49% | 53% | 53% | 44% | 52% |

No bar covers anharmonicity beyond the quasi-harmonic level or the functional's error. The test against DFT enters only as overall ratios of the forces in a fixed cell, and strains nothing, so the potential's error can be far over these bars, most of all in the bulk modulus. In F2 49% of the rms force at 300 K isn't harmonic, so its values at that temperature and above are rough. No separate long-range electric term is added to the phonons, so the splitting of longitudinal from transverse optical modes is missing at Γ and rough near it. Values above room temperature assume that the phase survives.

The route over volume fits a parabola to the phonons' free energy and entropy. On the same volumes, other polynomials give:

| T (K) | Fit | Volume expansion (10⁻⁶/K) | Bulk modulus (GPa) |
| --- | --- | --- | --- |
| 300 | Parabola, as above | 82.6 | 20.8 |
| 300 | Cubic | 72.9 | 22.8 |
| 300 | Quartic | 72.8 | 23.3 |

So these quasi-harmonic values hang on the fit's order, which no bar covers. The higher orders also follow the noise more, so they don't replace the parabola's.

## Optical properties of K3AgSe2O6 in polymorph F2

Values are for ordering F2-1 (P1) alone. It stands for 100% of this polymorph's weight at 300 K, which includes any orderings that have no DFT of their own.

#### Set-up

The cell has 36 atoms, and these vectors in Å, which fix the axes x, y and z and all fractional coordinates: a₁ = (5.7834, 0.0046, -0.0028); a₂ = (0.6528, 7.0501, 0.0096); a₃ = (2.2259, 0.1828, 15.3333). The ground state is that of r²SCAN+rVV10 in VASP, at 600 eV on a 4×4×2 mesh, with 282 valence electrons.

```
       N       E                     dE             d eps       ncg     rms          rms(c)
DAV:   1    -0.368205703810E+03   -0.36821E+03   -0.68720E+00 10830   0.179E+01    0.277E+00
DAV:   2    -0.368079177525E+03    0.12653E+00   -0.14270E+00 10860   0.860E+00    0.181E+00
DAV:   3    -0.368042416378E+03    0.36761E-01   -0.20141E-01 12720   0.257E+00    0.128E+00
DAV:   4    -0.368015896746E+03    0.26520E-01   -0.52087E-02 12120   0.200E+00    0.522E-01
DAV:   5    -0.367995298006E+03    0.20599E-01   -0.35765E-02 12480   0.170E+00    0.315E-01
DAV:   6    -0.367996309336E+03   -0.10113E-02   -0.22907E-02 10995   0.634E-01    0.246E-01
DAV:   7    -0.367994547216E+03    0.17621E-02   -0.23320E-03 11145   0.271E-01    0.125E-01
DAV:   8    -0.367992878641E+03    0.16686E-02   -0.36462E-03 11655   0.452E-01    0.115E-01
DAV:   9    -0.367992688097E+03    0.19054E-03   -0.21144E-03 11820   0.237E-01    0.765E-02
DAV:  10    -0.367992720830E+03   -0.32733E-04   -0.62501E-04 10590   0.960E-02    0.482E-02
DAV:  11    -0.367992707072E+03    0.13758E-04   -0.76916E-05  9975   0.700E-02    0.230E-02
DAV:  12    -0.367992715207E+03   -0.81354E-05   -0.50750E-05  9270   0.328E-02
   1 F= -.36799272E+03 E0= -.36799272E+03  d E =-.116599E-32
```

Its density was then held while many empty bands were found on other meshes. ε₂ is the sum of the squared dipoles of all the vertical transitions at each energy, integrated by tetrahedra, and ε₁ follows from it by the Kramers–Kronig relation. This treats electrons and holes as independent, so it has no excitons, no local fields and no transitions that need a phonon. These are the optical run's main settings.

```
ENCUT = 600
NBANDS = 324
ISMEAR = -5
SIGMA = 0.03
METAGGA = R2SCAN
LUSE_VDW = True
BPARAM = 11.95
CPARAM = 0.0093
ICHARG = 11
LOPTICS = True
OMEGAMAX = 120
NEDOS = 12001
CSHIFT = 1e-06
```

#### Convergence

On the 3×3×2 mesh VASP's real part begins with the static tensor:

```
  frequency dependent      REAL DIELECTRIC FUNCTION (independent particle, no local field effects) density-density
     E(ev)        X           Y           Z          XY          YZ          ZX
    0.000000    3.339211    3.046135    3.338598    0.072031    0.060385    0.022379
```

On the 5×4×2 mesh VASP's real part begins with the static tensor:

```
  frequency dependent      REAL DIELECTRIC FUNCTION (independent particle, no local field effects) density-density
     E(ev)        X           Y           Z          XY          YZ          ZX
    0.000000    3.350403    3.061543    3.350427    0.072974    0.059140    0.023014
```

| Mesh | Distinct points | Bands | Complete to (eV) | Least direct gap (eV) | ε₁(0) along x | Along y | Along z | Mean |
| --- | --- | --- | --- | --- | --- | --- | --- | --- |
| 3×3×2 | 10 | 340 | 24.52 | 3.479 | 3.339 | 3.046 | 3.339 | 3.241 |
| 5×4×2 | 22 | 360 | 26.16 | 3.473 | 3.350 | 3.062 | 3.350 | 3.254 |

A run is complete up to its top band's lowest level, measured from the valence top. VASP rounds the number of bands up to suit its processors, so two meshes can have unlike numbers. The finer mesh is the one used from here on. As a check, the static limit was also summed directly from the dipoles at the mesh's points, as ε = 1 + (8π e²/V) Σ w r²/ΔE, where r² is the squared dipole as a mean over x, y and z, with e² = 14.400 eV Å, V = 625.18 Å³ and w each point's weight with its spins. That gives 3.253, against 3.254 from VASP. Up to 22 eV, where both runs are complete, this sum is 3.062 on the coarser mesh and 3.062 on the finer. The table shows how this sum and the oscillator strengths build up with the transitions' energy.

| Up to (eV) | ε₁(0) so far | Electrons' worth of strength |
| --- | --- | --- |
| 4 | 1.026 | 0.16 |
| 5 | 1.166 | 1.51 |
| 6 | 1.481 | 5.85 |
| 7 | 1.737 | 10.73 |
| 8 | 1.941 | 15.92 |
| 9 | 2.091 | 20.80 |
| 10 | 2.274 | 28.34 |
| 11 | 2.441 | 36.63 |
| 12 | 2.557 | 43.56 |
| 14 | 2.708 | 54.98 |
| 16 | 2.804 | 64.66 |
| 18 | 2.884 | 75.20 |
| 20 | 2.962 | 88.05 |
| 22 | 3.062 | 108.08 |
| 24 | 3.162 | 132.10 |
| 26 | 3.210 | 145.39 |
| 28 | 3.233 | 152.77 |
| 30 | 3.242 | 156.33 |
| all | 3.253 | 163.73 |

A complete set of bands would give about the cell's 282 electrons, so 118 are missing, all in transitions above 26.16 eV. One electron's strength at the energy ΔE adds (4π e² ħ²/mV)/ΔE² = 2.21 eV²/ΔE² to the static permittivity. So the permittivity here is too low, by at most 118 × 2.21/26.16² = 0.38, and by less as far as those transitions lie higher.

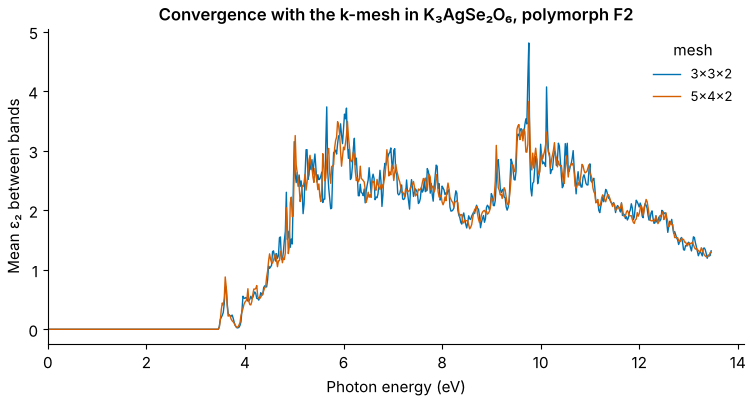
The mean ε₂ of transitions between bands on each k-mesh, as calculated, with no shift and no further smoothing.

#### The gap

The band edges were sought on the finer mesh and in a further run at the held density, at Γ and at the band edges' own points. These are VASP's levels in eV round the gap, where the edges and the least direct gap lie.

```
 k-point     2 :       0.0000    0.0000    0.5000
  band No.  band energies     occupation
    140       2.2591      2.00000
    141       2.3261      2.00000
    142       6.0540      0.00000
    143       6.2398      0.00000
 k-point     1 :       0.0000    0.5000    0.0000
  band No.  band energies     occupation
    140       2.0606      2.00000
    141       2.0717      2.00000
    142       5.5445      0.00000
    143       6.4108      0.00000
```

So r²SCAN+rVV10 has the valence top at (0, 0, 0.5) and the conduction bottom at (0, 0.5, 0), and its gap is 5.5445 − 2.3261 = 3.218 eV. The least direct gap is 3.473 eV, at (0, 0.5, 0).

A semilocal functional tends to make gaps too narrow, so the levels were calculated again in the hybrid HSE06. A gap needs fewer k-points than a spectrum does. It was run at 500 eV on a 3×2×1 mesh, with the band edges' own points added at no weight where the mesh lacks them. r²SCAN was run first with the same settings and no rVV10, to give the starting orbitals and a gap to compare with.

```
 k-point     5 :       0.0000    0.0000    0.5000
  band No.  band energies     occupation
    140       2.2748      2.00000
    141       2.3433      2.00000
    142       6.1062      0.00000
    143       6.2978      0.00000
 k-point     3 :       0.0000    0.5000    0.0000
  band No.  band energies     occupation
    140       2.0773      2.00000
    141       2.0924      2.00000
    142       5.5995      0.00000
    143       6.4577      0.00000
```

Its gap is 5.5995 − 2.3433 = 3.256 eV, and its least direct gap among these few points 3.507 eV. The hybrid then took these settings and cycles.

```
ENCUT = 500
NBANDS = 156
GGA = PE
LHFCALC = True
HFSCREEN = 0.20787
PRECFOCK = Fast
```

```
       N       E                     dE             d eps       ncg     rms          rms(c)
DAV:   1    -0.227096787724E+03   -0.22710E+03   -0.34221E+00  2256   0.102E+01    0.248E+00
DAV:   2    -0.227157849370E+03   -0.61062E-01   -0.42476E-01  2676   0.361E+00    0.228E+00
DAV:   3    -0.227153698637E+03    0.41507E-02   -0.45644E-02  2640   0.116E+00    0.173E+00
DAV:   4    -0.227150121791E+03    0.35768E-02   -0.83380E-03  2040   0.593E-01    0.131E+00
DAV:   5    -0.227148469332E+03    0.16525E-02   -0.21833E-03  1284   0.313E-01    0.985E-01
DAV:   6    -0.227147752015E+03    0.71732E-03   -0.20564E-03  1260   0.239E-01    0.731E-01
DAV:   7    -0.227147420924E+03    0.33109E-03   -0.75066E-04  1020   0.197E-01
   1 F= -.22714742E+03 E0= -.22714742E+03  d E =-.105759E-73
```

These are its levels at every point that was run.

```
 k-point     1 :       0.0000    0.0000    0.0000
  band No.  band energies     occupation
    140       1.5657      2.00000
    141       1.5697      2.00000
    142       6.4740      0.00000
    143       6.6460      0.00000
 k-point     2 :       0.3333    0.0000    0.0000
  band No.  band energies     occupation
    140       1.5409      2.00000
    141       1.5662      2.00000
    142       6.2830      0.00000
    143       6.7005      0.00000
 k-point     3 :       0.0000    0.5000    0.0000
  band No.  band energies     occupation
    140       1.2921      2.00000
    141       1.3823      2.00000
    142       5.9348      0.00000
    143       6.8390      0.00000
 k-point     4 :       0.3333    0.5000    0.0000
  band No.  band energies     occupation
    140       1.2720      2.00000
    141       1.3578      2.00000
    142       6.1670      0.00000
    143       6.5540      0.00000
 k-point     5 :       0.0000    0.0000    0.5000
  band No.  band energies     occupation
    140       1.5649      2.00000
    141       1.5722      2.00000
    142       6.4735      0.00000
    143       6.6516      0.00000
```

The valence top lies at (0, 0, 0.5) and the conduction bottom at (0, 0.5, 0), so the gap is 5.9348 − 1.5722 = 4.363 eV. Among these points the least direct gap is 4.553 eV, at (0, 0.5, 0). At the same settings the hybrid thus changes the gap by +1.106 eV. Those settings, with no rVV10, a lower cutoff and fewer points, take the gap from r²SCAN+rVV10's 3.218 to 3.256 eV, which no error bar here covers. Against the gap of the spectrum's own bands, HSE06's lies 4.3626 − 3.2184 = 1.1442 eV higher. Moving all their empty levels up by that puts their least direct gap at 3.473 + 1.144 = 4.62 eV.

For an error bar both were run again on a 2×2×1 mesh. First r²SCAN, then HSE06:

```
 k-point     5 :       0.0000    0.0000    0.5000
  band No.  band energies     occupation
    140       2.2737      2.00000
    141       2.3424      2.00000
    142       6.1062      0.00000
    143       6.2970      0.00000
 k-point     3 :       0.0000    0.5000    0.0000
  band No.  band energies     occupation
    140       2.0781      2.00000
    141       2.0916      2.00000
    142       5.5988      0.00000
    143       6.4580      0.00000
```

```
 k-point     5 :       0.0000    0.0000    0.5000
  band No.  band energies     occupation
    140       1.5630      2.00000
    141       1.5706      2.00000
    142       6.4741      0.00000
    143       6.6518      0.00000
 k-point     3 :       0.0000    0.5000    0.0000
  band No.  band energies     occupation
    140       1.2901      2.00000
    141       1.3818      2.00000
    142       5.9351      0.00000
    143       6.8395      0.00000
```

Here the gaps are 5.5988 − 2.3424 = 3.256 eV and 5.9351 − 1.5706 = 4.365 eV, so the hybrid's change is +1.108 eV. HSE06's gaps on the two meshes differ by |4.3626 − 4.3645| = 0.0019 eV.

Heavy atoms' orbitals make up part of the band edges, so r²SCAN was also run with spinors and spin–orbit coupling, self-consistently on a 2×2×1 mesh with the band edges' own points added. Without the coupling it gave edges that are already printed above. These are the edges with it, where each level holds one electron.

```
 k-point     5 :       0.0000    0.0000    0.5000
  band No.  band energies     occupation
    279       2.2935      1.00000
    280       2.2935      1.00000
    281       2.3640      1.00000
    282       2.3640      1.00000
    283       6.1027      0.00000
    284       6.1027      0.00000
    285       6.2945      0.00000
    286       6.2945      0.00000
 k-point     3 :       0.0000    0.5000    0.0000
  band No.  band energies     occupation
    279       2.0939      1.00000
    280       2.0939      1.00000
    281       2.1234      1.00000
    282       2.1234      1.00000
    283       5.5976      0.00000
    284       5.5976      0.00000
    285       6.4538      0.00000
    286       6.4538      0.00000
```

The gap goes from 5.5988 − 2.3424 = 3.256 eV to 5.5976 − 2.3640 = 3.234 eV, a change of -0.023 eV. Added to HSE06's gap, that gives 4.34 eV. The spectrum below leaves the coupling out.

#### Which transitions are allowed

A transition's oscillator strength along an axis is f = ΔE |r|² / (ħ²/2m), with r the dipole between its two states, read from VASP's file WAVEDER. It is added up over degenerate levels, for one spin. ħ²/2m is 3.810 eV Å². Here and below, physical constants are CODATA's. V1 is the highest filled band and C1 the lowest empty one. Here a transition counts as allowed if f reaches 0.05 along some axis, as forbidden if it stays under 0.001, and as weak in between. These are the lowest at the points of the further run, among those from at most the 11 highest filled bands to at most the 7 lowest empty ones, with r²SCAN+rVV10's own energies.

At (0, 0.5, 0):

| ΔE (eV) | From | To | r² along x, y, z (Å²) | f along x | f along y | f along z | Kind |
| --- | --- | --- | --- | --- | --- | --- | --- |
| 3.473 | V1 (Ag d 55% and O p 39%) | C1 (O p 33%, Ag s 14%, O s 12% and Se p 12%) | 0.0016, 0.0002, 0.0000 | 0.0014 | 0.0001 | 0.0000 | weak |
| 3.484 | V2 (O p 46% and Ag d 41%) | C1 (O p 33%, Ag s 14%, O s 12% and Se p 12%) | 0.2206, 0.0247, 0.0075 | 0.2017 | 0.0226 | 0.0068 | allowed |
| 3.643 | V3 (Ag d 47% and O p 44%) | C1 (O p 33%, Ag s 14%, O s 12% and Se p 12%) | 0.0095, 0.0198, 0.0087 | 0.0091 | 0.0189 | 0.0083 | weak |
| 3.734 | V4 (O p 75% and Se p 11%) | C1 (O p 33%, Ag s 14%, O s 12% and Se p 12%) | 0.0005, 0.0002, 0.0003 | 0.0005 | 0.0002 | 0.0003 | forbidden |
| 3.845 | V5 (O p 60% and Ag d 25%) | C1 (O p 33%, Ag s 14%, O s 12% and Se p 12%) | 0.0000, 0.0000, 0.0000 | 0.0000 | 0.0000 | 0.0000 | forbidden |
| 3.887 | V6 (O p 60% and Ag d 20%) | C1 (O p 33%, Ag s 14%, O s 12% and Se p 12%) | 0.0000, 0.0000, 0.0000 | 0.0000 | 0.0000 | 0.0000 | forbidden |
| 3.942 | V7 (O p 51% and Ag d 43%) | C1 (O p 33%, Ag s 14%, O s 12% and Se p 12%) | 0.1490, 0.0472, 0.0382 | 0.1541 | 0.0488 | 0.0395 | allowed |
| 4.014 | V8 (O p 58% and Ag d 34%) | C1 (O p 33%, Ag s 14%, O s 12% and Se p 12%) | 0.0025, 0.0970, 0.0049 | 0.0026 | 0.1022 | 0.0051 | allowed |
| 4.035 | V9 (O p 54% and Ag d 30%) | C1 (O p 33%, Ag s 14%, O s 12% and Se p 12%) | 0.0000, 0.0002, 0.0000 | 0.0000 | 0.0002 | 0.0001 | forbidden |
| 4.066 | V10 (O p 96%) | C1 (O p 33%, Ag s 14%, O s 12% and Se p 12%) | 0.0000, 0.0000, 0.0000 | 0.0000 | 0.0000 | 0.0000 | forbidden |
| 4.083 | V11 (O p 92%) | C1 (O p 33%, Ag s 14%, O s 12% and Se p 12%) | 0.0001, 0.0133, 0.0061 | 0.0002 | 0.0142 | 0.0065 | weak |
| 4.339 | V1 (Ag d 55% and O p 39%) | C2 (O p 35%, Se p 17%, Ag s 15% and Ag d 15%) | 0.0048, 0.0281, 0.0099 | 0.0055 | 0.0320 | 0.0112 | weak |

At (0, 0, 0.5):

| ΔE (eV) | From | To | r² along x, y, z (Å²) | f along x | f along y | f along z | Kind |
| --- | --- | --- | --- | --- | --- | --- | --- |
| 3.728 | V1 (Ag d 51% and O p 43%) | C1 (O p 28%, Se p 16%, Ag s 16%, Ag d 13%, O s 11% and K s 11%) | 0.0000, 0.0000, 0.0000 | 0.0000 | 0.0000 | 0.0000 | forbidden |
| 3.795 | V2 (O p 44% and Ag d 44%) | C1 (O p 28%, Se p 16%, Ag s 16%, Ag d 13%, O s 11% and K s 11%) | 0.0048, 0.0338, 0.0114 | 0.0048 | 0.0336 | 0.0114 | weak |
| 3.914 | V1 (Ag d 51% and O p 43%) | C2 (O p 49% and Se p 15%) | 0.0090, 0.2155, 0.0458 | 0.0092 | 0.2213 | 0.0471 | allowed |
| 3.981 | V2 (O p 44% and Ag d 44%) | C2 (O p 49% and Se p 15%) | 0.0000, 0.0000, 0.0000 | 0.0000 | 0.0000 | 0.0000 | forbidden |
| 4.107 | V3 (O p 56% and Ag d 26%) | C1 (O p 28%, Se p 16%, Ag s 16%, Ag d 13%, O s 11% and K s 11%) | 0.0000, 0.0000, 0.0000 | 0.0000 | 0.0000 | 0.0000 | forbidden |
| 4.254 | V4 (O p 60% and Ag d 19%) | C1 (O p 28%, Se p 16%, Ag s 16%, Ag d 13%, O s 11% and K s 11%) | 0.0004, 0.0000, 0.0000 | 0.0005 | 0.0000 | 0.0000 | forbidden |
| 4.276 | V5 (O p 49% and Ag d 43%) | C1 (O p 28%, Se p 16%, Ag s 16%, Ag d 13%, O s 11% and K s 11%) | 0.0942, 0.0044, 0.0057 | 0.1058 | 0.0050 | 0.0064 | allowed |
| 4.293 | V3 (O p 56% and Ag d 26%) | C2 (O p 49% and Se p 15%) | 0.0003, 0.0002, 0.0001 | 0.0003 | 0.0002 | 0.0002 | forbidden |
| 4.296 | V6 (Ag d 47% and O p 45%) | C1 (O p 28%, Se p 16%, Ag s 16%, Ag d 13%, O s 11% and K s 11%) | 0.0005, 0.0001, 0.0001 | 0.0005 | 0.0001 | 0.0001 | forbidden |
| 4.338 | V1 (Ag d 51% and O p 43%) | C3 (O p 42% and Se p 20%) | 0.0010, 0.0112, 0.0199 | 0.0012 | 0.0127 | 0.0226 | weak |
| 4.370 | V7 (O p 64% and Ag d 20%) | C1 (O p 28%, Se p 16%, Ag s 16%, Ag d 13%, O s 11% and K s 11%) | 0.0054, 0.0000, 0.0027 | 0.0062 | 0.0000 | 0.0031 | weak |
| 4.399 | V1 (Ag d 51% and O p 43%) | C4 (O p 31%, Se p 25%, K s 12% and Se d 11%) | 0.0000, 0.0000, 0.0000 | 0.0000 | 0.0000 | 0.0000 | forbidden |

At Γ:

| ΔE (eV) | From | To | r² along x, y, z (Å²) | f along x | f along y | f along z | Kind |
| --- | --- | --- | --- | --- | --- | --- | --- |
| 3.730 | V1 (Ag d 51% and O p 43%) | C1 (O p 28%, Se p 16%, Ag s 16%, Ag d 13%, O s 11% and K s 11%) | 0.0000, 0.0000, 0.0000 | 0.0000 | 0.0000 | 0.0000 | forbidden |
| 3.795 | V2 (O p 44% and Ag d 44%) | C1 (O p 28%, Se p 16%, Ag s 16%, Ag d 13%, O s 11% and K s 11%) | 0.0051, 0.0337, 0.0113 | 0.0051 | 0.0335 | 0.0112 | weak |
| 3.909 | V1 (Ag d 51% and O p 43%) | C2 (O p 48% and Se p 15%) | 0.0109, 0.2077, 0.0458 | 0.0112 | 0.2131 | 0.0470 | allowed |
| 3.974 | V2 (O p 44% and Ag d 44%) | C2 (O p 48% and Se p 15%) | 0.0000, 0.0000, 0.0000 | 0.0000 | 0.0000 | 0.0000 | forbidden |
| 4.144 | V3 (O p 48% and Ag d 37%) | C1 (O p 28%, Se p 16%, Ag s 16%, Ag d 13%, O s 11% and K s 11%) | 0.0000, 0.0000, 0.0000 | 0.0000 | 0.0000 | 0.0000 | forbidden |
| 4.179 | V4 (O p 70% and Se p 13%) | C1 (O p 28%, Se p 16%, Ag s 16%, Ag d 13%, O s 11% and K s 11%) | 0.0238, 0.0018, 0.0011 | 0.0261 | 0.0020 | 0.0012 | weak |
| 4.292 | V5 (O p 48% and Ag d 45%) | C1 (O p 28%, Se p 16%, Ag s 16%, Ag d 13%, O s 11% and K s 11%) | 0.0525, 0.0021, 0.0023 | 0.0591 | 0.0024 | 0.0026 | allowed |
| 4.297 | V6 (O p 46% and Ag d 46%) | C1 (O p 28%, Se p 16%, Ag s 16%, Ag d 13%, O s 11% and K s 11%) | 0.0085, 0.0005, 0.0004 | 0.0096 | 0.0006 | 0.0005 | weak |
| 4.323 | V3 (O p 48% and Ag d 37%) | C2 (O p 48% and Se p 15%) | 0.0046, 0.0009, 0.0005 | 0.0053 | 0.0010 | 0.0006 | weak |
| 4.349 | V1 (Ag d 51% and O p 43%) | C3 (O p 43% and Se p 19%) | 0.0006, 0.0142, 0.0206 | 0.0007 | 0.0162 | 0.0235 | weak |
| 4.358 | V4 (O p 70% and Se p 13%) | C2 (O p 48% and Se p 15%) | 0.0000, 0.0000, 0.0000 | 0.0000 | 0.0000 | 0.0000 | forbidden |
| 4.398 | V1 (Ag d 51% and O p 43%) | C4 (O p 32%, Se p 26%, K s 12% and Se d 12%) | 0.0000, 0.0000, 0.0000 | 0.0000 | 0.0000 | 0.0000 | forbidden |

The lowest transition, at (0, 0.5, 0), goes from Ag d 55% and O p 39% to O p 33%, Ag s 14%, O s 12% and Se p 12%. It is weak, with f = 0.001 along x. The lowest allowed one at the points listed lies 0.011 eV higher, at (0, 0.5, 0).

#### The spectrum

These are rows of VASP's imaginary part, every 0.1 eV and then every 0.5, on the 5×4×2 mesh, from just under the gap, before any shift.

```
  frequency dependent IMAGINARY DIELECTRIC FUNCTION (independent particle, no local field effects) density-density
     E(ev)      X         Y         Z        XY        YZ        ZX
    3.200000    0.000000    0.000000    0.000000    0.000000    0.000000    0.000000
    3.300000    0.000000    0.000000    0.000000    0.000000    0.000000    0.000000
    3.400000    0.000000    0.000000    0.000000    0.000000    0.000000    0.000000
    3.500000    0.107940    0.342510    0.004100    0.020230    0.013550   -0.015773
    3.600000    0.534899    1.929532    0.213459    0.327142    0.333578   -0.056392
    3.700000    0.283942    0.273121    0.112717    0.077196   -0.127652   -0.088194
    3.800000    0.077891    0.088022    0.026619    0.037146   -0.017021   -0.017416
    3.900000    0.107667    0.176753    0.055138    0.030745    0.017493    0.010793
    4.000000    0.410166    0.777596    0.175409    0.033196    0.071251    0.033710
    4.100000    0.383174    0.589688    0.270763   -0.035721    0.015494    0.056807
    4.200000    0.636040    0.729980    0.579882   -0.023970   -0.000351    0.086445
    4.300000    0.551123    0.508499    0.486326   -0.032366   -0.236901    0.096194
    4.400000    0.727048    0.669155    0.705563    0.159412   -0.251852   -0.034799
    4.500000    1.166670    1.034587    1.527218    0.215647   -0.314962   -0.180406
    4.600000    1.084155    1.374452    1.193446    0.168821   -0.365256   -0.025164
    4.700000    1.062873    1.158447    1.179461    0.234356   -0.236932   -0.048787
    4.800000    1.345564    1.012309    1.056003   -0.144129   -0.149555   -0.084696
    4.900000    1.411584    0.966400    1.542321   -0.133780   -0.095976   -0.034344
    5.000000    3.063366    1.483053    3.601104   -0.019731    0.051526   -0.188379
    5.100000    3.562157    1.478870    2.273363    0.082288    0.150787   -0.248501
    5.200000    3.430954    1.273629    2.594912    0.026522   -0.149491   -0.283416
    5.300000    3.383929    1.808067    3.411164    0.003151   -0.460130    0.128976
    5.400000    2.277919    1.490814    3.483316   -0.228320   -0.463498    0.392752
    5.500000    2.174519    1.979036    3.252378   -0.077674    0.125107    0.221637
    5.600000    3.347547    1.745455    2.921645   -0.114801   -0.010585    0.938847
    5.700000    3.199950    2.511190    3.367726   -0.344323    0.397013    0.224652
    5.800000    2.204850    2.996327    3.081119    0.201935    0.701006    0.557082
    5.900000    2.542159    3.139315    4.538530    0.220889    1.550933    0.519289
    6.000000    3.285032    2.821527    3.094357    0.291398    0.724470    0.004351
    6.100000    3.702749    3.133933    2.750391    0.282031    0.553693    0.176128
    6.200000    3.147680    2.617093    3.128695    0.460105    0.633174    0.146007
    6.300000    2.412585    2.406562    2.527428    0.431621    0.520876    0.001312
    6.400000    2.631495    2.507952    2.306376    0.448634    0.527650    0.153832
    6.500000    2.236052    2.540453    2.169987    0.471105    0.532890    0.165232
    6.600000    2.669814    2.189587    2.453154    0.301185    0.516760    0.192664
    6.700000    2.855280    1.878608    2.322712    0.098923    0.121727    0.253135
    6.800000    2.786351    1.864519    2.506536    0.204801    0.226956    0.336070
    6.900000    3.156663    2.208684    3.218287   -0.017422    0.265554    0.381392
    7.000000    2.929844    2.326230    2.687615   -0.138859   -0.011481    0.324460
    7.100000    3.085938    2.014881    2.742440   -0.013567    0.065026   -0.315819
    7.200000    2.815123    1.599024    2.471935   -0.008196    0.079525   -0.125021
    7.300000    2.814300    1.712369    2.397525   -0.064080    0.161671   -0.213185
    7.400000    3.130025    1.571921    2.609797   -0.065725    0.048512    0.036505
    7.500000    2.924832    1.445922    2.406853    0.033779   -0.032405    0.044573
    7.600000    3.187641    1.536040    2.721176    0.300713   -0.008943    0.070426
    7.700000    2.896407    1.482260    2.423733    0.322116    0.169091    0.031834
    7.800000    2.931905    1.537931    2.871786    0.289931    0.526806    0.136296
    7.900000    2.884189    1.496850    3.047493    0.230634   -0.185370   -0.358117
    8.000000    2.465896    1.349956    2.408890    0.345715    0.260398   -0.023807
    8.100000    3.026864    1.398818    2.654165    0.297970    0.108526   -0.083628
    8.200000    2.850647    1.089754    2.560196    0.238708    0.286648   -0.006911
    8.300000    3.082430    1.047175    2.382356    0.207190    0.212294    0.099987
    8.400000    2.362971    0.992407    2.481511    0.208949    0.214970   -0.063160
    8.500000    2.191754    0.962610    2.310514    0.189497    0.206249    0.136788
    8.600000    2.035231    1.001657    2.178650    0.240934    0.223815   -0.033875
    8.700000    2.386204    1.302427    2.591229    0.369863    0.386868    0.211450
    8.800000    2.024356    1.199779    2.554512    0.251844    0.276675    0.001456
    8.900000    2.127763    1.373840    2.478416    0.142488    0.120537   -0.048651
    9.000000    2.580115    1.495443    2.662844    0.117068    0.081004    0.148396
    9.100000    5.110458    1.782750    2.920437    0.128494    0.191619    0.458794
    9.200000    2.719228    1.648679    2.445688    0.210115    0.092081    0.226703
    9.300000    2.372329    1.638325    2.691833    0.115600    0.040060    0.229635
    9.400000    2.664855    1.821941    2.994040    0.328012   -0.035632    0.098305
    9.500000    2.554490    2.920360    3.130721    0.169114   -0.594854    0.079258
    9.600000    2.731531    3.515248    3.611919    0.527130   -0.538138    0.136990
    9.700000    2.541182    3.216975    3.158902    0.220510   -0.124689    0.258585
    9.800000    2.171362    3.220745    2.908934    0.346346    0.167533   -0.229592
    9.900000    2.576000    3.126499    3.304486   -0.048613    0.555152   -0.224053
   10.000000    2.502756    2.867706    3.215665    0.061937    0.298706   -0.237374
   10.100000    2.660026    3.263420    3.400152   -0.206559    0.100199   -0.059767
   10.200000    2.916017    2.951881    2.174858   -0.017278    0.153895   -0.130784
   10.300000    2.927291    3.260770    2.497104   -0.249954    0.296851    0.057638
   10.400000    2.962743    2.940157    2.307245   -0.095948   -0.132652    0.097133
   10.500000    2.582217    3.350891    2.190012   -0.200635   -0.249258    0.016980
   10.600000    2.603688    3.542969    1.979193    0.128860    0.007128   -0.165426
   10.700000    2.396711    3.037637    1.768241   -0.191432   -0.017918   -0.099699
   10.800000    2.394549    3.004072    1.992149   -0.132475    0.135895   -0.198939
   10.900000    2.940186    2.815368    2.095952   -0.010524   -0.015560   -0.292434
   11.000000    2.584235    3.203553    2.021474    0.103166   -0.149433   -0.347764
   11.100000    2.240718    2.808156    1.882600   -0.015259   -0.194082   -0.251856
   11.200000    1.971200    2.453281    1.782105   -0.086941   -0.130087   -0.150860
   11.300000    2.031854    2.509266    1.987693    0.103999   -0.021973   -0.298936
   11.400000    2.133946    2.405625    2.125070   -0.076264    0.148502   -0.138453
   11.500000    1.940579    2.032745    2.298761    0.059784    0.021192   -0.263925
   11.600000    1.936428    1.975770    2.108239   -0.049478    0.123868   -0.261542
   11.700000    1.874865    1.777232    1.998613    0.044037   -0.116158   -0.193816
   11.800000    1.964875    1.879960    1.828719    0.100892   -0.191076   -0.062134
   11.900000    1.693964    1.803816    1.792943    0.056631   -0.208963   -0.047043
   12.000000    1.779710    2.042492    2.021695    0.070086   -0.108320   -0.053846
   12.100000    1.902683    2.213922    1.870703    0.057103   -0.202107   -0.096754
   12.200000    1.815985    2.101667    1.871964   -0.098881   -0.033251   -0.000588
   12.300000    2.116051    1.726761    1.561323   -0.015583   -0.028901    0.075489
   12.400000    1.959512    1.691154    1.714817    0.010676   -0.037722    0.097687
   12.500000    2.162635    1.592582    1.688889    0.098533    0.064066    0.126164
   12.600000    1.802605    1.579360    1.715262    0.037956    0.058650   -0.023016
   12.700000    1.732643    1.515830    1.644983    0.061623    0.120375   -0.048808
   12.800000    1.563298    1.527199    1.307772    0.005000    0.046868   -0.044084
   12.900000    1.639818    1.489948    1.464117   -0.017819    0.095213   -0.037653
   13.000000    1.512044    1.418760    1.381644   -0.038971    0.021272   -0.042579
   13.100000    1.562294    1.376910    1.286052   -0.003456    0.026238   -0.130476
   13.200000    1.360133    1.198667    1.425140    0.042176   -0.073442   -0.105918
   13.300000    1.265168    1.159226    1.446260    0.013059   -0.059913   -0.052712
   13.400000    1.148590    1.216118    1.391267   -0.035864   -0.050957   -0.015021
   13.500000    1.046032    1.255209    1.379176   -0.006370   -0.042745    0.006655
   14.000000    1.137881    1.106557    1.369006    0.045191   -0.000239    0.048379
   14.500000    1.156009    1.142846    1.121113    0.035001   -0.046344   -0.038816
   15.000000    1.132282    1.107290    1.135507   -0.025913   -0.056748   -0.080740
   15.500000    1.054016    0.987769    1.173695    0.042614    0.018820   -0.024581
   16.000000    0.999712    0.936974    1.020367   -0.054836   -0.010983    0.022907
   16.500000    1.159111    0.970728    1.092672   -0.004981    0.025050    0.075718
   17.000000    1.129861    1.072628    1.066611   -0.022316    0.028674   -0.004755
   17.500000    1.094757    1.111043    1.096244    0.057606    0.059039   -0.015750
   18.000000    1.058874    1.121105    1.126455   -0.020148    0.016471   -0.062244
   18.500000    1.093627    1.156707    1.054447    0.011347    0.032421    0.007233
   19.000000    1.203041    1.286812    1.189248   -0.014802    0.085535   -0.034898
   19.500000    1.151897    1.160385    1.108290   -0.109965   -0.114219    0.067543
   20.000000    1.541924    1.472811    1.304262   -0.135749   -0.107552    0.107431
   20.500000    1.842902    1.703956    1.399042   -0.035564    0.050715    0.140694
   21.000000    1.553638    1.907723    1.488147   -0.060083    0.128428   -0.064259
   21.500000    1.672792    1.612299    1.708268    0.001763    0.079742    0.028827
   22.000000    1.745419    1.714568    1.683384   -0.042044    0.051925    0.001555
   22.500000    1.906212    1.953816    1.930340   -0.000176   -0.053789   -0.092560
   23.000000    1.654915    1.909601    1.991562   -0.046946    0.012395    0.111336
   23.500000    1.763803    1.997696    1.859584   -0.098160   -0.024640    0.062905
```

Every transition under 30 eV was moved up by the 1.144 eV that brings the gap to HSE06's, with its dipole kept, and ε₁ was found again. That takes the mean static permittivity from 3.25 to 2.99, with principal values from 2.81 to 3.12.

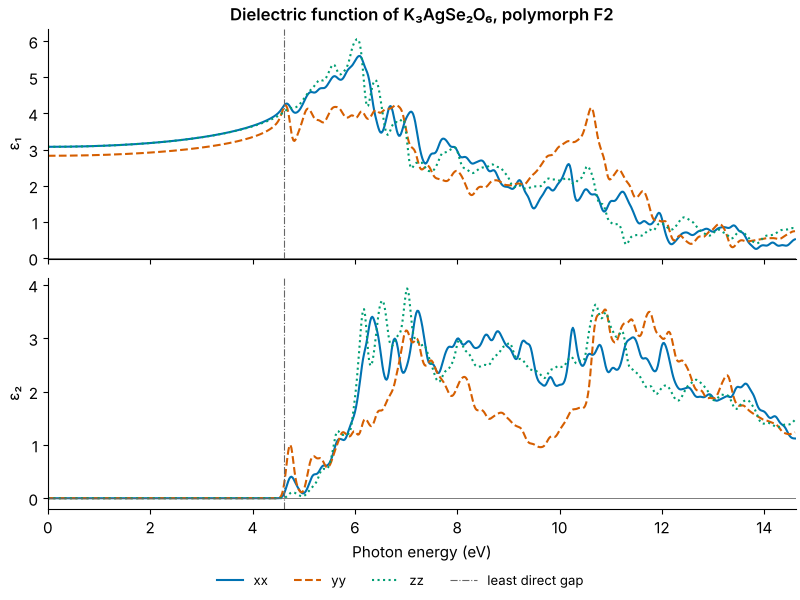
The real (top) and imaginary (bottom) diagonal parts of the dielectric tensor from independent transitions in r²SCAN+rVV10, moved up by 1.14 eV to HSE06's gap, smoothed by 0.05 eV.

The table gives the tensor that results, in the axes above, each value as a mean over 0.02 eV. The complex index is n + ik = √ε, the absorption coefficient is α = 4πk/λ, and the reflectance face on is |(√ε − 1)/(√ε + 1)|². In the table n, k and α are those of the mean of the tensor's diagonal, and R is the mean over its three principal polarisations.

| Energy (eV) | ε₁ xx | ε₁ yy | ε₁ zz | ε₁ xy | ε₁ xz | ε₁ yz | ε₂ xx | ε₂ yy | ε₂ zz | ε₂ xy | ε₂ xz | ε₂ yz | n | k | α (1/µm) | R (%) |
| --- | --- | --- | --- | --- | --- | --- | --- | --- | --- | --- | --- | --- | --- | --- | --- | --- |
| 0.0 | 3.08 | 2.83 | 3.08 | 0.06 | 0.02 | 0.05 | 0.00 | 0.00 | 0.00 | 0.00 | 0.00 | 0.00 | 1.730 | 0.000 | 0.00 | 7.2 |
| 0.5 | 3.08 | 2.83 | 3.08 | 0.06 | 0.02 | 0.05 | 0.00 | 0.00 | 0.00 | 0.00 | 0.00 | 0.00 | 1.732 | 0.000 | 0.00 | 7.2 |
| 1.0 | 3.10 | 2.85 | 3.10 | 0.06 | 0.02 | 0.05 | 0.00 | 0.00 | 0.00 | 0.00 | 0.00 | 0.00 | 1.737 | 0.000 | 0.00 | 7.2 |
| 1.5 | 3.13 | 2.88 | 3.13 | 0.06 | 0.02 | 0.05 | 0.00 | 0.00 | 0.00 | 0.00 | 0.00 | 0.00 | 1.746 | 0.000 | 0.00 | 7.4 |
| 2.0 | 3.18 | 2.92 | 3.18 | 0.07 | 0.02 | 0.05 | 0.00 | 0.00 | 0.00 | 0.00 | 0.00 | 0.00 | 1.759 | 0.000 | 0.00 | 7.6 |
| 2.5 | 3.25 | 2.97 | 3.25 | 0.07 | 0.02 | 0.06 | 0.00 | 0.00 | 0.00 | 0.00 | 0.00 | 0.00 | 1.777 | 0.000 | 0.00 | 7.8 |
| 3.0 | 3.34 | 3.05 | 3.34 | 0.07 | 0.02 | 0.06 | 0.00 | 0.00 | 0.00 | 0.00 | 0.00 | 0.00 | 1.801 | 0.000 | 0.00 | 8.2 |
| 3.5 | 3.47 | 3.17 | 3.46 | 0.08 | 0.03 | 0.06 | 0.00 | 0.00 | 0.00 | 0.00 | 0.00 | 0.00 | 1.835 | 0.000 | 0.00 | 8.7 |
| 3.7 | 3.53 | 3.23 | 3.53 | 0.09 | 0.03 | 0.06 | 0.00 | 0.00 | 0.00 | 0.00 | 0.00 | 0.00 | 1.852 | 0.000 | 0.00 | 8.9 |
| 3.8 | 3.57 | 3.26 | 3.56 | 0.09 | 0.03 | 0.06 | 0.00 | 0.00 | 0.00 | 0.00 | 0.00 | 0.00 | 1.861 | 0.000 | 0.00 | 9.1 |
| 3.9 | 3.61 | 3.30 | 3.60 | 0.09 | 0.03 | 0.06 | 0.00 | 0.00 | 0.00 | 0.00 | 0.00 | 0.00 | 1.872 | 0.000 | 0.00 | 9.2 |
| 4.0 | 3.65 | 3.34 | 3.64 | 0.09 | 0.03 | 0.06 | 0.00 | 0.00 | 0.00 | 0.00 | 0.00 | 0.00 | 1.883 | 0.000 | 0.00 | 9.4 |
| 4.1 | 3.70 | 3.39 | 3.69 | 0.10 | 0.03 | 0.06 | 0.00 | 0.00 | 0.00 | 0.00 | 0.00 | 0.00 | 1.896 | 0.000 | 0.00 | 9.6 |
| 4.2 | 3.76 | 3.45 | 3.74 | 0.10 | 0.03 | 0.06 | 0.00 | 0.00 | 0.00 | 0.00 | 0.00 | 0.00 | 1.910 | 0.000 | 0.00 | 9.8 |
| 4.3 | 3.82 | 3.52 | 3.79 | 0.11 | 0.03 | 0.06 | 0.00 | 0.00 | 0.00 | 0.00 | 0.00 | 0.00 | 1.927 | 0.000 | 0.00 | 10.0 |
| 4.4 | 3.90 | 3.62 | 3.85 | 0.12 | 0.02 | 0.07 | 0.00 | 0.00 | 0.00 | 0.00 | 0.00 | 0.00 | 1.947 | 0.000 | 0.00 | 10.3 |
| 4.5 | 4.00 | 3.76 | 3.93 | 0.13 | 0.02 | 0.07 | 0.00 | 0.00 | 0.00 | 0.00 | 0.00 | 0.00 | 1.973 | 0.000 | 0.00 | 10.7 |
| 4.6 | 4.17 | 4.11 | 4.02 | 0.15 | 0.00 | 0.08 | 0.00 | 0.00 | 0.00 | 0.00 | 0.00 | 0.00 | 2.025 | 0.000 | 0.00 | 11.5 |
| 4.7 | 4.29 | 4.14 | 4.16 | 0.27 | 0.00 | 0.12 | 0.34 | 0.86 | 0.03 | 0.01 | -0.06 | 0.06 | 2.051 | 0.101 | 4.80 | 12.0 |
| 4.8 | 3.94 | 2.98 | 4.14 | -0.02 | 0.06 | -0.13 | 0.32 | 0.36 | 0.10 | 0.10 | -0.10 | -0.07 | 1.921 | 0.067 | 3.26 | 10.0 |
| 4.9 | 4.04 | 3.50 | 4.21 | 0.04 | 0.12 | 0.08 | 0.18 | 0.15 | 0.06 | 0.08 | -0.06 | -0.06 | 1.979 | 0.033 | 1.62 | 10.8 |
| 5.0 | 4.31 | 3.91 | 4.40 | 0.07 | 0.11 | 0.09 | 0.05 | 0.05 | 0.02 | 0.00 | 0.00 | 0.01 | 2.052 | 0.010 | 0.49 | 11.9 |
| 5.1 | 4.61 | 4.19 | 4.59 | 0.07 | 0.12 | 0.01 | 0.23 | 0.65 | 0.13 | 0.05 | 0.00 | 0.12 | 2.114 | 0.079 | 4.10 | 12.9 |
| 5.2 | 4.53 | 3.86 | 4.73 | 0.05 | 0.08 | -0.07 | 0.57 | 1.10 | 0.27 | -0.13 | 0.07 | 0.09 | 2.097 | 0.154 | 8.11 | 12.9 |
| 5.3 | 4.73 | 3.91 | 5.03 | 0.13 | 0.09 | -0.12 | 0.46 | 0.86 | 0.36 | -0.04 | 0.06 | -0.08 | 2.139 | 0.131 | 7.02 | 13.3 |
| 5.4 | 4.61 | 3.64 | 4.80 | 0.11 | 0.01 | -0.15 | 0.64 | 0.61 | 0.51 | 0.01 | 0.08 | -0.18 | 2.090 | 0.140 | 7.67 | 12.6 |
| 5.5 | 4.87 | 4.04 | 5.17 | 0.28 | -0.10 | -0.04 | 0.63 | 0.56 | 0.58 | 0.07 | 0.07 | -0.24 | 2.170 | 0.136 | 7.57 | 13.7 |
| 5.6 | 5.11 | 4.24 | 5.54 | 0.18 | -0.06 | 0.04 | 0.92 | 0.93 | 1.03 | 0.19 | -0.06 | -0.33 | 2.238 | 0.214 | 12.15 | 14.9 |
| 5.7 | 4.90 | 4.23 | 4.96 | 0.06 | 0.12 | 0.14 | 1.15 | 1.10 | 1.09 | 0.24 | -0.06 | -0.26 | 2.182 | 0.255 | 14.73 | 14.4 |
| 5.8 | 4.96 | 3.85 | 5.18 | -0.02 | 0.03 | 0.16 | 0.98 | 1.13 | 1.13 | 0.18 | 0.02 | -0.15 | 2.173 | 0.248 | 14.55 | 14.2 |
| 5.9 | 5.23 | 3.85 | 5.36 | -0.27 | 0.10 | 0.24 | 1.35 | 1.03 | 1.05 | 0.05 | -0.07 | -0.30 | 2.209 | 0.259 | 15.48 | 14.7 |
| 6.0 | 5.34 | 3.62 | 5.56 | 0.11 | -0.07 | 0.68 | 1.61 | 1.61 | 2.18 | -0.30 | 0.15 | -0.68 | 2.236 | 0.403 | 24.50 | 16.0 |
| 6.1 | 5.38 | 4.00 | 5.74 | 0.33 | 0.04 | 0.57 | 1.75 | 1.09 | 3.04 | 0.01 | -0.30 | -0.13 | 2.286 | 0.429 | 26.51 | 16.6 |
| 6.2 | 5.10 | 3.84 | 4.06 | 0.18 | -0.07 | 0.47 | 2.30 | 1.57 | 4.10 | 0.31 | -0.19 | 0.15 | 2.170 | 0.613 | 38.51 | 16.9 |
| 6.3 | 4.96 | 3.81 | 4.62 | 0.09 | 0.33 | 0.17 | 3.62 | 1.30 | 2.21 | 0.05 | -0.03 | -0.13 | 2.181 | 0.544 | 34.76 | 16.2 |
| 6.4 | 3.88 | 4.25 | 5.07 | 0.11 | 0.62 | 0.29 | 3.01 | 1.51 | 2.78 | 0.07 | -0.10 | -0.28 | 2.171 | 0.561 | 36.38 | 16.5 |
| 6.5 | 3.19 | 3.91 | 4.41 | -0.13 | 0.64 | 0.47 | 2.78 | 1.70 | 3.69 | 0.21 | 0.09 | -0.07 | 2.067 | 0.659 | 43.41 | 16.2 |
| 6.6 | 3.62 | 4.16 | 3.31 | 0.19 | 0.12 | 0.89 | 2.19 | 1.80 | 3.57 | -0.12 | 0.29 | -0.22 | 2.021 | 0.624 | 41.72 | 15.6 |
| 6.7 | 4.71 | 4.25 | 3.80 | -0.01 | 0.40 | 0.79 | 2.43 | 2.07 | 2.49 | 0.10 | 0.08 | 0.34 | 2.134 | 0.547 | 37.12 | 15.6 |
| 6.8 | 3.72 | 4.39 | 4.07 | 0.19 | 0.03 | 0.79 | 3.03 | 2.35 | 2.95 | -0.08 | 0.52 | 0.40 | 2.119 | 0.655 | 45.14 | 16.5 |
| 6.9 | 3.36 | 4.27 | 3.92 | 0.56 | 0.23 | 0.80 | 2.21 | 2.75 | 3.07 | -0.07 | 0.43 | 0.44 | 2.066 | 0.647 | 45.27 | 15.7 |
| 7.0 | 3.92 | 3.50 | 3.88 | 0.44 | -0.10 | 0.99 | 2.40 | 3.20 | 4.06 | 0.36 | 0.66 | 1.06 | 2.088 | 0.770 | 54.66 | 17.3 |
| 7.1 | 4.19 | 2.97 | 2.12 | 0.33 | -0.51 | -0.23 | 2.74 | 2.81 | 2.83 | 0.11 | 0.06 | 0.79 | 1.905 | 0.733 | 52.73 | 15.6 |
| 7.2 | 3.74 | 3.07 | 2.79 | 0.19 | -0.11 | -0.09 | 3.53 | 3.07 | 3.09 | 0.28 | 0.04 | 0.73 | 1.969 | 0.820 | 59.87 | 17.0 |
| 7.3 | 2.88 | 2.36 | 2.73 | 0.30 | -0.16 | 0.00 | 3.21 | 2.52 | 2.73 | 0.43 | -0.06 | 0.47 | 1.807 | 0.780 | 57.73 | 14.7 |
| 7.4 | 2.45 | 2.63 | 2.32 | 0.08 | -0.18 | -0.11 | 2.51 | 2.31 | 2.76 | 0.38 | 0.21 | 0.60 | 1.732 | 0.730 | 54.75 | 13.5 |
| 7.5 | 2.98 | 2.29 | 2.32 | 0.03 | 0.07 | 0.06 | 2.52 | 2.67 | 2.54 | 0.33 | -0.03 | 0.56 | 1.752 | 0.735 | 55.89 | 13.6 |
| 7.6 | 2.87 | 2.11 | 2.52 | -0.06 | -0.07 | -0.24 | 2.21 | 2.22 | 2.10 | 0.22 | 0.08 | 0.57 | 1.706 | 0.639 | 49.19 | 12.0 |
| 7.7 | 3.43 | 2.15 | 3.02 | -0.08 | -0.08 | -0.20 | 2.49 | 2.15 | 2.03 | 0.30 | 0.02 | 0.55 | 1.803 | 0.617 | 48.17 | 12.7 |
| 7.8 | 3.40 | 2.09 | 2.88 | -0.23 | 0.06 | -0.49 | 2.73 | 2.01 | 2.26 | 0.22 | 0.08 | 0.31 | 1.793 | 0.652 | 51.52 | 13.1 |
| 7.9 | 3.04 | 2.35 | 3.02 | -0.11 | -0.01 | -0.23 | 2.73 | 1.92 | 2.57 | 0.18 | 0.24 | 0.19 | 1.802 | 0.668 | 53.50 | 13.1 |
| 8.0 | 3.08 | 2.49 | 3.33 | -0.21 | -0.03 | -0.20 | 3.15 | 2.14 | 2.88 | 0.03 | 0.41 | 0.16 | 1.870 | 0.728 | 59.03 | 14.6 |
| 8.1 | 2.83 | 2.31 | 2.53 | -0.14 | -0.29 | -0.32 | 2.74 | 2.25 | 2.83 | 0.02 | 0.23 | 0.05 | 1.762 | 0.739 | 60.69 | 13.9 |
| 8.2 | 2.81 | 1.95 | 2.51 | 0.03 | -0.59 | -0.10 | 3.02 | 2.40 | 2.81 | -0.14 | 0.04 | -0.08 | 1.744 | 0.786 | 65.33 | 14.6 |
| 8.3 | 2.52 | 1.68 | 2.31 | 0.02 | -0.16 | -0.08 | 2.75 | 1.85 | 2.65 | 0.02 | -0.22 | 0.10 | 1.646 | 0.734 | 61.72 | 12.6 |
| 8.4 | 2.66 | 2.01 | 2.52 | 0.02 | -0.15 | -0.04 | 2.88 | 1.61 | 2.51 | -0.02 | -0.25 | 0.28 | 1.694 | 0.688 | 58.61 | 12.2 |
| 8.5 | 2.77 | 1.98 | 2.53 | 0.16 | 0.03 | -0.16 | 2.99 | 1.69 | 2.44 | -0.10 | 0.01 | 0.17 | 1.705 | 0.695 | 59.87 | 12.5 |
| 8.6 | 2.35 | 1.95 | 2.45 | 0.26 | -0.04 | -0.10 | 3.05 | 1.38 | 2.39 | -0.05 | -0.10 | -0.05 | 1.650 | 0.688 | 59.97 | 11.8 |
| 8.7 | 2.55 | 2.11 | 2.55 | 0.42 | -0.04 | 0.04 | 2.85 | 1.55 | 2.65 | 0.17 | 0.03 | 0.01 | 1.697 | 0.693 | 61.07 | 12.3 |
| 8.8 | 2.16 | 2.15 | 2.46 | 0.26 | -0.07 | 0.10 | 3.24 | 1.64 | 2.72 | 0.37 | 0.02 | 0.00 | 1.680 | 0.753 | 67.17 | 13.2 |
| 8.9 | 1.93 | 2.02 | 2.26 | -0.02 | -0.14 | 0.16 | 2.97 | 1.71 | 3.02 | 0.58 | 0.30 | 0.38 | 1.638 | 0.784 | 70.68 | 13.4 |
| 9.0 | 2.02 | 2.07 | 2.47 | 0.04 | -0.40 | -0.32 | 2.75 | 1.47 | 2.83 | 0.24 | -0.16 | 0.09 | 1.643 | 0.715 | 65.22 | 12.4 |
| 9.1 | 1.87 | 2.07 | 1.96 | 0.06 | 0.00 | 0.15 | 2.65 | 1.35 | 2.69 | 0.21 | -0.08 | 0.20 | 1.572 | 0.709 | 65.37 | 11.7 |
| 9.2 | 2.26 | 2.07 | 2.03 | -0.05 | -0.05 | -0.07 | 2.61 | 1.34 | 2.67 | 0.29 | -0.28 | 0.21 | 1.609 | 0.685 | 63.88 | 11.6 |
| 9.3 | 1.79 | 1.96 | 1.85 | -0.11 | 0.10 | 0.06 | 3.00 | 1.21 | 2.54 | 0.33 | -0.14 | 0.21 | 1.548 | 0.726 | 68.45 | 11.9 |
| 9.4 | 1.87 | 2.18 | 1.89 | -0.06 | 0.14 | -0.08 | 2.92 | 1.00 | 2.43 | 0.06 | 0.15 | 0.24 | 1.562 | 0.678 | 64.63 | 11.4 |
| 9.5 | 1.31 | 2.32 | 1.98 | -0.03 | -0.03 | -0.07 | 2.37 | 1.02 | 2.35 | 0.29 | -0.13 | 0.25 | 1.507 | 0.634 | 61.06 | 10.7 |
| 9.6 | 1.66 | 2.50 | 2.00 | -0.04 | 0.14 | -0.10 | 2.13 | 0.94 | 2.40 | 0.24 | 0.08 | 0.24 | 1.549 | 0.588 | 57.25 | 10.2 |
| 9.7 | 1.74 | 2.70 | 2.06 | 0.00 | -0.08 | -0.09 | 2.01 | 0.94 | 2.15 | 0.22 | -0.03 | 0.16 | 1.568 | 0.542 | 53.31 | 9.7 |
| 9.8 | 2.05 | 2.87 | 2.20 | -0.01 | 0.15 | -0.07 | 2.42 | 1.15 | 2.43 | 0.35 | 0.09 | 0.29 | 1.655 | 0.604 | 59.95 | 11.4 |
| 9.9 | 1.81 | 2.89 | 2.20 | -0.16 | -0.08 | -0.21 | 2.03 | 1.04 | 2.33 | 0.23 | 0.10 | 0.25 | 1.616 | 0.557 | 55.93 | 10.5 |
| 10.0 | 2.10 | 3.13 | 2.05 | -0.18 | 0.00 | -0.30 | 2.20 | 1.30 | 2.49 | 0.23 | 0.02 | 0.24 | 1.668 | 0.598 | 60.62 | 11.6 |
| 10.1 | 2.39 | 3.21 | 2.23 | -0.16 | 0.14 | -0.26 | 2.09 | 1.41 | 2.43 | 0.11 | 0.16 | 0.13 | 1.715 | 0.576 | 58.95 | 11.5 |
| 10.2 | 2.93 | 3.27 | 2.22 | -0.03 | 0.11 | -0.25 | 2.44 | 1.63 | 2.61 | 0.14 | 0.13 | 0.21 | 1.788 | 0.623 | 64.45 | 12.8 |
| 10.3 | 1.43 | 3.20 | 1.96 | -0.11 | -0.11 | -0.32 | 2.89 | 1.66 | 2.48 | 0.33 | 0.42 | 0.10 | 1.644 | 0.714 | 74.50 | 13.5 |
| 10.4 | 1.68 | 3.31 | 2.28 | -0.13 | -0.16 | -0.26 | 2.58 | 1.80 | 2.70 | 0.17 | 0.20 | 0.02 | 1.704 | 0.692 | 72.97 | 13.3 |
| 10.5 | 2.08 | 3.62 | 2.50 | 0.01 | -0.23 | -0.38 | 2.54 | 1.63 | 2.30 | 0.20 | 0.08 | 0.18 | 1.762 | 0.612 | 65.11 | 12.7 |
| 10.6 | 1.67 | 4.25 | 2.10 | -0.19 | -0.30 | -0.58 | 2.76 | 2.01 | 3.26 | 0.34 | 0.21 | -0.06 | 1.796 | 0.744 | 79.98 | 15.7 |
| 10.7 | 1.78 | 3.58 | 1.69 | 0.11 | -0.15 | -0.18 | 2.75 | 3.63 | 3.92 | 0.55 | -0.21 | -0.67 | 1.805 | 0.952 | 103.22 | 17.7 |
| 10.8 | 1.50 | 3.12 | 1.46 | -0.38 | -0.21 | 0.28 | 3.12 | 3.56 | 3.29 | 0.75 | 0.14 | -0.31 | 1.720 | 0.966 | 105.69 | 17.9 |
| 10.9 | 1.22 | 2.86 | 1.54 | -0.37 | -0.50 | 0.57 | 2.46 | 4.35 | 4.22 | -0.09 | 0.26 | 0.77 | 1.732 | 1.062 | 117.27 | 19.4 |
| 11.0 | 1.73 | 2.14 | 1.04 | -0.56 | -0.38 | 0.40 | 2.37 | 2.72 | 3.19 | 0.03 | 0.06 | -0.14 | 1.556 | 0.887 | 98.88 | 15.9 |
| 11.1 | 1.55 | 2.27 | 0.92 | -0.43 | -0.25 | -0.11 | 2.29 | 2.77 | 2.82 | -0.01 | -0.05 | 0.14 | 1.524 | 0.862 | 97.03 | 15.0 |
| 11.2 | 1.83 | 2.35 | 1.00 | -0.42 | -0.06 | -0.24 | 2.43 | 3.24 | 3.07 | -0.20 | -0.14 | 0.37 | 1.598 | 0.911 | 103.44 | 16.0 |
| 11.3 | 1.68 | 2.13 | 0.01 | -0.10 | -0.14 | -0.14 | 3.04 | 3.31 | 2.62 | -0.35 | -0.10 | 0.12 | 1.503 | 0.994 | 113.79 | 18.7 |
| 11.4 | 1.54 | 2.08 | 0.62 | -0.30 | 0.05 | -0.22 | 2.94 | 3.59 | 2.44 | -0.11 | 0.00 | 0.21 | 1.537 | 0.974 | 112.49 | 17.2 |
| 11.5 | 1.04 | 1.71 | 0.68 | -0.16 | -0.14 | -0.38 | 3.00 | 3.06 | 2.35 | -0.13 | 0.18 | -0.10 | 1.444 | 0.971 | 113.17 | 16.9 |
| 11.6 | 0.96 | 1.77 | 0.49 | -0.11 | -0.26 | -0.34 | 2.51 | 2.83 | 2.19 | -0.22 | 0.08 | -0.13 | 1.380 | 0.910 | 107.05 | 15.9 |
| 11.7 | 0.95 | 1.62 | 0.66 | 0.11 | -0.37 | 0.11 | 2.60 | 3.20 | 1.99 | 0.03 | -0.10 | -0.13 | 1.396 | 0.932 | 110.46 | 15.9 |
| 11.8 | 0.91 | 1.06 | 0.76 | -0.19 | -0.22 | 0.06 | 2.42 | 3.56 | 2.37 | -0.11 | -0.04 | 0.26 | 1.385 | 1.004 | 120.13 | 17.2 |
| 11.9 | 1.14 | 1.06 | 0.97 | -0.05 | -0.32 | -0.15 | 2.31 | 3.10 | 1.97 | -0.28 | -0.13 | 0.13 | 1.367 | 0.900 | 108.51 | 14.8 |
| 12.0 | 1.15 | 0.89 | 0.95 | 0.06 | -0.22 | -0.30 | 3.13 | 3.02 | 2.10 | -0.13 | -0.38 | 0.10 | 1.400 | 0.983 | 119.50 | 16.6 |
| 12.1 | 0.57 | 1.14 | 0.86 | 0.04 | -0.14 | -0.26 | 2.77 | 3.17 | 2.15 | -0.02 | -0.35 | -0.11 | 1.358 | 0.993 | 121.77 | 17.1 |
| 12.2 | 0.30 | 0.43 | 0.75 | -0.07 | -0.01 | -0.16 | 2.28 | 2.98 | 1.97 | -0.07 | -0.26 | -0.21 | 1.215 | 0.992 | 122.60 | 17.3 |
| 12.3 | 0.48 | 0.60 | 0.93 | -0.03 | 0.04 | -0.03 | 2.12 | 2.55 | 1.86 | -0.07 | -0.30 | -0.18 | 1.214 | 0.895 | 111.63 | 14.8 |
| 12.4 | 0.71 | 0.57 | 1.16 | 0.07 | -0.05 | 0.09 | 2.11 | 2.71 | 1.94 | 0.01 | -0.21 | -0.09 | 1.267 | 0.888 | 111.60 | 14.5 |
| 12.5 | 0.76 | 0.49 | 1.11 | -0.09 | 0.07 | 0.05 | 2.09 | 2.48 | 2.18 | -0.04 | -0.24 | 0.15 | 1.259 | 0.894 | 113.25 | 14.7 |
| 12.6 | 0.59 | 0.39 | 1.06 | 0.03 | -0.05 | -0.16 | 1.95 | 2.12 | 2.15 | 0.00 | -0.23 | 0.06 | 1.196 | 0.866 | 110.58 | 14.4 |
| 12.7 | 0.78 | 0.61 | 0.82 | -0.05 | 0.07 | -0.16 | 1.86 | 2.00 | 2.25 | -0.05 | -0.31 | 0.11 | 1.205 | 0.845 | 108.78 | 13.5 |
| 12.8 | 0.69 | 0.49 | 0.68 | 0.07 | 0.19 | -0.32 | 1.86 | 2.09 | 2.19 | 0.00 | -0.20 | 0.03 | 1.175 | 0.871 | 113.06 | 14.6 |
| 12.9 | 0.82 | 0.79 | 0.59 | 0.05 | 0.20 | -0.23 | 1.98 | 1.92 | 2.07 | 0.05 | -0.07 | -0.20 | 1.194 | 0.833 | 108.96 | 13.5 |
| 13.0 | 0.65 | 0.74 | 0.68 | -0.04 | 0.16 | -0.10 | 1.92 | 1.85 | 1.80 | 0.08 | -0.05 | -0.29 | 1.156 | 0.804 | 105.88 | 12.7 |
| 13.1 | 0.84 | 0.95 | 0.84 | -0.06 | 0.10 | 0.02 | 1.94 | 1.99 | 1.88 | 0.23 | -0.07 | -0.19 | 1.225 | 0.791 | 104.98 | 12.1 |
| 13.2 | 0.83 | 0.78 | 0.62 | -0.08 | 0.09 | -0.02 | 1.93 | 2.27 | 1.93 | 0.04 | -0.09 | -0.08 | 1.208 | 0.846 | 113.18 | 13.6 |
| 13.3 | 0.78 | 0.44 | 0.60 | -0.14 | 0.17 | 0.06 | 1.97 | 2.50 | 1.99 | -0.04 | -0.09 | -0.08 | 1.192 | 0.903 | 121.74 | 15.2 |
| 13.4 | 1.00 | 0.30 | 0.53 | 0.01 | 0.18 | 0.06 | 1.93 | 1.86 | 1.67 | -0.10 | 0.05 | -0.06 | 1.124 | 0.810 | 109.99 | 13.4 |
| 13.5 | 0.62 | 0.46 | 0.74 | 0.03 | 0.06 | 0.03 | 2.12 | 1.72 | 1.70 | -0.02 | 0.15 | -0.05 | 1.130 | 0.818 | 111.91 | 13.2 |
| 13.6 | 0.78 | 0.49 | 0.65 | 0.08 | 0.00 | 0.09 | 2.16 | 1.79 | 1.86 | 0.02 | 0.11 | -0.04 | 1.157 | 0.836 | 115.18 | 13.6 |
| 13.7 | 0.38 | 0.45 | 0.48 | -0.07 | -0.12 | 0.00 | 2.14 | 1.65 | 1.88 | 0.10 | -0.02 | 0.09 | 1.090 | 0.868 | 120.52 | 14.8 |
| 13.8 | 0.27 | 0.47 | 0.47 | -0.08 | 0.01 | 0.04 | 2.00 | 1.59 | 1.71 | 0.06 | -0.08 | 0.08 | 1.054 | 0.839 | 117.39 | 14.3 |
| 13.9 | 0.38 | 0.52 | 0.40 | -0.13 | -0.01 | -0.08 | 1.63 | 1.54 | 1.45 | 0.07 | -0.03 | 0.11 | 1.007 | 0.763 | 107.55 | 12.7 |
| 14.0 | 0.40 | 0.56 | 0.62 | -0.10 | 0.01 | -0.08 | 1.68 | 1.47 | 1.40 | -0.01 | -0.08 | 0.09 | 1.032 | 0.736 | 104.37 | 11.6 |
| 14.1 | 0.37 | 0.53 | 0.60 | -0.09 | -0.02 | -0.15 | 1.44 | 1.45 | 1.41 | -0.03 | -0.05 | 0.07 | 1.005 | 0.713 | 101.95 | 11.4 |
| 14.2 | 0.49 | 0.54 | 0.63 | -0.05 | -0.04 | -0.14 | 1.58 | 1.42 | 1.33 | 0.03 | -0.10 | -0.01 | 1.025 | 0.704 | 101.35 | 10.9 |
| 14.3 | 0.34 | 0.49 | 0.80 | -0.03 | 0.09 | -0.17 | 1.38 | 1.34 | 1.35 | 0.01 | -0.13 | -0.08 | 1.001 | 0.678 | 98.34 | 10.7 |
| 14.4 | 0.36 | 0.64 | 0.81 | -0.08 | 0.13 | -0.08 | 1.43 | 1.27 | 1.37 | 0.01 | -0.08 | -0.09 | 1.022 | 0.664 | 96.87 | 10.1 |
| 14.5 | 0.41 | 0.71 | 0.79 | -0.08 | 0.09 | -0.06 | 1.13 | 1.18 | 1.36 | 0.02 | -0.03 | -0.07 | 1.002 | 0.609 | 89.49 | 8.8 |
| 14.6 | 0.54 | 0.75 | 0.80 | -0.05 | 0.09 | -0.06 | 1.12 | 1.25 | 1.51 | -0.03 | 0.02 | -0.06 | 1.040 | 0.622 | 92.10 | 8.7 |
| 15.0 | 0.75 | 0.87 | 0.76 | 0.01 | 0.00 | -0.02 | 1.14 | 1.11 | 1.43 | -0.02 | 0.05 | -0.05 | 1.061 | 0.578 | 87.86 | 7.4 |
| 15.5 | 0.87 | 0.92 | 0.67 | -0.05 | 0.01 | 0.00 | 1.07 | 1.15 | 1.22 | 0.03 | -0.03 | -0.06 | 1.056 | 0.544 | 85.43 | 6.7 |
| 16.0 | 0.79 | 0.92 | 0.82 | -0.03 | -0.03 | 0.00 | 1.22 | 1.02 | 1.08 | 0.04 | 0.01 | -0.04 | 1.058 | 0.525 | 85.09 | 6.2 |
| 16.5 | 0.78 | 0.87 | 0.67 | -0.08 | -0.14 | 0.07 | 1.05 | 0.99 | 1.20 | 0.03 | 0.09 | -0.08 | 1.026 | 0.527 | 88.16 | 6.6 |
| 17.0 | 0.93 | 0.95 | 0.88 | -0.09 | 0.03 | 0.03 | 1.04 | 0.90 | 0.97 | -0.02 | 0.00 | 0.02 | 1.063 | 0.456 | 78.65 | 4.8 |
| 17.5 | 1.07 | 1.10 | 0.93 | -0.05 | 0.06 | 0.01 | 1.07 | 0.97 | 0.99 | -0.09 | 0.13 | 0.00 | 1.113 | 0.453 | 80.41 | 4.7 |
| 18.0 | 1.02 | 1.24 | 1.11 | 0.00 | -0.01 | 0.06 | 1.23 | 0.99 | 0.95 | 0.01 | 0.00 | 0.06 | 1.154 | 0.459 | 83.66 | 4.9 |
| 18.5 | 0.98 | 1.23 | 0.98 | -0.04 | -0.01 | 0.00 | 1.12 | 1.03 | 1.09 | 0.03 | -0.02 | 0.04 | 1.136 | 0.477 | 89.45 | 5.2 |
| 19.0 | 0.98 | 1.22 | 1.04 | -0.13 | -0.02 | -0.04 | 1.13 | 1.10 | 1.08 | -0.04 | -0.02 | 0.03 | 1.145 | 0.482 | 92.76 | 5.3 |
| 19.5 | 1.11 | 1.27 | 1.01 | -0.06 | 0.01 | -0.03 | 1.06 | 1.11 | 0.99 | 0.00 | 0.05 | 0.06 | 1.157 | 0.455 | 90.01 | 4.8 |
| 20.0 | 1.14 | 1.30 | 1.11 | -0.04 | 0.03 | -0.07 | 1.26 | 1.22 | 1.16 | -0.02 | -0.02 | 0.07 | 1.200 | 0.506 | 102.53 | 5.8 |
| 20.5 | 1.12 | 1.27 | 1.01 | -0.11 | 0.08 | -0.14 | 1.16 | 1.30 | 1.08 | -0.03 | -0.03 | -0.09 | 1.176 | 0.502 | 104.22 | 5.8 |
| 21.0 | 1.37 | 1.42 | 1.24 | -0.07 | -0.02 | -0.03 | 1.39 | 1.41 | 1.23 | -0.12 | 0.19 | -0.12 | 1.275 | 0.528 | 112.38 | 6.5 |
| 21.5 | 1.14 | 1.38 | 1.10 | 0.02 | 0.04 | 0.11 | 1.56 | 1.59 | 1.34 | -0.17 | 0.03 | -0.02 | 1.251 | 0.598 | 130.42 | 7.8 |
| 22.0 | 0.85 | 1.04 | 1.05 | 0.07 | -0.07 | -0.07 | 1.89 | 1.84 | 1.49 | -0.01 | 0.01 | 0.14 | 1.221 | 0.714 | 159.11 | 10.3 |
| 22.5 | 0.75 | 0.79 | 0.94 | 0.06 | 0.00 | 0.11 | 1.69 | 1.74 | 1.79 | -0.05 | 0.03 | -0.03 | 1.173 | 0.741 | 169.01 | 11.1 |
| 23.0 | 0.60 | 0.65 | 0.70 | 0.06 | -0.02 | -0.02 | 1.69 | 1.84 | 1.79 | 0.04 | 0.03 | 0.03 | 1.127 | 0.787 | 183.38 | 12.4 |
| 23.5 | 0.61 | 0.67 | 0.80 | 0.08 | -0.03 | -0.06 | 1.74 | 1.71 | 1.83 | -0.04 | -0.11 | 0.02 | 1.137 | 0.774 | 184.40 | 12.0 |
| 24.0 | 0.43 | 0.51 | 0.43 | 0.05 | 0.16 | -0.15 | 1.65 | 1.88 | 2.03 | -0.07 | -0.08 | 0.15 | 1.088 | 0.852 | 207.27 | 14.4 |
| 24.5 | 0.00 | 0.18 | 0.08 | -0.02 | 0.06 | -0.09 | 1.89 | 1.88 | 1.86 | -0.02 | 0.02 | -0.12 | 0.991 | 0.946 | 234.98 | 18.5 |
| 25.0 | -0.21 | -0.28 | -0.16 | 0.21 | -0.02 | -0.20 | 1.60 | 1.87 | 1.90 | 0.12 | 0.05 | -0.29 | 0.891 | 1.005 | 254.58 | 23.0 |

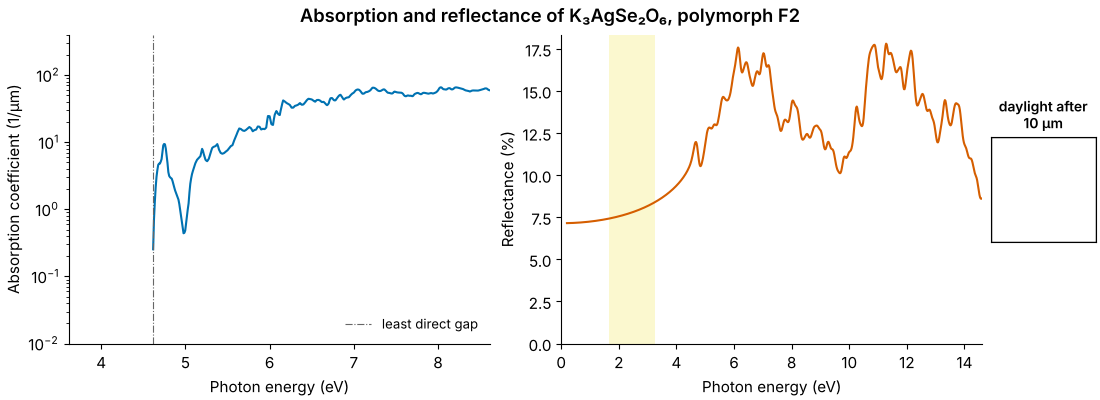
The absorption coefficient of the mean permittivity (left), and the reflectance face on as a mean over polarisations, smoothed by 0.05 eV (middle), moved up by 1.14 eV to HSE06's gap. Yellow marks the visible range. The square is the colour of daylight after 10 µm of the crystal, with no loss to reflection.

Daylight that has passed 10 µm of the crystal has the CIELAB coordinates L* 100, a* 0, b* 0, which is colourless. With no shift it has L* 100, a* 0, b* 0, which is colourless. Daylight and the eye are the CIE's standards, D65 and the observer of 1931.

These are the most prominent peaks of the mean ε₂ between bands below 15 eV, after smoothing by 0.1 eV. The shares are those of the transitions within 0.25 eV of each, by the shells on which they start and end.

| Energy (eV) | ε₂ | Largest shares |
| --- | --- | --- |
| 4.76 | 0.34 | Ag d → O p 18% and O p → O p 16% |
| 7.12 | 3.09 | O p → O p 23%, O p → Se p 14% and Ag d → O p 10% |
| 8.10 | 2.64 | O p → O p 20%, O p → Se p 14% and Ag d → O p 10% |
| 10.80 | 3.19 | O p → O p 17%, O p → K d 14% and O p → Se p 10% |

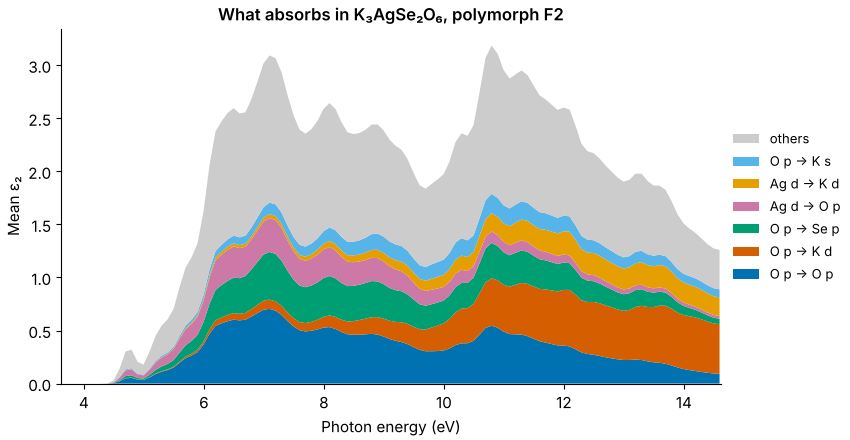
The mean ε₂, moved up by 1.14 eV to HSE06's gap, smoothed by 0.1 eV and split by the shells on which its transitions start and end. The shares are those at the coarser mesh's points, by the states' weights in the atoms' spheres.

#### Energy loss and films

A fast electron loses energy in proportion to −Im(1/ε), which peaks at a plasmon, where ε₁ passes through zero. A peak at which ε₁ stays far from zero comes from transitions between bands, and the main plasmon can lie above the range shown. Local fields, which are left out, move such peaks, and transitions above 30 eV count here only by their static part.

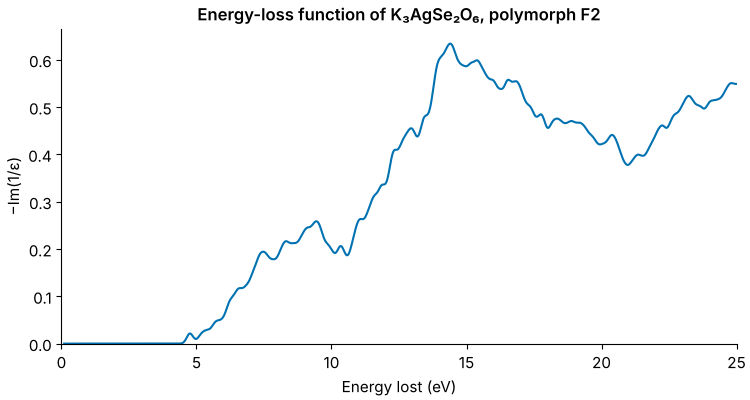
The loss function of the mean permittivity, as fast electrons would see it at small angles, moved up by 1.14 eV to HSE06's gap, smoothed by 0.1 eV.

| Peak (eV) | −Im(1/ε) | ε₁ there | ε₂ there |
| --- | --- | --- | --- |
| 9.44 | 0.26 | 1.91 | 2.16 |
| 14.40 | 0.63 | 0.60 | 1.36 |

A free-standing film of thickness d passes the share |(1 − r²) e^(iδ) / (1 − r² e^(2iδ))|² of the light, with r = (√ε − 1)/(√ε + 1) and δ = 2π √ε d/λ. The table gives it in %, for the mean permittivity.

| Wavelength (nm) | 50 nm | 200 nm | 1000 nm |
| --- | --- | --- | --- |
| 193 | 10.4 | 0.0 | 0.0 |
| 248 | 83.9 | 64.6 | 41.7 |
| 355 | 70.7 | 98.2 | 76.3 |
| 405 | 72.5 | 86.5 | 97.1 |
| 486 | 76.4 | 73.2 | 79.1 |
| 589 | 81.1 | 89.3 | 99.9 |
| 656 | 83.7 | 98.3 | 78.1 |
| 1064 | 92.4 | 79.0 | 84.0 |
| 1550 | 96.2 | 75.4 | 86.6 |
| 2500 | 98.5 | 83.7 | 77.4 |

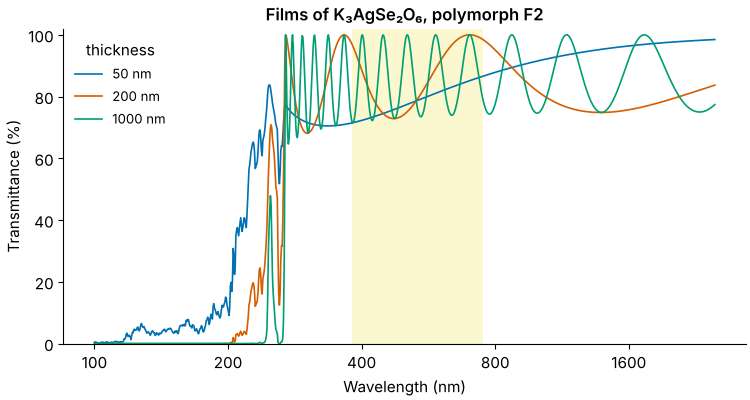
The transmittance of free-standing films of fine grains, with their interference fringes, moved up by 1.14 eV to HSE06's gap. Yellow marks the visible range.

#### Refractive index

Under the gap the principal indices are the roots of the tensor's eigenvalues, and the birefringence is the greatest less the least. The lattice's part, which lowers the index in the infrared, is left out.

| Wavelength (nm) | Least | Middle | Greatest | Mean | Birefringence |
| --- | --- | --- | --- | --- | --- |
| 355 | 1.771 | 1.854 | 1.875 | 1.833 | 0.104 |
| 405 | 1.743 | 1.824 | 1.844 | 1.804 | 0.101 |
| 486 | 1.719 | 1.798 | 1.817 | 1.778 | 0.098 |
| 589 | 1.704 | 1.781 | 1.799 | 1.761 | 0.095 |
| 656 | 1.698 | 1.774 | 1.792 | 1.755 | 0.094 |
| 1064 | 1.684 | 1.758 | 1.775 | 1.739 | 0.092 |
| 1550 | 1.679 | 1.753 | 1.770 | 1.734 | 0.091 |
| 2500 | 1.677 | 1.750 | 1.767 | 1.731 | 0.091 |
| 5000 | 1.676 | 1.749 | 1.766 | 1.730 | 0.090 |

The Abbe number is (n₅₈₉ − 1)/(n₄₈₆ − n₆₅₆) = 0.7614/0.02332 = 33. Infrared phonons and excitons, which are missing, would both lower it.

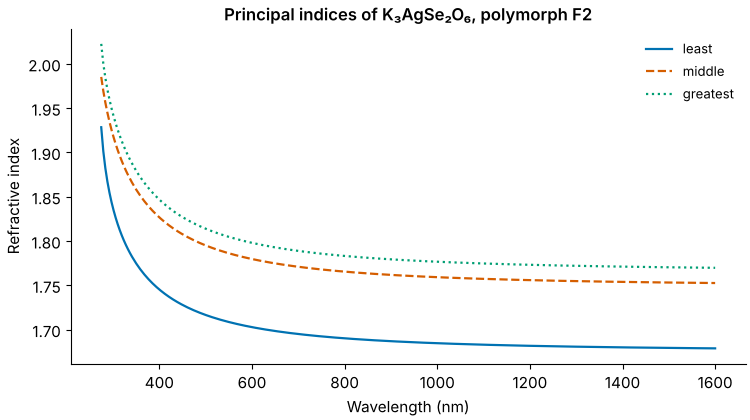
The three principal refractive indices where the crystal doesn't absorb by direct transitions, moved up by 1.14 eV to HSE06's gap. The lattice's part is left out.

Up to 3.46 eV the mean permittivity fits Sellmeier's form n² = 1.8967 + 1.0972 λ²/(λ² − 0.03169), with λ in µm, and misses by 2.0e-04 as a root mean square. From it come the group index, n − λ dn/dλ, and the dispersion of the group velocity, λ³/(2πc²) d²n/dλ². The lattice's part, which turns the dispersion negative in the infrared, is left out.

| Wavelength (nm) | Index | Group index | Dispersion (fs²/mm) |
| --- | --- | --- | --- |
| 405 | 1.805 | 1.985 | 499 |
| 486 | 1.779 | 1.889 | 338 |
| 589 | 1.762 | 1.831 | 242 |
| 656 | 1.755 | 1.809 | 205 |
| 1064 | 1.739 | 1.758 | 109 |
| 1550 | 1.735 | 1.743 | 72 |
| 2500 | 1.732 | 1.735 | 43 |

#### Excitons

The gap is indirect, so this is the exciton between the two band edges, and not the one that light makes directly. The band structure's run gave the edges' curvatures along x, y and z, as inverse masses in units of the free electron's: 0.063, 0.231, 0.031 for holes and 0.745, 1.018, 0.052 for electrons. Their means are 0.108 and 0.605, so the reduced mass is μ = 1/(0.108 + 0.605) = 1.402. With the electronic permittivity ε = 2.99, the hydrogen model binds an exciton by 13.606 eV × μ/ε² = 2128 meV, at a radius of 0.529 Å × ε/μ = 1.1 Å. That radius is under 8 Å, the least at which the model is trusted here, so the number only says that the exciton is tightly bound.

#### Error bars

Each value was found again from the coarser mesh's spectrum, and with the gap raised by its own error bar. Its error bar is the root of the sum of the two changes' squares. That covers the sampling of the Brillouin zone alone, and not along a₃, where both meshes have the same count. The last column has each value with r²SCAN+rVV10's own gap, and so shows how much it hangs on the functional. Neither covers excitons, local fields or the lattice's motion.

|  | Finer mesh | Coarser mesh | Gap raised by its error bar | ± | With no shift |
| --- | --- | --- | --- | --- | --- |
| Mean electronic permittivity after the shift | 2.994 | 2.994 | 2.993 | 0.001 | 3.254 |
| Least principal permittivity | 2.807 | 2.806 | 2.806 | 0.000 | 3.035 |
| Greatest principal permittivity | 3.117 | 3.118 | 3.117 | 0.001 | 3.399 |
| Mean index at 589 nm | 1.7614 | 1.7616 | 1.7613 | 0.0002 | 1.8563 |
| Birefringence at 589 nm without local fields | 0.0953 | 0.0956 | 0.0953 | 0.0003 | 0.1082 |
| Abbe number | 32.6 | 32.7 | 32.7 | 0.1 | 20.1 |
| Energy at which absorption first reaches 1 per µm (eV) | 4.632 | 4.630 | 4.634 | 0.003 | 3.494 |
| Absorption 0.5 eV above the least direct gap (1/µm) | 4.81 | 6.48 | 4.81 | 1.67 | 3.68 |
| Absorption 1 eV above the least direct gap (1/µm) | 13.89 | 12.50 | 13.89 | 1.40 | 10.93 |
| Reflectance at 589 nm (%) | 7.61 | 7.61 | 7.60 | 0.00 | 8.99 |

The error bar of HSE06's gaps is the 0.0019 eV between its two meshes, and covers the mesh alone.

#### Limits

The least gap is 0.25 eV under the least direct one, and absorption between the two, which needs a phonon, is left out.

HSE06's own direct gap is as low as 4.55 eV at its few points, so the single shift's 4.62 eV is too high.

The shift rests on HSE06. Another hybrid can give another gap, which the error bars don't cover.

The exciton's radius is too small for the hydrogen model, so its binding is only a rough size.

Local fields differ between the axes, so they can change the birefringence by far more than its error bar here. A self-consistent response to a field includes them, and this spectrum doesn't.



Further known sources of error: the limited number of empty bands.

## Carrier masses, polarons and mobility of K3AgSe2O6 (F2)

The bands are VASP's, in r²SCAN, with a Hubbard U where the polymorph has one.

The values are those of state F2-1, which stands for the polymorph.

### The bands

The cell, in Å, is the one relaxed in r²SCAN+rVV10, with 36 atoms. Tensors below are in its Cartesian frame, directions in square brackets are the nearest short multiples of its vectors, within 8°, and k-points are fractions of its reciprocal vectors.

```
    5.7834     0.0046    -0.0028
    0.6528     7.0501     0.0096
    2.2259     0.1828    15.3333
```

The density was found in r²SCAN without spin–orbit coupling, in VASP, with plane waves to 500 eV on a 5×4×2 mesh. rVV10, which serves the forces, is left out.

VASP printed these iterations, with the energy, its change and the residuals:

```
       N       E                     dE             d eps       ncg     rms          rms(c)
DAV:   1    -0.376701216394E+03   -0.37670E+03   -0.63798E+00 10980   0.170E+01    0.258E+00
DAV:   2    -0.376594245021E+03    0.10697E+00   -0.13191E+00 11630   0.775E+00    0.180E+00
DAV:   3    -0.376555481240E+03    0.38764E-01   -0.20199E-01 13350   0.256E+00    0.117E+00
DAV:   4    -0.376524185465E+03    0.31296E-01   -0.58048E-02 13110   0.205E+00    0.418E-01
DAV:   5    -0.376509307825E+03    0.14878E-01   -0.38384E-02 12830   0.142E+00    0.308E-01
DAV:   6    -0.376508735388E+03    0.57244E-03   -0.20860E-02 12390   0.660E-01    0.217E-01
DAV:   7    -0.376505851611E+03    0.28838E-02   -0.37467E-03 11770   0.514E-01    0.956E-02
DAV:   8    -0.376505364162E+03    0.48745E-03   -0.36097E-03 12220   0.296E-01    0.807E-02
DAV:   9    -0.376505313566E+03    0.50596E-04   -0.10621E-03 11820   0.170E-01    0.409E-02
DAV:  10    -0.376505304409E+03    0.91572E-05   -0.10751E-04  6240   0.751E-02    0.180E-02
DAV:  11    -0.376505297609E+03    0.67999E-05   -0.84671E-05  6310   0.655E-02    0.648E-03
DAV:  12    -0.376505302540E+03   -0.49311E-05   -0.55248E-05  5500   0.462E-02
   1 F= -.37650530E+03 E0= -.37650530E+03  d E =-.956296E-42
```

Transport needs the bands' slopes within a few kT of each edge, which a uniform mesh smooths over where a valley is narrow. So the levels were found on an 8×6×4 mesh. No band bends sharply enough near an edge to need a finer spacing there. The mesh has 100 distinct k-points. 15 valence and 4 conduction bands come within 1.2 eV of the edges, and BoltzTraP2 fitted each by a Fourier series that reaches 113 Å in real space.

These are the levels in eV that VASP returned at those k-points, beginning with the nearest to either edge. V1 is the highest valence level and C1 the lowest conduction level.

| k | V3 | V2 | V1 | C1 | C2 | C3 |
| --- | --- | --- | --- | --- | --- | --- |
| (0, 0.5, 0) | 1.9200 | 2.0762 | 2.0916 | 5.5986 | 6.4566 | 6.5992 |
| (0, 0, 0.5) | 1.9646 | 2.2742 | 2.3428 | 6.1051 | 6.2970 | 6.7154 |
| (0, 0, 0.25) | 1.9516 | 2.2745 | 2.3417 | 6.1054 | 6.2940 | 6.7192 |
| (0, 0.5, 0.25) | 1.9193 | 2.0768 | 2.0917 | 5.6002 | 6.4573 | 6.5976 |
| (0, 0, 0) | 1.9284 | 2.2746 | 2.3407 | 6.1057 | 6.2910 | 6.7234 |
| (0, 0.5, 0.5) | 1.9187 | 2.0772 | 2.0916 | 5.6018 | 6.4580 | 6.5963 |
| (0.125, 0, 0.5) | 1.9530 | 2.2724 | 2.3392 | 6.0459 | 6.2889 | 6.6362 |
| (0.125, 0, −0.25) | 1.9450 | 2.2725 | 2.3386 | 6.0468 | 6.2850 | 6.6355 |
| (0.125, 0, 0.25) | 1.9366 | 2.2725 | 2.3379 | 6.0454 | 6.2871 | 6.6474 |
| (0.125, 0, 0) | 1.9232 | 2.2726 | 2.3373 | 6.0463 | 6.2832 | 6.6460 |
| (0.25, 0, −0.25) | 1.9237 | 2.2728 | 2.3306 | 5.9656 | 6.2993 | 6.5572 |
| (0.25, 0, 0.5) | 1.9289 | 2.2726 | 2.3303 | 5.9651 | 6.3016 | 6.5556 |
| (0.25, 0, 0) | 1.9127 | 2.2726 | 2.3296 | 5.9644 | 6.2975 | 6.5710 |
| (0.25, 0, 0.25) | 1.9185 | 2.2724 | 2.3293 | 5.9640 | 6.2997 | 6.5696 |
| (0.375, 0, 0) | 1.9049 | 2.2778 | 2.3220 | 5.9327 | 6.3424 | 6.5291 |
| (0.375, 0, −0.25) | 1.9072 | 2.2782 | 2.3220 | 5.9338 | 6.3469 | 6.5161 |
| (0.375, 0, 0.25) | 1.9111 | 2.2775 | 2.3209 | 5.9326 | 6.3452 | 6.5302 |
| (0.375, 0, 0.5) | 1.9130 | 2.2778 | 2.3208 | 5.9336 | 6.3499 | 6.5167 |
| (0.5, 0, 0) | 1.9032 | 2.2813 | 2.3188 | 5.9295 | 6.3708 | 6.5287 |
| (0.5, 0, 0.25) | 1.9062 | 2.2814 | 2.3175 | 5.9298 | 6.3774 | 6.5213 |
| (0.5, 0, 0.5) | 1.9089 | 2.2815 | 2.3163 | 5.9302 | 6.3847 | 6.5133 |
| (0.125, 0.167, 0.25) | 1.9223 | 2.2040 | 2.3075 | 5.8921 | 6.4601 | 6.5359 |
| (0.125, 0.167, 0.5) | 1.9464 | 2.2049 | 2.3075 | 5.8932 | 6.4602 | 6.5280 |
| (0.125, 0.167, 0) | 1.9313 | 2.2041 | 2.3069 | 5.8927 | 6.4639 | 6.5257 |
| (0.125, 0.167, −0.25) | 1.9486 | 2.2048 | 2.3069 | 5.8938 | 6.4644 | 6.5178 |
| (0.25, 0.167, 0.5) | 1.9288 | 2.2125 | 2.3058 | 5.8877 | 6.4324 | 6.4588 |
| (0.25, 0.167, −0.25) | 1.9310 | 2.2129 | 2.3058 | 5.8887 | 6.4322 | 6.4521 |
| (0.25, 0.167, 0.25) | 1.9060 | 2.2118 | 2.3056 | 5.8872 | 6.4388 | 6.4582 |
| (0.25, 0.167, 0) | 1.9155 | 2.2123 | 2.3054 | 5.8881 | 6.4434 | 6.4464 |
| (0, 0.167, 0.25) | 1.9435 | 2.1791 | 2.3037 | 5.9117 | 6.3727 | 6.6722 |
| (0, 0.167, 0.5) | 1.9598 | 2.1799 | 2.3034 | 5.9137 | 6.3746 | 6.6596 |
| (0, 0.167, 0) | 1.9389 | 2.1792 | 2.3028 | 5.9114 | 6.3719 | 6.6709 |
| (0, 0.167, −0.25) | 1.9566 | 2.1799 | 2.3026 | 5.9133 | 6.3738 | 6.6586 |
| (0.375, 0.167, −0.25) | 1.9109 | 2.2063 | 2.3022 | 5.8983 | 6.3930 | 6.4571 |
| (0.375, 0.167, 0) | 1.8991 | 2.2063 | 2.3020 | 5.8978 | 6.3924 | 6.4593 |
| (0.375, 0.167, 0.5) | 1.9154 | 2.2056 | 2.3016 | 5.8980 | 6.4047 | 6.4497 |
| (0.375, 0.167, 0.25) | 1.9052 | 2.2056 | 2.3013 | 5.8975 | 6.4036 | 6.4525 |
| (0.5, 0.167, 0) | 1.9056 | 2.1881 | 2.2968 | 5.9141 | 6.3416 | 6.4581 |
| (0.5, 0.167, −0.25) | 1.9110 | 2.1872 | 2.2967 | 5.9146 | 6.3396 | 6.4626 |
| (0.5, 0.167, 0.25) | 1.9093 | 2.1880 | 2.2960 | 5.9146 | 6.3476 | 6.4529 |
| (0.5, 0.167, 0.5) | 1.9142 | 2.1870 | 2.2958 | 5.9150 | 6.3452 | 6.4576 |
| (0.125, 0.5, 0) | 1.9211 | 2.0544 | 2.1038 | 5.6473 | 6.2898 | 6.6151 |
| (0.125, −0.167, −0.25) | 1.9474 | 2.1487 | 2.2940 | 5.9608 | 6.1617 | 6.6700 |
| (0.125, −0.167, 0.5) | 1.9563 | 2.1495 | 2.2938 | 5.9620 | 6.1623 | 6.6736 |
| (0.125, 0.5, 0.25) | 1.9205 | 2.0554 | 2.1043 | 5.6478 | 6.2887 | 6.6172 |
| (0.125, −0.167, 0) | 1.9421 | 2.1484 | 2.2931 | 5.9598 | 6.1607 | 6.6719 |
| (0.125, −0.167, 0.25) | 1.9522 | 2.1492 | 2.2929 | 5.9609 | 6.1612 | 6.6760 |
| (0.125, 0.5, −0.25) | 1.9187 | 2.0547 | 2.1037 | 5.6493 | 6.2887 | 6.6176 |
| (0.125, 0.5, 0.5) | 1.9181 | 2.0557 | 2.1041 | 5.6499 | 6.2876 | 6.6195 |
| (0.375, −0.167, 0) | 1.9201 | 2.1625 | 2.2894 | 5.9324 | 6.2175 | 6.4911 |
| (0.375, −0.167, 0.25) | 1.9269 | 2.1612 | 2.2894 | 5.9329 | 6.2151 | 6.4958 |
| (0.375, −0.167, −0.25) | 1.9160 | 2.1632 | 2.2892 | 5.9334 | 6.2188 | 6.4899 |
| (0.375, −0.167, 0.5) | 1.9232 | 2.1619 | 2.2891 | 5.9338 | 6.2164 | 6.4945 |
| (0.25, −0.167, 0.5) | 1.9380 | 2.1429 | 2.2870 | 5.9853 | 6.0861 | 6.5762 |
| (0.25, −0.167, −0.25) | 1.9329 | 2.1429 | 2.2869 | 5.9843 | 6.0879 | 6.5728 |
| (0.25, −0.167, 0) | 1.9360 | 2.1421 | 2.2863 | 5.9827 | 6.0875 | 6.5739 |
| (0.25, −0.167, 0.25) | 1.9412 | 2.1420 | 2.2863 | 5.9837 | 6.0857 | 6.5775 |
| (0, 0.333, 0) | 1.9351 | 2.0805 | 2.1683 | 5.6833 | 6.4351 | 6.6166 |
| (0, 0.333, 0.25) | 1.9321 | 2.0810 | 2.1685 | 5.6846 | 6.4347 | 6.6179 |
| (0, 0.333, −0.25) | 1.9404 | 2.0807 | 2.1681 | 5.6851 | 6.4371 | 6.6082 |
| (0, 0.333, 0.5) | 1.9380 | 2.0813 | 2.1684 | 5.6864 | 6.4368 | 6.6095 |
| (0.125, 0.333, 0) | 1.9357 | 2.0942 | 2.1838 | 5.7215 | 6.3604 | 6.5770 |
| (0.125, 0.333, 0.25) | 1.9266 | 2.0951 | 2.1840 | 5.7219 | 6.3577 | 6.5830 |
| (0.125, 0.333, −0.25) | 1.9395 | 2.0947 | 2.1839 | 5.7232 | 6.3570 | 6.5800 |
| (0.125, 0.333, 0.5) | 1.9320 | 2.0955 | 2.1840 | 5.7235 | 6.3544 | 6.5859 |
| (0.125, −0.333, 0) | 1.9340 | 2.0405 | 2.1607 | 5.7263 | 6.2321 | 6.6467 |
| (0.125, −0.333, 0.25) | 1.9377 | 2.0409 | 2.1611 | 5.7269 | 6.2325 | 6.6489 |
| (0.125, −0.333, −0.25) | 1.9319 | 2.0411 | 2.1608 | 5.7282 | 6.2323 | 6.6468 |
| (0.125, −0.333, 0.5) | 1.9357 | 2.0415 | 2.1614 | 5.7289 | 6.2327 | 6.6489 |
| (0.5, 0.333, 0) | 1.9120 | 2.0445 | 2.2116 | 5.8760 | 6.3003 | 6.3923 |
| (0.5, 0.333, −0.25) | 1.9205 | 2.0438 | 2.2114 | 5.8766 | 6.2957 | 6.3963 |
| (0.375, 0.333, 0) | 1.9058 | 2.0672 | 2.2113 | 5.8516 | 6.3097 | 6.4095 |
| (0.375, 0.333, 0.25) | 1.9181 | 2.0666 | 2.2112 | 5.8514 | 6.3097 | 6.4108 |
| (0.5, 0.333, 0.25) | 1.9230 | 2.0436 | 2.2110 | 5.8761 | 6.3009 | 6.3935 |
| (0.375, 0.333, −0.25) | 1.9204 | 2.0681 | 2.2108 | 5.8522 | 6.3050 | 6.4149 |
| (0.375, 0.333, 0.5) | 1.9267 | 2.0674 | 2.2107 | 5.8520 | 6.3050 | 6.4162 |
| (0.5, 0.333, 0.5) | 1.9285 | 2.0429 | 2.2107 | 5.8766 | 6.2963 | 6.3975 |
| (0.25, 0.333, 0.25) | 1.9111 | 2.0850 | 2.2000 | 5.7977 | 6.2771 | 6.4903 |
| (0.25, 0.333, 0) | 1.9235 | 2.0847 | 2.1999 | 5.7979 | 6.2789 | 6.4856 |
| (0.25, 0.333, 0.5) | 1.9239 | 2.0862 | 2.1998 | 5.7984 | 6.2736 | 6.4964 |
| (0.25, 0.333, −0.25) | 1.9306 | 2.0859 | 2.1998 | 5.7987 | 6.2754 | 6.4916 |
| (0.375, −0.333, 0.25) | 1.9353 | 2.0140 | 2.1958 | 5.8742 | 6.1765 | 6.4402 |
| (0.375, −0.333, 0.5) | 1.9302 | 2.0148 | 2.1952 | 5.8746 | 6.1765 | 6.4444 |
| (0.375, −0.333, 0) | 1.9294 | 2.0155 | 2.1950 | 5.8743 | 6.1792 | 6.4372 |
| (0.375, −0.333, −0.25) | 1.9239 | 2.0164 | 2.1945 | 5.8748 | 6.1792 | 6.4414 |
| (0.25, 0.5, 0.25) | 1.9198 | 2.0168 | 2.1287 | 5.7556 | 6.1752 | 6.5092 |
| (0.25, 0.5, 0) | 1.9205 | 2.0161 | 2.1278 | 5.7558 | 6.1770 | 6.5075 |
| (0.25, 0.5, 0.5) | 1.9171 | 2.0176 | 2.1279 | 5.7571 | 6.1741 | 6.5127 |
| (0.25, 0.5, −0.25) | 1.9178 | 2.0169 | 2.1270 | 5.7573 | 6.1760 | 6.5110 |
| (0.25, −0.333, 0.25) | 1.9434 | 2.0047 | 2.1722 | 5.8224 | 6.1106 | 6.5430 |
| (0.25, −0.333, 0.5) | 1.9375 | 2.0056 | 2.1722 | 5.8240 | 6.1108 | 6.5461 |
| (0.25, −0.333, 0) | 1.9435 | 2.0042 | 2.1710 | 5.8228 | 6.1118 | 6.5392 |
| (0.25, −0.333, −0.25) | 1.9376 | 2.0051 | 2.1710 | 5.8244 | 6.1119 | 6.5420 |
| (0.5, 0.5, 0) | 1.9170 | 1.9872 | 2.1662 | 5.8549 | 6.2930 | 6.3636 |
| (0.5, 0.5, 0.25) | 1.9304 | 1.9856 | 2.1657 | 5.8549 | 6.2901 | 6.3666 |
| (0.5, 0.5, 0.5) | 1.9389 | 1.9839 | 2.1653 | 5.8549 | 6.2874 | 6.3694 |
| (0.375, 0.5, 0.25) | 1.9297 | 1.9895 | 2.1548 | 5.8331 | 6.2224 | 6.4073 |
| (0.375, 0.5, 0) | 1.9215 | 1.9902 | 2.1544 | 5.8335 | 6.2247 | 6.4052 |
| (0.375, 0.5, 0.5) | 1.9276 | 1.9912 | 2.1537 | 5.8338 | 6.2206 | 6.4107 |
| (0.375, 0.5, −0.25) | 1.9194 | 1.9918 | 2.1533 | 5.8342 | 6.2228 | 6.4087 |

BoltzTraP2 returned 2.3428 eV for the valence band's top and 5.5987 eV for the conduction band's bottom. Their difference is a gap of 3.256 eV, against 3.219 eV in the run that relaxed the cell, which had rVV10 and other settings. A semilocal gap is too narrow, and a hybrid functional widens it by mixing in exact exchange. In separate runs in our DFT code, the dielectric-dependent hybrid of r²SCAN made this state's gap 2.846 eV wider than r²SCAN did, so for transport the two sides were moved that much further apart. That matters only for carriers that heat excites across it, and leaves the masses as they are.

A series can swing between its points, so 40 further k-points beside the edges were calculated and kept out of the fit:

| k | V1 calculated | V1 fitted | C1 calculated | C1 fitted |
| --- | --- | --- | --- | --- |
| (0.009, −0.005, 0.011) | 2.3406 | 2.3407 | 6.1055 | 6.1051 |
| (0.006, 0.026, −0.028) | 2.3403 | 2.3402 | 6.0959 | 6.0984 |
| (−0.024, 0.016, 0.071) | 2.3407 | 2.3405 | 6.1043 | 6.1006 |
| (−0.044, 0.068, −0.057) | 2.3367 | 2.3348 | 6.0756 | 6.0631 |
| (0.009, −0.005, 0.261) | 2.3417 | 2.3417 | 6.1052 | 6.1048 |
| (0.006, 0.026, 0.222) | 2.3414 | 2.3411 | 6.0953 | 6.0980 |
| (−0.024, 0.016, 0.321) | 2.3421 | 2.3419 | 6.1038 | 6.1003 |
| (−0.044, 0.068, 0.193) | 2.3379 | 2.3358 | 6.0749 | 6.0631 |
| (0.009, −0.005, −0.489) | 2.3428 | 2.3428 | 6.1049 | 6.1045 |
| (0.006, 0.026, 0.472) | 2.3424 | 2.3422 | 6.0955 | 6.0979 |
| (−0.024, 0.016, −0.429) | 2.3424 | 2.3422 | 6.1037 | 6.1001 |
| (−0.044, 0.068, 0.443) | 2.3384 | 2.3366 | 6.0754 | 6.0634 |
| (0.009, 0.495, 0.011) | 2.0918 | 2.0918 | 5.5989 | 5.5990 |
| (0.006, −0.474, −0.028) | 2.0937 | 2.0936 | 5.6009 | 5.6007 |
| (−0.024, −0.484, 0.071) | 2.0934 | 2.0933 | 5.6016 | 5.6019 |
| (−0.044, −0.432, −0.057) | 2.1089 | 2.1097 | 5.6195 | 5.6216 |
| (0.009, 0.495, 0.261) | 2.0918 | 2.0919 | 5.6006 | 5.6006 |
| (0.006, −0.474, 0.222) | 2.0936 | 2.0937 | 5.6021 | 5.6019 |
| (−0.024, −0.484, 0.321) | 2.0935 | 2.0934 | 5.6038 | 5.6041 |
| (−0.044, −0.432, 0.193) | 2.1090 | 2.1096 | 5.6209 | 5.6229 |
| (0.009, 0.495, −0.489) | 2.0918 | 2.0918 | 5.6022 | 5.6022 |
| (0.006, −0.474, 0.472) | 2.0936 | 2.0936 | 5.6040 | 5.6038 |
| (−0.024, −0.484, −0.429) | 2.0934 | 2.0934 | 5.6043 | 5.6046 |
| (−0.044, −0.432, 0.443) | 2.1091 | 2.1097 | 5.6227 | 5.6247 |
| (0.134, −0.005, −0.489) | 2.3388 | 2.3385 | 6.0426 | 6.0411 |
| (0.131, 0.026, 0.472) | 2.3380 | 2.3391 | 6.0219 | 6.0298 |
| (0.101, 0.016, −0.429) | 2.3400 | 2.3407 | 6.0517 | 6.0573 |
| (0.081, 0.068, 0.443) | 2.3377 | 2.3380 | 6.0166 | 6.0315 |
| (0.134, −0.005, −0.239) | 2.3382 | 2.3379 | 6.0435 | 6.0419 |
| (0.131, 0.026, −0.278) | 2.3375 | 2.3387 | 6.0229 | 6.0309 |
| (0.101, 0.016, −0.179) | 2.3388 | 2.3395 | 6.0523 | 6.0579 |
| (0.081, 0.068, −0.307) | 2.3369 | 2.3374 | 6.0176 | 6.0325 |
| (0.134, 0.495, 0.011) | 2.1057 | 2.1058 | 5.6540 | 5.6545 |
| (0.131, −0.474, −0.028) | 2.1043 | 2.1039 | 5.6539 | 5.6518 |
| (0.101, −0.484, 0.071) | 2.1001 | 2.0995 | 5.6316 | 5.6301 |
| (0.081, −0.432, −0.057) | 2.1063 | 2.1055 | 5.6332 | 5.6288 |
| (0.134, 0.495, 0.261) | 2.1062 | 2.1063 | 5.6546 | 5.6550 |
| (0.131, −0.474, 0.222) | 2.1048 | 2.1045 | 5.6540 | 5.6518 |
| (0.101, −0.484, 0.321) | 2.1004 | 2.0999 | 5.6332 | 5.6317 |
| (0.081, −0.432, 0.193) | 2.1065 | 2.1059 | 5.6334 | 5.6289 |

Over all the bands, weighted by how near each level is to its edge, the root mean square miss is 1.3 meV. The series doesn't overshoot the calculated edges.

### Valleys and band edges

A valley is a minimum of a band's distance from the gap. Minima with a barrier of under 15 meV between them count as one valley, which is placed at a point of symmetry if it holds one, and its depth is that of its lowest point. These lie within 0.3 eV of their edge. Copies are those that symmetry makes, less any that are joined in that way, and more copies or bands hold more carriers at the same energy.

| Carriers | k | Depth (eV) | Copies | Bands |
| --- | --- | --- | --- | --- |
| holes | (0, 0, 0.5) | 0.000 | 1 | 1 |
| holes | (0.5, 0, 0.5) | 0.061 | 1 | 1 |
| electrons | (0, 0.5, 0) | 0.000 | 1 | 1 |

The highest valence band is 0.25 eV wide among the calculated points, and the lowest conduction band 0.51 eV.

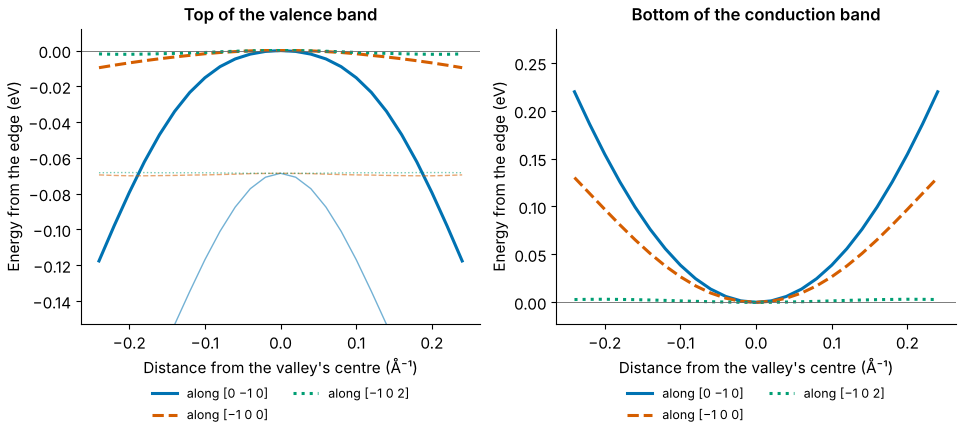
The interpolated bands of K3AgSe2O6 (F2) near each edge, in r²SCAN, along the three principal axes of that side's conductivity. Thick lines are the band at the edge, and thin ones any of the next three that come into view. The two panels have their own scales.

The band at the holes' edge, in eV from that edge, through k = (0, 0, 0.5):

| Distance (Å⁻¹) | Along [0 −1 0] | Along [−1 0 0] | Along [−1 0 2] |
| --- | --- | --- | --- |
| −0.24 | −0.1176 | −0.0096 | −0.0019 |
| −0.22 | −0.0980 | −0.0082 | −0.0021 |
| −0.20 | −0.0794 | −0.0069 | −0.0021 |
| −0.18 | −0.0622 | −0.0057 | −0.0020 |
| −0.16 | −0.0470 | −0.0046 | −0.0018 |
| −0.14 | −0.0340 | −0.0036 | −0.0016 |
| −0.12 | −0.0234 | −0.0027 | −0.0013 |
| −0.10 | −0.0152 | −0.0018 | −0.0011 |
| −0.08 | −0.0090 | −0.0011 | −0.0007 |
| −0.06 | −0.0047 | −0.0006 | −0.0004 |
| −0.04 | −0.0020 | −0.0002 | −0.0002 |
| −0.02 | −0.0005 | 0.0000 | 0.0000 |
| 0.00 | 0.0000 | 0.0000 | 0.0000 |
| 0.02 | −0.0005 | 0.0000 | 0.0000 |
| 0.04 | −0.0020 | −0.0002 | −0.0002 |
| 0.06 | −0.0047 | −0.0006 | −0.0004 |
| 0.08 | −0.0090 | −0.0011 | −0.0007 |
| 0.10 | −0.0152 | −0.0018 | −0.0011 |
| 0.12 | −0.0234 | −0.0027 | −0.0013 |
| 0.14 | −0.0340 | −0.0036 | −0.0016 |
| 0.16 | −0.0470 | −0.0046 | −0.0018 |
| 0.18 | −0.0622 | −0.0057 | −0.0020 |
| 0.20 | −0.0794 | −0.0069 | −0.0021 |
| 0.22 | −0.0980 | −0.0082 | −0.0021 |
| 0.24 | −0.1176 | −0.0096 | −0.0019 |

Its rise is its mean move away from the gap at ±0.04 Å⁻¹, and a parabola has m/mₑ = 3.81 eV Å² × k² over that rise. These masses are the fitted series' at this one point, and the next section's average over all the warm carriers.

| Along | Rise (meV) | Mass (mₑ) |
| --- | --- | --- |
| [0 −1 0] | 2.00 | 3.0 |
| [−1 0 0] | 0.20 | flat |
| [−1 0 2] | 0.20 | flat |

The band at the electrons' edge, in eV from that edge, through k = (0, 0.5, 0):

| Distance (Å⁻¹) | Along [0 −1 0] | Along [−1 0 0] | Along [−1 0 2] |
| --- | --- | --- | --- |
| −0.24 | 0.2198 | 0.1302 | 0.0028 |
| −0.22 | 0.1861 | 0.1136 | 0.0030 |
| −0.20 | 0.1546 | 0.0970 | 0.0031 |
| −0.18 | 0.1257 | 0.0808 | 0.0029 |
| −0.16 | 0.0995 | 0.0653 | 0.0027 |
| −0.14 | 0.0762 | 0.0509 | 0.0023 |
| −0.12 | 0.0559 | 0.0379 | 0.0019 |
| −0.10 | 0.0387 | 0.0266 | 0.0014 |
| −0.08 | 0.0246 | 0.0171 | 0.0009 |
| −0.06 | 0.0137 | 0.0096 | 0.0005 |
| −0.04 | 0.0060 | 0.0042 | 0.0002 |
| −0.02 | 0.0014 | 0.0009 | −0.0001 |
| 0.00 | −0.0001 | −0.0001 | −0.0001 |
| 0.02 | 0.0014 | 0.0009 | −0.0001 |
| 0.04 | 0.0060 | 0.0042 | 0.0002 |
| 0.06 | 0.0137 | 0.0096 | 0.0005 |
| 0.08 | 0.0246 | 0.0171 | 0.0009 |
| 0.10 | 0.0387 | 0.0266 | 0.0014 |
| 0.12 | 0.0559 | 0.0379 | 0.0019 |
| 0.14 | 0.0762 | 0.0509 | 0.0023 |
| 0.16 | 0.0995 | 0.0653 | 0.0027 |
| 0.18 | 0.1257 | 0.0808 | 0.0029 |
| 0.20 | 0.1546 | 0.0970 | 0.0031 |
| 0.22 | 0.1861 | 0.1136 | 0.0030 |
| 0.24 | 0.2198 | 0.1302 | 0.0028 |

Its rises and masses are found in the same way. A rise that is smaller than the fit's miss gives only a rough mass.

| Along | Rise (meV) | Mass (mₑ) |
| --- | --- | --- |
| [0 −1 0] | 6.10 | 1.0 |
| [−1 0 0] | 4.30 | 1.4 |
| [−1 0 2] | 0.30 | 20 |

### Effective masses

The mass that counts for conduction averages over every valley and band that the carriers occupy. With one time τ between collisions, σ = ne²τ/m, so the calculated σ/τ and n give the tensor 1/m without any knowledge of τ.

For holes at 300 K, BoltzTraP2 returned these densities and conductivities, with σ/τ in 10¹⁶ S/(m s):

| Fermi level into the band (eV) | Holes per cm³ | xx | xy | xz | yy | yz | zz |
| --- | --- | --- | --- | --- | --- | --- | --- |
| −0.280 | 1.16×10¹⁶ | 0.0004 | 0.0011 | 0.0000 | 0.0160 | 0.0000 | 0.0000 |
| −0.260 | 2.52×10¹⁶ | 0.0010 | 0.0024 | 0.0000 | 0.0347 | 0.0001 | 0.0000 |
| −0.240 | 5.47×10¹⁶ | 0.0021 | 0.0051 | 0.0000 | 0.0753 | 0.0001 | 0.0001 |
| −0.220 | 1.19×10¹⁷ | 0.0045 | 0.0111 | 0.0000 | 0.1633 | 0.0003 | 0.0001 |
| −0.200 | 2.57×10¹⁷ | 0.0097 | 0.0241 | 0.0000 | 0.3539 | 0.0006 | 0.0002 |
| −0.180 | 5.57×10¹⁷ | 0.0211 | 0.0523 | 0.0000 | 0.7671 | 0.0012 | 0.0005 |
| −0.160 | 1.21×10¹⁸ | 0.0456 | 0.1133 | 0.0000 | 1.6619 | 0.0026 | 0.0011 |
| −0.140 | 2.61×10¹⁸ | 0.0987 | 0.2455 | 0.0001 | 3.5987 | 0.0056 | 0.0024 |
| −0.120 | 5.65×10¹⁸ | 0.2132 | 0.5314 | 0.0001 | 7.7833 | 0.0121 | 0.0052 |
| −0.100 | 1.22×10¹⁹ | 0.4584 | 1.1485 | 0.0003 | 16.7904 | 0.0261 | 0.0111 |
| −0.080 | 2.61×10¹⁹ | 0.9766 | 2.4734 | 0.0006 | 36.0233 | 0.0560 | 0.0233 |
| −0.060 | 5.52×10¹⁹ | 2.0412 | 5.2880 | 0.0015 | 76.4129 | 0.1181 | 0.0476 |

Between those rows, the 1.0×10¹⁷ holes per cm³ of a net doping of 10¹⁷ have this σ/τ, in the same unit:

```
    0.003782     0.009387     0.000002
    0.009387     0.137727     0.000215
    0.000002     0.000215     0.000092
```

Dividing by ne²/mₑ = 0.2818, also in that unit, gives 1/m in 1/mₑ:

```
    0.01342     0.03331     0.00001
    0.03331     0.48875     0.00076
    0.00001     0.00076     0.00033
```

Its principal masses are 2.0 along [0 1 0], over 30 along [1 0 0] and over 30 along [−1 0 2]. The conductivity mass of grains side by side is their harmonic mean, 5.97 mₑ. The Fermi level lies 0.224 eV from the edge, inside the gap, where one parabolic band of free electrons would hold 4.26×10¹⁵ per cm³. The density-of-states mass is therefore (1.00×10¹⁷/4.26×10¹⁵)^(2/3) = 8.19 mₑ.

With four different tenths of the k-points left out of the fit, though never the two at the edges, the conductivity mass is 5.961, 5.960, 5.945 and 5.964. Its largest change, 0.025 mₑ, is taken as the error from the sampling.

For electrons at 300 K, BoltzTraP2 returned these densities and conductivities, with σ/τ in 10¹⁶ S/(m s):

| Fermi level into the band (eV) | Electrons per cm³ | xx | xy | xz | yy | yz | zz |
| --- | --- | --- | --- | --- | --- | --- | --- |
| −0.230 | 1.12×10¹⁶ | 0.0200 | 0.0012 | 0.0000 | 0.0310 | 0.0000 | 0.0000 |
| −0.210 | 2.42×10¹⁶ | 0.0433 | 0.0026 | 0.0000 | 0.0672 | 0.0001 | 0.0001 |
| −0.190 | 5.24×10¹⁶ | 0.0939 | 0.0056 | −0.0001 | 0.1458 | 0.0002 | 0.0002 |
| −0.170 | 1.14×10¹⁷ | 0.2035 | 0.0121 | −0.0001 | 0.3159 | 0.0005 | 0.0005 |
| −0.150 | 2.46×10¹⁷ | 0.4408 | 0.0262 | −0.0003 | 0.6842 | 0.0010 | 0.0010 |
| −0.130 | 5.33×10¹⁷ | 0.9539 | 0.0569 | −0.0006 | 1.4806 | 0.0021 | 0.0021 |
| −0.110 | 1.15×10¹⁸ | 2.0600 | 0.1234 | −0.0013 | 3.1978 | 0.0046 | 0.0046 |
| −0.090 | 2.48×10¹⁸ | 4.4296 | 0.2678 | −0.0029 | 6.8782 | 0.0099 | 0.0098 |
| −0.070 | 5.28×10¹⁸ | 9.4394 | 0.5823 | −0.0060 | 14.6662 | 0.0211 | 0.0205 |
| −0.050 | 1.11×10¹⁹ | 19.7481 | 1.2684 | −0.0124 | 30.7221 | 0.0442 | 0.0416 |
| −0.030 | 2.24×10¹⁹ | 39.8822 | 2.7643 | −0.0241 | 62.2065 | 0.0893 | 0.0789 |
| −0.010 | 4.30×10¹⁹ | 75.8114 | 5.9732 | −0.0430 | 118.8460 | 0.1698 | 0.1345 |
| +0.010 | 7.59×10¹⁹ | 131.9900 | 12.5018 | −0.0677 | 208.7970 | 0.2964 | 0.1989 |

Between those rows, the 1.0×10¹⁷ electrons per cm³ of a net doping of 10¹⁷ have this σ/τ, in the same unit:

```
    0.1791     0.0106    -0.0001
    0.0106     0.2779     0.0004
   -0.0001     0.0004     0.0004
```

Dividing by ne²/mₑ = 0.2818, also in that unit, gives 1/m in 1/mₑ:

```
    0.636     0.038     0.000
    0.038     0.986     0.001
    0.000     0.001     0.001
```

Its principal masses are 1.0 along [0 1 0], 1.6 along [1 0 0] and over 30 along [−1 0 2]. The conductivity mass of grains side by side is their harmonic mean, 1.85 mₑ. The Fermi level lies 0.173 eV from the edge, inside the gap, where one parabolic band of free electrons would hold 3.08×10¹⁶ per cm³. The density-of-states mass is therefore (1.00×10¹⁷/3.08×10¹⁶)^(2/3) = 2.19 mₑ.

With four different tenths of the k-points left out of the fit, though never the two at the edges, the conductivity mass is 1.846, 1.847, 1.849 and 1.843. Its largest change, 0.0054 mₑ, is taken as the error from the sampling. BoltzTraP2's four fits and sums, for both carriers, took 23 s on 4 CPUs (AMD EPYC).

Hotter carriers reach further from the edge, where a band is no longer a parabola and other valleys begin:

| Carriers | T (K) | Lightest | Middle | Heaviest | Conductivity mass | Density-of-states mass |
| --- | --- | --- | --- | --- | --- | --- |
| holes | 300 | 2.04 | over 30 | over 30 | 5.97 | 8.19 |
| holes | 600 | 1.99 | over 30 | over 30 | 5.87 | 6.36 |
| holes | 900 | 2.28 | over 30 | over 30 | 6.70 | 5.45 |
| electrons | 300 | 1.01 | 1.58 | over 30 | 1.85 | 2.19 |
| electrons | 600 | 1.09 | 2.04 | over 30 | 2.13 | 1.87 |
| electrons | 900 | 1.26 | 2.85 | over 30 | 2.62 | 1.79 |

### Polarons

A carrier in a polar crystal polarises the ions round it, and drags that cloud along. The coupling comes from the gap between the electronic permittivity ε∞ and the static one ε₀, which were calculated with the infrared response:

```
    3.056     0.058     0.034
    0.058     2.855     0.031
    0.034     0.031     2.957
```

```
    9.661    -2.248    -0.097
   -2.248     9.039    -0.233
   -0.097    -0.233     6.372
```

For long waves along x, y and z the longitudinal modes are the zeros of ε(ω), and each contributes a part of 1/ε∞ − 1/ε₀, here divided by three for the mean over the directions. The strongest are:

| Wave along | Energy (meV) | Frequency (THz) | Part of 1/ε∞ − 1/ε₀ |
| --- | --- | --- | --- |
| z | 29.5 | 7.14 | 0.0126 |
| x | 98.5 | 23.81 | 0.0101 |
| y | 20.8 | 5.04 | 0.0099 |
| x | 2.8 | 0.68 | 0.0083 |
| y | 24.6 | 5.95 | 0.0064 |
| x | 24.7 | 5.98 | 0.0063 |
| x | 25.6 | 6.19 | 0.0062 |
| y | 25.6 | 6.19 | 0.0051 |
| y | 61.1 | 14.79 | 0.0050 |
| y | 55.2 | 13.34 | 0.0047 |
| x | 34.9 | 8.44 | 0.0046 |
| y | 2.7 | 0.65 | 0.0045 |
| y | 11.3 | 2.72 | 0.0043 |
| y | 26.5 | 6.41 | 0.0040 |
| z | 103.3 | 24.97 | 0.0040 |
| z | 105.5 | 25.50 | 0.0039 |
| x | 22.8 | 5.52 | 0.0039 |
| y | 96.1 | 23.23 | 0.0038 |
| y | 12.9 | 3.12 | 0.0035 |
| z | 98.6 | 23.85 | 0.0035 |
| x | 45.1 | 10.90 | 0.0033 |
| z | 20.4 | 4.94 | 0.0032 |
| z | 27.7 | 6.71 | 0.0032 |
| x | 17.0 | 4.11 | 0.0030 |
| y | 22.5 | 5.43 | 0.0027 |
| x | 21.0 | 5.07 | 0.0027 |
| z | 22.7 | 5.48 | 0.0027 |
| x | 88.9 | 21.49 | 0.0027 |
| z | 55.2 | 13.35 | 0.0026 |
| y | 4.3 | 1.05 | 0.0025 |

All of them add up to 0.2149. They are replaced by the one phonon that a slow carrier would absorb as often, which is 20.8 meV at 300 K.

For holes, with their conductivity mass at 300 K, Fröhlich's coupling is α = (1/ε∞ − 1/ε₀) √(m Ry/ħω) = 0.2149 × √(5.97 × 13.606/0.0208) = 13.42. Feynman's model ties the carrier by a spring to a second particle that stands for the cloud, and chooses its two frequencies v and w, in units of ω, to make the energy least. At 0 K they are 23.74 and 1.10, which binds the polaron by 457 meV. At 300 K the free energy is least for 29.64 and 3.09. The length √(ħ/mω) is 7.8 Å, so the radius is 7.8 × √(3v/(2(v² − w²))) = 1.8 Å. That is under 5 Å, no more than a few bonds, so the continuum fails: its binding isn't to be believed, and its mass and mobility aren't given. Such a carrier is likely to trap itself on one site and move by hopping.

For electrons, with their conductivity mass at 300 K, Fröhlich's coupling is α = (1/ε∞ − 1/ε₀) √(m Ry/ħω) = 0.2149 × √(1.85 × 13.606/0.0208) = 7.47. Feynman's model ties the carrier by a spring to a second particle that stands for the cloud, and chooses its two frequencies v and w, in units of ω, to make the energy least. At 0 K they are 6.57 and 1.50, which binds the polaron by 184 meV. At 300 K the free energy is least for 14.46 and 5.36. The length √(ħ/mω) is 14.1 Å, so the radius is 14.1 × √(3v/(2(v² − w²))) = 4.9 Å. That is under 5 Å, no more than a few bonds, so the continuum fails: its binding isn't to be believed, and its mass and mobility aren't given. Such a carrier is likely to trap itself on one site and move by hopping.

| Carriers | T (K) | Phonon (meV) | α | v | w | Radius (Å) |
| --- | --- | --- | --- | --- | --- | --- |
| holes | 300 | 20.8 | 13.42 | 29.64 | 3.09 | 1.8 |
| holes | 600 | 21.5 | 13.21 | 35.17 | 8.18 | 1.6 |
| holes | 900 | 21.4 | 13.22 | 43.05 | 14.51 | 1.5 |
| electrons | 300 | 20.8 | 7.47 | 14.46 | 5.36 | 4.9 |
| electrons | 600 | 21.5 | 7.35 | 22.49 | 11.95 | 4.2 |
| electrons | 900 | 21.4 | 7.36 | 31.13 | 19.06 | 3.8 |

The model takes one round, parabolic band, with its mass at 300 K in every row, and one phonon, and leaves out the short-range pull of the lattice, which can trap a carrier even where the radius is large. Unlike the Boltzmann solver below, it allows for a collision that only deflects a carrier slightly, and doesn't follow hot carriers into other parts of the bands.

### Deformation potentials

A sound wave scatters a carrier by moving its level. So the cell was stretched and sheared by 1% in each of the six ways, which takes 6 distinct runs, and every level was followed on a 4×3×3 mesh, without spin–orbit coupling. The atoms shift with each strain, as they would in a sound wave, by the linear response of the potential PET-MAD, at most 0.037 Å here. Without rVV10 the cell isn't quite at rest, so a strain can lower the energy. A periodic cell has no vacuum to measure from, so levels are measured from the mean electrostatic potential at the atoms' cores. The table has the highest valence and lowest conduction levels on that mesh.

For the unstrained cell VASP printed:

```
       N       E                     dE             d eps       ncg     rms          rms(c)
DAV:   1    -0.376684188154E+03   -0.37668E+03   -0.63590E+00  9273   0.171E+01    0.252E+00
DAV:   2    -0.376594375060E+03    0.89813E-01   -0.13199E+00 10155   0.764E+00    0.177E+00
DAV:   3    -0.376552979166E+03    0.41396E-01   -0.19671E-01 11649   0.267E+00    0.118E+00
DAV:   4    -0.376528003260E+03    0.24976E-01   -0.51226E-02 11163   0.166E+00    0.496E-01
DAV:   5    -0.376507343098E+03    0.20660E-01   -0.33384E-02 11325   0.176E+00    0.280E-01
DAV:   6    -0.376508415398E+03   -0.10723E-02   -0.25995E-02  9768   0.639E-01    0.236E-01
DAV:   7    -0.376506532215E+03    0.18832E-02   -0.26092E-03  9723   0.277E-01    0.122E-01
DAV:   8    -0.376505104761E+03    0.14275E-02   -0.40946E-03 10263   0.406E-01    0.973E-02
DAV:   9    -0.376505044132E+03    0.60629E-04   -0.20968E-03 10173   0.209E-01    0.584E-02
DAV:  10    -0.376505073038E+03   -0.28907E-04   -0.49039E-04  8346   0.863E-02    0.371E-02
DAV:  11    -0.376505064039E+03    0.89993E-05   -0.41472E-05  5016   0.666E-02    0.202E-02
DAV:  12    -0.376505064216E+03   -0.17726E-06   -0.61314E-05  4557   0.455E-02
   1 F= -.37650506E+03 E0= -.37650506E+03  d E =-.722439E-19
```

Its potentials at the cores, in eV, are O −121.1195, O −121.2045, O −120.7593, O −120.6915, O −120.9102, O −120.5476, O −120.5472, O −120.6907, O −120.9105, O −120.7614, O −121.1227, O −121.2054, O −120.3385, O −120.2709, O −120.3004, O −120.2998, O −120.3375, O −120.2705, K −81.9745, K −82.4493, K −82.0405, K −82.1768, K −82.4510, K −81.9741, K −82.3572, K −82.0400, K −82.3590, Se −62.0254, Se −61.7863, Se −61.7862, Se −62.0274, Se −61.5152, Se −61.5147, Ag −94.7978, Ag −95.5657 and Ag −94.7976. A shift in the table is the change in a level less the change in their mean.

| Strain | Energy change (meV) | Core potential (eV) | Valence top (eV) | Conduction bottom (eV) | Top's shift (meV) | Bottom's shift (meV) |
| --- | --- | --- | --- | --- | --- | --- |
| none | 0.0 | −99.1091 | 2.3422 | 5.6834 | 0.0 | 0.0 |
| +xx | −27.3 | −99.1845 | 2.2485 | 5.5965 | −18.3 | −11.5 |
| +yy | −31.2 | −99.1847 | 2.2566 | 5.6047 | −9.9 | −3.0 |
| +zz | −24.9 | −99.1852 | 2.2721 | 5.5904 | +6.0 | −16.9 |
| +yz | 3.9 | −99.1083 | 2.3433 | 5.7032 | +0.4 | +19.1 |
| +xz | 3.9 | −99.1081 | 2.3413 | 5.7024 | −1.9 | +18.0 |
| +xy | 3.1 | −99.1087 | 2.3382 | 5.6746 | −4.4 | −9.2 |

A deformation potential is the size of a level's shift over the strain. AMSET takes each level's own. To sum them up, each level counts by exp(−ΔE/30 meV), where ΔE is its distance from the edge. These levels have 90% of the weight at the holes' edge, with their potentials in eV:

| Level | k | ΔE (meV) | Weight | xx | yy | zz | yz | xz | xy |
| --- | --- | --- | --- | --- | --- | --- | --- | --- | --- |
| V1 | (0, 0, 0.333) | 0 | 0.103 | 1.83 | 0.99 | 0.60 | 0.04 | 0.19 | 0.44 |
| V1 | (0, 0, −0.333) | 0 | 0.103 | 1.83 | 0.99 | 0.60 | 0.04 | 0.19 | 0.44 |
| V1 | (0, 0, 0) | 2 | 0.098 | 1.83 | 0.99 | 0.61 | 0.05 | 0.19 | 0.44 |
| V1 | (0.25, 0, −0.333) | 11 | 0.070 | 1.75 | 1.05 | 0.25 | 0.05 | 0.07 | 0.66 |
| V1 | (−0.25, 0, 0.333) | 11 | 0.070 | 1.75 | 1.05 | 0.25 | 0.05 | 0.07 | 0.66 |
| V1 | (0.25, 0, 0) | 13 | 0.068 | 1.75 | 1.04 | 0.26 | 0.05 | 0.08 | 0.66 |
| V1 | (0.25, 0, 0.333) | 13 | 0.068 | 1.76 | 1.05 | 0.25 | 0.03 | 0.06 | 0.67 |
| V1 | (−0.25, 0, 0) | 13 | 0.068 | 1.75 | 1.04 | 0.26 | 0.05 | 0.08 | 0.66 |
| V1 | (−0.25, 0, −0.333) | 13 | 0.068 | 1.76 | 1.05 | 0.25 | 0.03 | 0.06 | 0.67 |
| V1 | (0.5, 0, 0) | 23 | 0.047 | 1.86 | 0.80 | 0.10 | 0.00 | 0.13 | 0.78 |
| V1 | (0.5, 0, 0.333) | 25 | 0.044 | 1.84 | 0.80 | 0.13 | 0.02 | 0.13 | 0.78 |
| V1 | (0.5, 0, −0.333) | 25 | 0.044 | 1.84 | 0.80 | 0.13 | 0.02 | 0.13 | 0.78 |
| V2 | (0.5, 0, 0.333) | 61 | 0.014 | 0.63 | 2.54 | 1.34 | 0.01 | 1.08 | 1.06 |
| V2 | (0.5, 0, −0.333) | 61 | 0.014 | 0.63 | 2.54 | 1.34 | 0.01 | 1.08 | 1.06 |
| V2 | (0.5, 0, 0) | 61 | 0.014 | 0.63 | 2.54 | 1.33 | 0.00 | 1.07 | 1.07 |
| V2 | (0, 0, 0) | 68 | 0.011 | 0.99 | 2.52 | 1.33 | 0.09 | 1.04 | 1.02 |

The mean over all the levels is:

```
    1.66     0.66     0.25
    0.66     1.19     0.05
    0.25     0.05     0.48
```

These levels have 100% of the weight at the electrons' edge, with their potentials in eV:

| Level | k | ΔE (meV) | Weight | xx | yy | zz | yz | xz | xy |
| --- | --- | --- | --- | --- | --- | --- | --- | --- | --- |
| C1 | (0, 0.333, 0) | 0 | 0.170 | 1.15 | 0.30 | 1.69 | 1.91 | 1.80 | 0.92 |
| C1 | (0, −0.333, 0) | 0 | 0.170 | 1.15 | 0.30 | 1.69 | 1.91 | 1.80 | 0.92 |
| C1 | (0, 0.333, 0.333) | 2 | 0.158 | 1.15 | 0.31 | 1.72 | 1.90 | 1.80 | 0.93 |
| C1 | (0, −0.333, −0.333) | 2 | 0.158 | 1.15 | 0.31 | 1.72 | 1.90 | 1.80 | 0.93 |
| C1 | (0, 0.333, −0.333) | 2 | 0.156 | 1.14 | 0.30 | 1.69 | 1.91 | 1.81 | 0.92 |
| C1 | (0, −0.333, 0.333) | 2 | 0.156 | 1.14 | 0.30 | 1.69 | 1.91 | 1.81 | 0.92 |
| C1 | (0.25, 0.333, 0.333) | 115 | 0.004 | 0.83 | 1.16 | 0.41 | 1.46 | 1.11 | 1.01 |
| C1 | (−0.25, −0.333, −0.333) | 115 | 0.004 | 0.83 | 1.16 | 0.41 | 1.46 | 1.11 | 1.01 |
| C1 | (0.25, 0.333, 0) | 115 | 0.004 | 0.83 | 1.17 | 0.41 | 1.45 | 1.10 | 1.02 |
| C1 | (−0.25, −0.333, 0) | 115 | 0.004 | 0.83 | 1.17 | 0.41 | 1.45 | 1.10 | 1.02 |
| C1 | (0.25, 0.333, −0.333) | 115 | 0.004 | 0.82 | 1.16 | 0.41 | 1.46 | 1.11 | 1.01 |
| C1 | (−0.25, −0.333, 0.333) | 115 | 0.004 | 0.82 | 1.16 | 0.41 | 1.46 | 1.11 | 1.01 |
| C1 | (0.25, −0.333, 0) | 140 | 0.002 | 0.40 | 1.15 | 0.39 | 1.79 | 1.17 | 1.08 |
| C1 | (0.25, −0.333, 0.333) | 140 | 0.002 | 0.39 | 1.15 | 0.40 | 1.79 | 1.16 | 1.08 |
| C1 | (−0.25, 0.333, 0) | 140 | 0.002 | 0.40 | 1.15 | 0.39 | 1.79 | 1.17 | 1.08 |
| C1 | (−0.25, 0.333, −0.333) | 140 | 0.002 | 0.39 | 1.15 | 0.40 | 1.79 | 1.16 | 1.08 |

The mean over all the levels is:

```
    1.13     0.93     1.78
    0.93     0.34     1.89
    1.78     1.89     1.65
```

### Mobility from the Boltzmann equation

AMSET 0.6.0 sums each state's rate of scattering into all the others, weighted by the overlaps of their orbitals (from the strained runs' mesh, without spin–orbit coupling), and then solves the Boltzmann equation with each state's own time. It counts polar optical phonons, from the permittivities and the one effective phonon above; sound waves, from the deformation potentials and the elastic constants; their piezoelectric fields; and ionised dopants, screened by the carriers. The carriers aren't allowed to screen the phonons' fields. To shorten its table of energies, AMSET is given a gap of 25 kT at most, which shows in the Fermi levels that it prints and lets heat excite too many carriers. That can spoil the conductivity and the Seebeck coefficient of the lightest doping, of which only the mobility is used. The elastic constants from the calculation of the elasticity, in GPa, were:

```
   64.0    22.8    31.1     1.6     2.9     5.7
   22.8    38.7    24.7     1.2     0.1     3.5
   31.1    24.7    66.6    -1.8     1.0     2.5
    1.6     1.2    -1.8    17.0     1.5    -0.5
    2.9     0.1     1.0     1.5    19.7     3.3
    5.7     3.5     2.5    -0.5     3.3    11.7
```

The piezoelectric constants from the calculation of the infrared response, in C/m², with rows for x, y and z and columns for the strains xx, yy, zz, yz, xz and xy, were:

```
    0.001    -0.001     0.002    -0.002     0.000     0.002
    0.001     0.002    -0.001     0.002     0.001    -0.001
    0.000    -0.001    -0.001     0.001     0.001     0.000
```

For electrons at 300 K the rates were summed on a 31×25×11 mesh. Its first doping is so light that it stands for the pure crystal, and a negative one means electrons. AMSET printed:

```
DOS parameters:
  ├── emin: -0.25 eV
  ├── emax: 1.32 eV
  ├── dos weight: 2
  └── n points: 364
Generating tetrahedral DOS:
  └── time: 0.2684 s
Intrinsic DOS Fermi level: 0.3231 eV
Calculated Fermi levels:
  conc [cm⁻³]    temp [K]    E_fermi [eV]
-------------  ----------  --------------
    -1.00e+15         300          0.3631
    -3.00e+17         300          0.5013
    -1.00e+18         300          0.5326
    -3.00e+18         300          0.5613
    -1.00e+19         300          0.5934
    -3.00e+19         300          0.6249
    -1.00e+20         300          0.6673
    -3.00e+20         300          0.7317
    -1.00e+21         300          0.8621
Calculated Fermi–Dirac cut-offs:
  ├── min: -0.124 eV
  └── max: 1.064 eV
Scattering mechanisms to be calculated: ADP, IMP, PIE, POP
Initializing deformation potential interpolator
Inverse screening length (β) and impurity concentration (Nᵢᵢ):
  conc [cm⁻³]    temp [K]    β² [a₀⁻²]    Nᵢᵢ [cm⁻³]
-------------  ----------  -----------  ------------
    -1.00e+15         300     4.37e-07      1.00e+15
    -3.00e+17         300     7.02e-05      3.00e+17
    -1.00e+18         300     2.33e-04      1.00e+18
    -3.00e+18         300     6.92e-04      3.00e+18
    -1.00e+19         300     2.22e-03      1.00e+19
    -3.00e+19         300     5.97e-03      3.00e+19
    -1.00e+20         300     1.42e-02      1.00e+20
    -3.00e+20         300     2.24e-02      3.00e+20
    -1.00e+21         300     5.07e-02      1.00e+21
Initializing POP scattering
  ├── average N_po: 0.8092
  ├── ω_po: 31.6 2π THz
  └── ħω: 0.0208 eV
Forking 16 processes to calculate scattering
  └── time: 1.3499 s
Scattering information:
  └── # ir k-points: 4263
Calculating rates for spin-up band 1
  ├── # k-points within Fermi–Dirac cut-offs: 6461
  └── time: 768.8120 s
Calculating rates for spin-up band 2
  ├── # k-points within Fermi–Dirac cut-offs: 8380
  └── time: 1072.8560 s
Calculating rates for spin-up band 3
  ├── # k-points within Fermi–Dirac cut-offs: 0
  └── time: 0.0016 s
Interpolating missing scattering rates
  └── time: 0.1395 s
Filling scattering rates [s⁻¹] outside FD cutoffs with:
  conc [cm⁻³]    temp [K]       ADP       IMP       PIE       POP
-------------  ----------  --------  --------  --------  --------
    -1.00e+15         300  3.68e+13  7.83e+10  9.98e+08  1.05e+15
    -3.00e+17         300  3.68e+13  2.74e+12  9.98e+08  1.05e+15
    -1.00e+18         300  3.68e+13  5.95e+12  9.98e+08  1.05e+15
    -3.00e+18         300  3.68e+13  1.23e+13  9.98e+08  1.05e+15
    -1.00e+19         300  3.68e+13  2.63e+13  9.98e+08  1.05e+15
    -3.00e+19         300  3.68e+13  4.95e+13  9.98e+08  1.05e+15
    -1.00e+20         300  3.68e+13  9.54e+13  9.98e+08  1.05e+15
    -3.00e+20         300  3.68e+13  2.00e+14  9.98e+08  1.05e+15
    -1.00e+21         300  3.68e+13  3.02e+14  9.98e+08  1.05e+15
Calculating conductivity, Seebeck, and electronic thermal conductivity
  └── time: 0.2710 s
Calculating overall mobility
  └── time: 0.2309 s
Average conductivity (σ), Seebeck (S) and mobility (μ) results:
  conc [cm⁻³]    temp [K]    σ [S/m]    S [µV/K]    μ [cm²/Vs]
-------------  ----------  ---------  ----------  ------------
    -1.00e+15         300   3.29e-02   -9.65e+02           1.4
    -3.00e+17         300   6.37e+00   -6.09e+02           1.3
    -1.00e+18         300   2.08e+01   -5.07e+02           1.3
    -3.00e+18         300   6.03e+01   -4.15e+02           1.3
    -1.00e+19         300   1.92e+02   -3.14e+02           1.2
    -3.00e+19         300   5.49e+02   -2.23e+02           1.1
    -1.00e+20         300   1.73e+03   -1.30e+02           1.1
    -3.00e+20         300   4.97e+03   -5.61e+01           1.0
    -1.00e+21         300   9.53e+03    2.06e+01           0.6
```

Without the dopants' scattering, the mobility that it returned for the pure crystal is, in cm²/(V s):

```
    1.62     0.13     0.00
    0.13     2.47     0.00
    0.00     0.00     0.00
```

Its mean is 1.37, and a coarser mesh of 23×19×9 gives 1.44. Single entries are less sure, and any that symmetry forbids come from the mesh. By how much the mobility falls as each cause's rates rise, the scattering is 94% by polar optical phonons, 6% by sound waves' deformation of the bands and under 1% by sound waves' piezoelectric fields. With a mass of 1.85 mₑ the time between collisions is τ = μm/e = 1.4 fs. The thermal speed √(3kT/m) is 0.86 Å/fs, so the free path is 1.2 Å. That is no more than an atomic spacing, so the Boltzmann equation has failed here, and the value shows only that the mobility is low. AMSET's two meshes together took 2446 s on 16 CPUs (AMD EPYC).

| Electrons per cm³ | Fermi level into the band (eV) | μ xx | μ yy | μ zz | Mean μ | Mean without the dopants' scattering |
| --- | --- | --- | --- | --- | --- | --- |
| 3×10¹⁷ | −0.145 | 1.57 | 2.40 | 0.00419 | 1.33 | 1.36 |
| 10¹⁸ | −0.114 | 1.53 | 2.35 | 0.00396 | 1.30 | 1.36 |
| 3×10¹⁸ | −0.085 | 1.48 | 2.28 | 0.00370 | 1.25 | 1.35 |
| 10¹⁹ | −0.053 | 1.42 | 2.17 | 0.00333 | 1.20 | 1.33 |
| 3×10¹⁹ | −0.021 | 1.34 | 2.08 | 0.00276 | 1.14 | 1.28 |
| 10²⁰ | +0.021 | 1.24 | 1.99 | 0.00166 | 1.08 | 1.19 |
| 3×10²⁰ | +0.085 | 1.11 | 1.99 | 7.32×10⁻⁴ | 1.03 | 1.17 |
| 10²¹ | +0.216 | 0.379 | 1.41 | 1.80×10⁻⁴ | 0.595 | 0.710 |

For electrons at 600 K the rates were summed on a 21×17×9 mesh. Its first doping is so light that it stands for the pure crystal, and a negative one means electrons. AMSET printed:

```
Average conductivity (σ), Seebeck (S) and mobility (μ) results:
  conc [cm⁻³]    temp [K]    σ [S/m]    S [µV/K]    μ [cm²/Vs]
-------------  ----------  ---------  ----------  ------------
    -1.00e+15         600   2.06e-02   -9.30e+02           0.6
    -3.00e+17         600   2.64e+00   -6.81e+02           0.5
    -1.00e+18         600   8.75e+00   -5.78e+02           0.5
    -3.00e+18         600   2.60e+01   -4.84e+02           0.5
    -1.00e+19         600   8.56e+01   -3.82e+02           0.5
    -3.00e+19         600   2.51e+02   -2.88e+02           0.5
    -1.00e+20         600   8.04e+02   -1.85e+02           0.5
    -3.00e+20         600   2.16e+03   -9.31e+01           0.5
    -1.00e+21         600   4.34e+03   -2.14e+00           0.3
```

Without the dopants' scattering, the mobility that it returned for the pure crystal is, in cm²/(V s):

```
    0.58     0.13     0.00
    0.13     1.08     0.00
    0.00     0.00     0.00
```

Its mean is 0.553, and a coarser mesh of 17×13×7 gives 0.600. By how much the mobility falls as each cause's rates rise, the scattering is 96% by polar optical phonons, 4% by sound waves' deformation of the bands and under 1% by sound waves' piezoelectric fields. With a mass of 2.13 mₑ the time between collisions is τ = μm/e = 0.67 fs. The thermal speed √(3kT/m) is 1.1 Å/fs, so the free path is 0.76 Å. That is no more than an atomic spacing, so the Boltzmann equation has failed here, and the value shows only that the mobility is low. AMSET's two meshes together took 1085 s on 16 CPUs (AMD EPYC).

| Electrons per cm³ | Fermi level into the band (eV) | μ xx | μ yy | μ zz | Mean μ | Mean without the dopants' scattering |
| --- | --- | --- | --- | --- | --- | --- |
| 3×10¹⁷ | −0.331 | 0.575 | 1.07 | 7.37×10⁻⁴ | 0.549 | 0.552 |
| 10¹⁸ | −0.269 | 0.572 | 1.07 | 7.19×10⁻⁴ | 0.546 | 0.552 |
| 3×10¹⁸ | −0.212 | 0.566 | 1.06 | 6.97×10⁻⁴ | 0.542 | 0.552 |
| 10¹⁹ | −0.149 | 0.556 | 1.05 | 6.63×10⁻⁴ | 0.534 | 0.550 |
| 3×10¹⁹ | −0.089 | 0.541 | 1.03 | 6.10×10⁻⁴ | 0.523 | 0.545 |
| 10²⁰ | −0.018 | 0.509 | 0.996 | 4.89×10⁻⁴ | 0.502 | 0.529 |
| 3×10²⁰ | +0.064 | 0.425 | 0.925 | 2.96×10⁻⁴ | 0.450 | 0.482 |
| 10²¹ | +0.198 | 0.182 | 0.631 | 9.74×10⁻⁵ | 0.271 | 0.300 |

For electrons at 900 K the rates were summed on a 19×15×7 mesh. Its first doping is so light that it stands for the pure crystal, and a negative one means electrons. AMSET printed:

```
Average conductivity (σ), Seebeck (S) and mobility (μ) results:
  conc [cm⁻³]    temp [K]    σ [S/m]    S [µV/K]    μ [cm²/Vs]
-------------  ----------  ---------  ----------  ------------
    -1.00e+15         900   1.53e-02   -9.02e+02           0.3
    -3.00e+17         900   1.41e+00   -7.18e+02           0.3
    -1.00e+18         900   4.69e+00   -6.14e+02           0.3
    -3.00e+18         900   1.40e+01   -5.20e+02           0.3
    -1.00e+19         900   4.62e+01   -4.17e+02           0.3
    -3.00e+19         900   1.36e+02   -3.23e+02           0.3
    -1.00e+20         900   4.33e+02   -2.20e+02           0.3
    -3.00e+20         900   1.15e+03   -1.27e+02           0.2
    -1.00e+21         900   2.50e+03   -4.31e+01           0.2
```

Without the dopants' scattering, the mobility that it returned for the pure crystal is, in cm²/(V s):

```
    0.29     0.10     0.00
    0.10     0.60     0.00
    0.00     0.00     0.00
```

Its mean is 0.295, and a coarser mesh of 15×13×7 gives 0.307. By how much the mobility falls as each cause's rates rise, the scattering is 96% by polar optical phonons, 4% by sound waves' deformation of the bands and under 1% by sound waves' piezoelectric fields. With a mass of 2.62 mₑ the time between collisions is τ = μm/e = 0.44 fs. The thermal speed √(3kT/m) is 1.2 Å/fs, so the free path is 0.55 Å. That is no more than an atomic spacing, so the Boltzmann equation has failed here, and the value shows only that the mobility is low. AMSET's two meshes together took 629 s on 16 CPUs (Intel Xeon).

| Electrons per cm³ | Fermi level into the band (eV) | μ xx | μ yy | μ zz | Mean μ | Mean without the dopants' scattering |
| --- | --- | --- | --- | --- | --- | --- |
| 3×10¹⁷ | −0.540 | 0.284 | 0.597 | 2.80×10⁻⁴ | 0.294 | 0.295 |
| 10¹⁸ | −0.447 | 0.283 | 0.595 | 2.75×10⁻⁴ | 0.293 | 0.295 |
| 3×10¹⁸ | −0.361 | 0.281 | 0.593 | 2.70×10⁻⁴ | 0.291 | 0.294 |
| 10¹⁹ | −0.267 | 0.277 | 0.588 | 2.60×10⁻⁴ | 0.288 | 0.293 |
| 3×10¹⁹ | −0.180 | 0.270 | 0.579 | 2.46×10⁻⁴ | 0.283 | 0.291 |
| 10²⁰ | −0.080 | 0.252 | 0.558 | 2.13×10⁻⁴ | 0.270 | 0.281 |
| 3×10²⁰ | +0.025 | 0.211 | 0.510 | 1.50×10⁻⁴ | 0.240 | 0.254 |
| 10²¹ | +0.180 | 0.111 | 0.357 | 6.50×10⁻⁵ | 0.156 | 0.169 |

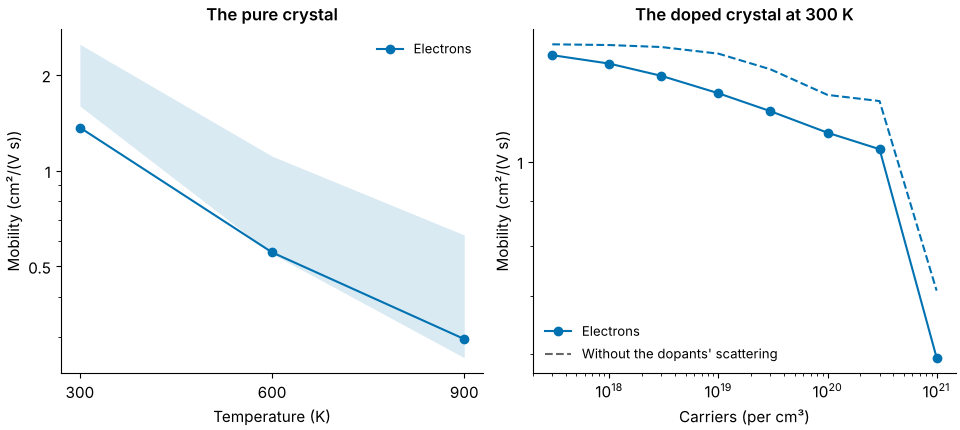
The mobility of electrons in K3AgSe2O6 (F2), from the Boltzmann equation with calculated scattering rates. Lines are means over the three directions, and the shading on the left runs from the worst direction to the best, leaving out any along which the mass is over 3 at 300 K. On the right each carrier comes from one singly charged dopant. The free path is too short for the Boltzmann equation for electrons at 300, 600 and 900 K.

### Rates of scattering

A carrier can emit a polar phonon only once it has that much energy, so that rate steps up there. Dopants scatter slow carriers most.

At 300 K AMSET returned these rates for electrons, per ps, averaged over the states in each range of energy. The dopants' are for 10¹⁹ per cm³.

| Energy from the edge (eV) | States | Deformation | Dopants | Piezoelectric | Polar phonons |
| --- | --- | --- | --- | --- | --- |
| 0.004 | 66 | 36.1 | 248 | 0.00445 | 392 |
| 0.014 | 114 | 37.1 | 118 | 0.00188 | 344 |
| 0.025 | 48 | 30.9 | 65.1 | 0.00122 | 824 |
| 0.033 | 132 | 31.4 | 48.0 | 0.00101 | 1090 |
| 0.044 | 56 | 26.8 | 32.9 | 8.63×10⁻⁴ | 983 |
| 0.054 | 90 | 25.0 | 27.2 | 6.72×10⁻⁴ | 900 |
| 0.063 | 110 | 27.5 | 22.0 | 6.54×10⁻⁴ | 873 |
| 0.073 | 80 | 26.3 | 19.8 | 5.57×10⁻⁴ | 848 |
| 0.082 | 102 | 22.5 | 15.6 | 5.00×10⁻⁴ | 818 |
| 0.090 | 38 | 19.5 | 13.3 | 4.95×10⁻⁴ | 818 |
| 0.102 | 158 | 26.0 | 13.2 | 4.45×10⁻⁴ | 770 |
| 0.110 | 112 | 22.3 | 11.3 | 3.96×10⁻⁴ | 775 |
| 0.120 | 50 | 21.7 | 10.7 | 3.99×10⁻⁴ | 770 |
| 0.130 | 124 | 22.4 | 9.89 | 3.78×10⁻⁴ | 765 |
| 0.141 | 128 | 22.3 | 8.59 | 3.22×10⁻⁴ | 749 |
| 0.150 | 126 | 23.0 | 8.75 | 3.57×10⁻⁴ | 735 |
| 0.160 | 128 | 23.2 | 8.27 | 3.18×10⁻⁴ | 761 |
| 0.170 | 142 | 20.8 | 7.87 | 3.03×10⁻⁴ | 785 |
| 0.181 | 90 | 25.5 | 7.77 | 3.60×10⁻⁴ | 769 |
| 0.190 | 140 | 21.3 | 6.73 | 2.72×10⁻⁴ | 842 |
| 0.198 | 188 | 26.5 | 8.40 | 3.47×10⁻⁴ | 754 |
| 0.209 | 198 | 27.2 | 8.05 | 3.41×10⁻⁴ | 887 |
| 0.218 | 134 | 30.4 | 11.0 | 4.20×10⁻⁴ | 874 |
| 0.227 | 240 | 34.7 | 16.5 | 4.83×10⁻⁴ | 1070 |

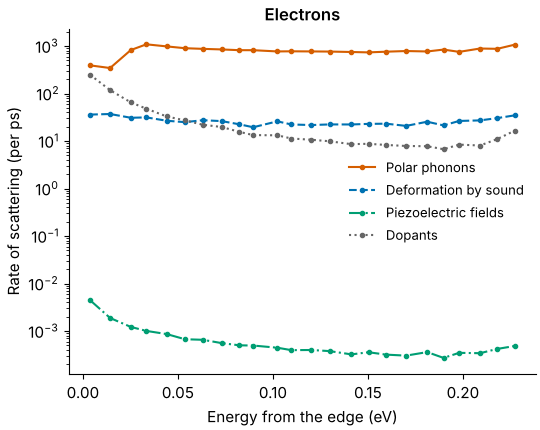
The rates at which electrons in K3AgSe2O6 (F2) are scattered at 300 K, by cause, averaged over the states at each energy. The dopants' rate is for the doping that the table gives.

### The undoped crystal, and its dopants

A band holds carriers as N = 2(m kT/2πħ²)^(3/2) levels at its edge would, with m the density-of-states mass above. Heat then excites nᵢ = √(N_c N_v) exp(−E_g/2kT) of each kind. The gap is 3.256 + 2.846 = 6.102 eV, with the correction from the dielectric-dependent hybrid of r²SCAN, and is kept at its value for atoms at rest. Hybrids differ in how much exact exchange they mix in, and so in the gap. In the calculation of this polymorph's optics, HSE06 widens it by 4.363 − 3.218 = 1.145 eV. That would multiply nᵢ at 300 K by exp((2.846 − 1.145) eV/2kT), which is about 1.9×10¹⁴, and shows how uncertain nᵢ is.

| T (K) | N_c (per cm³) | N_v (per cm³) | E_g/2kT | nᵢ (per cm³) | Fermi level above the valence top (eV) |
| --- | --- | --- | --- | --- | --- |
| 300 | 8.16×10¹⁹ | 5.89×10²⁰ | 118.02 | 1.22×10⁻³¹ | 3.077 |
| 600 | 1.82×10²⁰ | 1.14×10²¹ | 59.01 | 1.08×10⁻⁵ | 3.098 |
| 900 | 3.12×10²⁰ | 1.66×10²¹ | 39.34 | 5920 | 3.116 |

A singly charged acceptor that kept the band's shape would hold one of its holes as a hydrogen atom does. With the mean static permittivity of 8.357, it is bound by 13.606 eV × 5.97/8.357² = 1160 meV, at a radius of 0.529 Å × 8.357/5.97 = 0.74 Å. That is under 5 Å, too small for this picture, so the real level depends on the dopant and is likely to be deep.

A singly charged donor that kept the band's shape would hold one of its electrons as a hydrogen atom does. With the mean static permittivity of 8.357, it is bound by 13.606 eV × 1.85/8.357² = 360 meV, at a radius of 0.529 Å × 8.357/1.85 = 2.4 Å. That is under 5 Å, too small for this picture, so the real level depends on the dopant and is likely to be deep.

Doping fills the band, which moves the absorption edge up once the Fermi level is inside it, and the free carriers reflect light below their plasma energy ħ√((σ/τ)/(ε_vac ε∞)), where ε_vac is the vacuum's permittivity. Carriers with a mass over 3 are left out. With a mean ε∞ of 2.96, at 300 K:

| Carriers | Per cm³ | Fermi level into the band (eV) | Mean σ/τ (10¹⁶ S/(m s)) | Plasma energy (eV) |
| --- | --- | --- | --- | --- |
| electrons | 10¹⁸ | −0.114 | 1.52 | 0.0159 |
| electrons | 10¹⁹ | −0.053 | 15.2 | 0.0502 |
| electrons | 10²⁰ | +0.021 | 149 | 0.157 |
| electrons | 10²¹ | +0.217 | 858 | 0.377 |

### The Hall effect

With one kind of carrier alone, a Hall measurement gives n/r in place of the carriers' density n. With one time between collisions, the factor r is 1 for a single parabolic band, and departs from it where bands are warped or where light and heavy carriers conduct together. The sums were taken on a mesh of 99×75×33. For each carrier, S is the sum of v²(−∂f/∂E) along an axis, in 1/mₑ, and A is that of the slopes times the band's curvature in the plane of two axes, in 1/mₑ². For a field along axis 3, r₃ = A₁₂/(S₁S₂), and likewise for the others. None is given where the carriers would have to move along an axis with a mass over 3, since they would hop. A time that changes with energy would raise r.

For electrons, axes 1, 2 and 3 lie along [0 −1 0], [−1 0 0] and [−1 0 2].

| T (K) | Per cm³ | S₁ | S₂ | S₃ | A₂₃ | A₁₃ | A₁₂ | r₃ |
| --- | --- | --- | --- | --- | --- | --- | --- | --- |
| 300 | 10¹⁷ | 0.9901 | 0.6312 | 0.001422 | 9.516×10⁻⁴ | 0.001436 | 0.6263 | 1.00 |
| 300 | 10¹⁹ | 0.9894 | 0.6286 | 0.001339 | 8.931×10⁻⁴ | 0.001353 | 0.6234 | 1.00 |
| 300 | 10²⁰ | 0.9815 | 0.6001 | 8.203×10⁻⁴ | 5.229×10⁻⁴ | 8.254×10⁻⁴ | 0.5919 | 1.01 |
| 600 | 10¹⁷ | 0.9155 | 0.4953 | 6.351×10⁻⁴ | 3.937×10⁻⁴ | 6.315×10⁻⁴ | 0.4791 | 1.06 |
| 600 | 10¹⁹ | 0.9136 | 0.4919 | 6.163×10⁻⁴ | 3.804×10⁻⁴ | 6.123×10⁻⁴ | 0.4755 | 1.06 |
| 600 | 10²⁰ | 0.8953 | 0.4602 | 4.751×10⁻⁴ | 2.805×10⁻⁴ | 4.675×10⁻⁴ | 0.4411 | 1.08 |
| 900 | 10¹⁷ | 0.7820 | 0.3607 | 3.649×10⁻⁴ | 2.068×10⁻⁴ | 3.475×10⁻⁴ | 0.3360 | 1.21 |
| 900 | 10¹⁹ | 0.7796 | 0.3580 | 3.580×10⁻⁴ | 2.020×10⁻⁴ | 3.402×10⁻⁴ | 0.3331 | 1.21 |
| 900 | 10²⁰ | 0.7573 | 0.3333 | 3.023×10⁻⁴ | 1.633×10⁻⁴ | 2.821×10⁻⁴ | 0.3068 | 1.24 |

### Limits

A mass's error bar is its largest change when a tenth of the k-points is left out of the fit. An error bar on a value with calculated scattering is its change on a coarser mesh. That covers the sampling alone, and not the functional or the model. The electrons' coupling to polar phonons is α = 7.5, and AMSET's rates are only of the first order in it, so their mobility from the Boltzmann equation is rough. Along [−1 0 2] the electrons' mass is over 3, so their motion that way would be by hopping, and band transport's values along it aren't to be believed. At 300, 600 and 900 K the electrons' free path is no more than an atomic spacing, so the Boltzmann equation fails there, with all that rests on it. Spin–orbit coupling is left out of F2-1, though heavy elements make up much of a band edge in the run that relaxed the cell, so that side's mass is uncertain. No Boltzmann mobility is given for holes. The holes' conductivity mass is over 3 electron masses, so they would go only about an atomic spacing between collisions, and band transport doesn't describe them. Scattering by optical phonons' short-range forces, by other defects and by grain boundaries is left out, which makes a mobility too high. AMSET counts each collision with a polar phonon in full, though most only deflect a carrier slightly, which makes it too low. These mobilities are of carriers that stay in their bands. One that traps itself on a site hops in every direction, and its band's mobility then doesn't apply. AMSET can't tell whether that happens. Whether the crystal can be doped is a question for its defects.

## The gap against temperature of K3AgSe2O6 in polymorph F2

Structure: F2-1 (P1), 36 atoms; these results are for that ordering alone

Atoms move even at 0 K, and that moves the band edges. The shift is found here by freezing the motion. In a supercell every phonon is given its root mean square amplitude at a temperature, with a random sign, and DFT gives the levels of that one arrangement. Each pattern of signs is calculated forward and reversed, which cancels every term that is odd in the displacements, and several patterns show how much is left of the cross terms between modes. The same signs serve at every temperature. Freezing the atoms is sound between levels that lie far more than a phonon's energy apart, and is rough for closer ones.

The levels are from VASP with r²SCAN+rVV10 at a cutoff of 500 eV. The density is summed at the one wave vector (¼, ¼, ¼) of the supercell, which can split degenerate levels a little, and the wave vectors of the band edges are added with no weight. The weighted point alone sets the Fermi level, so the occupations that VASP prints at the others mean nothing, and the edges are found by counting bands. Only differences from the same supercell at rest are used. A single edge's shift is measured from the cell's mean electrostatic potential, and only the gap's is free of that reference.

### The supercells and their phonons

A displaced supercell samples only the phonons whose waves fit it, so it should be wide in every direction. Among the multiples of the cell of its size, the roundest was taken, and a smaller one to show how much the size matters.

| Supercell | Atoms | Rows, in the cell's vectors | Lengths (Å) | Volume (Å³) |
| --- | --- | --- | --- | --- |
| Main | 144 | 2 −1 0; 2 1 0; 0 0 1 | 12.99, 14.11, 15.50 | 2501 |
| Small | 72 | 1 −1 0; 1 1 0; 0 0 1 | 8.72, 9.55, 15.50 | 1250 |

The phonons come from PET-MAD, a potential learned from r²SCAN, which is the one meant here unless another is named, by displacements of 0.02 Å at DFT's lattice. Its atoms were first relaxed, and moved by at most 0.090 Å. The modes are then laid on DFT's own positions. The main supercell has 429 modes besides the translations, all real. Their frequencies in THz are:

```
0.43 0.63 0.63 0.67 0.82 0.95 0.97 0.97 1.02 1.08 1.09 1.09 1.14 1.18 1.18 1.20
1.25 1.29 1.30 1.30 1.35 1.35 1.38 1.40 1.41 1.41 1.41 1.52 1.53 1.55 1.55 1.55
1.57 1.63 1.63 1.71 1.71 1.71 1.73 1.73 1.74 1.79 1.80 1.80 1.84 1.85 1.87 1.87
1.89 1.89 1.90 1.92 1.92 1.92 1.94 1.96 2.04 2.04 2.05 2.07 2.07 2.10 2.10 2.10
2.12 2.15 2.19 2.19 2.23 2.24 2.29 2.29 2.29 2.30 2.34 2.40 2.43 2.43 2.45 2.46
2.46 2.46 2.49 2.49 2.52 2.53 2.54 2.54 2.57 2.63 2.66 2.67 2.67 2.68 2.70 2.70
2.76 2.77 2.80 2.84 2.85 2.85 2.88 2.89 2.89 2.93 2.96 2.96 2.99 3.00 3.03 3.05
3.05 3.06 3.11 3.11 3.13 3.14 3.15 3.15 3.18 3.20 3.20 3.22 3.22 3.23 3.23 3.26
3.27 3.27 3.31 3.34 3.35 3.35 3.39 3.39 3.40 3.40 3.46 3.46 3.47 3.51 3.52 3.53
3.60 3.60 3.61 3.61 3.62 3.62 3.63 3.66 3.67 3.67 3.67 3.68 3.68 3.70 3.76 3.77
3.83 3.85 3.85 3.86 3.88 3.88 3.90 3.90 3.91 3.93 3.93 3.94 3.94 3.95 3.98 3.99
4.07 4.07 4.10 4.11 4.13 4.13 4.13 4.16 4.18 4.20 4.20 4.21 4.22 4.22 4.26 4.26
4.29 4.31 4.36 4.38 4.38 4.39 4.39 4.42 4.44 4.46 4.46 4.46 4.54 4.57 4.58 4.58
4.63 4.63 4.63 4.65 4.65 4.72 4.76 4.77 4.77 4.83 4.83 4.87 4.87 4.91 4.91 4.96
4.97 5.02 5.08 5.08 5.08 5.15 5.15 5.16 5.16 5.24 5.24 5.25 5.28 5.28 5.42 5.42
5.44 5.48 5.48 5.48 5.48 5.63 5.63 5.66 5.76 5.76 5.77 5.92 5.93 5.93 5.98 5.98
6.03 6.04 6.08 6.18 6.19 6.20 6.26 6.41 6.41 6.46 6.48 6.48 6.58 6.59 6.65 6.65
6.67 6.72 6.78 6.78 6.87 7.30 7.46 7.56 7.56 8.15 8.16 8.17 8.17 9.51 9.52 9.52
9.56 9.64 9.64 9.65 9.66 10.40 10.51 10.51 10.53 10.54 10.54 10.54 10.56 10.59 10.59 10.60
10.61 10.68 10.68 10.75 10.78 10.88 10.88 10.90 10.96 10.96 10.99 11.05 11.17 11.33 11.42 11.46
11.46 11.52 11.54 11.56 11.56 12.03 12.13 12.13 12.16 12.26 12.28 12.31 12.31 12.62 12.73 12.77
12.84 12.84 12.94 12.94 13.01 13.02 13.03 13.04 13.15 13.15 13.22 13.24 13.24 13.52 13.61 13.61
13.69 14.29 14.41 14.49 14.49 19.70 19.80 19.80 20.20 20.47 20.55 20.57 20.68 20.68 20.69 21.06
21.06 21.31 21.31 21.41 21.45 21.45 21.53 21.65 21.66 21.66 21.74 21.75 21.75 21.87 21.89 22.06
22.06 22.08 22.15 22.15 22.27 22.34 22.40 22.48 22.57 22.57 22.58 22.67 22.67 22.71 22.91 22.91
23.06 23.15 23.15 23.39 23.50 23.93 23.93 23.94 23.98 23.99 23.99 24.03 24.05 24.22 24.26 24.27
24.27 24.49 24.60 24.60 24.63 24.71 24.71 24.78 24.83 24.89 24.91 24.91 25.17
```

A mode of angular frequency ω has the mean square amplitude σ² = (ħ/2ω) coth(ħω/2kT), in coordinates weighted by the square root of the mass. Summed over the modes, that gives each element's root mean square displacement along one axis, in pm:

| T (K) | O | K | Se | Ag |
| --- | --- | --- | --- | --- |
| 0 | 7.4 | 6.2 | 4.4 | 5.5 |
| 75 | 9.5 | 7.6 | 6.0 | 9.4 |
| 150 | 12.3 | 9.9 | 8.0 | 13.0 |
| 300 | 16.8 | 13.7 | 11.1 | 18.3 |
| 600 | 23.4 | 19.2 | 15.6 | 25.9 |

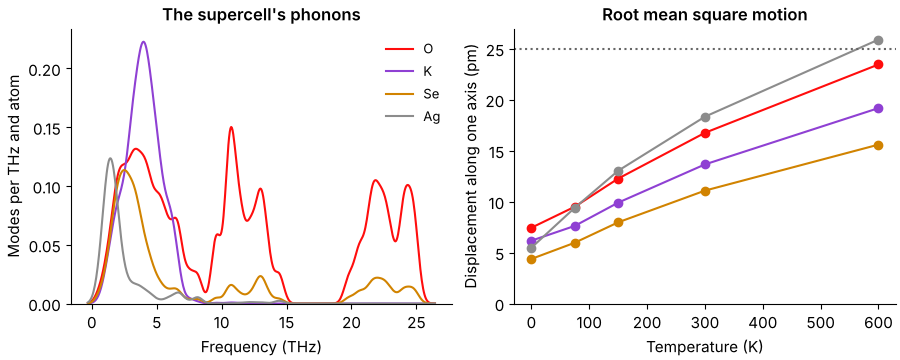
The phonons from which the supercell of 144 atoms is displaced, divided among the elements by their shares of each mode's kinetic energy (left), and each element's harmonic motion (right). Temperatures at which any element passes the dotted line aren't used.

Harmonic motion is taken as a guide only up to 25 pm, and the supercells are displaced as at 0, 150 and 300 K.

### The main supercell, of 144 atoms

At rest its 1128 electrons fill 564 bands. VASP's settings, its cycles and its levels round the gap were:

```
ENCUT = 500
EDIFF = 4.32e-05
NBANDS = 694
ISMEAR = 0
SIGMA = 0.02
METAGGA = R2SCAN
LUSE_VDW = True
BPARAM = 11.95
CPARAM = 0.0093
ISYM = -1
```

```
       N       E                     dE             d eps       ncg     rms          rms(c)
DAV:   1    -0.147188795640E+04   -0.14719E+04   -0.23202E+01  4890   0.140E+01    0.427E+00
DAV:   2    -0.147185968158E+04    0.28275E-01   -0.27410E+00  6915   0.426E+00    0.332E+00
DAV:   3    -0.147181515451E+04    0.44527E-01   -0.26739E-01  7515   0.152E+00    0.211E+00
DAV:   4    -0.147178322701E+04    0.31928E-01   -0.68420E-02  7275   0.105E+00    0.527E-01
DAV:   5    -0.147177660732E+04    0.66197E-02   -0.39854E-02  7095   0.537E-01    0.466E-01
DAV:   6    -0.147177534902E+04    0.12583E-02   -0.13650E-02  6600   0.284E-01    0.225E-01
DAV:   7    -0.147177369925E+04    0.16498E-02   -0.29972E-03  7035   0.195E-01    0.128E-01
DAV:   8    -0.147177274465E+04    0.95460E-03   -0.13849E-03  6780   0.160E-01    0.588E-02
DAV:   9    -0.147177276253E+04   -0.17878E-04   -0.13472E-03  6450   0.776E-02    0.639E-02
DAV:  10    -0.147177271767E+04    0.44859E-04   -0.12475E-04  4350   0.375E-02    0.274E-02
DAV:  11    -0.147177269518E+04    0.22484E-04   -0.59697E-05  3540   0.373E-02    0.104E-02
DAV:  12    -0.147177270692E+04   -0.11742E-04   -0.11926E-04  4065   0.253E-02
   1 F= -.14717727E+04 E0= -.14717727E+04  d E =-.272388-113
```

```
 k-point     2 :       0.0000    0.0000   -0.5000
  band No.  band energies     occupation
    559       2.1088      2.00000
    560       2.1088      2.00000
    561       2.2591      2.00000
    562       2.2660      2.00000
    563       2.2992      2.00000
    564       2.3263      2.00000
    565       5.7080      0.00000
    566       5.7080      0.00000
    567       5.8877      0.00000
    568       6.0543      0.00000
    569       6.1278      0.00000
    570       6.1278      0.00000
 k-point     3 :      -0.5000   -0.5000    0.0000
  band No.  band energies     occupation
    559       2.0717      2.00000
    560       2.1476      2.00000
    561       2.2572      2.00000
    562       2.2572      2.00000
    563       2.3129      2.00000
    564       2.3129      2.00000
    565       5.5446      0.00000
    566       5.8129      0.00000
    567       5.9179      0.00000
    568       5.9179      0.00000
    569       6.2428      0.00000
    570       6.2428      0.00000
```

In the supercell's zone the valence edge lies at (0, 0, −0.5), and the conduction edge at (−0.5, −0.5, 0). The gap at rest is 5.5446 − 2.3263 = 3.2183 eV, the energy is −1471.7727 eV, and the root mean square force 0.005 eV/Å.

Vibrations mix levels that are closer than a phonon's energy, which here reaches 104 meV. So each edge is followed as the mean of a group of levels, cut off at the widest spacing that starts within 100 meV of the edge and ends beyond 35 meV. That is the mean of 4 levels within 0.067 eV for the valence edge, at 2.2877 eV, and one level for the conduction edge, at 5.5446 eV. Their separation at rest is 3.2569 eV, and its change is taken as the gap's shift.

#### Main supercell at 0 K

Pattern 1, forward: 12 cycles, energy −1468.0030 eV, root mean square force 0.722 eV/Å.

```
 k-point     2 :       0.0000    0.0000   -0.5000
  band No.  band energies     occupation
    559       2.0892      2.00000
    560       2.1399      2.00000
    561       2.3177      2.00000
    562       2.3325      2.00000
    563       2.3488      2.00000
    564       2.4245      2.00000
    565       5.4687      0.00000
    566       5.6869      0.00000
    567       5.8105      0.00000
    568       5.9344      0.00000
    569       6.0664      0.00000
    570       6.1585      0.00000
 k-point     3 :      -0.5000   -0.5000    0.0000
  band No.  band energies     occupation
    559       2.1072      2.00000
    560       2.1473      2.00000
    561       2.3129      2.00000
    562       2.3357      2.00000
    563       2.3452      2.00000
    564       2.4232      2.00000
    565       5.4119      0.00000
    566       5.6198      0.00000
    567       5.8689      0.00000
    568       5.9640      0.00000
    569       6.0728      0.00000
    570       6.1732      0.00000
```

Pattern 1, reversed: 12 cycles, energy −1467.8152 eV, root mean square force 0.785 eV/Å.

```
 k-point     2 :       0.0000    0.0000   -0.5000
  band No.  band energies     occupation
    559       2.1472      2.00000
    560       2.1621      2.00000
    561       2.2087      2.00000
    562       2.2385      2.00000
    563       2.3766      2.00000
    564       2.4668      2.00000
    565       5.4667      0.00000
    566       5.5797      0.00000
    567       5.7703      0.00000
    568       5.8696      0.00000
    569       5.9417      0.00000
    570       6.0428      0.00000
 k-point     3 :      -0.5000   -0.5000    0.0000
  band No.  band energies     occupation
    559       2.1581      2.00000
    560       2.1862      2.00000
    561       2.2075      2.00000
    562       2.2305      2.00000
    563       2.3785      2.00000
    564       2.4646      2.00000
    565       5.4059      0.00000
    566       5.5574      0.00000
    567       5.7712      0.00000
    568       5.9088      0.00000
    569       5.9624      0.00000
    570       6.0082      0.00000
```

Pattern 2, forward: 12 cycles, energy −1467.8893 eV, root mean square force 0.766 eV/Å.

```
 k-point     2 :       0.0000    0.0000   -0.5000
  band No.  band energies     occupation
    559       2.1250      2.00000
    560       2.1917      2.00000
    561       2.2177      2.00000
    562       2.2647      2.00000
    563       2.3118      2.00000
    564       2.3989      2.00000
    565       5.5971      0.00000
    566       5.6317      0.00000
    567       5.9252      0.00000
    568       5.9902      0.00000
    569       6.0520      0.00000
    570       6.1128      0.00000
 k-point     3 :      -0.5000   -0.5000    0.0000
  band No.  band energies     occupation
    559       2.1538      2.00000
    560       2.1897      2.00000
    561       2.2202      2.00000
    562       2.2684      2.00000
    563       2.3031      2.00000
    564       2.3984      2.00000
    565       5.4525      0.00000
    566       5.7256      0.00000
    567       5.8921      0.00000
    568       5.9987      0.00000
    569       6.0891      0.00000
    570       6.1436      0.00000
```

Pattern 2, reversed: 12 cycles, energy −1467.8946 eV, root mean square force 0.725 eV/Å.

```
 k-point     2 :       0.0000    0.0000   -0.5000
  band No.  band energies     occupation
    559       2.1289      2.00000
    560       2.1519      2.00000
    561       2.2185      2.00000
    562       2.3077      2.00000
    563       2.3263      2.00000
    564       2.4417      2.00000
    565       5.4879      0.00000
    566       5.6319      0.00000
    567       5.7651      0.00000
    568       5.9277      0.00000
    569       5.9790      0.00000
    570       6.0008      0.00000
 k-point     3 :      -0.5000   -0.5000    0.0000
  band No.  band energies     occupation
    559       2.1267      2.00000
    560       2.1697      2.00000
    561       2.2131      2.00000
    562       2.3033      2.00000
    563       2.3276      2.00000
    564       2.4390      2.00000
    565       5.4380      0.00000
    566       5.6055      0.00000
    567       5.7767      0.00000
    568       5.8107      0.00000
    569       6.0196      0.00000
    570       6.1047      0.00000
```

Pattern 3, forward: 12 cycles, energy −1467.9588 eV, root mean square force 0.731 eV/Å.

```
 k-point     2 :       0.0000    0.0000   -0.5000
  band No.  band energies     occupation
    559       2.1467      2.00000
    560       2.1738      2.00000
    561       2.1898      2.00000
    562       2.2602      2.00000
    563       2.3330      2.00000
    564       2.4028      2.00000
    565       5.5721      0.00000
    566       5.5952      0.00000
    567       5.7908      0.00000
    568       5.9166      0.00000
    569       5.9661      0.00000
    570       6.0658      0.00000
 k-point     3 :      -0.5000   -0.5000    0.0000
  band No.  band energies     occupation
    559       2.1485      2.00000
    560       2.1838      2.00000
    561       2.1904      2.00000
    562       2.2668      2.00000
    563       2.3299      2.00000
    564       2.3969      2.00000
    565       5.4605      0.00000
    566       5.6459      0.00000
    567       5.7694      0.00000
    568       5.8473      0.00000
    569       6.0211      0.00000
    570       6.1232      0.00000
```

Pattern 3, reversed: 12 cycles, energy −1467.9418 eV, root mean square force 0.785 eV/Å.

```
 k-point     2 :       0.0000    0.0000   -0.5000
  band No.  band energies     occupation
    559       2.1239      2.00000
    560       2.1423      2.00000
    561       2.2516      2.00000
    562       2.3473      2.00000
    563       2.4140      2.00000
    564       2.4312      2.00000
    565       5.5482      0.00000
    566       5.7024      0.00000
    567       5.7991      0.00000
    568       5.9687      0.00000
    569       5.9893      0.00000
    570       6.0992      0.00000
 k-point     3 :      -0.5000   -0.5000    0.0000
  band No.  band energies     occupation
    559       2.1206      2.00000
    560       2.1497      2.00000
    561       2.2504      2.00000
    562       2.3460      2.00000
    563       2.4118      2.00000
    564       2.4317      2.00000
    565       5.4674      0.00000
    566       5.6868      0.00000
    567       5.8160      0.00000
    568       5.9280      0.00000
    569       6.0674      0.00000
    570       6.1055      0.00000
```

| Pattern | Separation, forward (eV) | Reversed (eV) | Their mean (eV) | Less that at rest (meV) | Valence edge's shift (meV) | Conduction edge's shift (meV) |
| --- | --- | --- | --- | --- | --- | --- |
| 1 | 3.0560 | 3.0833 | 3.0696 | −187.3 | +51.6 | −135.7 |
| 2 | 3.1542 | 3.1144 | 3.1343 | −122.6 | +23.3 | −99.4 |
| 3 | 3.1640 | 3.1064 | 3.1352 | −121.7 | +41.1 | −80.7 |

The mean shift of the gap is −143.9 meV, with a standard error of 21.7 meV over the 3 patterns.

#### Main supercell at 150 K

Pattern 1, forward: 12 cycles, energy −1466.6942 eV, root mean square force 0.717 eV/Å.

```
 k-point     2 :       0.0000    0.0000   -0.5000
  band No.  band energies     occupation
    559       2.1235      2.00000
    560       2.1608      2.00000
    561       2.2885      2.00000
    562       2.3677      2.00000
    563       2.3912      2.00000
    564       2.4184      2.00000
    565       5.3326      0.00000
    566       5.6035      0.00000
    567       5.7036      0.00000
    568       5.8799      0.00000
    569       5.9782      0.00000
    570       6.1315      0.00000
 k-point     3 :      -0.5000   -0.5000    0.0000
  band No.  band energies     occupation
    559       2.1031      2.00000
    560       2.1591      2.00000
    561       2.2880      2.00000
    562       2.3712      2.00000
    563       2.3786      2.00000
    564       2.4233      2.00000
    565       5.2936      0.00000
    566       5.5105      0.00000
    567       5.8372      0.00000
    568       5.8636      0.00000
    569       6.0031      0.00000
    570       6.0911      0.00000
```

Pattern 1, reversed: 12 cycles, energy −1466.4049 eV, root mean square force 0.790 eV/Å.

```
 k-point     2 :       0.0000    0.0000   -0.5000
  band No.  band energies     occupation
    559       2.1768      2.00000
    560       2.1993      2.00000
    561       2.2220      2.00000
    562       2.2684      2.00000
    563       2.3765      2.00000
    564       2.4703      2.00000
    565       5.3890      0.00000
    566       5.5135      0.00000
    567       5.6800      0.00000
    568       5.7999      0.00000
    569       5.8786      0.00000
    570       6.0189      0.00000
 k-point     3 :      -0.5000   -0.5000    0.0000
  band No.  band energies     occupation
    559       2.1834      2.00000
    560       2.2093      2.00000
    561       2.2355      2.00000
    562       2.2568      2.00000
    563       2.3767      2.00000
    564       2.4685      2.00000
    565       5.3535      0.00000
    566       5.4641      0.00000
    567       5.7186      0.00000
    568       5.8297      0.00000
    569       5.9161      0.00000
    570       5.9441      0.00000
```

Pattern 2, forward: 12 cycles, energy −1466.2512 eV, root mean square force 0.782 eV/Å.

```
 k-point     2 :       0.0000    0.0000   -0.5000
  band No.  band energies     occupation
    559       2.1666      2.00000
    560       2.2001      2.00000
    561       2.2416      2.00000
    562       2.2914      2.00000
    563       2.4425      2.00000
    564       2.5610      2.00000
    565       5.4366      0.00000
    566       5.5849      0.00000
    567       5.7213      0.00000
    568       5.8640      0.00000
    569       5.9075      0.00000
    570       6.0206      0.00000
 k-point     3 :      -0.5000   -0.5000    0.0000
  band No.  band energies     occupation
    559       2.1698      2.00000
    560       2.2051      2.00000
    561       2.2398      2.00000
    562       2.2962      2.00000
    563       2.4419      2.00000
    564       2.5566      2.00000
    565       5.3509      0.00000
    566       5.5776      0.00000
    567       5.7639      0.00000
    568       5.8987      0.00000
    569       5.9121      0.00000
    570       5.9827      0.00000
```

Pattern 2, reversed: 12 cycles, energy −1466.4718 eV, root mean square force 0.748 eV/Å.

```
 k-point     2 :       0.0000    0.0000   -0.5000
  band No.  band energies     occupation
    559       2.1283      2.00000
    560       2.1413      2.00000
    561       2.1762      2.00000
    562       2.3056      2.00000
    563       2.3399      2.00000
    564       2.4906      2.00000
    565       5.4277      0.00000
    566       5.5831      0.00000
    567       5.6431      0.00000
    568       5.8506      0.00000
    569       5.9010      0.00000
    570       5.9427      0.00000
 k-point     3 :      -0.5000   -0.5000    0.0000
  band No.  band energies     occupation
    559       2.1199      2.00000
    560       2.1393      2.00000
    561       2.1735      2.00000
    562       2.3052      2.00000
    563       2.3399      2.00000
    564       2.4852      2.00000
    565       5.3810      0.00000
    566       5.5546      0.00000
    567       5.6724      0.00000
    568       5.7420      0.00000
    569       5.9238      0.00000
    570       6.0487      0.00000
```

Pattern 3, forward: 12 cycles, energy −1466.5598 eV, root mean square force 0.754 eV/Å.

```
 k-point     2 :       0.0000    0.0000   -0.5000
  band No.  band energies     occupation
    559       2.1936      2.00000
    560       2.2081      2.00000
    561       2.2334      2.00000
    562       2.2480      2.00000
    563       2.3381      2.00000
    564       2.4505      2.00000
    565       5.5141      0.00000
    566       5.5203      0.00000
    567       5.7440      0.00000
    568       5.8621      0.00000
    569       5.8716      0.00000
    570       5.9753      0.00000
 k-point     3 :      -0.5000   -0.5000    0.0000
  band No.  band energies     occupation
    559       2.1917      2.00000
    560       2.2146      2.00000
    561       2.2327      2.00000
    562       2.2732      2.00000
    563       2.3198      2.00000
    564       2.4472      2.00000
    565       5.4079      0.00000
    566       5.5621      0.00000
    567       5.7241      0.00000
    568       5.8043      0.00000
    569       5.9235      0.00000
    570       6.0339      0.00000
```

Pattern 3, reversed: 12 cycles, energy −1466.6539 eV, root mean square force 0.782 eV/Å.

```
 k-point     2 :       0.0000    0.0000   -0.5000
  band No.  band energies     occupation
    559       2.0993      2.00000
    560       2.1422      2.00000
    561       2.2448      2.00000
    562       2.3498      2.00000
    563       2.3630      2.00000
    564       2.5492      2.00000
    565       5.4517      0.00000
    566       5.6834      0.00000
    567       5.7071      0.00000
    568       5.8834      0.00000
    569       5.9242      0.00000
    570       6.0490      0.00000
 k-point     3 :      -0.5000   -0.5000    0.0000
  band No.  band energies     occupation
    559       2.1079      2.00000
    560       2.1453      2.00000
    561       2.2465      2.00000
    562       2.3455      2.00000
    563       2.3632      2.00000
    564       2.5495      2.00000
    565       5.3987      0.00000
    566       5.6071      0.00000
    567       5.7578      0.00000
    568       5.8635      0.00000
    569       5.9920      0.00000
    570       6.0574      0.00000
```

| Pattern | Separation, forward (eV) | Reversed (eV) | Their mean (eV) | Less that at rest (meV) | Valence edge's shift (meV) | Conduction edge's shift (meV) |
| --- | --- | --- | --- | --- | --- | --- |
| 1 | 2.9271 | 3.0192 | 2.9732 | −283.8 | +62.7 | −221.0 |
| 2 | 2.9668 | 3.0529 | 3.0099 | −247.1 | +68.4 | −178.7 |
| 3 | 3.0904 | 3.0220 | 3.0562 | −200.8 | +59.5 | −141.3 |

The mean shift of the gap is −243.9 meV, with a standard error of 24.0 meV over the 3 patterns.

#### Main supercell at 300 K

Pattern 1, forward: 12 cycles, energy −1463.8648 eV, root mean square force 0.784 eV/Å.

```
 k-point     2 :       0.0000    0.0000   -0.5000
  band No.  band energies     occupation
    559       2.1611      2.00000
    560       2.2007      2.00000
    561       2.2694      2.00000
    562       2.3619      2.00000
    563       2.3813      2.00000
    564       2.4285      2.00000
    565       5.1657      0.00000
    566       5.4296      0.00000
    567       5.6216      0.00000
    568       5.7850      0.00000
    569       5.8578      0.00000
    570       6.0488      0.00000
 k-point     3 :      -0.5000   -0.5000    0.0000
  band No.  band energies     occupation
    559       2.1281      2.00000
    560       2.1821      2.00000
    561       2.2763      2.00000
    562       2.3585      2.00000
    563       2.3800      2.00000
    564       2.4283      2.00000
    565       5.1384      0.00000
    566       5.3616      0.00000
    567       5.7026      0.00000
    568       5.7987      0.00000
    569       5.8774      0.00000
    570       5.9900      0.00000
```

Pattern 1, reversed: 12 cycles, energy −1463.3823 eV, root mean square force 0.867 eV/Å.

```
 k-point     2 :       0.0000    0.0000   -0.5000
  band No.  band energies     occupation
    559       2.2149      2.00000
    560       2.2241      2.00000
    561       2.2611      2.00000
    562       2.3120      2.00000
    563       2.4479      2.00000
    564       2.5055      2.00000
    565       5.2965      0.00000
    566       5.4134      0.00000
    567       5.5653      0.00000
    568       5.6834      0.00000
    569       5.7737      0.00000
    570       5.9050      0.00000
 k-point     3 :      -0.5000   -0.5000    0.0000
  band No.  band energies     occupation
    559       2.2098      2.00000
    560       2.2310      2.00000
    561       2.2708      2.00000
    562       2.3083      2.00000
    563       2.4554      2.00000
    564       2.4990      2.00000
    565       5.2796      0.00000
    566       5.3542      0.00000
    567       5.6208      0.00000
    568       5.6942      0.00000
    569       5.8177      0.00000
    570       5.8436      0.00000
```

Pattern 2, forward: 12 cycles, energy −1462.3963 eV, root mean square force 0.933 eV/Å.

```
 k-point     2 :       0.0000    0.0000   -0.5000
  band No.  band energies     occupation
    559       2.1668      2.00000
    560       2.1908      2.00000
    561       2.2724      2.00000
    562       2.2972      2.00000
    563       2.5287      2.00000
    564       3.0142      2.00000
    565       5.0887      0.00000
    566       5.3632      0.00000
    567       5.4824      0.00000
    568       5.6368      0.00000
    569       5.7415      0.00000
    570       5.8383      0.00000
 k-point     3 :      -0.5000   -0.5000    0.0000
  band No.  band energies     occupation
    559       2.1658      2.00000
    560       2.1961      2.00000
    561       2.2644      2.00000
    562       2.3036      2.00000
    563       2.5290      2.00000
    564       3.0113      2.00000
    565       5.0606      0.00000
    566       5.3207      0.00000
    567       5.4974      0.00000
    568       5.6891      0.00000
    569       5.7654      0.00000
    570       5.7886      0.00000
```

Pattern 2, reversed: 12 cycles, energy −1463.2983 eV, root mean square force 0.851 eV/Å.

```
 k-point     2 :       0.0000    0.0000   -0.5000
  band No.  band energies     occupation
    559       2.1085      2.00000
    560       2.1757      2.00000
    561       2.1869      2.00000
    562       2.2790      2.00000
    563       2.3668      2.00000
    564       2.6072      2.00000
    565       5.2946      0.00000
    566       5.4633      0.00000
    567       5.5227      0.00000
    568       5.6993      0.00000
    569       5.7816      0.00000
    570       5.8375      0.00000
 k-point     3 :      -0.5000   -0.5000    0.0000
  band No.  band energies     occupation
    559       2.1266      2.00000
    560       2.1585      2.00000
    561       2.1807      2.00000
    562       2.2839      2.00000
    563       2.3653      2.00000
    564       2.6016      2.00000
    565       5.2652      0.00000
    566       5.4453      0.00000
    567       5.5211      0.00000
    568       5.6543      0.00000
    569       5.7833      0.00000
    570       5.9036      0.00000
```

Pattern 3, forward: 12 cycles, energy −1463.6208 eV, root mean square force 0.844 eV/Å.

```
 k-point     2 :       0.0000    0.0000   -0.5000
  band No.  band energies     occupation
    559       2.2276      2.00000
    560       2.2364      2.00000
    561       2.2626      2.00000
    562       2.3176      2.00000
    563       2.3789      2.00000
    564       2.5021      2.00000
    565       5.4128      0.00000
    566       5.4600      0.00000
    567       5.6081      0.00000
    568       5.7161      0.00000
    569       5.7444      0.00000
    570       5.8798      0.00000
 k-point     3 :      -0.5000   -0.5000    0.0000
  band No.  band energies     occupation
    559       2.2148      2.00000
    560       2.2593      2.00000
    561       2.2663      2.00000
    562       2.3318      2.00000
    563       2.3580      2.00000
    564       2.5001      2.00000
    565       5.3437      0.00000
    566       5.4641      0.00000
    567       5.6098      0.00000
    568       5.6901      0.00000
    569       5.7662      0.00000
    570       5.8904      0.00000
```

Pattern 3, reversed: 12 cycles, energy −1464.0204 eV, root mean square force 0.830 eV/Å.

```
 k-point     2 :       0.0000    0.0000   -0.5000
  band No.  band energies     occupation
    559       2.1539      2.00000
    560       2.1696      2.00000
    561       2.2412      2.00000
    562       2.3207      2.00000
    563       2.3870      2.00000
    564       2.6360      2.00000
    565       5.3407      0.00000
    566       5.5116      0.00000
    567       5.6412      0.00000
    568       5.7479      0.00000
    569       5.8017      0.00000
    570       5.9953      0.00000
 k-point     3 :      -0.5000   -0.5000    0.0000
  band No.  band energies     occupation
    559       2.1481      2.00000
    560       2.1738      2.00000
    561       2.2487      2.00000
    562       2.3138      2.00000
    563       2.3883      2.00000
    564       2.6355      2.00000
    565       5.2969      0.00000
    566       5.4757      0.00000
    567       5.6078      0.00000
    568       5.7652      0.00000
    569       5.8992      0.00000
    570       5.9820      0.00000
```

| Pattern | Separation, forward (eV) | Reversed (eV) | Their mean (eV) | Less that at rest (meV) | Valence edge's shift (meV) | Conduction edge's shift (meV) |
| --- | --- | --- | --- | --- | --- | --- |
| 1 | 2.7781 | 2.8980 | 2.8381 | −418.9 | +83.3 | −335.6 |
| 2 | 2.5325 | 2.9052 | 2.7188 | −538.1 | +156.4 | −381.7 |
| 3 | 2.9784 | 2.9007 | 2.9395 | −317.4 | +93.1 | −224.3 |

The mean shift of the gap is −424.8 meV, with a standard error of 63.8 meV over the 3 patterns.

### The small supercell, of 72 atoms

At rest its 564 electrons fill 282 bands. VASP's settings, its cycles and its levels round the gap were:

```
ENCUT = 500
EDIFF = 2.16e-05
NBANDS = 347
ISMEAR = 0
SIGMA = 0.02
METAGGA = R2SCAN
LUSE_VDW = True
BPARAM = 11.95
CPARAM = 0.0093
ISYM = -1
```

```
       N       E                     dE             d eps       ncg     rms          rms(c)
DAV:   1    -0.736075335825E+03   -0.73608E+03   -0.12004E+01  2760   0.151E+01    0.316E+00
DAV:   2    -0.736018395797E+03    0.56940E-01   -0.18876E+00  3585   0.542E+00    0.241E+00
DAV:   3    -0.735967640592E+03    0.50755E-01   -0.18954E-01  3795   0.198E+00    0.155E+00
DAV:   4    -0.735925040039E+03    0.42601E-01   -0.71482E-02  3780   0.170E+00    0.439E-01
DAV:   5    -0.735913524117E+03    0.11516E-01   -0.50744E-02  3480   0.965E-01    0.388E-01
DAV:   6    -0.735911531260E+03    0.19929E-02   -0.19378E-02  3600   0.462E-01    0.225E-01
DAV:   7    -0.735909274884E+03    0.22564E-02   -0.31581E-03  3600   0.312E-01    0.117E-01
DAV:   8    -0.735907936024E+03    0.13389E-02   -0.26612E-03  3450   0.273E-01    0.592E-02
DAV:   9    -0.735907974534E+03   -0.38509E-04   -0.19694E-03  3405   0.131E-01    0.550E-02
DAV:  10    -0.735907971131E+03    0.34026E-05   -0.23106E-04  2985   0.491E-02    0.354E-02
DAV:  11    -0.735907974010E+03   -0.28787E-05   -0.28329E-05  1785   0.297E-02    0.186E-02
DAV:  12    -0.735907974246E+03   -0.23631E-06   -0.52728E-05  2040   0.272E-02
   1 F= -.73590797E+03 E0= -.73590797E+03  d E =-.697153E-33
```

```
 k-point     2 :       0.0000    0.0000   -0.5000
  band No.  band energies     occupation
    277       1.9207      2.00000
    278       1.9467      2.00000
    279       1.9653      2.00000
    280       2.1471      2.00000
    281       2.2599      2.00000
    282       2.3270      2.00000
    283       5.8130      0.00000
    284       6.0542      0.00000
    285       6.2408      0.00000
    286       6.2416      0.00000
    287       6.3171      0.00000
    288       6.6646      0.00000
 k-point     3 :      -0.5000   -0.5000    0.0000
  band No.  band energies     occupation
    277       1.8857      2.00000
    278       1.9017      2.00000
    279       2.0603      2.00000
    280       2.0723      2.00000
    281       2.2665      2.00000
    282       2.3024      2.00000
    283       5.5450      0.00000
    284       5.8868      0.00000
    285       6.3156      0.00000
    286       6.4109      0.00000
    287       6.4790      0.00000
    288       6.5470      0.00000
```

In the supercell's zone the valence edge lies at (0, 0, −0.5), and the conduction edge at (−0.5, −0.5, 0). The gap at rest is 5.5450 − 2.3270 = 3.2180 eV, the energy is −735.9080 eV, and the root mean square force 0.006 eV/Å.

Vibrations mix levels that are closer than a phonon's energy, which here reaches 104 meV. So each edge is followed as the mean of a group of levels, cut off at the widest spacing that starts within 100 meV of the edge and ends beyond 35 meV. That is the mean of 2 levels within 0.067 eV for the valence edge, at 2.2934 eV, and one level for the conduction edge, at 5.5450 eV. Their separation at rest is 3.2515 eV, and its change is taken as the gap's shift.

#### Small supercell at 300 K

Pattern 1, forward: 12 cycles, energy −731.4253 eV, root mean square force 0.928 eV/Å.

```
 k-point     2 :       0.0000    0.0000   -0.5000
  band No.  band energies     occupation
    277       1.9553      2.00000
    278       1.9979      2.00000
    279       2.0694      2.00000
    280       2.1186      2.00000
    281       2.1602      2.00000
    282       2.5013      2.00000
    283       5.3942      0.00000
    284       5.7083      0.00000
    285       5.9224      0.00000
    286       6.1498      0.00000
    287       6.3136      0.00000
    288       6.3548      0.00000
 k-point     3 :      -0.5000   -0.5000    0.0000
  band No.  band energies     occupation
    277       1.8862      2.00000
    278       1.9477      2.00000
    279       2.0342      2.00000
    280       2.1339      2.00000
    281       2.1763      2.00000
    282       2.4927      2.00000
    283       5.1764      0.00000
    284       5.6761      0.00000
    285       5.9853      0.00000
    286       6.1918      0.00000
    287       6.2704      0.00000
    288       6.4299      0.00000
```

Pattern 1, reversed: 12 cycles, energy −731.9838 eV, root mean square force 0.804 eV/Å.

```
 k-point     2 :       0.0000    0.0000   -0.5000
  band No.  band energies     occupation
    277       1.9204      2.00000
    278       2.0078      2.00000
    279       2.1492      2.00000
    280       2.2532      2.00000
    281       2.3470      2.00000
    282       2.5907      2.00000
    283       5.4410      0.00000
    284       5.8144      0.00000
    285       5.8741      0.00000
    286       5.9447      0.00000
    287       6.0584      0.00000
    288       6.1757      0.00000
 k-point     3 :      -0.5000   -0.5000    0.0000
  band No.  band energies     occupation
    277       1.9498      2.00000
    278       2.0307      2.00000
    279       2.1682      2.00000
    280       2.2531      2.00000
    281       2.3188      2.00000
    282       2.5594      2.00000
    283       5.3462      0.00000
    284       5.5151      0.00000
    285       5.9455      0.00000
    286       6.0343      0.00000
    287       6.1261      0.00000
    288       6.1386      0.00000
```

Pattern 2, forward: 12 cycles, energy −731.7867 eV, root mean square force 0.856 eV/Å.

```
 k-point     2 :       0.0000    0.0000   -0.5000
  band No.  band energies     occupation
    277       2.0001      2.00000
    278       2.0374      2.00000
    279       2.1037      2.00000
    280       2.2942      2.00000
    281       2.3211      2.00000
    282       2.5248      2.00000
    283       5.6565      0.00000
    284       5.8255      0.00000
    285       5.9412      0.00000
    286       6.1971      0.00000
    287       6.3269      0.00000
    288       6.4604      0.00000
 k-point     3 :      -0.5000   -0.5000    0.0000
  band No.  band energies     occupation
    277       1.9707      2.00000
    278       2.1000      2.00000
    279       2.1264      2.00000
    280       2.1511      2.00000
    281       2.3566      2.00000
    282       2.5131      2.00000
    283       5.5235      0.00000
    284       5.7085      0.00000
    285       5.9912      0.00000
    286       6.2135      0.00000
    287       6.3634      0.00000
    288       6.3929      0.00000
```

Pattern 2, reversed: 12 cycles, energy −731.5229 eV, root mean square force 0.895 eV/Å.

```
 k-point     2 :       0.0000    0.0000   -0.5000
  band No.  band energies     occupation
    277       1.9373      2.00000
    278       1.9690      2.00000
    279       2.0591      2.00000
    280       2.0716      2.00000
    281       2.2714      2.00000
    282       2.4394      2.00000
    283       5.3122      0.00000
    284       5.5735      0.00000
    285       5.6872      0.00000
    286       5.7879      0.00000
    287       5.9485      0.00000
    288       6.0068      0.00000
 k-point     3 :      -0.5000   -0.5000    0.0000
  band No.  band energies     occupation
    277       1.9325      2.00000
    278       1.9900      2.00000
    279       2.0103      2.00000
    280       2.0410      2.00000
    281       2.2893      2.00000
    282       2.3834      2.00000
    283       5.0904      0.00000
    284       5.4771      0.00000
    285       5.5773      0.00000
    286       5.8292      0.00000
    287       5.9617      0.00000
    288       6.0901      0.00000
```

| Pattern | Separation, forward (eV) | Reversed (eV) | Their mean (eV) | Less that at rest (meV) | Valence edge's shift (meV) | Conduction edge's shift (meV) |
| --- | --- | --- | --- | --- | --- | --- |
| 1 | 2.8457 | 2.8773 | 2.8615 | −390.1 | +106.3 | −283.7 |
| 2 | 3.1006 | 2.7350 | 2.9178 | −333.8 | +95.7 | −238.0 |

The mean shift of the gap is −361.9 meV, with a standard error of 28.1 meV over the 2 patterns.

### Wider groups of levels

Displacements also make the edge's levels repel those a little further out. That narrows the gap in the real crystal too, but a supercell holds only a few of those levels, and one that happens to lie close can push far too hard. In a flat band the outermost level is also just that of the site which the displacements favour most. The mean of a wider group, cut off at the widest spacing between 0.15 and 0.35 eV from the edge, has none of these effects among its own levels, real or not, though it keeps those with deeper ones, and may take in other bands that move differently. Its difference from the edge's own shift is counted as an error. In the main supercell the wide groups have 4 and 1 of the valence and conduction levels, whose means lie 3.2569 eV apart at rest. In the small supercell the wide groups have 3 and 2 of the valence and conduction levels, whose means lie 3.4712 eV apart at rest.

| Supercell | T (K) | Pattern | Separation, forward (eV) | Reversed (eV) | Their mean less that at rest (meV) |
| --- | --- | --- | --- | --- | --- |
| Main | 0 | 1 | 3.0560 | 3.0833 | −187.3 |
| Main | 0 | 2 | 3.1542 | 3.1144 | −122.6 |
| Main | 0 | 3 | 3.1640 | 3.1064 | −121.7 |
| Main | 150 | 1 | 2.9271 | 3.0192 | −283.8 |
| Main | 150 | 2 | 2.9668 | 3.0529 | −247.1 |
| Main | 150 | 3 | 3.0904 | 3.0220 | −200.8 |
| Main | 300 | 1 | 2.7781 | 2.8980 | −418.9 |
| Main | 300 | 2 | 2.5325 | 2.9052 | −538.1 |
| Main | 300 | 3 | 2.9784 | 2.9007 | −317.4 |
| Small | 300 | 1 | 3.1662 | 3.0337 | −371.3 |
| Small | 300 | 2 | 3.2360 | 3.0229 | −341.8 |

### The amplitudes against DFT's forces

The displaced supercells also test the amplitudes. DFT's forces F do the work W = −F·u against the displacements u, which for harmonic motion is twice the energy E above rest. So 2E − W/2 is the quadratic part of DFT's energy, which should equal the potential's harmonic energy, and W/2 − E is the quartic part.

| T (K) | Pattern | Potential's harmonic energy (eV) | E, mean of the pair (eV) | W, mean of the pair (eV) | Quadratic part (eV) | Quartic part (eV) |
| --- | --- | --- | --- | --- | --- | --- |
| 0 | 1 | 3.628 | 3.864 | 7.743 | 3.856 | 0.008 |
| 0 | 2 | 3.628 | 3.881 | 7.792 | 3.866 | 0.015 |
| 0 | 3 | 3.628 | 3.822 | 7.684 | 3.803 | 0.020 |
| 150 | 1 | 4.688 | 5.223 | 10.756 | 5.068 | 0.155 |
| 150 | 2 | 4.688 | 5.411 | 11.503 | 5.071 | 0.340 |
| 150 | 3 | 4.688 | 5.166 | 10.649 | 5.007 | 0.159 |
| 300 | 1 | 6.780 | 8.149 | 17.822 | 7.388 | 0.762 |
| 300 | 2 | 6.780 | 8.925 | 21.615 | 7.043 | 1.882 |
| 300 | 3 | 6.780 | 7.952 | 17.144 | 7.332 | 0.620 |

The mean work over twice the potential's mean harmonic energy is r = 1.067 at 0 K, r = 1.170 at 150 K and r = 1.391 at 300 K. A ratio above 1, from either part, means that DFT's own amplitudes would be smaller. Their squares, and with them the shift, go as 1/√r at 0 K and nearer to 1/r when warm.

### Along molecular dynamics at 300 K

Harmonic displacements can strain bonds that real motion would keep, both because they run in straight lines and because the potential's modes are laid on DFT's positions, which aren't quite its own. As a check, the main supercell was also run by classical Langevin dynamics in PET-MAD at the static lattice, in steps of 3 fs. Every atom was given a mass of 30 u, which leaves classical averages over positions unchanged. This has the potential's full anharmonicity, and no zero-point motion. The shifts are measured from the potential's own structure at rest, which cancels part of its error in the structure. In DFT that structure lies +0.059 eV from the one used above, with a root mean square force of 0.061 eV/Å, and its levels were:

```
 k-point     2 :       0.0000    0.0000   -0.5000
  band No.  band energies     occupation
    559       2.1055      2.00000
    560       2.1055      2.00000
    561       2.2772      2.00000
    562       2.2843      2.00000
    563       2.3024      2.00000
    564       2.3237      2.00000
    565       5.7301      0.00000
    566       5.7301      0.00000
    567       5.9351      0.00000
    568       6.0709      0.00000
    569       6.1744      0.00000
    570       6.1744      0.00000
 k-point     3 :      -0.5000   -0.5000    0.0000
  band No.  band energies     occupation
    559       2.0909      2.00000
    560       2.1370      2.00000
    561       2.2733      2.00000
    562       2.2733      2.00000
    563       2.3149      2.00000
    564       2.3149      2.00000
    565       5.5587      0.00000
    566       5.8518      0.00000
    567       5.9552      0.00000
    568       5.9552      0.00000
    569       6.2494      0.00000
    570       6.2494      0.00000
```

Its gap is 3.2350 eV, +16.7 meV from that of DFT's structure. As above, the valence edge is the mean of 4 and the conduction edge of 1 of its levels, and their separation is 5.5587 − 2.2969 = 3.2618 eV.

Snapshot 1, at 3 ps:

```
 k-point     2 :       0.0000    0.0000   -0.5000
  band No.  band energies     occupation
    559       2.1973      2.00000
    560       2.2806      2.00000
    561       2.3155      2.00000
    562       2.3872      2.00000
    563       2.5227      2.00000
    564       2.6470      2.00000
    565       5.4986      0.00000
    566       5.6385      0.00000
    567       5.7787      0.00000
    568       5.8146      0.00000
    569       6.0167      0.00000
    570       6.0968      0.00000
 k-point     3 :      -0.5000   -0.5000    0.0000
  band No.  band energies     occupation
    559       2.2156      2.00000
    560       2.2646      2.00000
    561       2.3136      2.00000
    562       2.3829      2.00000
    563       2.5205      2.00000
    564       2.6440      2.00000
    565       5.4624      0.00000
    566       5.6323      0.00000
    567       5.7049      0.00000
    568       5.8907      0.00000
    569       6.0019      0.00000
    570       6.1443      0.00000
```

Snapshot 2, at 4.2 ps:

```
 k-point     2 :       0.0000    0.0000   -0.5000
  band No.  band energies     occupation
    559       2.2202      2.00000
    560       2.2425      2.00000
    561       2.2852      2.00000
    562       2.3358      2.00000
    563       2.3837      2.00000
    564       2.4945      2.00000
    565       5.4884      0.00000
    566       5.5217      0.00000
    567       5.5814      0.00000
    568       5.6889      0.00000
    569       5.7938      0.00000
    570       5.9878      0.00000
 k-point     3 :      -0.5000   -0.5000    0.0000
  band No.  band energies     occupation
    559       2.2239      2.00000
    560       2.2377      2.00000
    561       2.2623      2.00000
    562       2.3381      2.00000
    563       2.3844      2.00000
    564       2.4997      2.00000
    565       5.3948      0.00000
    566       5.5146      0.00000
    567       5.6135      0.00000
    568       5.6735      0.00000
    569       5.9064      0.00000
    570       5.9737      0.00000
```

Snapshot 3, at 5.4 ps:

```
 k-point     2 :       0.0000    0.0000   -0.5000
  band No.  band energies     occupation
    559       2.0686      2.00000
    560       2.0731      2.00000
    561       2.1166      2.00000
    562       2.1468      2.00000
    563       2.2755      2.00000
    564       2.3622      2.00000
    565       5.4886      0.00000
    566       5.5485      0.00000
    567       5.6223      0.00000
    568       5.8265      0.00000
    569       5.8934      0.00000
    570       6.0367      0.00000
 k-point     3 :      -0.5000   -0.5000    0.0000
  band No.  band energies     occupation
    559       2.0676      2.00000
    560       2.0889      2.00000
    561       2.1150      2.00000
    562       2.1460      2.00000
    563       2.2968      2.00000
    564       2.3506      2.00000
    565       5.3634      0.00000
    566       5.5946      0.00000
    567       5.6352      0.00000
    568       5.8154      0.00000
    569       6.0075      0.00000
    570       6.0910      0.00000
```

Snapshot 4, at 6.6 ps:

```
 k-point     2 :       0.0000    0.0000   -0.5000
  band No.  band energies     occupation
    559       2.1093      2.00000
    560       2.1199      2.00000
    561       2.1520      2.00000
    562       2.2082      2.00000
    563       2.3417      2.00000
    564       2.4763      2.00000
    565       5.3305      0.00000
    566       5.4285      0.00000
    567       5.6644      0.00000
    568       5.8107      0.00000
    569       5.8506      0.00000
    570       6.0149      0.00000
 k-point     3 :      -0.5000   -0.5000    0.0000
  band No.  band energies     occupation
    559       2.1215      2.00000
    560       2.1463      2.00000
    561       2.1696      2.00000
    562       2.1826      2.00000
    563       2.3365      2.00000
    564       2.4783      2.00000
    565       5.3118      0.00000
    566       5.3964      0.00000
    567       5.6013      0.00000
    568       5.8374      0.00000
    569       5.9516      0.00000
    570       5.9910      0.00000
```

Snapshot 5, at 7.8 ps:

```
 k-point     2 :       0.0000    0.0000   -0.5000
  band No.  band energies     occupation
    559       2.0970      2.00000
    560       2.1265      2.00000
    561       2.2978      2.00000
    562       2.3152      2.00000
    563       2.4371      2.00000
    564       2.5791      2.00000
    565       5.4175      0.00000
    566       5.4706      0.00000
    567       5.6714      0.00000
    568       5.8536      0.00000
    569       5.9272      0.00000
    570       6.0539      0.00000
 k-point     3 :      -0.5000   -0.5000    0.0000
  band No.  band energies     occupation
    559       2.1032      2.00000
    560       2.1335      2.00000
    561       2.3058      2.00000
    562       2.3122      2.00000
    563       2.4394      2.00000
    564       2.5784      2.00000
    565       5.2995      0.00000
    566       5.5280      0.00000
    567       5.6689      0.00000
    568       5.8878      0.00000
    569       5.9704      0.00000
    570       6.1123      0.00000
```

Snapshot 6, at 9 ps:

```
 k-point     2 :       0.0000    0.0000   -0.5000
  band No.  band energies     occupation
    559       2.1540      2.00000
    560       2.1755      2.00000
    561       2.2239      2.00000
    562       2.2675      2.00000
    563       2.4116      2.00000
    564       2.4463      2.00000
    565       5.5193      0.00000
    566       5.6912      0.00000
    567       5.7816      0.00000
    568       5.9435      0.00000
    569       6.0154      0.00000
    570       6.1203      0.00000
 k-point     3 :      -0.5000   -0.5000    0.0000
  band No.  band energies     occupation
    559       2.1769      2.00000
    560       2.1922      2.00000
    561       2.2271      2.00000
    562       2.2543      2.00000
    563       2.4042      2.00000
    564       2.4448      2.00000
    565       5.4431      0.00000
    566       5.7217      0.00000
    567       5.7989      0.00000
    568       5.9226      0.00000
    569       6.0073      0.00000
    570       6.0889      0.00000
```

Snapshot 7, at 10.2 ps:

```
 k-point     2 :       0.0000    0.0000   -0.5000
  band No.  band energies     occupation
    559       2.1047      2.00000
    560       2.2189      2.00000
    561       2.2576      2.00000
    562       2.3112      2.00000
    563       2.4115      2.00000
    564       2.4433      2.00000
    565       5.5567      0.00000
    566       5.6463      0.00000
    567       5.7786      0.00000
    568       5.8791      0.00000
    569       5.9966      0.00000
    570       6.1582      0.00000
 k-point     3 :      -0.5000   -0.5000    0.0000
  band No.  band energies     occupation
    559       2.1064      2.00000
    560       2.2071      2.00000
    561       2.2642      2.00000
    562       2.3151      2.00000
    563       2.4177      2.00000
    564       2.4311      2.00000
    565       5.4923      0.00000
    566       5.6640      0.00000
    567       5.7750      0.00000
    568       5.8348      0.00000
    569       6.1584      0.00000
    570       6.1694      0.00000
```

Snapshot 8, at 11.4 ps:

```
 k-point     2 :       0.0000    0.0000   -0.5000
  band No.  band energies     occupation
    559       2.1202      2.00000
    560       2.1917      2.00000
    561       2.3357      2.00000
    562       2.3568      2.00000
    563       2.4052      2.00000
    564       2.5362      2.00000
    565       5.6117      0.00000
    566       5.6647      0.00000
    567       5.6944      0.00000
    568       5.8746      0.00000
    569       5.9986      0.00000
    570       6.0976      0.00000
 k-point     3 :      -0.5000   -0.5000    0.0000
  band No.  band energies     occupation
    559       2.1387      2.00000
    560       2.1911      2.00000
    561       2.3242      2.00000
    562       2.3588      2.00000
    563       2.4150      2.00000
    564       2.5347      2.00000
    565       5.4893      0.00000
    566       5.6782      0.00000
    567       5.7421      0.00000
    568       5.9234      0.00000
    569       5.9507      0.00000
    570       6.1189      0.00000
```

| Snapshot | Potential's energy above rest (eV) | DFT's (eV) | Valence edge (eV) | Conduction edge (eV) | Shift of their separation (meV) | The same by the wide groups (meV) |
| --- | --- | --- | --- | --- | --- | --- |
| 1 | 5.979 | 6.215 | 2.4681 | 5.4624 | −267.5 | −267.5 |
| 2 | 6.040 | 6.322 | 2.3748 | 5.3948 | −241.8 | −241.8 |
| 3 | 5.341 | 5.646 | 2.2253 | 5.3634 | −123.7 | −123.7 |
| 4 | 6.124 | 6.592 | 2.2946 | 5.3118 | −244.6 | −244.6 |
| 5 | 5.023 | 5.384 | 2.4073 | 5.2995 | −369.6 | −369.6 |
| 6 | 5.806 | 6.020 | 2.3373 | 5.4431 | −156.0 | −156.0 |
| 7 | 6.037 | 6.237 | 2.3559 | 5.4923 | −125.4 | −125.4 |
| 8 | 5.992 | 6.274 | 2.4085 | 5.4893 | −181.0 | −181.0 |

The mean shift is −213.7 meV, with a standard error of 29.7 meV over the 8 snapshots. The wide groups, of 4 and 1 levels, give −213.7 meV, and that difference, the standard error and the difference between the two gaps at rest make an error bar of 34.0 meV in quadrature. DFT's mean energy above rest is 1.05 times the potential's. In the snapshots the root mean square displacements along one axis are 16.6 pm for O, 13.8 pm for K, 10.8 pm for Se and 19.6 pm for Ag, and the farthest that any atom lies from its site is 0.83 Å.

### Polar waves longer than the supercell

A periodic supercell holds no wave longer than itself, and so misses the long-range field of those longitudinal optical phonons, which binds a free electron and a free hole. That part is added by Fröhlich's model, to lowest order, over a sphere of wave vectors with the volume of the supercell's zone. Its radius is q = (6π²/2501)^(1/3) = 0.2872 Å⁻¹. A phonon of energy ħω and strength s moves an edge of mass m into the gap by s (e²k/π) [(n + 1) arctan(q/k) + (n/2) ln|(q − k)/(q + k)|], where k = √(2mω/ħ), n is its Bose occupation and e² = 14.400 eV Å. The second term, for absorption, works against the first, so this part need not grow on warming. Its singularity at q = k is rounded off over a tenth of k.

The phonons and strengths are the poles of the inverse of the direction-averaged permittivity, from this structure's Born charges, modes at Γ and electronic permittivity, ε∞ = 2.956. Those three are taken from the calculation of the permittivity and Born charges, by perturbation theory and finite displacements. The strengths add up to 0.2186, which is 1/ε∞ less the inverse of the static permittivity. The bands' curvatures are second differences of VASP's r²SCAN levels in the relaxed structure, at each edge and 0.05 Å⁻¹ to either side of it:

| Inverse mass (1/mₑ) | Along x | Along y | Along z |
| --- | --- | --- | --- |
| Holes | 0.063 | 0.231 | 0.031 |
| Electrons | 0.745 | 1.018 | 0.052 |

The masses are the inverses of these, and are capped at 50 electron masses. An inverse mass under 0.1 means that the level moves by under 1 meV over that step, or the wrong way, so it shows little more than that the band is flat there. The formula is averaged over 400 directions d, along each of which the inverse mass is the sum of d²/m over x, y and z.

| Phonon (meV) | Strength s | Hole at 0 K (meV) | Electron at 0 K (meV) | Hole at 150 K (meV) | Electron at 150 K (meV) | Hole at 300 K (meV) | Electron at 300 K (meV) |
| --- | --- | --- | --- | --- | --- | --- | --- |
| 2.67 | 0.0151 | 7.7 | 3.8 | 32.0 | 18.5 | 58.9 | 34.7 |
| 4.27 | 0.0048 | 2.9 | 1.5 | 7.6 | 4.8 | 13.0 | 8.6 |
| 5.53 | 0.0014 | 0.9 | 0.5 | 1.9 | 1.2 | 3.0 | 2.2 |
| 5.97 | 0.0035 | 2.4 | 1.3 | 4.4 | 3.0 | 7.0 | 5.2 |
| 7.50 | 0.0021 | 1.5 | 0.8 | 2.3 | 1.6 | 3.3 | 2.7 |
| 8.14 | 0.0009 | 0.7 | 0.4 | 0.9 | 0.7 | 1.3 | 1.1 |
| 8.54 | 0.0012 | 0.9 | 0.5 | 1.3 | 0.9 | 1.7 | 1.5 |
| 9.44 | 0.0041 | 3.2 | 1.8 | 3.9 | 3.0 | 5.0 | 4.8 |
| 9.98 | 0.0020 | 1.6 | 0.9 | 1.9 | 1.4 | 2.3 | 2.3 |
| 10.54 | 0.0037 | 3.0 | 1.7 | 3.4 | 2.6 | 3.9 | 4.1 |
| 11.00 | 0.0018 | 1.5 | 0.8 | 1.6 | 1.3 | 1.9 | 2.0 |
| 11.89 | 0.0009 | 0.7 | 0.4 | 0.8 | 0.6 | 0.8 | 0.9 |
| 12.37 | 0.0004 | 0.4 | 0.2 | 0.4 | 0.3 | 0.4 | 0.4 |
| 12.74 | 0.0025 | 2.1 | 1.2 | 2.1 | 1.7 | 2.2 | 2.5 |
| 13.18 | 0.0036 | 3.1 | 1.8 | 3.1 | 2.5 | 3.1 | 3.6 |
| 13.83 | 0.0003 | 0.2 | 0.1 | 0.2 | 0.2 | 0.2 | 0.3 |
| 14.18 | 0.0003 | 0.3 | 0.1 | 0.2 | 0.2 | 0.2 | 0.3 |
| 15.04 | 0.0001 | 0.1 | 0.1 | 0.1 | 0.1 | 0.1 | 0.1 |
| 15.26 | 0.0008 | 0.7 | 0.4 | 0.7 | 0.5 | 0.6 | 0.8 |
| 15.90 | 0.0042 | 3.8 | 2.2 | 3.6 | 2.8 | 3.1 | 3.9 |
| 16.55 | 0.0029 | 2.6 | 1.6 | 2.5 | 1.9 | 2.1 | 2.7 |
| 17.23 | 0.0006 | 0.5 | 0.3 | 0.5 | 0.4 | 0.4 | 0.5 |
| 17.98 | 0.0024 | 2.3 | 1.3 | 2.1 | 1.6 | 1.7 | 2.2 |
| 18.28 | 0.0002 | 0.2 | 0.1 | 0.2 | 0.1 | 0.1 | 0.2 |
| 18.77 | 0.0006 | 0.6 | 0.4 | 0.5 | 0.4 | 0.4 | 0.6 |
| 19.12 | 0.0041 | 3.8 | 2.3 | 3.5 | 2.7 | 2.9 | 3.5 |
| 19.33 | 0.0002 | 0.2 | 0.1 | 0.2 | 0.1 | 0.1 | 0.2 |
| 20.77 | 0.0146 | 13.9 | 8.4 | 12.8 | 9.7 | 10.4 | 12.4 |
| 21.34 | 0.0021 | 2.0 | 1.2 | 1.8 | 1.4 | 1.5 | 1.8 |
| 22.67 | 0.0099 | 9.6 | 5.9 | 8.9 | 6.6 | 7.2 | 8.2 |
| 24.27 | 0.0099 | 9.8 | 6.1 | 9.1 | 6.7 | 7.4 | 8.1 |
| 25.41 | 0.0027 | 2.7 | 1.7 | 2.5 | 1.8 | 2.1 | 2.2 |
| 27.20 | 0.0200 | 20.1 | 12.7 | 19.0 | 13.6 | 15.8 | 16.1 |
| 28.08 | 0.0038 | 3.8 | 2.4 | 3.6 | 2.6 | 3.0 | 3.0 |
| 28.78 | 0.0115 | 11.8 | 7.5 | 11.2 | 7.9 | 9.4 | 9.2 |
| 34.47 | 0.0069 | 7.2 | 4.7 | 7.0 | 4.9 | 6.0 | 5.4 |
| 41.19 | 0.0024 | 2.6 | 1.7 | 2.5 | 1.8 | 2.3 | 1.9 |
| 44.23 | 0.0009 | 1.0 | 0.6 | 0.9 | 0.7 | 0.9 | 0.7 |
| 44.62 | 0.0022 | 2.4 | 1.6 | 2.4 | 1.7 | 2.2 | 1.8 |
| 46.45 | 0.0021 | 2.3 | 1.6 | 2.3 | 1.6 | 2.1 | 1.7 |
| 47.97 | 0.0033 | 3.6 | 2.5 | 3.6 | 2.5 | 3.3 | 2.6 |
| 52.34 | 0.0005 | 0.6 | 0.4 | 0.6 | 0.4 | 0.5 | 0.4 |
| 53.50 | 0.0042 | 4.8 | 3.3 | 4.7 | 3.3 | 4.4 | 3.5 |
| 54.93 | 0.0053 | 5.9 | 4.2 | 5.9 | 4.2 | 5.6 | 4.3 |
| 60.48 | 0.0043 | 4.9 | 3.5 | 4.9 | 3.5 | 4.7 | 3.6 |
| 84.22 | 0.0049 | 5.8 | 4.3 | 5.8 | 4.3 | 5.7 | 4.3 |
| 87.54 | 0.0028 | 3.3 | 2.5 | 3.3 | 2.5 | 3.3 | 2.5 |
| 91.42 | 0.0040 | 4.7 | 3.6 | 4.7 | 3.6 | 4.7 | 3.6 |
| 95.85 | 0.0057 | 6.8 | 5.2 | 6.8 | 5.2 | 6.8 | 5.2 |
| 98.17 | 0.0151 | 18.0 | 13.8 | 18.0 | 13.8 | 17.9 | 13.8 |
| 100.24 | 0.0012 | 1.4 | 1.1 | 1.4 | 1.1 | 1.4 | 1.1 |
| 102.36 | 0.0094 | 11.3 | 8.7 | 11.3 | 8.7 | 11.2 | 8.7 |
| 104.82 | 0.0043 | 5.2 | 4.0 | 5.2 | 4.0 | 5.1 | 4.0 |
| Sum | 0.2186 | 213.4 | 139.9 | 241.8 | 173.3 | 264.5 | 222.1 |

Both edges move into the gap, so its shift is minus their sum. A band isn't parabolic over the whole sphere, so the sum is repeated with every mass halved and doubled, and the larger change is its error bar.

| T (K) | Shift of the gap (meV) | With the masses halved | Doubled | Error bar |
| --- | --- | --- | --- | --- |
| 0 | −353.3 | −296.3 | −407.4 | 57.0 |
| 150 | −415.1 | −361.1 | −455.8 | 54.0 |
| 300 | −486.6 | −448.5 | −501.9 | 38.1 |

Fröhlich's coupling constant, the sum of s e²k/2ħω averaged over directions, is 19.42 for holes and 8.41 for electrons with these masses. The carriers' calculation uses its own bands' thermally averaged masses and one effective phonon, so its constants differ.

### Thermal expansion

The supercells keep the static lattice. In the calculation of compression and biaxial strain, VASP's relaxations under pressure changed this polymorph's gap by dE/d ln V = 0.54 eV. The calculation of thermal expansion and heat capacity works to first order in the phonons' Grüneisen tensors, in the structure search's learned potential, which isn't PET-MAD. It gave the volume's expansion coefficient, in 10⁻⁶/K, as 54.8 at 100 K, 67.8 at 200 K and 71.8 at 300 K. That is joined by straight lines from zero at 0 K and integrated. This leaves out the expansion by zero-point motion, and takes the cell to swell in the shape in which it shrinks under pressure.

| T (K) | ΔV/V | Shift of the gap (meV) |
| --- | --- | --- |
| 150 | 0.00564 | 0.54 eV × 0.00564 = +3.0 |
| 300 | 0.01585 | 0.54 eV × 0.01585 = +8.5 |

### Error bars and the sum

The sampling error is the standard error over the patterns. The error from the choice of levels is the difference from the wide groups' mean shifts, of −143.9 meV at 0 K, −243.9 meV at 150 K and −424.8 meV at 300 K. The error from the size is the difference between the two supercells' wide groups at 300 K, |−424.8 − (−356.5)| = 68.3 meV, or that difference's standard error of 65.5 meV if it is more. It includes the smaller supercell's sampling noise and its coarser sum over the electrons' wave vectors, and tests no direction in which the two are equally long. At another temperature it is multiplied by the ratio of the wide groups' shifts, capped at 2. The error from the amplitudes is the shift times |1/√r − 1| at 0 K, and times |1/r − 1| above.

| T (K) | Sampling (meV) | Choice of levels (meV) | Supercell's size, by the wider groups (meV) | Amplitudes (meV) | In quadrature (meV) | DFT's restoring work over the harmonic one |
| --- | --- | --- | --- | --- | --- | --- |
| 0 | 21.7 | 0.0 | 23.1 | 4.6 | 32.0 | 1.07 |
| 150 | 24.0 | 0.0 | 39.2 | 35.4 | 58.0 | 1.17 |
| 300 | 63.8 | 0.0 | 68.3 | 119.4 | 151.6 | 1.39 |

The parts add up as follows, and their bars in quadrature.

| T (K) | In the supercell (meV) | By longer polar waves (meV) | By expansion (meV) | In all (meV) |
| --- | --- | --- | --- | --- |
| 0 | −144 ± 32 | −353 ± 57 | 0 | −497 ± 65 |
| 150 | −244 ± 58 | −415 ± 54 | +3 | −656 ± 79 |
| 300 | −425 ± 152 | −487 ± 38 | +8 | −904 ± 156 |
| 300, by classical dynamics | −214 ± 34 | −487 ± 38 | +8 | −693 ± 51 |

Between 150 and 300 K the slope is (−904 − (−656))/150 = −1.653 meV/K. The patterns' own slopes in the supercell are −0.901, −1.940 and −0.778 meV/K, with a standard error of 0.369. The errors from the levels, the size and the amplitudes change between those temperatures by 0.000, 0.194 and 0.560 meV/K, and all four in quadrature give ±0.698 meV/K.

If one phonon of energy E did it all, the supercell's shift would be A coth(E/2kT). A least-squares fit to the three temperatures gives A = −145.7 meV and E = 18.4 meV, and misses by at most 5.4 meV. Fitted one at a time, the patterns give 25.9, 11.7 and 21.5 meV, a standard error of 4.2. Fitted in the same way, the wider groups of levels give 18.4. The supercell's mean phonon has 33.8 meV.

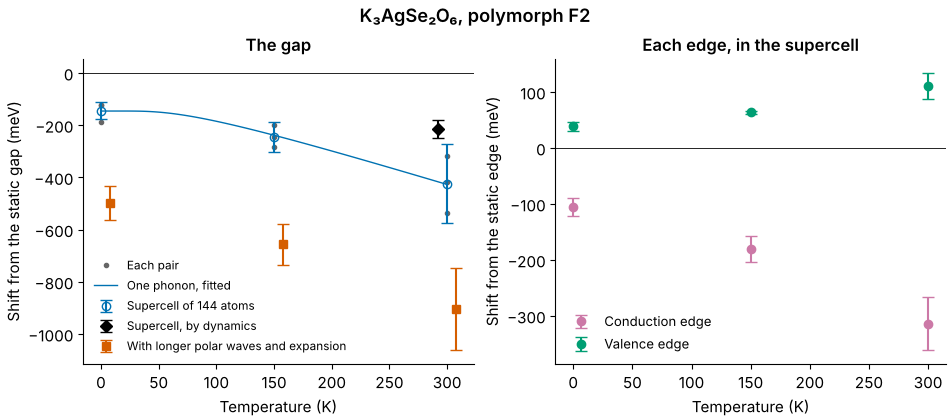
The gap's shift from its value with the atoms at rest, with its error bars (left), and each edge's shift in the main supercell, with its standard error (right). Points of one temperature are set a little apart. The diamond is measured from the potential's own structure at rest.

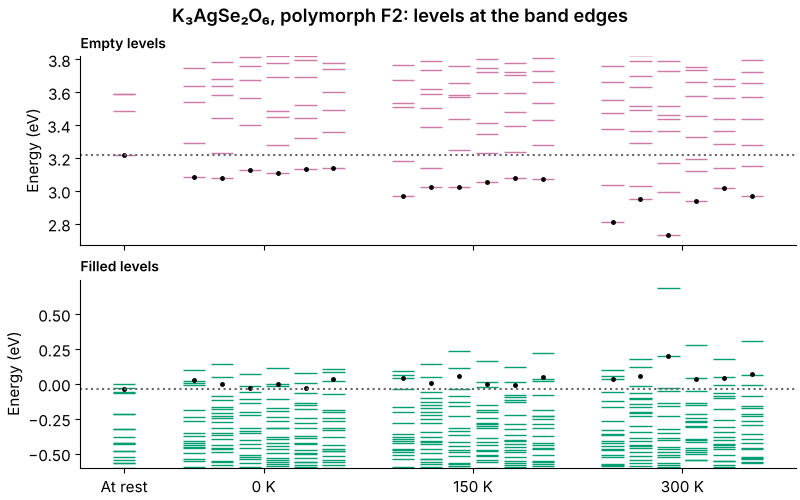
The levels at each band edge's wave vector in the main supercell, at rest and in each displaced arrangement that is used, measured from the highest filled level at rest. Black dots are the means that stand for the edges, and the dotted lines are those at rest.

### Limits

No bar covers the functional's error in the coupling, or the error of the expansion's part. Self-trapping and spin–orbit coupling are left out. Each edge is followed at one wave vector, and another may pass it.

At 300 K DFT's restoring work is over 1.25 times the harmonic one. The amplitudes' error is then one-sided, towards a smaller shift.

The row by dynamics has 8 snapshots of the potential's anharmonic motion, in which DFT's energy above rest is 1.05 times the potential's and atoms lie up to 0.83 Å from their sites. It is measured from the potential's own structure, whose gap is 3.235 eV and on which DFT's root mean square force is 0.06 eV/Å. Its bar covers that gap's difference from DFT's structure's, sampling and the choice of levels. It lacks the supercell's zero-point motion, so it can't be set against the row at 0 K.

Fröhlich's coupling constant is 19.4 for holes and 8.4 for electrons, from the masses at the very edges and summed over all polar phonons (thermally averaged masses and one effective phonon, as used for mobility, give other values). The longer polar waves are taken only to lowest order, which no bar covers.

The longer polar waves' part is for a free electron and a free hole, and would be smaller for a bound pair. Its bar is from halving and doubling the masses.

The expansion by zero-point motion is left out.

Harmonic motion would pass 25 pm at 600 K, so no harmonic displacements were made above 300 K.

Of the two rows at 300 K the harmonic one is the main result, as it has the zero-point motion, and the one by dynamics is a check on it.

### Wall time and hardware

Phonons by finite displacements in PET-MAD, supercells of 144 and 72 atoms: 187 s of wall time on 16 virtual x86-64 CPUs (AMD EPYC), loading included
Molecular dynamics in PET-MAD, 144 atoms, 3800 steps: 871 s of wall time on 16 virtual x86-64 CPUs (AMD EPYC), loading included

## Ion migration in K3AgSe2O6, polymorph F2

Barriers to a vacancy's hops by the climbing-image nudged elastic band, and its diffusion by molecular dynamics, in a learned interatomic potential that is given the cell's charge. It asks whether any ion moves easily enough to conduct. Only single vacancies are followed. Interstitials, the cost of making a vacancy, its trapping by dopants, grain boundaries and electronic conduction are left out, and the nuclei are classical. Runs with vacancies were made only for Ag, which needn't be the most mobile ion. One hop of Ag was checked in DFT.

Polymorph F2 has several orderings. Only F2-1 was run, and it stands for orderings that have 100% of the weight at 300 K. No run is long enough for the orderings to come to equilibrium, so each keeps the one that it began with unless atoms are seen to move.

### The cell

The hops below are between the numbered atoms of the cell as the potential relaxed it.

Relaxed again in the learned potential, the cell has 36 atoms, with a = 5.805, b = 7.142 and c = 15.477 Å, α = 88.6°, β = 81.6° and γ = 85.4°. Its volume is 17.572 Å³ per atom, 1.2% more than in r²SCAN+rVV10. This is the smallest cell with its shortest edges, and all directions below refer to it.

(This table is printed above, under “Molecular dynamics of K3AgSe2O6, polymorph F2”.)

### Hops of an Ag vacancy

Taking out one Ag ion leaves a cell of charge -1, by the nominal charges, and that was given to the potential. The box was 2×2×1 cells, with 144 sites and a width of 11.4 Å. All energies are differences at one charge. In P-1 the cell's 3 Ag sites are of 2 kinds, with 8 distinct hops of up to 6.5 Å. All were calculated. A longer hop, or a way through another element's sites, can be easier, so the barriers below are upper bounds in that respect.

For each hop both ends were relaxed, and a band of seven images between them was relaxed with its highest image climbing to the saddle, until no nudged force was over 0.03 eV/Å. Each band follows, with the moving ion's fractional coordinates. Energies are measured from the lowest point of all the bands, which is the vacancy's lowest form and can lie between two sites. A band can settle on a ridge or fail to converge, so those that failed, and those within 0.25 eV of the highest crossing, were tried twice more from other starts. The lowest is kept.

Hop 1 takes the ion from the site of atom 36 in cell [0 1 1] to that of atom 34. At the highest image its neighbours are O at 2.11, O at 2.12, O at 2.98, O at 3.03, O at 3.07, K at 3.11 Å. The tries that converged had saddles at 0.468, 0.458 and 0.473 eV.

| Path (Å) | x | y | z | Energy (eV) |
| --- | --- | --- | --- | --- |
| 0.00 | 0.450 | 1.146 | 1.104 | 0.004 |
| 0.87 | 0.454 | 1.117 | 1.098 | 0.050 |
| 1.75 | 0.445 | 1.072 | 1.071 | 0.321 |
| 2.63 | 0.476 | 1.034 | 1.027 | 0.458 |
| 3.44 | 0.502 | 0.996 | 0.996 | 0.453 |
| 4.26 | 0.536 | 0.957 | 0.960 | 0.451 |
| 5.09 | 0.551 | 0.922 | 0.922 | 0.261 |
| 5.92 | 0.547 | 0.881 | 0.901 | 0.042 |
| 6.75 | 0.550 | 0.853 | 0.896 | 0.003 |

Hop 2 takes the ion from the site of atom 35 in cell [1 0 0] to that of atom 34. At the highest image its neighbours are O at 2.24, O at 2.25, O at 2.33, Se at 2.90, Se at 2.95, Se at 3.10 Å. The tries that converged had saddles at 0.473, 0.474 and 0.479 eV.

| Path (Å) | x | y | z | Energy (eV) |
| --- | --- | --- | --- | --- |
| 0.00 | 1.007 | 0.493 | 0.999 | 0.004 |
| 0.73 | 0.978 | 0.524 | 0.995 | 0.055 |
| 1.45 | 0.924 | 0.578 | 0.985 | 0.213 |
| 2.17 | 0.862 | 0.631 | 0.965 | 0.375 |
| 2.88 | 0.789 | 0.663 | 0.941 | 0.473 |
| 3.58 | 0.738 | 0.691 | 0.923 | 0.473 |
| 4.48 | 0.644 | 0.737 | 0.898 | 0.290 |
| 5.38 | 0.568 | 0.811 | 0.894 | 0.042 |
| 6.27 | 0.548 | 0.869 | 0.896 | 0.003 |

Hop 3 takes the ion from the site of atom 35 in cell [0 0 0] to that of atom 34. At the highest image its neighbours are O at 2.27, Se at 2.52, Se at 2.63, O at 2.64, Se at 2.86, K at 3.17 Å. The tries that converged had saddles at 0.905, 0.907 and 0.905 eV.

| Path (Å) | x | y | z | Energy (eV) |
| --- | --- | --- | --- | --- |
| 0.00 | -0.004 | 0.495 | 1.003 | 0.005 |
| 0.87 | 0.020 | 0.508 | 0.991 | 0.055 |
| 1.75 | 0.103 | 0.542 | 0.954 | 0.336 |
| 2.63 | 0.218 | 0.595 | 0.938 | 0.744 |
| 3.50 | 0.319 | 0.650 | 0.932 | 0.905 |
| 4.50 | 0.425 | 0.728 | 0.916 | 0.828 |
| 5.52 | 0.517 | 0.811 | 0.901 | 0.525 |
| 6.53 | 0.534 | 0.846 | 0.894 | 0.151 |
| 7.54 | 0.551 | 0.863 | 0.900 | 0.000 |

Hop 4 takes the ion from the site of atom 35 in cell [0 1 0] to that of atom 34. At the highest image its neighbours are O at 2.18, O at 2.24, O at 2.39, O at 2.74, K at 2.82, K at 2.92 Å.

| Path (Å) | x | y | z | Energy (eV) |
| --- | --- | --- | --- | --- |
| 0.00 | 0.015 | 1.482 | 1.002 | 0.005 |
| 1.17 | 0.044 | 1.452 | 1.003 | 0.061 |
| 2.32 | 0.102 | 1.388 | 0.992 | 0.471 |
| 3.47 | 0.144 | 1.273 | 0.960 | 1.080 |
| 4.60 | 0.192 | 1.163 | 0.924 | 1.467 |
| 6.00 | 0.322 | 1.034 | 0.907 | 1.154 |
| 7.40 | 0.434 | 0.960 | 0.887 | 0.701 |
| 8.78 | 0.523 | 0.892 | 0.890 | 0.094 |
| 10.15 | 0.555 | 0.859 | 0.898 | 0.001 |

Hop 5 takes the ion from the site of atom 36 in cell [0 1 1] to that of atom 35. At the highest image its neighbours are O at 2.24, O at 2.30, O at 2.39, O at 2.49, Ag at 2.64, K at 2.78 Å.

| Path (Å) | x | y | z | Energy (eV) |
| --- | --- | --- | --- | --- |
| 0.00 | 0.447 | 1.123 | 1.103 | 0.004 |
| 1.45 | 0.402 | 1.063 | 1.102 | 0.306 |
| 2.90 | 0.326 | 1.022 | 1.071 | 0.839 |
| 4.34 | 0.301 | 0.936 | 1.012 | 1.709 |
| 5.76 | 0.249 | 0.849 | 0.968 | 1.849 |
| 7.04 | 0.153 | 0.740 | 0.968 | 1.508 |
| 8.29 | 0.045 | 0.636 | 0.971 | 0.766 |
| 9.54 | -0.020 | 0.562 | 0.990 | 0.087 |
| 10.77 | -0.013 | 0.512 | 0.998 | 0.005 |

Hop 6 takes the ion from the site of atom 34 in cell [−1 0 0] to that of atom 34. At the highest image its neighbours are O at 2.08, O at 2.12, Ag at 2.73, K at 2.80, Se at 2.92, O at 3.01 Å.

| Path (Å) | x | y | z | Energy (eV) |
| --- | --- | --- | --- | --- |
| 0.00 | -0.432 | 0.864 | 0.899 | 0.005 |
| 1.27 | -0.350 | 0.807 | 0.901 | 0.342 |
| 2.53 | -0.239 | 0.780 | 0.926 | 0.793 |
| 3.79 | -0.114 | 0.719 | 0.941 | 1.592 |
| 5.05 | 0.075 | 0.727 | 0.941 | 2.000 |
| 6.53 | 0.275 | 0.745 | 0.929 | 1.654 |
| 8.02 | 0.423 | 0.834 | 0.908 | 0.663 |
| 9.51 | 0.523 | 0.860 | 0.892 | 0.150 |
| 11.00 | 0.568 | 0.865 | 0.899 | 0.005 |

Hop 7 takes the ion from the site of atom 35 in cell [−1 0 0] to that of atom 35. At the highest image its neighbours are O at 2.26, O at 2.43, Se at 2.45, Ag at 2.62, Se at 2.81, O at 3.01 Å.

| Path (Å) | x | y | z | Energy (eV) |
| --- | --- | --- | --- | --- |
| 0.00 | -0.998 | 0.499 | 1.000 | 0.002 |
| 1.17 | -0.918 | 0.429 | 1.017 | 0.218 |
| 2.35 | -0.804 | 0.370 | 1.052 | 0.788 |
| 3.55 | -0.674 | 0.346 | 1.083 | 1.290 |
| 4.75 | -0.504 | 0.354 | 1.077 | 1.560 |
| 5.82 | -0.365 | 0.382 | 1.065 | 1.353 |
| 6.91 | -0.231 | 0.439 | 1.056 | 0.754 |
| 8.00 | -0.084 | 0.484 | 1.028 | 0.199 |
| 9.10 | -0.001 | 0.501 | 1.000 | 0.003 |

Hop 8 takes the ion from the site of atom 36 in cell [0 0 1] to that of atom 34. At the highest image its neighbours are O at 2.13, O at 2.15, Ag at 2.66, O at 2.71, Se at 2.80, Se at 2.94 Å.

| Path (Å) | x | y | z | Energy (eV) |
| --- | --- | --- | --- | --- |
| 0.00 | 0.443 | 0.144 | 1.103 | 0.004 |
| 1.41 | 0.413 | 0.205 | 1.095 | 0.328 |
| 2.81 | 0.330 | 0.272 | 1.069 | 0.787 |
| 4.21 | 0.270 | 0.354 | 1.037 | 1.574 |
| 5.61 | 0.217 | 0.456 | 0.981 | 1.780 |
| 7.31 | 0.239 | 0.567 | 0.935 | 1.497 |
| 9.01 | 0.376 | 0.660 | 0.922 | 1.130 |
| 10.71 | 0.520 | 0.771 | 0.893 | 0.445 |
| 12.41 | 0.557 | 0.857 | 0.897 | 0.005 |

A hop's forward barrier is its saddle less its start, and its backward one the saddle less its end. The last column is the furthest that any other atom ends from where it began, which is large when the hop rearranges its surroundings.

| Hop | Length (Å) | Start (eV) | Saddle (eV) | End (eV) | Forward (eV) | Back (eV) | Steps | Others move (Å) |
| --- | --- | --- | --- | --- | --- | --- | --- | --- |
| 1 | 3.71 | 0.004 | 0.458 | 0.003 | 0.454 | 0.456 | 72 | 0.85 |
| 2 | 4.02 | 0.004 | 0.473 | 0.003 | 0.468 | 0.470 | 104 | 0.84 |
| 3 | 4.40 | 0.005 | 0.905 | 0.000 | 0.900 | 0.905 | 166 | 0.90 |
| 4 | 5.46 | 0.005 | 1.467 | 0.001 | 1.462 | 1.466 | 210 | 0.90 |
| 5 | 5.76 | 0.004 | 1.849 | 0.005 | 1.845 | 1.844 | 262 | 0.89 |
| 6 | 5.80 | 0.005 | 2.000 | 0.005 | 1.995 | 1.995 | 166 | 0.96 |
| 7 | 5.80 | 0.002 | 1.560 | 0.003 | 1.557 | 1.556 | 150 | 0.23 |
| 8 | 6.10 | 0.004 | 1.780 | 0.005 | 1.775 | 1.775 | 328 | 0.88 |

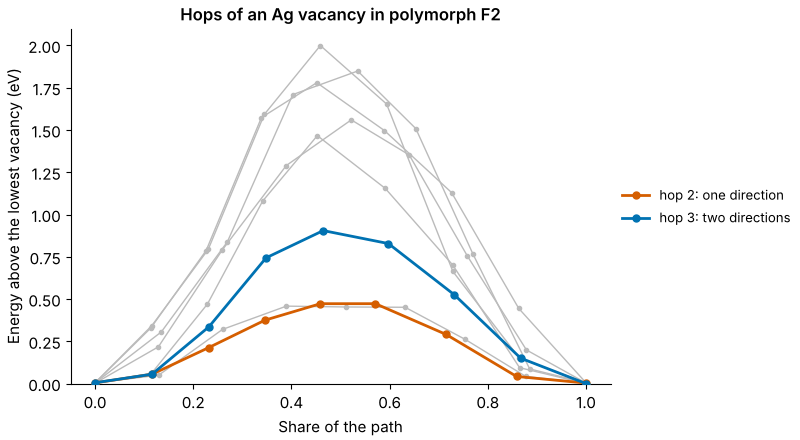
The energy along 8 hops of an Ag vacancy in polymorph F2, with a point for each image of the band. The coloured ones are those that first open a way across the crystal.

The ends also give a vacancy's energy on each kind of site. Where the lowest and highest differ, the vacancy can relax in more than one way.

| Atoms | Lowest end (eV) | Highest end (eV) |
| --- | --- | --- |
| 35 | 0.000 | 0.004 |
| 34 and 36 | 0.003 | 0.005 |

An easy hop may only rattle a vacancy between two sites. So the hops and their copies under the symmetry were added in order of their saddles, until they joined a site to its own image in another cell. That saddle, measured from the lowest vacancy, is the barrier to crossing the crystal.

| Crosses | Barrier (eV) | Set by hop |
| --- | --- | --- |
| along [1 −1 0] | 0.473 | 2 |
| within the (0 0 1) planes | 0.905 | 3 |

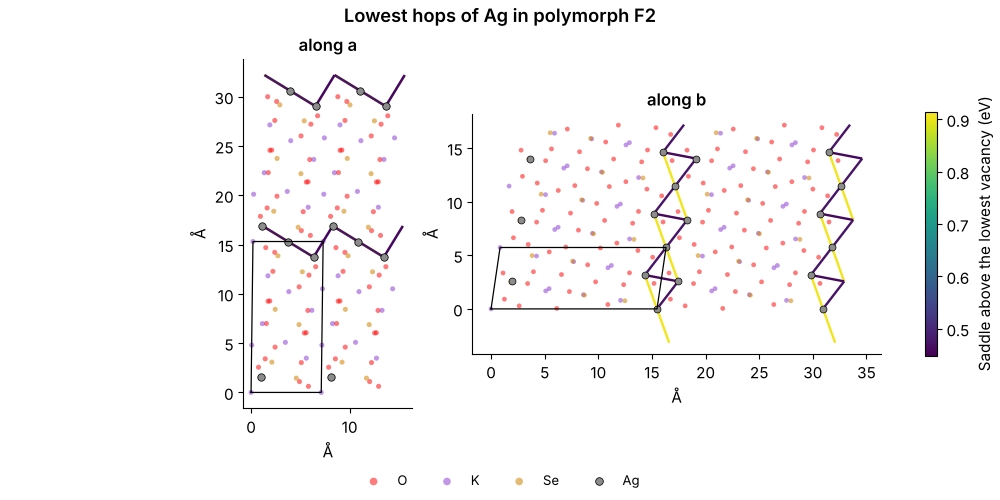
The Ag sites of polymorph F2 (outlined) and the hops between them whose saddles lie at most 0.91 eV above the lowest vacancy, drawn as straight lines and coloured by that height. They cross the crystal within the (0 0 1) planes. The black outline is the smallest cell (a, b, c = 5.80, 7.14, 15.48 Å; α, β, γ = 89°, 82°, 85°), whose axes needn't be the conventional cell's. Hops that overlap in projection may lie at different depths.

A vacancy's strain and charge reach its images, so the limiting hops were found again in 3×3×2 cells (648 sites, 17.2 Å wide). The largest of the changes in a hop's forward barrier, its backward barrier and its saddle's height above the band's lowest point is taken as the error, or 0.01 eV if it's less.

| Hop | The band's energies in the larger box (eV) | Forward and back there (eV) | In the first box (eV) |
| --- | --- | --- | --- |
| 2 | 0.000, 0.102, 0.450, 0.832, 0.931, 0.646, 0.377, 0.251, 0.217 | 0.931, 0.714 | 0.468, 0.470 |
| 3 | 0.000, 0.081, 0.276, 0.670, 1.337, 1.073, 0.735, 0.311, 0.218 | 1.337, 1.119 | 0.900, 0.905 |

In hops 2 and 3 the difference between the ends, or the band's dip below its start, changes by over 0.1 eV, so the vacancy relaxed differently in the larger box.

An Ag vacancy crosses the crystal along [1 −1 0] over 0.47 ± 0.46 eV and within the (0 0 1) planes over 0.91 ± 0.44 eV. The error is the change in the limiting hop's own barrier in a larger box,
  though a way in more directions may need an earlier row's hop too, and share its error. It leaves out any change in that hop's height above the lowest vacancy, and the potential's own error. No chain of the hops tried crosses it in the third direction.

With no vacancies put in, no diffusion of Ag through the framework was resolved in 40 ps at up to 950 K.

### A check in DFT

Hop 2, which sets a crossing, was found again in 2×1×1 cells (71 atoms, 7.1 Å wide). VASP then gave the energies of its lower end and its saddle in r²SCAN+rVV10, at 600 eV on a 2×3×1 mesh, with the same charge and without relaxing again. The forces that DFT finds there show how far the geometries are from its own.

| Point | Energy (eV) | Gap (eV) | Largest force (eV/Å) | Root mean square (eV/Å) | On the ion (eV/Å) |
| --- | --- | --- | --- | --- | --- |
| Lower end | -713.9644 | 3.40 | 0.816 | 0.464 | 0.062 |
| Saddle | -713.4125 | 3.40 | 0.858 | 0.471 | 0.026 |

In the potential, that box's band has energies of 0.000, 0.065, 0.231, 0.403, 0.483, 0.391, 0.121, 0.000, -0.024 eV, so its barrier is 0.483 − (-0.024) = 0.507 eV. DFT's is -713.4125 − (-713.9644) = 0.552 eV.

For one limiting hop in a box of 71 atoms, r²SCAN+rVV10 gives 0.55 eV at the potential's geometries, where the potential gives 0.51. This is the hop's own barrier, from its lower end, which in the first box was 0.47 eV.

### Hops of an O vacancy

Taking out one O ion leaves a cell of charge +2, by the nominal charges, and that was given to the potential. The box was 2×2×1 cells, with 144 sites and a width of 11.4 Å. All energies are differences at one charge. In P-1 the cell's 18 O sites are of 9 kinds, with 156 distinct hops of up to 6.5 Å. The shortest, and any others needed to join the sites, were calculated, 47 in all. A longer hop, or a way through another element's sites, can be easier, so the barriers below are upper bounds in that respect.

For each hop both ends were relaxed, and a band of seven images between them was relaxed with its highest image climbing to the saddle, until no nudged force was over 0.03 eV/Å. Each band follows, with the moving ion's fractional coordinates. Energies are measured from the lowest point of all the bands, which is the vacancy's lowest form and can lie between two sites. A band can settle on a ridge or fail to converge, so those that failed, and those within 0.25 eV of the highest crossing, were tried twice more from other starts. The lowest is kept.

In hop 4 the ends merged: once they were relaxed, no atom differed by 0.5 Å between them. There is then no real hop, since the two sites share one split vacancy, and such a pair counts as joined.

Hop 1 takes the ion from the site of atom 3 in cell [0 0 0] to that of atom 1. At the highest image its neighbours are Se at 1.63, Ag at 2.65, O at 2.65, K at 2.93, Ag at 2.97, O at 3.15 Å. The tries that converged had saddles at 1.474, 1.474 and 1.476 eV.

| Path (Å) | x | y | z | Energy (eV) |
| --- | --- | --- | --- | --- |
| 0.00 | 0.519 | 0.331 | 0.815 | 1.014 |
| 1.04 | 0.503 | 0.313 | 0.820 | 1.142 |
| 2.07 | 0.498 | 0.275 | 0.818 | 1.039 |
| 3.08 | 0.500 | 0.246 | 0.821 | 0.588 |
| 4.10 | 0.491 | 0.216 | 0.837 | 0.491 |
| 5.12 | 0.430 | 0.224 | 0.867 | 0.625 |
| 6.13 | 0.390 | 0.244 | 0.895 | 0.976 |
| 7.13 | 0.388 | 0.233 | 0.919 | 1.426 |
| 8.12 | 0.390 | 0.211 | 0.955 | 1.474 |

Hop 5 takes the ion from the site of atom 9 in cell [−1 0 0] to that of atom 8. At the highest image its neighbours are Se at 1.63, O at 2.63, Ag at 2.67, K at 2.83, K at 2.95, O at 3.25 Å. The tries that converged had saddles at 1.500 and 1.509 eV.

| Path (Å) | x | y | z | Energy (eV) |
| --- | --- | --- | --- | --- |
| 0.00 | -0.193 | 0.126 | 0.156 | 1.338 |
| 0.98 | -0.169 | 0.120 | 0.154 | 1.360 |
| 1.96 | -0.147 | 0.110 | 0.158 | 1.374 |
| 2.95 | -0.188 | 0.118 | 0.165 | 1.500 |
| 4.57 | -0.275 | 0.153 | 0.178 | 0.947 |
| 6.19 | -0.313 | 0.137 | 0.194 | 0.599 |
| 7.83 | -0.191 | 0.122 | 0.173 | 1.282 |
| 9.47 | -0.009 | 0.096 | 0.161 | 1.403 |
| 11.09 | 0.013 | 0.101 | 0.159 | 1.340 |

Hop 6 takes the ion from the site of atom 9 in cell [0 0 0] to that of atom 7. At the highest image its neighbours are Se at 1.62, O at 2.62, K at 2.76, K at 2.83, K at 3.28, O at 3.40 Å. The tries that converged had saddles at 1.517 and 1.519 eV.

| Path (Å) | x | y | z | Energy (eV) |
| --- | --- | --- | --- | --- |
| 0.00 | 0.599 | 0.252 | 0.204 | 1.381 |
| 0.60 | 0.603 | 0.247 | 0.211 | 1.381 |
| 1.19 | 0.622 | 0.243 | 0.238 | 1.475 |
| 1.78 | 0.652 | 0.241 | 0.267 | 1.517 |
| 2.71 | 0.664 | 0.244 | 0.279 | 1.400 |
| 3.65 | 0.661 | 0.246 | 0.277 | 1.306 |
| 4.60 | 0.664 | 0.254 | 0.280 | 1.179 |
| 5.56 | 0.728 | 0.334 | 0.265 | 1.265 |
| 6.52 | 0.758 | 0.379 | 0.247 | 1.341 |

Hop 7 takes the ion from the site of atom 15 in cell [0 0 0] to that of atom 14. At the highest image its neighbours are Se at 1.63, O at 2.60, K at 2.71, K at 2.86, K at 3.29, K at 3.66 Å. The tries that converged had saddles at 1.249, 1.240 and 1.244 eV.

| Path (Å) | x | y | z | Energy (eV) |
| --- | --- | --- | --- | --- |
| 0.00 | 0.316 | 0.250 | 0.464 | 1.144 |
| 0.51 | 0.321 | 0.256 | 0.469 | 1.173 |
| 1.02 | 0.329 | 0.265 | 0.476 | 1.211 |
| 1.53 | 0.346 | 0.279 | 0.488 | 1.240 |
| 2.10 | 0.372 | 0.300 | 0.508 | 1.157 |
| 2.67 | 0.397 | 0.321 | 0.529 | 0.912 |
| 3.25 | 0.429 | 0.323 | 0.551 | 0.695 |
| 3.84 | 0.453 | 0.304 | 0.575 | 0.583 |
| 4.43 | 0.464 | 0.292 | 0.596 | 0.553 |

Hop 9 takes the ion from the site of atom 12 in cell [0 0 0] to that of atom 11. At the highest image its neighbours are Se at 1.62, Ag at 2.50, O at 2.62, K at 2.86, O at 2.99, Ag at 3.21 Å. The tries that converged had saddles at 1.356, 1.357 and 1.360 eV.

| Path (Å) | x | y | z | Energy (eV) |
| --- | --- | --- | --- | --- |
| 0.00 | 0.162 | 0.656 | 0.082 | 1.013 |
| 0.62 | 0.197 | 0.679 | 0.066 | 1.036 |
| 1.25 | 0.257 | 0.692 | 0.041 | 1.084 |
| 1.88 | 0.317 | 0.707 | 0.028 | 1.128 |
| 2.53 | 0.362 | 0.735 | 0.027 | 1.286 |
| 3.18 | 0.412 | 0.764 | 0.027 | 1.356 |
| 3.89 | 0.449 | 0.741 | 0.026 | 1.242 |
| 4.60 | 0.539 | 0.712 | 0.027 | 1.129 |
| 5.32 | 0.608 | 0.697 | 0.032 | 1.081 |

Hop 10 takes the ion from the site of atom 11 in cell [0 −1 1] to that of atom 1. At the highest image its neighbours are Se at 1.80, Se at 2.29, Ag at 2.51, Ag at 2.52, O at 2.70, O at 2.74 Å. The tries that converged had saddles at 1.506, 1.507 and 1.493 eV.

| Path (Å) | x | y | z | Energy (eV) |
| --- | --- | --- | --- | --- |
| 0.00 | 0.529 | -0.136 | 1.028 | 1.015 |
| 1.13 | 0.506 | -0.108 | 1.024 | 1.072 |
| 2.26 | 0.484 | -0.071 | 1.016 | 1.378 |
| 3.39 | 0.484 | -0.033 | 1.006 | 1.493 |
| 4.71 | 0.468 | 0.035 | 0.999 | 1.368 |
| 6.02 | 0.479 | 0.093 | 0.980 | 1.404 |
| 7.34 | 0.487 | 0.103 | 0.977 | 1.303 |
| 8.64 | 0.483 | 0.118 | 0.974 | 1.117 |
| 9.95 | 0.472 | 0.135 | 0.972 | 1.014 |

Hop 11 takes the ion from the site of atom 18 in cell [0 0 0] to that of atom 17. At the highest image its neighbours are Se at 1.72, O at 2.66, K at 2.69, K at 2.70, O at 2.70, K at 2.75 Å.

| Path (Å) | x | y | z | Energy (eV) |
| --- | --- | --- | --- | --- |
| 0.00 | 0.533 | 0.756 | 0.402 | 0.552 |
| 2.20 | 0.538 | 0.765 | 0.397 | 0.698 |
| 4.38 | 0.526 | 0.760 | 0.397 | 0.892 |
| 6.55 | 0.516 | 0.749 | 0.403 | 0.426 |
| 8.72 | 0.400 | 0.735 | 0.428 | 0.901 |
| 10.88 | 0.281 | 0.760 | 0.443 | 1.034 |
| 13.02 | 0.257 | 0.768 | 0.444 | 0.998 |
| 15.16 | 0.220 | 0.729 | 0.434 | 1.674 |
| 17.86 | 0.050 | 0.766 | 0.398 | 1.144 |

Hop 13 takes the ion from the site of atom 12 in cell [0 −1 0] to that of atom 8. At the highest image its neighbours are Se at 1.69, K at 2.55, O at 2.59, O at 2.62, Ag at 2.64, K at 2.74 Å. The tries that converged had saddles at 1.758, 1.766 and 1.758 eV.

| Path (Å) | x | y | z | Energy (eV) |
| --- | --- | --- | --- | --- |
| 0.00 | 0.157 | -0.304 | 0.071 | 1.339 |
| 0.94 | 0.165 | -0.287 | 0.068 | 1.361 |
| 1.89 | 0.175 | -0.252 | 0.073 | 1.523 |
| 2.84 | 0.196 | -0.168 | 0.090 | 1.758 |
| 4.56 | 0.165 | -0.063 | 0.123 | 1.481 |
| 6.30 | 0.117 | -0.002 | 0.141 | 1.171 |
| 8.06 | 0.091 | 0.046 | 0.153 | 0.819 |
| 9.82 | 0.061 | 0.085 | 0.165 | 0.709 |
| 11.58 | 0.060 | 0.084 | 0.163 | 1.081 |

Hop 14 takes the ion from the site of atom 4 in cell [0 −1 0] to that of atom 3. At the highest image its neighbours are Se at 1.70, Ag at 2.53, O at 2.63, O at 2.65, K at 2.67, K at 2.71 Å. The tries that converged had saddles at 1.530 and 1.539 eV.

| Path (Å) | x | y | z | Energy (eV) |
| --- | --- | --- | --- | --- |
| 0.00 | 0.930 | -0.086 | 0.831 | 1.475 |
| 1.44 | 0.927 | -0.084 | 0.831 | 1.340 |
| 2.88 | 0.923 | -0.073 | 0.831 | 1.221 |
| 4.34 | 0.902 | -0.028 | 0.834 | 1.364 |
| 5.80 | 0.869 | 0.035 | 0.834 | 1.168 |
| 7.25 | 0.817 | 0.063 | 0.833 | 1.288 |
| 8.71 | 0.751 | 0.130 | 0.831 | 1.530 |
| 9.84 | 0.673 | 0.197 | 0.810 | 1.453 |
| 10.96 | 0.603 | 0.263 | 0.802 | 1.338 |

Hop 15 takes the ion from the site of atom 16 in cell [−1 0 0] to that of atom 6. At the highest image its neighbours are Se at 1.74, K at 2.62, O at 2.67, O at 2.69, K at 2.70, K at 2.75 Å. The tries that converged had saddles at 1.827 and 3.960 eV.

| Path (Å) | x | y | z | Energy (eV) |
| --- | --- | --- | --- | --- |
| 0.00 | -0.261 | 0.791 | 0.548 | 1.380 |
| 1.14 | -0.246 | 0.788 | 0.552 | 1.487 |
| 2.27 | -0.220 | 0.783 | 0.559 | 1.631 |
| 3.41 | -0.173 | 0.770 | 0.574 | 1.827 |
| 5.14 | -0.082 | 0.756 | 0.608 | 1.412 |
| 6.87 | -0.073 | 0.747 | 0.622 | 1.436 |
| 8.59 | -0.058 | 0.734 | 0.649 | 1.406 |
| 10.32 | -0.007 | 0.718 | 0.677 | 0.779 |
| 12.05 | 0.037 | 0.702 | 0.692 | 0.553 |

Hop 17 takes the ion from the site of atom 5 in cell [0 0 0] to that of atom 4. At the highest image its neighbours are Se at 1.80, Ag at 2.27, Se at 2.39, K at 2.64, O at 2.68, O at 2.71 Å.

| Path (Å) | x | y | z | Energy (eV) |
| --- | --- | --- | --- | --- |
| 0.00 | 0.392 | 0.811 | 0.780 | 1.338 |
| 1.39 | 0.457 | 0.781 | 0.788 | 1.629 |
| 2.78 | 0.550 | 0.758 | 0.795 | 1.954 |
| 4.14 | 0.631 | 0.782 | 0.805 | 1.634 |
| 5.50 | 0.691 | 0.796 | 0.813 | 1.516 |
| 6.84 | 0.747 | 0.775 | 0.803 | 1.671 |
| 8.17 | 0.804 | 0.794 | 0.802 | 1.286 |
| 9.48 | 0.869 | 0.867 | 0.822 | 1.179 |
| 10.78 | 0.898 | 0.884 | 0.833 | 1.235 |

Hop 19 takes the ion from the site of atom 17 in cell [1 0 0] to that of atom 7. At the highest image its neighbours are Se at 1.69, K at 2.58, O at 2.62, K at 2.67, O at 2.73, Se at 3.22 Å. The tries that converged had saddles at 1.619, 1.615 and 1.611 eV.

| Path (Å) | x | y | z | Energy (eV) |
| --- | --- | --- | --- | --- |
| 0.00 | 1.013 | 0.753 | 0.388 | 1.383 |
| 0.64 | 1.004 | 0.716 | 0.372 | 1.420 |
| 1.27 | 0.987 | 0.665 | 0.358 | 1.529 |
| 1.90 | 0.958 | 0.607 | 0.348 | 1.611 |
| 2.65 | 0.927 | 0.555 | 0.338 | 1.442 |
| 3.39 | 0.903 | 0.512 | 0.327 | 1.002 |
| 4.13 | 0.888 | 0.471 | 0.326 | 0.719 |
| 4.87 | 0.863 | 0.428 | 0.334 | 0.597 |
| 5.60 | 0.834 | 0.402 | 0.338 | 0.552 |

Hop 21 takes the ion from the site of atom 11 in cell [0 0 1] to that of atom 4. At the highest image its neighbours are Se at 1.74, Ag at 2.31, O at 2.64, O at 2.67, Se at 2.71, Ag at 2.73 Å.

| Path (Å) | x | y | z | Energy (eV) |
| --- | --- | --- | --- | --- |
| 0.00 | 0.618 | 0.812 | 1.033 | 1.338 |
| 1.77 | 0.681 | 0.777 | 1.027 | 1.331 |
| 3.54 | 0.712 | 0.749 | 0.999 | 1.601 |
| 5.18 | 0.755 | 0.769 | 0.956 | 1.230 |
| 6.83 | 0.776 | 0.785 | 0.939 | 1.195 |
| 8.45 | 0.827 | 0.749 | 0.936 | 1.567 |
| 10.06 | 0.891 | 0.742 | 0.906 | 1.235 |
| 11.66 | 0.947 | 0.765 | 0.887 | 1.047 |
| 13.24 | 0.957 | 0.888 | 0.846 | 1.014 |

Hop 22 takes the ion from the site of atom 18 in cell [0 0 0] to that of atom 7. At the highest image its neighbours are Se at 1.69, K at 2.54, O at 2.63, O at 2.72, K at 2.73, O at 3.33 Å. The tries that converged had saddles at 1.490, 1.510 and 1.493 eV.

| Path (Å) | x | y | z | Energy (eV) |
| --- | --- | --- | --- | --- |
| 0.00 | 0.561 | 0.740 | 0.391 | 1.380 |
| 1.08 | 0.581 | 0.704 | 0.384 | 1.375 |
| 2.15 | 0.662 | 0.598 | 0.371 | 1.490 |
| 3.92 | 0.725 | 0.504 | 0.342 | 0.940 |
| 5.67 | 0.722 | 0.474 | 0.341 | 0.562 |
| 7.41 | 0.722 | 0.426 | 0.346 | 0.638 |
| 9.14 | 0.787 | 0.406 | 0.340 | 0.581 |
| 10.90 | 0.836 | 0.419 | 0.314 | 1.191 |
| 12.66 | 0.899 | 0.383 | 0.298 | 1.144 |

Hop 25 takes the ion from the site of atom 10 in cell [0 0 0] to that of atom 9. At the highest image its neighbours are Se at 1.68, K at 2.59, O at 2.64, O at 2.67, K at 2.74, Se at 2.79 Å. The tries that converged had saddles at 1.477 and 1.477 eV.

| Path (Å) | x | y | z | Energy (eV) |
| --- | --- | --- | --- | --- |
| 0.00 | 0.372 | 0.724 | 0.200 | 1.340 |
| 0.76 | 0.409 | 0.689 | 0.197 | 1.397 |
| 1.52 | 0.458 | 0.636 | 0.190 | 1.451 |
| 2.29 | 0.491 | 0.600 | 0.187 | 1.477 |
| 3.69 | 0.552 | 0.522 | 0.178 | 0.900 |
| 5.07 | 0.536 | 0.461 | 0.171 | 0.560 |
| 6.45 | 0.548 | 0.407 | 0.168 | 0.641 |
| 7.83 | 0.586 | 0.336 | 0.186 | 1.301 |
| 9.20 | 0.591 | 0.240 | 0.217 | 1.475 |

Hop 26 takes the ion from the site of atom 15 in cell [0 0 0] to that of atom 9. At the highest image its neighbours are K at 2.40, K at 2.49, K at 2.54, O at 2.78, Se at 3.16, O at 3.33 Å.

| Path (Å) | x | y | z | Energy (eV) |
| --- | --- | --- | --- | --- |
| 0.00 | 0.292 | 0.214 | 0.456 | 1.340 |
| 1.15 | 0.312 | 0.215 | 0.456 | 1.460 |
| 2.29 | 0.351 | 0.227 | 0.452 | 2.348 |
| 3.42 | 0.425 | 0.206 | 0.408 | 4.154 |
| 4.55 | 0.554 | 0.189 | 0.351 | 4.519 |
| 5.51 | 0.617 | 0.189 | 0.314 | 1.615 |
| 6.47 | 0.648 | 0.168 | 0.288 | 0.938 |
| 7.42 | 0.609 | 0.182 | 0.243 | 0.721 |
| 8.37 | 0.595 | 0.202 | 0.219 | 0.553 |

Hop 27 takes the ion from the site of atom 4 in cell [0 −1 0] to that of atom 1. At the highest image its neighbours are Se at 1.69, Ag at 2.32, K at 2.56, O at 2.60, O at 2.62, O at 2.83 Å.

| Path (Å) | x | y | z | Energy (eV) |
| --- | --- | --- | --- | --- |
| 0.00 | 0.931 | -0.092 | 0.834 | 1.014 |
| 1.17 | 0.905 | -0.065 | 0.840 | 1.279 |
| 2.34 | 0.876 | -0.030 | 0.843 | 1.261 |
| 3.53 | 0.842 | 0.002 | 0.839 | 1.165 |
| 4.69 | 0.789 | 0.031 | 0.875 | 1.688 |
| 5.84 | 0.713 | 0.070 | 0.914 | 1.944 |
| 6.85 | 0.604 | 0.102 | 0.952 | 1.622 |
| 7.85 | 0.488 | 0.136 | 0.961 | 1.405 |
| 8.85 | 0.416 | 0.178 | 0.960 | 1.339 |

Hop 29 takes the ion from the site of atom 9 in cell [1 0 0] to that of atom 7. At the highest image its neighbours are Se at 1.79, Ag at 2.29, Se at 2.41, K at 2.64, O at 2.66, O at 2.71 Å.

| Path (Å) | x | y | z | Energy (eV) |
| --- | --- | --- | --- | --- |
| 0.00 | 1.597 | 0.199 | 0.219 | 1.384 |
| 2.86 | 1.619 | 0.187 | 0.219 | 1.364 |
| 5.71 | 1.448 | 0.245 | 0.207 | 1.932 |
| 7.52 | 1.348 | 0.219 | 0.194 | 1.593 |
| 9.32 | 1.246 | 0.238 | 0.200 | 1.552 |
| 11.13 | 1.181 | 0.236 | 0.208 | 1.366 |
| 12.92 | 1.149 | 0.252 | 0.234 | 1.432 |
| 14.71 | 1.011 | 0.264 | 0.291 | 1.470 |
| 16.50 | 0.908 | 0.356 | 0.299 | 1.340 |

Hop 30 takes the ion from the site of atom 16 in cell [0 −1 0] to that of atom 15. At the highest image its neighbours are Se at 1.72, O at 2.63, O at 2.67, K at 2.69, K at 2.70, K at 2.75 Å.

| Path (Å) | x | y | z | Energy (eV) |
| --- | --- | --- | --- | --- |
| 0.00 | 0.704 | -0.192 | 0.548 | 0.552 |
| 1.02 | 0.681 | -0.167 | 0.544 | 0.644 |
| 2.05 | 0.647 | -0.122 | 0.537 | 1.266 |
| 3.07 | 0.620 | -0.088 | 0.532 | 1.921 |
| 4.79 | 0.547 | -0.043 | 0.538 | 1.220 |
| 6.52 | 0.542 | -0.066 | 0.529 | 1.467 |
| 8.22 | 0.501 | -0.007 | 0.531 | 1.349 |
| 9.90 | 0.392 | 0.092 | 0.473 | 0.921 |
| 11.59 | 0.296 | 0.192 | 0.452 | 0.552 |

Hop 31 takes the ion from the site of atom 18 in cell [0 −1 0] to that of atom 9. At the highest image its neighbours are Se at 1.72, O at 2.60, K at 2.62, K at 2.67, K at 2.70, O at 2.71 Å.

| Path (Å) | x | y | z | Energy (eV) |
| --- | --- | --- | --- | --- |
| 0.00 | 0.578 | -0.242 | 0.392 | 1.339 |
| 0.95 | 0.611 | -0.191 | 0.379 | 1.429 |
| 1.90 | 0.666 | -0.123 | 0.366 | 1.609 |
| 2.86 | 0.706 | -0.076 | 0.354 | 1.812 |
| 4.32 | 0.716 | -0.018 | 0.332 | 1.209 |
| 5.77 | 0.751 | 0.001 | 0.313 | 1.545 |
| 7.22 | 0.739 | 0.039 | 0.300 | 1.528 |
| 8.68 | 0.648 | 0.110 | 0.250 | 1.422 |
| 10.13 | 0.614 | 0.182 | 0.225 | 1.144 |

Hop 32 takes the ion from the site of atom 12 in cell [0 0 1] to that of atom 1. At the highest image its neighbours are Se at 1.75, Ag at 2.19, Ag at 2.38, O at 2.63, O at 2.68, Se at 2.76 Å.

| Path (Å) | x | y | z | Energy (eV) |
| --- | --- | --- | --- | --- |
| 0.00 | 0.176 | 0.688 | 1.069 | 1.014 |
| 1.63 | 0.228 | 0.677 | 1.051 | 1.134 |
| 3.27 | 0.321 | 0.673 | 1.016 | 1.108 |
| 4.92 | 0.372 | 0.590 | 0.990 | 0.735 |
| 6.56 | 0.379 | 0.576 | 0.983 | 0.542 |
| 8.20 | 0.371 | 0.516 | 0.985 | 0.564 |
| 9.84 | 0.372 | 0.438 | 1.004 | 0.747 |
| 11.51 | 0.341 | 0.348 | 0.978 | 1.219 |
| 13.68 | 0.339 | 0.350 | 0.977 | 1.081 |

Hop 34 takes the ion from the site of atom 13 in cell [0 1 0] to that of atom 4. At the highest image its neighbours are K at 2.48, K at 2.57, O at 2.58, K at 2.66, K at 2.72, O at 3.01 Å.

| Path (Å) | x | y | z | Energy (eV) |
| --- | --- | --- | --- | --- |
| 0.00 | 0.987 | 1.216 | 0.603 | 1.339 |
| 1.44 | 1.068 | 1.153 | 0.627 | 1.460 |
| 2.87 | 1.137 | 1.118 | 0.642 | 1.675 |
| 4.27 | 1.168 | 1.125 | 0.653 | 2.241 |
| 5.68 | 1.174 | 1.059 | 0.671 | 4.896 |
| 7.05 | 1.148 | 0.964 | 0.707 | 1.285 |
| 8.44 | 1.079 | 0.925 | 0.728 | 1.047 |
| 9.81 | 0.959 | 0.891 | 0.792 | 0.754 |
| 11.17 | 0.941 | 0.875 | 0.839 | 0.551 |

Hop 35 takes the ion from the site of atom 12 in cell [0 −1 1] to that of atom 1. At the highest image its neighbours are Se at 1.77, Ag at 2.28, Ag at 2.36, O at 2.66, O at 2.71, K at 2.76 Å.

| Path (Å) | x | y | z | Energy (eV) |
| --- | --- | --- | --- | --- |
| 0.00 | 0.151 | -0.322 | 1.081 | 1.014 |
| 1.63 | 0.190 | -0.286 | 1.052 | 1.201 |
| 3.27 | 0.289 | -0.248 | 1.015 | 1.590 |
| 4.92 | 0.364 | -0.120 | 1.025 | 1.815 |
| 6.59 | 0.404 | -0.092 | 1.022 | 1.639 |
| 8.28 | 0.443 | -0.053 | 1.011 | 1.874 |
| 9.87 | 0.486 | 0.076 | 0.974 | 1.343 |
| 11.46 | 0.465 | 0.120 | 0.971 | 1.195 |
| 13.05 | 0.449 | 0.148 | 0.969 | 1.081 |

Hop 38 takes the ion from the site of atom 13 in cell [−1 1 0] to that of atom 6. At the highest image its neighbours are Se at 1.73, K at 2.65, K at 2.66, O at 2.66, O at 2.70, K at 2.72 Å. The tries that converged had saddles at 1.717 and 4.800 eV.

| Path (Å) | x | y | z | Energy (eV) |
| --- | --- | --- | --- | --- |
| 0.00 | -0.017 | 1.223 | 0.603 | 1.381 |
| 1.14 | 0.029 | 1.184 | 0.617 | 1.446 |
| 2.29 | 0.121 | 1.126 | 0.634 | 1.485 |
| 3.42 | 0.143 | 1.089 | 0.642 | 1.717 |
| 5.09 | 0.160 | 1.024 | 0.665 | 1.138 |
| 6.74 | 0.165 | 0.986 | 0.683 | 1.291 |
| 8.39 | 0.149 | 0.936 | 0.693 | 1.189 |
| 10.02 | 0.054 | 0.801 | 0.696 | 0.719 |
| 11.64 | 0.066 | 0.658 | 0.701 | 0.552 |

Hop 41 takes the ion from the site of atom 10 in cell [0 0 0] to that of atom 7. At the highest image its neighbours are Se at 1.67, K at 2.57, O at 2.63, O at 2.67, K at 2.72, O at 3.24 Å. The tries that converged had saddles at 1.637 and 1.637 eV.

| Path (Å) | x | y | z | Energy (eV) |
| --- | --- | --- | --- | --- |
| 0.00 | 0.410 | 0.705 | 0.197 | 1.384 |
| 1.64 | 0.465 | 0.660 | 0.193 | 1.432 |
| 3.27 | 0.566 | 0.567 | 0.182 | 1.003 |
| 4.91 | 0.583 | 0.514 | 0.181 | 0.562 |
| 6.53 | 0.674 | 0.508 | 0.190 | 1.040 |
| 8.15 | 0.776 | 0.480 | 0.241 | 1.637 |
| 9.06 | 0.846 | 0.451 | 0.264 | 1.573 |
| 9.97 | 0.900 | 0.404 | 0.280 | 1.500 |
| 10.88 | 0.936 | 0.333 | 0.298 | 1.474 |

Hop 42 takes the ion from the site of atom 18 in cell [0 0 0] to that of atom 15. At the highest image its neighbours are Se at 1.70, K at 2.53, K at 2.58, O at 2.64, O at 2.70, Se at 2.99 Å. The tries that converged had saddles at 1.626 and 1.618 eV.

| Path (Å) | x | y | z | Energy (eV) |
| --- | --- | --- | --- | --- |
| 0.00 | 0.554 | 0.753 | 0.397 | 0.552 |
| 2.21 | 0.551 | 0.589 | 0.459 | 0.695 |
| 4.41 | 0.601 | 0.511 | 0.484 | 0.731 |
| 6.58 | 0.541 | 0.479 | 0.490 | 0.647 |
| 8.74 | 0.496 | 0.453 | 0.461 | 0.612 |
| 10.90 | 0.413 | 0.337 | 0.456 | 1.618 |
| 12.07 | 0.334 | 0.246 | 0.450 | 1.372 |
| 13.25 | 0.276 | 0.212 | 0.452 | 1.214 |
| 14.42 | 0.264 | 0.209 | 0.452 | 1.144 |

Hop 43 takes the ion from the site of atom 11 in cell [0 0 1] to that of atom 5. At the highest image its neighbours are Se at 1.71, Ag at 2.07, O at 2.56, K at 2.64, O at 2.66, O at 2.73 Å.

| Path (Å) | x | y | z | Energy (eV) |
| --- | --- | --- | --- | --- |
| 0.00 | 0.629 | 0.780 | 1.041 | 1.340 |
| 1.40 | 0.514 | 0.829 | 1.032 | 1.483 |
| 2.80 | 0.395 | 0.820 | 1.016 | 1.586 |
| 4.76 | 0.341 | 0.773 | 0.971 | 1.371 |
| 6.71 | 0.312 | 0.773 | 0.943 | 0.856 |
| 8.64 | 0.229 | 0.727 | 0.924 | 1.156 |
| 10.56 | 0.223 | 0.721 | 0.898 | 0.856 |
| 12.47 | 0.305 | 0.677 | 0.851 | 1.264 |
| 14.37 | 0.401 | 0.775 | 0.773 | 1.014 |

Hop 44 takes the ion from the site of atom 17 in cell [0 0 0] to that of atom 15. At the highest image its neighbours are Se at 1.71, K at 2.63, O at 2.63, O at 2.69, Se at 2.73, O at 2.79 Å. The tries that converged had saddles at 1.635, 1.638 and 1.637 eV.

| Path (Å) | x | y | z | Energy (eV) |
| --- | --- | --- | --- | --- |
| 0.00 | 0.008 | 0.773 | 0.395 | 0.553 |
| 2.12 | 0.064 | 0.658 | 0.443 | 0.896 |
| 4.22 | 0.077 | 0.559 | 0.467 | 0.713 |
| 6.31 | 0.105 | 0.552 | 0.497 | 0.000 |
| 8.41 | 0.056 | 0.419 | 0.465 | 0.513 |
| 10.50 | 0.146 | 0.313 | 0.461 | 1.635 |
| 11.71 | 0.188 | 0.258 | 0.459 | 1.198 |
| 12.92 | 0.251 | 0.219 | 0.458 | 0.657 |
| 14.13 | 0.276 | 0.209 | 0.457 | 0.552 |

A hop's forward barrier is its saddle less its start, and its backward one the saddle less its end. The last column is the furthest that any other atom ends from where it began, which is large when the hop rearranges its surroundings.

| Hop | Length (Å) | Start (eV) | Saddle (eV) | End (eV) | Forward (eV) | Back (eV) | Steps | Others move (Å) |
| --- | --- | --- | --- | --- | --- | --- | --- | --- |
| 1 | 2.61 | 1.014 | 1.474 | 1.474 | 0.460 | 0.000 | 304 | 0.79 |
| 2 | 2.62 | did not converge |  |  |  |  |  |  |
| 3 | 2.63 | did not converge |  |  |  |  |  |  |
| 4 | 2.63 | 0.552 | ends merged | 0.551 |  |  |  | 0.08 |
| 5 | 2.63 | 1.338 | 1.500 | 1.340 | 0.161 | 0.160 | 388 | 1.14 |
| 6 | 2.64 | 1.381 | 1.517 | 1.341 | 0.136 | 0.176 | 263 | 0.72 |
| 7 | 2.64 | 1.144 | 1.240 | 0.553 | 0.096 | 0.687 | 90 | 1.50 |
| 8 | 2.66 | did not converge |  |  |  |  |  |  |
| 9 | 2.68 | 1.013 | 1.356 | 1.081 | 0.343 | 0.275 | 139 | 0.61 |
| 10 | 3.04 | 1.015 | 1.493 | 1.014 | 0.478 | 0.479 | 317 | 1.37 |
| 11 | 3.19 | 0.552 | 1.674 | 1.144 | 1.123 | 0.530 | 379 | 2.82 |
| 12 | 3.30 | did not converge |  |  |  |  |  |  |
| 13 | 3.31 | 1.339 | 1.758 | 1.081 | 0.419 | 0.677 | 294 | 1.44 |
| 14 | 3.43 | 1.475 | 1.530 | 1.338 | 0.055 | 0.193 | 268 | 1.43 |
| 15 | 3.46 | 1.380 | 1.827 | 0.553 | 0.447 | 1.274 | 281 | 0.83 |
| 16 | 3.48 | did not converge |  |  |  |  |  |  |
| 17 | 3.58 | 1.338 | 1.954 | 1.235 | 0.616 | 0.719 | 310 | 1.20 |
| 18 | 3.59 | did not converge |  |  |  |  |  |  |
| 19 | 3.60 | 1.383 | 1.611 | 0.552 | 0.228 | 1.059 | 93 | 2.78 |
| 20 | 3.61 | did not converge |  |  |  |  |  |  |
| 21 | 3.64 | 1.338 | 1.601 | 1.014 | 0.263 | 0.587 | 350 | 1.50 |
| 22 | 3.71 | 1.380 | 1.490 | 1.144 | 0.110 | 0.345 | 377 | 1.51 |
| 23 | 3.77 | did not converge |  |  |  |  |  |  |
| 24 | 3.78 | did not converge |  |  |  |  |  |  |
| 25 | 3.79 | 1.340 | 1.477 | 1.475 | 0.136 | 0.002 | 144 | 1.40 |
| 26 | 3.83 | 1.340 | 4.519 | 0.553 | 3.179 | 3.966 | 227 | 1.32 |
| 27 | 3.88 | 1.014 | 1.944 | 1.339 | 0.930 | 0.605 | 144 | 1.40 |
| 28 | 3.98 | did not converge |  |  |  |  |  |  |
| 29 | 3.99 | 1.384 | 1.932 | 1.340 | 0.548 | 0.592 | 389 | 1.20 |
| 30 | 4.05 | 0.552 | 1.921 | 0.552 | 1.369 | 1.369 | 202 | 0.88 |
| 31 | 4.10 | 1.339 | 1.812 | 1.144 | 0.472 | 0.667 | 175 | 1.53 |
| 32 | 4.11 | 1.014 | 1.219 | 1.081 | 0.205 | 0.138 | 294 | 0.91 |
| 33 | 4.16 | did not converge |  |  |  |  |  |  |
| 34 | 4.18 | 1.339 | 4.896 | 0.551 | 3.557 | 4.345 | 204 | 2.90 |
| 35 | 4.19 | 1.014 | 1.874 | 1.081 | 0.859 | 0.793 | 225 | 1.96 |
| 36 | 4.22 | did not converge |  |  |  |  |  |  |
| 37 | 4.23 | did not converge |  |  |  |  |  |  |
| 38 | 4.24 | 1.381 | 1.717 | 0.552 | 0.336 | 1.165 | 357 | 2.88 |
| 39 | 4.26 | did not converge |  |  |  |  |  |  |
| 40 | 4.31 | did not converge |  |  |  |  |  |  |
| 41 | 4.32 | 1.384 | 1.637 | 1.474 | 0.253 | 0.163 | 261 | 0.66 |
| 42 | 4.36 | 0.552 | 1.618 | 1.144 | 1.067 | 0.474 | 378 | 1.54 |
| 43 | 4.38 | 1.340 | 1.586 | 1.014 | 0.246 | 0.572 | 252 | 1.52 |
| 44 | 4.38 | 0.553 | 1.635 | 0.552 | 1.082 | 1.083 | 263 | 2.87 |
| 45 | 4.40 | did not converge |  |  |  |  |  |  |
| 46 | 4.47 | did not converge |  |  |  |  |  |  |
| 47 | 4.47 | did not converge |  |  |  |  |  |  |

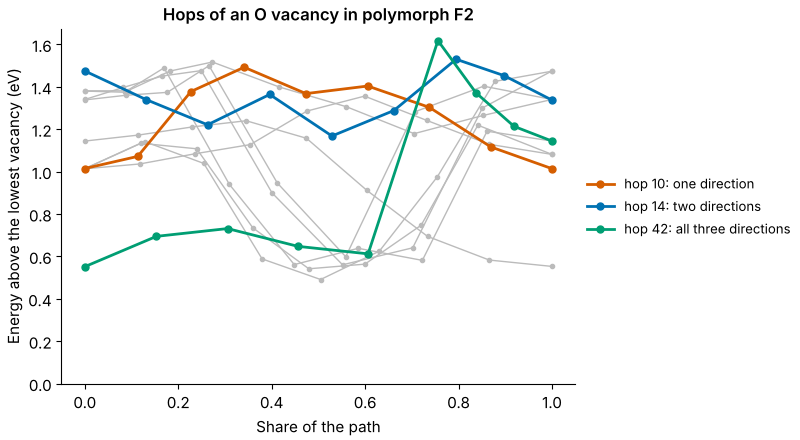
The energy along the ten lowest hops of an O vacancy in polymorph F2, and 1 more that opens a way across, with a point for each image of the band. Those whose ends merged are left out. The coloured ones are those that first open a way across the crystal.

The ends also give a vacancy's energy on each kind of site. Where the lowest and highest differ, the vacancy can relax in more than one way.

| Atoms | Lowest end (eV) | Highest end (eV) |
| --- | --- | --- |
| 13 and 17 | 0.551 | 0.552 |
| 15 and 16 | 0.552 | 0.553 |
| 1 and 11 | 1.013 | 1.015 |
| 2 and 12 | 1.081 | 1.081 |
| 14 and 18 | 1.144 | 1.144 |
| 5 and 9 | 1.235 | 1.341 |
| 4 and 8 | 1.338 | 1.339 |
| 6 and 7 | 1.380 | 1.384 |
| 3 and 10 | 1.474 | 1.475 |

An easy hop may only rattle a vacancy between two sites. So the hops and their copies under the symmetry were added in order of their saddles, until they joined a site to its own image in another cell. That saddle, measured from the lowest vacancy, is the barrier to crossing the crystal.

| Crosses | Barrier (eV) | Set by hop |
| --- | --- | --- |
| along [0 1 0] | 1.493 | 10 |
| within the (0 0 1) planes | 1.530 | 14 |
| in all three directions | 1.618 | 42 |

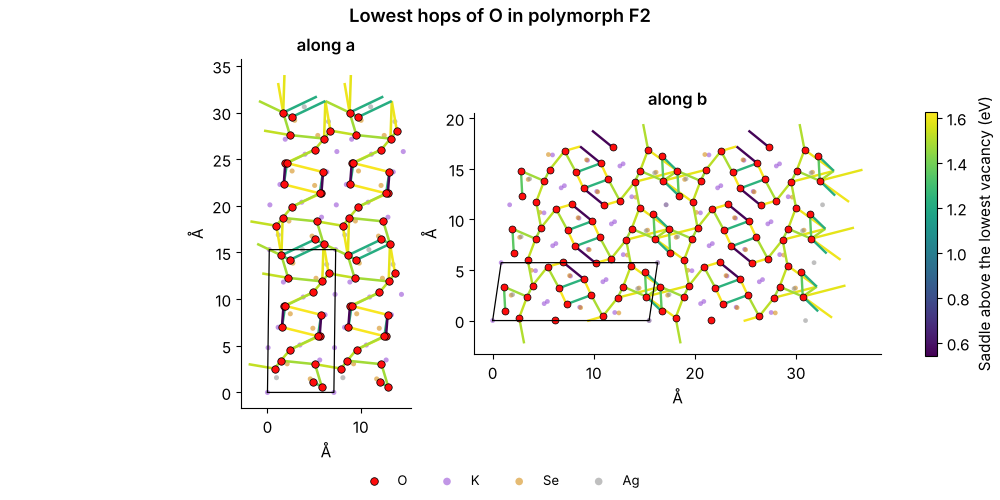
The O sites of polymorph F2 (outlined) and the hops between them whose saddles lie at most 1.62 eV above the lowest vacancy, drawn as straight lines and coloured by that height. They cross the crystal in all three directions. The black outline is the smallest cell (a, b, c = 5.80, 7.14, 15.48 Å; α, β, γ = 89°, 82°, 85°), whose axes needn't be the conventional cell's. Hops that overlap in projection may lie at different depths. Some lines join two sites that share one split vacancy.

A vacancy's strain and charge reach its images, so the limiting hops were found again in 3×3×2 cells (648 sites, 17.2 Å wide). The largest of the changes in a hop's forward barrier, its backward barrier and its saddle's height above the band's lowest point is taken as the error, or 0.01 eV if it's less.

| Hop | The band's energies in the larger box (eV) | Forward and back there (eV) | In the first box (eV) |
| --- | --- | --- | --- |
| 10 | 0.000, 0.048, 0.164, 0.424, 1.346, 0.419, 0.168, 0.048, 0.003 | 1.346, 1.343 | 0.478, 0.479 |
| 14 | 0.000, 0.053, 0.374, 1.229, 0.474, 0.316, 0.191, 0.055, 0.002 | 1.229, 1.228 | 0.055, 0.193 |
| 42 | 0.000, -0.001, -0.057, -0.136, -0.193, -0.286, 0.095, -0.179, -0.287 | 0.095, 0.381 | 1.067, 0.474 |

In hops 14 and 42 the difference between the ends, or the band's dip below its start, changes by over 0.1 eV, so the vacancy relaxed differently in the larger box.

An O vacancy crosses the crystal along [0 1 0] over 1.49 ± 0.87 eV, within the (0 0 1) planes over 1.53 ± 1.17 eV and in all three directions over 1.62 ± 0.97 eV. The error is the change in the limiting hop's own barrier in a larger box,
  though a way in more directions may need an earlier row's hop too, and share its error. It leaves out any change in that hop's height above the lowest vacancy, and the potential's own error. Of the 47 bands, 18 did not converge and are left out, so an easier way may exist.

With no vacancies put in, the molecular dynamics of the perfect crystal resolved a D for O at 625, 800 and 950 K (only as an upper limit at 625, 800 and 950 K). At 950 K it was at most 1.9 × 10⁻⁶ cm²/s, with 63 of 108 atoms beyond 2 Å and 0 beyond 6 Å. Of the other atoms 3% went beyond 2 Å.

### Diffusion of Ag with vacancies

A perfect crystal this small has no vacancies, so 1 of its 18 Ag ions was taken out, at random, and the cell was given a charge of -1. That stands for a doped sample whose dopants don't trap the vacancies. Each run had the lattice of the perfect crystal at its temperature, settled for 10 ps and was followed for 120 ps. D is a sixth of the slope of the mean squared displacement, between a tenth and four tenths of the run, with an error from resampling the ions. A hop is a move of over 1.8 Å in 2 ps. A run counts if under a tenth of the other atoms ended over 2 Å from where they began, and either D is over three times its error with ten ions beyond 2 Å, or over twice its error with five beyond 6 Å.

| Time (ps) | 650 K (Å²) | 720 K (Å²) | 800 K (Å²) | 870 K (Å²) | 950 K (Å²) |
| --- | --- | --- | --- | --- | --- |
| 0.1 | 0.131 | 0.141 | 0.156 | 0.174 | 0.189 |
| 0.2 | 0.384 | 0.412 | 0.455 | 0.507 | 0.554 |
| 0.3 | 0.614 | 0.662 | 0.731 | 0.821 | 0.904 |
| 0.6 | 0.738 | 0.834 | 0.945 | 1.176 | 1.345 |
| 1.1 | 0.599 | 0.723 | 0.778 | 1.233 | 1.426 |
| 2.0 | 0.659 | 0.775 | 0.831 | 1.468 | 1.734 |
| 3.6 | 0.681 | 0.815 | 0.840 | 1.749 | 2.136 |
| 6.6 | 0.697 | 0.833 | 0.837 | 2.172 | 2.723 |
| 12.0 | 0.717 | 0.887 | 0.859 | 2.780 | 3.748 |
| 18.0 | 0.724 | 0.979 | 0.840 | 3.404 | 4.925 |
| 24.0 | 0.708 | 1.018 | 0.918 | 3.977 | 5.726 |
| 30.0 | 0.636 | 1.123 | 0.887 | 4.402 | 6.907 |
| 36.0 | 0.750 | 1.203 | 0.839 | 5.189 | 8.059 |
| 42.0 | 0.700 | 1.437 | 0.863 | 5.716 | 8.452 |
| 48.0 | 0.685 | 1.322 | 0.823 | 6.506 | 8.487 |

| T (K) | Hops | Ions beyond 2 Å | Beyond 6 Å | Other atoms moved (%) | D (cm²/s) |
| --- | --- | --- | --- | --- | --- |
| 650 | 3 | 0 | 0 | 21 | not given |
| 720 | 7 | 1 | 0 | 29 | not given |
| 800 | 0 | 0 | 0 | 27 | not given |
| 870 | 53 | 4 | 1 | 31 | not given |
| 950 | 58 | 9 | 0 | 40 | not given |

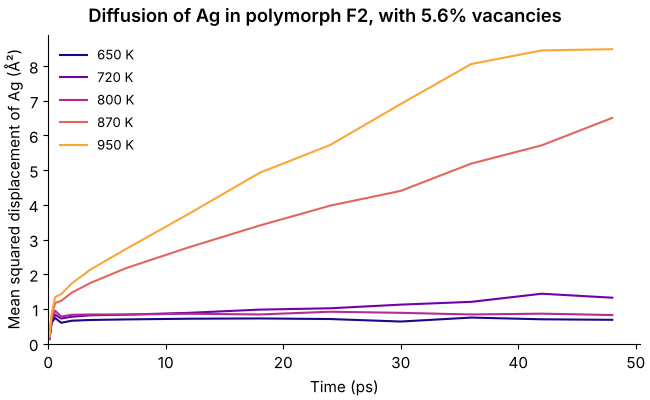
The mean squared displacement of Ag in polymorph F2 with 5.6% of its sites empty.

With 1 vacancy on 18 Ag sites (5.6%), no run gave a diffusion coefficient. At 650, 720, 800, 870 and 950 K a tenth or more of the other atoms moved too. The number of vacancies was chosen and not calculated, and an undoped crystal would usually have far fewer and conduct less.
